# Simulated properties of Mg3Ga2B4O12, polymorph F2 (part 1 of 4)

The nominal charges in Mg3Ga2B4O12 are Mg +2, Ga +3, B +3 and O -2. A structure search gave the polymorphs and their orderings their names. “The learned potential” is the interatomic potential of that search. PET-MAD and PET-OMat are open learned potentials, and are named wherever they're used. Our DFT code, like VASP, is a plane-wave DFT code. These logs supplement a report on the compound, whose other calculations supply the inputs that aren't derived here.

F2-1, one ordering of polymorph F2, as relaxed in r²SCAN+rVV10 with no U, in fractional coordinates:
P1; a 8.087, b 8.088, c 10.815, α 68.1, β 68.1, γ 60.0
Mg 0.488 0.824 0.528
Mg 0.588 0.924 0.230
Mg 0.841 0.511 0.469
Mg 0.824 0.156 0.528
Mg 0.922 0.256 0.229
Mg 0.175 0.843 0.472
Mg 0.075 0.742 0.772
Mg 0.155 0.490 0.531
Mg 0.510 0.175 0.469
Ga 0.740 0.409 0.773
Ga 0.996 0.997 0.003
Ga 0.328 0.330 0.004
Ga 0.257 0.590 0.228
Ga 0.408 0.075 0.773
Ga 0.669 0.669 0.003
B 0.371 0.709 0.881
B 0.958 0.630 0.118
B 0.787 0.787 0.636
B 0.877 0.876 0.369
B 0.703 0.039 0.879
B 0.296 0.957 0.119
B 0.118 0.122 0.636
B 0.207 0.211 0.369
B 0.041 0.370 0.882
B 0.624 0.293 0.115
B 0.455 0.454 0.636
B 0.543 0.542 0.369
O 0.857 0.536 0.118
O 0.654 0.374 0.631
O 0.176 0.810 0.884
O 0.321 0.013 0.379
O 0.869 0.825 0.119
O 0.707 0.672 0.630
O 0.468 0.513 0.877
O 0.618 0.655 0.379
O 0.156 0.522 0.125
O 0.005 0.322 0.631
O 0.478 0.803 0.877
O 0.679 0.950 0.381
O 0.188 0.862 0.125
O 0.984 0.711 0.624
O 0.507 0.146 0.875
O 0.653 0.344 0.379
O 0.202 0.152 0.118
O 0.043 0.011 0.625
O 0.795 0.845 0.881
O 0.954 0.988 0.378
O 0.490 0.853 0.119
O 0.343 0.652 0.624
O 0.807 0.137 0.875
O 0.010 0.290 0.378
O 0.519 0.204 0.115
O 0.319 0.045 0.629
O 0.844 0.475 0.877
O 0.993 0.676 0.372
O 0.530 0.491 0.122
O 0.376 0.338 0.630
O 0.135 0.174 0.877
O 0.288 0.327 0.373
O 0.820 0.192 0.115
O 0.670 0.986 0.631
O 0.143 0.461 0.884
O 0.342 0.622 0.373
Mg has 6 O at 1.98–2.20 Å; Ga has 6 O at 1.94–2.09 Å; B has 3 O at 1.36–1.41 Å.
By those neighbours, the Mg polyhedra share corners, edges and faces with one another and form sheets; the Ga polyhedra share corners with one another and form sheets; no two B share an anion. All the bonds between cations and anions together form a three-dimensional network.

A calculation below may use another cell or other axes, or relax the structure again.

## Charges and bonding of Mg3Ga2B4O12 in polymorph F2

Values are for ordering F2-1 (P1) alone. It stands for 100% of this polymorph's weight at 300 K, which includes any orderings that have no DFT of their own.

Bader's analysis divides space at the surfaces across which the electron density has no gradient, so that each nucleus has a basin. The basins were found in the density of all electrons, rebuilt from the projector-augmented waves, with the weights of Yu and Trinkle in critic2. The smooth valence density was then added up in them, since a grid can't resolve the cusps at the nuclei.

The cell has 63 atoms, and these vectors in Å, which fix the axes x, y and z and all fractional coordinates: a₁ = (8.0873, 0.0005, 0.0000); a₂ = (4.0439, 7.0051, -0.0002); a₃ = (4.0341, -2.3283, 9.7610). The density is that of r²SCAN+rVV10 in VASP at 600 eV, on a 3×3×2 mesh of k-points, and is tabulated on a grid of 144×144×192 points.

```
       N       E                     dE             d eps       ncg     rms          rms(c)
DAV:   1    -0.564695351684E+03   -0.56470E+03   -0.11137E+01  5944   0.183E+01    0.292E+00
DAV:   2    -0.564655854756E+03    0.39497E-01   -0.83642E-01  7536   0.523E+00    0.363E+00
DAV:   3    -0.564665378753E+03   -0.95240E-02   -0.93685E-02  7760   0.122E+00    0.366E+00
DAV:   4    -0.564671862281E+03   -0.64835E-02   -0.41656E-02  8448   0.196E+00    0.209E+00
DAV:   5    -0.564655897669E+03    0.15965E-01   -0.45118E-02  7216   0.762E-01    0.146E+00
DAV:   6    -0.564657361516E+03   -0.14638E-02   -0.11922E-02  8120   0.967E-01    0.216E-01
DAV:   7    -0.564657549394E+03   -0.18788E-03   -0.23998E-03  7408   0.209E-01    0.198E-01
DAV:   8    -0.564657605632E+03   -0.56238E-04   -0.71726E-04  7568   0.288E-01    0.211E-01
DAV:   9    -0.564657432440E+03    0.17319E-03   -0.25622E-04  6176   0.879E-02    0.186E-01
DAV:  10    -0.564657066852E+03    0.36559E-03   -0.68178E-04  7448   0.313E-01    0.163E-01
DAV:  11    -0.564657129448E+03   -0.62596E-04   -0.16927E-04  4992   0.134E-01    0.117E-01
DAV:  12    -0.564657224351E+03   -0.94903E-04   -0.15141E-04  6208   0.108E-01    0.556E-02
DAV:  13    -0.564657244081E+03   -0.19730E-04   -0.76141E-05  4864   0.365E-02    0.512E-02
DAV:  14    -0.564657234681E+03    0.93997E-05   -0.65327E-06  4112   0.178E-02
   1 F= -.56465723E+03 E0= -.56465723E+03  d E =-.448082E-16
```

This is critic2's table, with the atoms in order of atomic number. Volumes are in bohr³, each of 0.14818 Å³. The last column has the valence electrons in each basin, and the columns cp, ncp and mult, which label the sites, aren't used. Nor are Pop and Lap, the sums of the whole density and its Laplacian, which the cusps spoil.

```
* Integrated atomic properties
# Integrable properties 1 to 4
# Id   cp   ncp   Name  Z   mult     Volume            Pop             Lap          electrons
  1    1    1      B    5   --   1.04985024E+01  2.60268767E+00 -2.63375520E-02  6.09604806E-01
  2    2    2      B    5   --   1.04741704E+01  2.60047335E+00  3.30088128E-01  6.07673260E-01
  3    3    3      B    5   --   1.01420319E+01  2.59924584E+00 -5.88785073E-04  6.06323164E-01
  4    4    4      B    5   --   1.01535952E+01  2.60063031E+00  1.25662248E-01  6.07022511E-01
  5    5    5      B    5   --   1.04476326E+01  2.60050152E+00 -3.84852346E-01  6.06631086E-01
  6    6    6      B    5   --   1.04162103E+01  2.60137099E+00  4.01735129E-02  6.08297905E-01
  7    7    7      B    5   --   1.01743357E+01  2.60162040E+00 -8.05403606E-02  6.07279206E-01
  8    8    8      B    5   --   1.01502497E+01  2.60256167E+00 -2.39504490E-02  6.06975941E-01
  9    9    9      B    5   --   1.05423311E+01  2.60098780E+00  2.60465497E-01  6.08311273E-01
  10   10   10     B    5   --   1.05346827E+01  2.60670919E+00  3.05467895E-01  6.10373240E-01
  11   11   11     B    5   --   1.01430486E+01  2.59983762E+00 -5.60439853E-02  6.06436276E-01
  12   12   12     B    5   --   1.01588183E+01  2.60865294E+00 -5.83346514E-03  6.07050098E-01
  13   13   13     O    8   --   8.62429955E+01  9.53928985E+00  5.70090161E-01  7.53649551E+00
  14   14   14     O    8   --   8.29525110E+01  9.61714292E+00 -1.65997207E-01  7.58140874E+00
  15   15   15     O    8   --   8.58488628E+01  9.54779789E+00 -4.30240170E-01  7.54292361E+00
  16   16   16     O    8   --   8.79358050E+01  9.68893339E+00  6.49327563E-01  7.63288129E+00
  17   17   17     O    8   --   8.51534891E+01  9.55927362E+00 -4.72346859E-01  7.53980688E+00
  18   18   18     O    8   --   8.31679505E+01  9.60224744E+00 -2.41048991E-01  7.58000141E+00
  19   19   19     O    8   --   8.15170198E+01  9.47337508E+00 -9.04995431E-01  7.48225494E+00
  20   20   20     O    8   --   8.76057847E+01  9.66632648E+00  1.11047531E+00  7.63199481E+00
  21   21   21     O    8   --   8.08274250E+01  9.47728148E+00  4.09122404E+00  7.47756605E+00
  22   22   22     O    8   --   8.32076650E+01  9.60533334E+00  5.18773868E-01  7.58220631E+00
  23   23   23     O    8   --   8.02639336E+01  9.47922562E+00  1.97096127E-02  7.48431297E+00
  24   24   24     O    8   --   8.82888015E+01  9.67411031E+00 -1.89479681E+00  7.63354626E+00
  25   25   25     O    8   --   8.07905718E+01  9.52844426E+00 -3.26297622E-01  7.48026504E+00
  26   26   26     O    8   --   8.74743137E+01  9.66784765E+00 -1.03974333E+00  7.63210158E+00
  27   27   27     O    8   --   7.96013901E+01  9.57497409E+00  8.80223785E-01  7.48356122E+00
  28   28   28     O    8   --   8.80050153E+01  9.66523884E+00  4.95624416E-01  7.63406792E+00
  29   29   29     O    8   --   8.63561453E+01  9.57169073E+00  5.34401911E-01  7.54109670E+00
  30   30   30     O    8   --   8.71372743E+01  9.66645554E+00  7.24948887E-01  7.63067256E+00
  31   31   31     O    8   --   8.50408298E+01  9.55162121E+00  2.32878113E-01  7.54170807E+00
  32   32   32     O    8   --   8.76279196E+01  9.65292740E+00  5.41110121E-01  7.63304727E+00
  33   33   33     O    8   --   8.52742020E+01  9.55353126E+00 -7.91398528E-01  7.54357071E+00
  34   34   34     O    8   --   8.75682021E+01  9.67216437E+00  9.36066794E-01  7.63197390E+00
  35   35   35     O    8   --   8.06272161E+01  9.50961873E+00  2.38038776E-01  7.48002598E+00
  36   36   36     O    8   --   8.75559793E+01  9.65554356E+00 -1.41953877E+00  7.63391596E+00
  37   37   37     O    8   --   8.58704762E+01  9.55268125E+00  4.23733916E-01  7.53958240E+00
  38   38   38     O    8   --   8.36166977E+01  9.59949909E+00 -1.46159645E-02  7.58039489E+00
  39   39   39     O    8   --   8.13584607E+01  9.46558702E+00  1.13737046E+00  7.47897369E+00
  40   40   40     O    8   --   8.33121262E+01  9.59612571E+00 -5.63551360E-01  7.58204418E+00
  41   41   41     O    8   --   8.16239867E+01  9.46942921E+00 -5.91806231E-01  7.47855442E+00
  42   42   42     O    8   --   8.33415821E+01  9.62023005E+00 -7.01416154E-02  7.58045994E+00
  43   43   43     O    8   --   8.00731605E+01  9.47309742E+00 -3.64528918E-01  7.48106655E+00
  44   44   44     O    8   --   8.38547318E+01  9.59512854E+00 -1.94110234E-01  7.58139402E+00
  45   45   45     O    8   --   8.71703337E+01  9.55850902E+00 -1.31502366E+00  7.53812675E+00
  46   46   46     O    8   --   8.30674587E+01  9.59905774E+00 -4.28936413E-04  7.57938721E+00
  47   47   47     O    8   --   8.55665210E+01  9.54147804E+00  3.62047505E-01  7.53797964E+00
  48   48   48     O    8   --   8.35758450E+01  9.58954100E+00 -3.44283170E-01  7.58094221E+00
  49   49   49     Mg   12  --   3.08974380E+01  1.01923427E+01 -2.41625072E-01  3.21430664E-01
  50   50   50     Mg   12  --   3.15322635E+01  1.03766858E+01  1.74382047E+00  3.01762349E-01
  51   51   51     Mg   12  --   3.13047877E+01  1.02724668E+01 -7.56959627E-01  3.22679617E-01
  52   52   52     Mg   12  --   3.10251273E+01  1.01779439E+01 -5.83910380E-01  3.20604012E-01
  53   53   53     Mg   12  --   3.16101544E+01  1.02663702E+01  1.21384979E+00  3.01340044E-01
  54   54   54     Mg   12  --   3.09923111E+01  1.02015966E+01 -2.95519380E-01  3.21898151E-01
  55   55   55     Mg   12  --   3.13785801E+01  1.02929711E+01  7.68105724E-01  3.02947416E-01
  56   56   56     Mg   12  --   3.12162223E+01  1.02528982E+01 -2.89804087E-01  3.21612233E-01
  57   57   57     Mg   12  --   3.11896398E+01  1.02282280E+01 -1.09231214E-01  3.23199197E-01
  58   58   58     Ga   31  --   4.83833385E+01  2.80871742E+01 -3.92466180E-01  1.09684918E+01
  59   59   59     Ga   31  --   4.75687395E+01  2.78206078E+01 -3.52341678E-01  1.09512114E+01
  60   60   60     Ga   31  --   4.76196259E+01  2.79973510E+01  5.87947048E-02  1.09520468E+01
  61   61   61     Ga   31  --   4.86241549E+01  3.17946114E+01 -2.73186122E+00  1.09687317E+01
  62   62   62     Ga   31  --   4.82129749E+01  2.83671131E+01 -3.92806828E-01  1.09674838E+01
  63   63   63     Ga   31  --   4.76580563E+01  2.80771520E+01 -4.42906793E-01  1.09522705E+01
------------------------------------------------------------------------------------------------
  Sum                            3.73155171E+03  6.40491551E+02 -9.95148408E-13  3.48000000E+02
```

critic2 took 25.9 s, reading the grids included, with 16 threads (Intel(R) Xeon(R) Processor).

The basins hold 348.000 of the cell's 348 valence electrons, and fill 552.96 of its 552.96 Å³. An atom's charge is the valence count that the calculation gives it, less the electrons N in its basin. Its radius is that of a sphere of the basin's volume.

| Site | Atoms | Fractional position | Valence | N | Charge (e) | Volume (Å³) | Radius (Å) |
| --- | --- | --- | --- | --- | --- | --- | --- |
| Mg1 | 1 | 0.689 0.824 0.472 | 2 | 0.321 | +1.679 | 4.58 | 1.03 |
| Mg2 | 1 | 0.488 0.924 0.770 | 2 | 0.302 | +1.698 | 4.67 | 1.04 |
| Mg3 | 1 | 0.648 0.511 0.531 | 2 | 0.323 | +1.677 | 4.64 | 1.03 |
| Mg4 | 1 | 0.021 0.156 0.472 | 2 | 0.321 | +1.679 | 4.60 | 1.03 |
| Mg5 | 1 | 0.822 0.256 0.771 | 2 | 0.301 | +1.699 | 4.68 | 1.04 |
| Mg6 | 1 | 0.982 0.843 0.528 | 2 | 0.322 | +1.678 | 4.59 | 1.03 |
| Mg7 | 1 | 0.183 0.742 0.228 | 2 | 0.303 | +1.697 | 4.65 | 1.04 |
| Mg8 | 1 | 0.354 0.490 0.469 | 2 | 0.322 | +1.678 | 4.63 | 1.03 |
| Mg9 | 1 | 0.316 0.175 0.531 | 2 | 0.323 | +1.677 | 4.62 | 1.03 |
| Ga1 | 1 | 0.851 0.409 0.227 | 13 | 10.969 | +2.031 | 7.17 | 1.20 |
| Ga2 | 1 | 0.007 0.997 0.997 | 13 | 10.951 | +2.049 | 7.05 | 1.19 |
| Ga3 | 1 | 0.342 0.330 0.996 | 13 | 10.952 | +2.048 | 7.06 | 1.19 |
| Ga4 | 1 | 0.153 0.590 0.772 | 13 | 10.969 | +2.031 | 7.21 | 1.20 |
| Ga5 | 1 | 0.517 0.075 0.227 | 13 | 10.967 | +2.033 | 7.14 | 1.19 |
| Ga6 | 1 | 0.663 0.669 0.997 | 13 | 10.952 | +2.048 | 7.06 | 1.19 |
| B1 | 1 | 0.920 0.709 0.119 | 3 | 0.610 | +2.390 | 1.56 | 0.72 |
| B2 | 1 | 0.411 0.630 0.882 | 3 | 0.608 | +2.392 | 1.55 | 0.72 |
| B3 | 1 | 0.427 0.787 0.364 | 3 | 0.606 | +2.394 | 1.50 | 0.71 |
| B4 | 1 | 0.246 0.876 0.631 | 3 | 0.607 | +2.393 | 1.50 | 0.71 |
| B5 | 1 | 0.258 0.039 0.121 | 3 | 0.607 | +2.393 | 1.55 | 0.72 |
| B6 | 1 | 0.747 0.957 0.881 | 3 | 0.608 | +2.392 | 1.54 | 0.72 |
| B7 | 1 | 0.760 0.122 0.364 | 3 | 0.607 | +2.393 | 1.51 | 0.71 |
| B8 | 1 | 0.582 0.211 0.631 | 3 | 0.607 | +2.393 | 1.50 | 0.71 |
| B9 | 1 | 0.589 0.370 0.118 | 3 | 0.608 | +2.392 | 1.56 | 0.72 |
| B10 | 1 | 0.082 0.293 0.885 | 3 | 0.610 | +2.390 | 1.56 | 0.72 |
| B11 | 1 | 0.091 0.454 0.364 | 3 | 0.606 | +2.394 | 1.50 | 0.71 |
| B12 | 1 | 0.915 0.542 0.631 | 3 | 0.607 | +2.393 | 1.51 | 0.71 |
| O1 | 1 | 0.607 0.536 0.882 | 6 | 7.537 | -1.537 | 12.78 | 1.45 |
| O2 | 1 | 0.972 0.374 0.369 | 6 | 7.581 | -1.581 | 12.29 | 1.43 |
| O3 | 1 | 0.014 0.810 0.116 | 6 | 7.543 | -1.543 | 12.72 | 1.45 |
| O4 | 1 | 0.665 0.013 0.621 | 6 | 7.633 | -1.633 | 13.03 | 1.46 |
| O5 | 1 | 0.307 0.825 0.881 | 6 | 7.540 | -1.540 | 12.62 | 1.44 |
| O6 | 1 | 0.622 0.672 0.369 | 6 | 7.580 | -1.580 | 12.32 | 1.43 |
| O7 | 1 | 0.020 0.513 0.123 | 6 | 7.482 | -1.482 | 12.08 | 1.42 |
| O8 | 1 | 0.727 0.655 0.621 | 6 | 7.632 | -1.632 | 12.98 | 1.46 |
| O9 | 1 | 0.322 0.522 0.875 | 6 | 7.478 | -1.478 | 11.98 | 1.42 |
| O10 | 1 | 0.673 0.322 0.369 | 6 | 7.582 | -1.582 | 12.33 | 1.43 |
| O11 | 1 | 0.719 0.803 0.123 | 6 | 7.484 | -1.484 | 11.89 | 1.42 |
| O12 | 1 | 0.371 0.950 0.620 | 6 | 7.633 | -1.633 | 13.08 | 1.46 |
| O13 | 1 | 0.950 0.862 0.875 | 6 | 7.480 | -1.480 | 11.97 | 1.42 |
| O14 | 1 | 0.304 0.711 0.376 | 6 | 7.632 | -1.632 | 12.96 | 1.46 |
| O15 | 1 | 0.347 0.146 0.125 | 6 | 7.484 | -1.484 | 11.80 | 1.41 |
| O16 | 1 | 0.003 0.344 0.621 | 6 | 7.634 | -1.634 | 13.04 | 1.46 |
| O17 | 1 | 0.646 0.152 0.882 | 6 | 7.541 | -1.541 | 12.80 | 1.45 |
| O18 | 1 | 0.946 0.011 0.375 | 6 | 7.631 | -1.631 | 12.91 | 1.46 |
| O19 | 1 | 0.360 0.845 0.119 | 6 | 7.542 | -1.542 | 12.60 | 1.44 |
| O20 | 1 | 0.058 0.988 0.622 | 6 | 7.633 | -1.633 | 12.99 | 1.46 |
| O21 | 1 | 0.657 0.853 0.881 | 6 | 7.544 | -1.544 | 12.64 | 1.44 |
| O22 | 1 | 0.005 0.652 0.376 | 6 | 7.632 | -1.632 | 12.98 | 1.46 |
| O23 | 1 | 0.056 0.137 0.125 | 6 | 7.480 | -1.480 | 11.95 | 1.42 |
| O24 | 1 | 0.701 0.290 0.622 | 6 | 7.634 | -1.634 | 12.97 | 1.46 |
| O25 | 1 | 0.277 0.204 0.885 | 6 | 7.540 | -1.540 | 12.72 | 1.45 |
| O26 | 1 | 0.636 0.045 0.371 | 6 | 7.580 | -1.580 | 12.39 | 1.44 |
| O27 | 1 | 0.681 0.475 0.123 | 6 | 7.479 | -1.479 | 12.06 | 1.42 |
| O28 | 1 | 0.331 0.676 0.628 | 6 | 7.582 | -1.582 | 12.35 | 1.43 |
| O29 | 1 | 0.980 0.491 0.878 | 6 | 7.479 | -1.479 | 12.10 | 1.42 |
| O30 | 1 | 0.286 0.338 0.370 | 6 | 7.580 | -1.580 | 12.35 | 1.43 |
| O31 | 1 | 0.692 0.174 0.123 | 6 | 7.481 | -1.481 | 11.87 | 1.41 |
| O32 | 1 | 0.385 0.327 0.627 | 6 | 7.581 | -1.581 | 12.43 | 1.44 |
| O33 | 1 | 0.988 0.192 0.885 | 6 | 7.538 | -1.538 | 12.92 | 1.46 |
| O34 | 1 | 0.343 0.986 0.369 | 6 | 7.579 | -1.579 | 12.31 | 1.43 |
| O35 | 1 | 0.396 0.461 0.116 | 6 | 7.538 | -1.538 | 12.68 | 1.45 |
| O36 | 1 | 0.036 0.622 0.627 | 6 | 7.581 | -1.581 | 12.38 | 1.44 |

For an error bar the charges were found again in r²SCAN with lighter settings: 500 eV, a 2×2×1 mesh, a grid of 120×120×150 points and no rVV10.

```
* Integrated atomic properties
# Integrable properties 1 to 4
# Id   cp   ncp   Name  Z   mult     Volume            Pop             Lap          electrons
  1    1    1      B    5   --   1.09411325E+01  2.62114267E+00 -3.17084715E-01  6.26555590E-01
  2    2    2      B    5   --   1.09185952E+01  2.61512996E+00  2.72520767E-01  6.24665332E-01
  3    3    3      B    5   --   1.05344497E+01  2.61153299E+00 -4.96743447E-01  6.23005360E-01
  4    4    4      B    5   --   1.05465407E+01  2.61332591E+00  2.74149943E-01  6.23791931E-01
  5    5    5      B    5   --   1.08906441E+01  2.62023344E+00  5.29175000E-02  6.23637769E-01
  6    6    6      B    5   --   1.08650260E+01  2.62008730E+00 -4.68957754E-01  6.25499682E-01
  7    7    7      B    5   --   1.05607918E+01  2.61462740E+00  1.73236937E-01  6.23844387E-01
  8    8    8      B    5   --   1.05481044E+01  2.61365108E+00  9.80478683E-02  6.23914527E-01
  9    9    9      B    5   --   1.09784158E+01  2.61537560E+00  4.41836446E-01  6.25189041E-01
  10   10   10     B    5   --   1.09805122E+01  2.62113337E+00  6.77396444E-01  6.27457145E-01
  11   11   11     B    5   --   1.05312266E+01  2.61102013E+00 -2.02884350E-03  6.22871396E-01
  12   12   12     B    5   --   1.05516855E+01  2.61545459E+00  5.15270872E-01  6.24019199E-01
  13   13   13     O    8   --   8.60141680E+01  9.54579887E+00 -3.58507234E-01  7.52933242E+00
  14   14   14     O    8   --   8.27197110E+01  9.58120555E+00 -7.64874974E+00  7.57510105E+00
  15   15   15     O    8   --   8.56223332E+01  9.53516854E+00 -1.91667105E+00  7.53591566E+00
  16   16   16     O    8   --   8.77244681E+01  9.65492913E+00 -2.19569288E+00  7.62661993E+00
  17   17   17     O    8   --   8.49596418E+01  9.60230157E+00 -3.18517796E-01  7.53319947E+00
  18   18   18     O    8   --   8.29883747E+01  9.56605061E+00 -1.25180246E+00  7.57412281E+00
  19   19   19     O    8   --   8.13204803E+01  9.44781528E+00 -1.25509566E+00  7.47570662E+00
  20   20   20     O    8   --   8.73828049E+01  9.65088787E+00 -6.99997369E-01  7.62523287E+00
  21   21   21     O    8   --   8.06042451E+01  9.44859574E+00  5.97708688E-01  7.47102138E+00
  22   22   22     O    8   --   8.30277635E+01  9.56672772E+00  4.52158513E-01  7.57650970E+00
  23   23   23     O    8   --   8.00527283E+01  9.44521813E+00 -5.55588956E-01  7.47769500E+00
  24   24   24     O    8   --   8.80344470E+01  9.65978992E+00 -9.35803815E-01  7.62685877E+00
  25   25   25     O    8   --   8.05827216E+01  9.46050303E+00 -6.15910442E-01  7.47387782E+00
  26   26   26     O    8   --   8.72189464E+01  9.64460104E+00 -5.66371161E-01  7.62485800E+00
  27   27   27     O    8   --   7.93699542E+01  9.46479116E+00  1.51605551E+01  7.47658963E+00
  28   28   28     O    8   --   8.78080336E+01  9.65556629E+00 -1.48060377E+00  7.62770782E+00
  29   29   29     O    8   --   8.61477942E+01  9.55439666E+00 -3.12601444E+00  7.53414207E+00
  30   30   30     O    8   --   8.69123375E+01  9.66318994E+00 -1.16061299E+00  7.62357035E+00
  31   31   31     O    8   --   8.48335815E+01  9.54279737E+00  1.02136745E+00  7.53471552E+00
  32   32   32     O    8   --   8.74102576E+01  9.63873698E+00 -1.68922073E+00  7.62630215E+00
  33   33   33     O    8   --   8.50566687E+01  9.57449385E+00  5.77156093E-01  7.53676918E+00
  34   34   34     O    8   --   8.73630183E+01  9.64539519E+00 -3.75385456E-01  7.62545512E+00
  35   35   35     O    8   --   8.04071077E+01  9.45964782E+00 -7.81533491E-01  7.47329863E+00
  36   36   36     O    8   --   8.73070498E+01  9.65527980E+00 -9.77931580E-01  7.62684193E+00
  37   37   37     O    8   --   8.56431561E+01  9.53104014E+00 -2.90278989E-01  7.53245814E+00
  38   38   38     O    8   --   8.33802197E+01  9.56495058E+00 -1.05915795E+01  7.57399320E+00
  39   39   39     O    8   --   8.11279808E+01  9.46696194E+00  6.17101813E+00  7.47226954E+00
  40   40   40     O    8   --   8.31269370E+01  9.64958513E+00  7.04544428E-02  7.57623420E+00
  41   41   41     O    8   --   8.14564305E+01  9.45661985E+00  2.19785446E+00  7.47292171E+00
  42   42   42     O    8   --   8.31597035E+01  9.56702904E+00 -1.27268363E+00  7.57456296E+00
  43   43   43     O    8   --   7.98956839E+01  9.45652127E+00 -1.34334286E+00  7.47481857E+00
  44   44   44     O    8   --   8.36787799E+01  9.61146854E+00 -1.92981015E+00  7.57571020E+00
  45   45   45     O    8   --   8.69491680E+01  9.53382927E+00  3.86600251E-01  7.53097979E+00
  46   46   46     O    8   --   8.28734811E+01  9.55855457E+00 -1.83640008E-01  7.57344027E+00
  47   47   47     O    8   --   8.53283091E+01  9.52475492E+00 -1.92243048E-01  7.53048792E+00
  48   48   48     O    8   --   8.33425120E+01  9.61064123E+00 -1.48350667E+00  7.57473182E+00
  49   49   49     Mg   12  --   3.10987293E+01  1.01738269E+01  7.82891696E-01  3.23155150E-01
  50   50   50     Mg   12  --   3.16878698E+01  1.01301593E+01  8.46627573E-01  3.03020617E-01
  51   51   51     Mg   12  --   3.15155246E+01  1.01589274E+01  1.41894159E+00  3.24429443E-01
  52   52   52     Mg   12  --   3.12243732E+01  1.02723751E+01  1.82397236E+00  3.22291593E-01
  53   53   53     Mg   12  --   3.17640228E+01  1.01136073E+01  5.84298045E-01  3.02580808E-01
  54   54   54     Mg   12  --   3.12027301E+01  1.06190876E+01  3.77585044E+00  3.23687024E-01
  55   55   55     Mg   12  --   3.15413984E+01  1.07612520E+01  1.53041314E+00  3.04263858E-01
  56   56   56     Mg   12  --   3.14156142E+01  1.01364301E+01  7.11308997E-01  3.23274159E-01
  57   57   57     Mg   12  --   3.14036918E+01  1.01785358E+01  2.30201287E+00  3.24986670E-01
  58   58   58     Ga   31  --   4.85209837E+01  3.65569289E+01  2.59260692E-01  1.09714306E+01
  59   59   59     Ga   31  --   4.77653530E+01  2.75077732E+01 -2.41780959E-02  1.09550434E+01
  60   60   60     Ga   31  --   4.77956265E+01  2.75202860E+01  1.11062689E+00  1.09555200E+01
  61   61   61     Ga   31  --   4.87510691E+01  2.94696986E+01  8.19350126E-01  1.09716130E+01
  62   62   62     Ga   31  --   4.83488869E+01  3.91595006E+01  7.84692505E-01  1.09703537E+01
  63   63   63     Ga   31  --   4.78377095E+01  2.77000140E+01  6.15591909E-01  1.09558480E+01
------------------------------------------------------------------------------------------------
  Sum                            3.73155171E+03  6.56046962E+02 -2.64621658E-12  3.48000002E+02
```

critic2 took 6.8 s, reading the grids included, with 16 threads (Intel(R) Xeon(R) Processor).

Then they were found with those settings in the hybrid HSE06.

```
       N       E                     dE             d eps       ncg     rms          rms(c)
DAV:   1    -0.533698345954E+03   -0.53370E+03   -0.38607E+00  2428   0.142E+01    0.357E+00
DAV:   2    -0.533737612527E+03   -0.39267E-01   -0.45361E-01  2032   0.342E+00    0.318E+00
DAV:   3    -0.533730741571E+03    0.68710E-02   -0.53078E-02  2264   0.100E+00    0.265E+00
DAV:   4    -0.533731366680E+03   -0.62511E-03   -0.12479E-02  1964   0.467E-01    0.212E+00
DAV:   5    -0.533731959010E+03   -0.59233E-03   -0.13330E-03   932   0.171E-01    0.161E+00
DAV:   6    -0.533732212094E+03   -0.25308E-03   -0.89890E-04   876   0.133E-01    0.124E+00
DAV:   7    -0.533732375506E+03   -0.16341E-03   -0.61877E-04   864   0.138E-01    0.949E-01
DAV:   8    -0.533732484715E+03   -0.10921E-03   -0.50137E-04   828   0.105E-01    0.736E-01
DAV:   9    -0.533732561265E+03   -0.76550E-04   -0.34162E-04   820   0.100E-01    0.570E-01
DAV:  10    -0.533732609825E+03   -0.48561E-04   -0.26015E-04   800   0.817E-02    0.446E-01
DAV:  11    -0.533732643284E+03   -0.33459E-04   -0.18386E-04   800   0.718E-02    0.349E-01
DAV:  12    -0.533732664080E+03   -0.20795E-04   -0.13359E-04   800   0.595E-02    0.277E-01
DAV:  13    -0.533732677791E+03   -0.13711E-04   -0.95139E-05   800   0.516E-02    0.219E-01
DAV:  14    -0.533732686370E+03   -0.85790E-05   -0.69167E-05   800   0.413E-02
   1 F= -.53373269E+03 E0= -.53373269E+03  d E =-.173140E-17
```

```
* Integrated atomic properties
# Integrable properties 1 to 4
# Id   cp   ncp   Name  Z   mult     Volume            Pop             Lap          electrons
  1    1    1      B    5   --   1.11404815E+01  2.63508122E+00 -3.09821228E-01  6.40404621E-01
  2    2    2      B    5   --   1.11250601E+01  2.62927433E+00  2.79464861E-01  6.38722507E-01
  3    3    3      B    5   --   1.07365509E+01  2.62562015E+00 -4.72701564E-01  6.36965772E-01
  4    4    4      B    5   --   1.07551256E+01  2.62769930E+00  2.58471886E-01  6.38031457E-01
  5    5    5      B    5   --   1.10898954E+01  2.63414438E+00  4.12928605E-02  6.37459327E-01
  6    6    6      B    5   --   1.10717175E+01  2.63431794E+00 -4.58676535E-01  6.39632492E-01
  7    7    7      B    5   --   1.07633639E+01  2.62871727E+00  1.70990139E-01  6.37809158E-01
  8    8    8      B    5   --   1.07557633E+01  2.62798365E+00  1.00073049E-01  6.38113710E-01
  9    9    9      B    5   --   1.11782411E+01  2.62923914E+00  4.41621037E-01  6.38974263E-01
  10   10   10     B    5   --   1.11881573E+01  2.63532277E+00  6.98416167E-01  6.41555801E-01
  11   11   11     B    5   --   1.07335047E+01  2.62511617E+00  4.64079132E-02  6.36843120E-01
  12   12   12     B    5   --   1.07598870E+01  2.62981608E+00  4.80096529E-01  6.38246884E-01
  13   13   13     O    8   --   8.59946217E+01  9.54343885E+00 -3.75818748E-01  7.52712005E+00
  14   14   14     O    8   --   8.26710361E+01  9.57726437E+00 -7.46248109E+00  7.57127044E+00
  15   15   15     O    8   --   8.55948952E+01  9.53270194E+00 -1.80498977E+00  7.53362620E+00
  16   16   16     O    8   --   8.75984307E+01  9.64724919E+00 -2.06416298E+00  7.61913560E+00
  17   17   17     O    8   --   8.49298456E+01  9.59954934E+00 -3.14610402E-01  7.53063287E+00
  18   18   18     O    8   --   8.29438971E+01  9.56228825E+00 -1.25785236E+00  7.57047363E+00
  19   19   19     O    8   --   8.14140635E+01  9.44981875E+00 -1.07718648E+00  7.47773421E+00
  20   20   20     O    8   --   8.72537986E+01  9.64309933E+00 -7.87905493E-01  7.61763844E+00
  21   21   21     O    8   --   8.06970957E+01  9.45036613E+00  7.45691812E-01  7.47279934E+00
  22   22   22     O    8   --   8.29788229E+01  9.56273712E+00  4.27285643E-01  7.57263742E+00
  23   23   23     O    8   --   8.01326894E+01  9.44678795E+00 -5.69241679E-01  7.47929266E+00
  24   24   24     O    8   --   8.79087494E+01  9.65206677E+00 -9.52501165E-01  7.61934046E+00
  25   25   25     O    8   --   8.06688555E+01  9.46209068E+00 -6.54807780E-01  7.47548599E+00
  26   26   26     O    8   --   8.70864860E+01  9.63682170E+00 -4.15840770E-01  7.61728838E+00
  27   27   27     O    8   --   7.94441086E+01  9.46606990E+00  1.50502518E+01  7.47789955E+00
  28   28   28     O    8   --   8.76711952E+01  9.64760403E+00 -1.29485097E+00  7.61996151E+00
  29   29   29     O    8   --   8.61255050E+01  9.55186203E+00 -2.89155240E+00  7.53176993E+00
  30   30   30     O    8   --   8.67806258E+01  9.65546483E+00 -1.07974183E+00  7.61605688E+00
  31   31   31     O    8   --   8.48004348E+01  9.54004152E+00  1.03322374E+00  7.53212758E+00
  32   32   32     O    8   --   8.72738101E+01  9.63085653E+00 -1.64399424E+00  7.61861453E+00
  33   33   33     O    8   --   8.50223094E+01  9.57160521E+00  6.21356556E-01  7.53406073E+00
  34   34   34     O    8   --   8.72327725E+01  9.63771531E+00 -3.67837988E-01  7.61798916E+00
  35   35   35     O    8   --   8.04918657E+01  9.46138879E+00 -8.60762793E-01  7.47505755E+00
  36   36   36     O    8   --   8.71688895E+01  9.64724396E+00 -9.79755840E-01  7.61901134E+00
  37   37   37     O    8   --   8.56165805E+01  9.52857828E+00 -2.79540302E-01  7.53015989E+00
  38   38   38     O    8   --   8.33436444E+01  9.56136800E+00 -1.02873541E+01  7.57051689E+00
  39   39   39     O    8   --   8.12263791E+01  9.46909097E+00  6.65651864E+00  7.47442432E+00
  40   40   40     O    8   --   8.30808850E+01  9.64551282E+00  1.36309099E-01  7.57229623E+00
  41   41   41     O    8   --   8.15576542E+01  9.45872282E+00  2.17820927E+00  7.47504331E+00
  42   42   42     O    8   --   8.31185641E+01  9.56323613E+00 -1.17929681E+00  7.57088222E+00
  43   43   43     O    8   --   7.99810877E+01  9.45823282E+00 -1.52593522E+00  7.47655541E+00
  44   44   44     O    8   --   8.36390042E+01  9.60762617E+00 -1.84964363E+00  7.57199707E+00
  45   45   45     O    8   --   8.69375383E+01  9.53177176E+00  4.95479663E-01  7.52907689E+00
  46   46   46     O    8   --   8.28308930E+01  9.55480299E+00 -1.92343539E-01  7.56979133E+00
  47   47   47     O    8   --   8.53008418E+01  9.52236281E+00 -3.07574657E-01  7.52825539E+00
  48   48   48     O    8   --   8.33014618E+01  9.60680741E+00 -1.31848022E+00  7.57101485E+00
  49   49   49     Mg   12  --   3.12049667E+01  1.01799303E+01  7.37614893E-01  3.28669140E-01
  50   50   50     Mg   12  --   3.18057231E+01  1.01361329E+01  7.60302178E-01  3.08429779E-01
  51   51   51     Mg   12  --   3.16198677E+01  1.01648137E+01  1.47356744E+00  3.29762699E-01
  52   52   52     Mg   12  --   3.13330657E+01  1.02784591E+01  1.76314607E+00  3.27785480E-01
  53   53   53     Mg   12  --   3.18832395E+01  1.01195956E+01  5.22564737E-01  3.08003591E-01
  54   54   54     Mg   12  --   3.13089882E+01  1.06251552E+01  3.69509923E+00  3.29162497E-01
  55   55   55     Mg   12  --   3.16586459E+01  1.07672865E+01  1.29478953E+00  3.09726832E-01
  56   56   56     Mg   12  --   3.15204878E+01  1.01423640E+01  6.56017939E-01  3.28653284E-01
  57   57   57     Mg   12  --   3.15061314E+01  1.01844554E+01  2.21575853E+00  3.30349535E-01
  58   58   58     Ga   31  --   4.80968175E+01  3.65372580E+01 -6.44061173E-01  1.09522493E+01
  59   59   59     Ga   31  --   4.73839015E+01  2.74900722E+01  1.01744247E-02  1.09376391E+01
  60   60   60     Ga   31  --   4.74148955E+01  2.75026354E+01  1.11552868E+00  1.09381695E+01
  61   61   61     Ga   31  --   4.83144700E+01  2.94496616E+01  4.06599310E-01  1.09518921E+01
  62   62   62     Ga   31  --   4.79280503E+01  3.91399238E+01  5.40658310E-01  1.09513350E+01
  63   63   63     Ga   31  --   4.74553690E+01  2.76822375E+01  6.28341825E-01  1.09383763E+01
------------------------------------------------------------------------------------------------
  Sum                            3.73155171E+03  6.56046559E+02 -1.82753812E-12  3.48000002E+02
```

The error bar is the root of the sum of the squares of the two changes in each element's mean. It covers the settings and the choice between these two functionals, and not the choice of how to divide space.

| Element | First run (e) | Lighter settings (e) | HSE06 (e) | ± |
| --- | --- | --- | --- | --- |
| Mg | +1.685 | +1.683 | +1.678 | 0.006 |
| Ga | +2.040 | +2.037 | +2.055 | 0.019 |
| B | +2.392 | +2.375 | +2.361 | 0.022 |
| O | -1.559 | -1.552 | -1.549 | 0.007 |

Hirshfeld's rule divides space otherwise. It shares the density at each point among the atoms in proportion to their free, neutral densities, and usually gives smaller charges. Here it was applied to the smooth valence density of the first run.

```
* Integrated atomic properties
# Integrable properties 1 to 4
# Id   cp   ncp   Name  Z   mult     Volume            Pop             Lap          electrons
  1    1    1      B    5   --   5.89149015E+01  4.74617577E+00  4.16232530E+00  2.77014008E+00
  2    2    2      B    5   --   5.87973141E+01  4.73645613E+00  4.13525829E+00  2.75779968E+00
  3    3    3      B    5   --   5.55039658E+01  4.71912203E+00  4.04627558E+00  2.73269872E+00
  4    4    4      B    5   --   5.60127894E+01  4.72079506E+00  4.00294748E+00  2.73161481E+00
  5    5    5      B    5   --   5.84075706E+01  4.73780416E+00  4.16141275E+00  2.76037411E+00
  6    6    6      B    5   --   5.90474798E+01  4.74574378E+00  4.13554336E+00  2.76767515E+00
  7    7    7      B    5   --   5.55340580E+01  4.72090220E+00  4.04117821E+00  2.73305124E+00
  8    8    8      B    5   --   5.60377592E+01  4.72299564E+00  4.00195052E+00  2.73186473E+00
  9    9    9      B    5   --   5.86142471E+01  4.73571618E+00  4.16392735E+00  2.75919325E+00
  10   10   10     B    5   --   5.93519782E+01  4.74840947E+00  4.13227973E+00  2.76685571E+00
  11   11   11     B    5   --   5.55189863E+01  4.71966176E+00  4.04208318E+00  2.73271132E+00
  12   12   12     B    5   --   5.60091392E+01  4.72868711E+00  4.00065229E+00  2.73159000E+00
  13   13   13     O    8   --   4.99711138E+01  8.27075117E+00 -2.82085245E+00  6.25318953E+00
  14   14   14     O    8   --   4.76232433E+01  8.28758302E+00 -3.01572445E+00  6.23814043E+00
  15   15   15     O    8   --   4.99719438E+01  8.27876136E+00 -2.80837726E+00  6.25918017E+00
  16   16   16     O    8   --   4.88457136E+01  8.30961746E+00 -3.08973850E+00  6.23588060E+00
  17   17   17     O    8   --   4.96188909E+01  8.29180031E+00 -2.80483490E+00  6.25736316E+00
  18   18   18     O    8   --   4.76982060E+01  8.27392054E+00 -3.02044985E+00  6.23801171E+00
  19   19   19     O    8   --   4.88493531E+01  8.25100601E+00 -2.76532070E+00  6.24982828E+00
  20   20   20     O    8   --   4.87887557E+01  8.28938613E+00 -3.08115195E+00  6.23697292E+00
  21   21   21     O    8   --   4.83894845E+01  8.25589726E+00 -2.76286427E+00  6.24596517E+00
  22   22   22     O    8   --   4.77325869E+01  8.27671116E+00 -3.01653570E+00  6.23969577E+00
  23   23   23     O    8   --   4.83612783E+01  8.25744964E+00 -2.75240140E+00  6.25238574E+00
  24   24   24     O    8   --   4.88803996E+01  8.29497718E+00 -3.08954253E+00  6.23649446E+00
  25   25   25     O    8   --   4.84024257E+01  8.30661404E+00 -2.75855204E+00  6.24815518E+00
  26   26   26     O    8   --   4.88483281E+01  8.29139110E+00 -3.07521471E+00  6.23788727E+00
  27   27   27     O    8   --   4.79916571E+01  8.35098082E+00 -2.75230027E+00  6.24919634E+00
  28   28   28     O    8   --   4.89140037E+01  8.28812778E+00 -3.07804464E+00  6.23894203E+00
  29   29   29     O    8   --   5.00082948E+01  8.30154493E+00 -2.81878077E+00  6.25607290E+00
  30   30   30     O    8   --   4.88025974E+01  8.29061612E+00 -3.07461239E+00  6.23717173E+00
  31   31   31     O    8   --   4.96447873E+01  8.28153409E+00 -2.81106068E+00  6.25655199E+00
  32   32   32     O    8   --   4.88489413E+01  8.27617116E+00 -3.08153987E+00  6.23833552E+00
  33   33   33     O    8   --   4.96284629E+01  8.28462936E+00 -2.80562543E+00  6.25958146E+00
  34   34   34     O    8   --   4.88468347E+01  8.29420589E+00 -3.08247307E+00  6.23649822E+00
  35   35   35     O    8   --   4.84043935E+01  8.28574778E+00 -2.76541269E+00  6.24587759E+00
  36   36   36     O    8   --   4.88270428E+01  8.27901802E+00 -3.07546475E+00  6.23919983E+00
  37   37   37     O    8   --   4.99263173E+01  8.28711957E+00 -2.80340413E+00  6.25958521E+00
  38   38   38     O    8   --   4.77169989E+01  8.26802877E+00 -3.02962583E+00  6.23542835E+00
  39   39   39     O    8   --   4.87284710E+01  8.24306314E+00 -2.76686926E+00  6.24642441E+00
  40   40   40     O    8   --   4.76433849E+01  8.26608152E+00 -3.02085656E+00  6.23777653E+00
  41   41   41     O    8   --   4.88299473E+01  8.25045079E+00 -2.75929062E+00  6.24962208E+00
  42   42   42     O    8   --   4.76936203E+01  8.29071347E+00 -3.02388891E+00  6.23709120E+00
  43   43   43     O    8   --   4.82991899E+01  8.25214055E+00 -2.75629305E+00  6.24994817E+00
  44   44   44     O    8   --   4.77889273E+01  8.26554308E+00 -3.02582827E+00  6.23765481E+00
  45   45   45     O    8   --   5.03400148E+01  8.29101405E+00 -2.81573658E+00  6.25627799E+00
  46   46   46     O    8   --   4.76241318E+01  8.26896501E+00 -3.02821311E+00  6.23574224E+00
  47   47   47     O    8   --   4.98838028E+01  8.27399857E+00 -2.80831252E+00  6.25592438E+00
  48   48   48     O    8   --   4.76855322E+01  8.25874513E+00 -3.02408229E+00  6.23629611E+00
  49   49   49     Mg   12  --   7.80468926E+01  1.15507836E+01  3.61809311E+00  1.71510107E+00
  50   50   50     Mg   12  --   8.62956371E+01  1.17486025E+01  3.82380228E+00  1.71943330E+00
  51   51   51     Mg   12  --   7.85922810E+01  1.16253377E+01  3.59944311E+00  1.71518772E+00
  52   52   52     Mg   12  --   7.81243219E+01  1.15338410E+01  3.61926210E+00  1.71168801E+00
  53   53   53     Mg   12  --   8.67741708E+01  1.16396940E+01  3.83721846E+00  1.71962990E+00
  54   54   54     Mg   12  --   7.83434956E+01  1.15545818E+01  3.59743328E+00  1.70943970E+00
  55   55   55     Mg   12  --   8.57002882E+01  1.16699083E+01  3.84379865E+00  1.72636577E+00
  56   56   56     Mg   12  --   7.82758252E+01  1.16115901E+01  3.63015458E+00  1.72067508E+00
  57   57   57     Mg   12  --   7.86607023E+01  1.15838810E+01  3.60391293E+00  1.71854691E+00
  58   58   58     Ga   31  --   9.31387717E+01  2.95713342E+01  3.77467971E+00  1.24540703E+01
  59   59   59     Ga   31  --   9.37886666E+01  2.93271368E+01  3.87907841E+00  1.24637056E+01
  60   60   60     Ga   31  --   9.38091090E+01  2.95030437E+01  3.87506608E+00  1.24636920E+01
  61   61   61     Ga   31  --   9.36519489E+01  3.32726127E+01  3.71175257E+00  1.24474544E+01
  62   62   62     Ga   31  --   9.26657237E+01  2.98503754E+01  3.75864278E+00  1.24521476E+01
  63   63   63     Ga   31  --   9.38746053E+01  2.95820533E+01  3.87110430E+00  1.24629445E+01
------------------------------------------------------------------------------------------------
  Sum                            3.73155171E+03  6.40491551E+02  3.80949050E-10  3.48000000E+02
```

critic2 took 80.3 s, reading the grids included, with 16 threads (Intel(R) Xeon(R) Processor).

| Element | Valence | Mean N | Hirshfeld charge (e) | Bader charge (e) |
| --- | --- | --- | --- | --- |
| Mg | 2 | 1.717 | +0.283 | +1.685 |
| Ga | 13 | 12.457 | +0.543 | +2.040 |
| B | 3 | 2.748 | +0.252 | +2.392 |
| O | 6 | 6.245 | -0.245 | -1.559 |

The nominal charges are oxidation states that were assumed with the composition, and not calculated, so they need not be this structure's. Against them the mean Bader charges are Mg +1.68 for +2 (84%), Ga +2.04 for +3 (68%), B +2.39 for +3 (80%) and O -1.56 for -2 (78%).

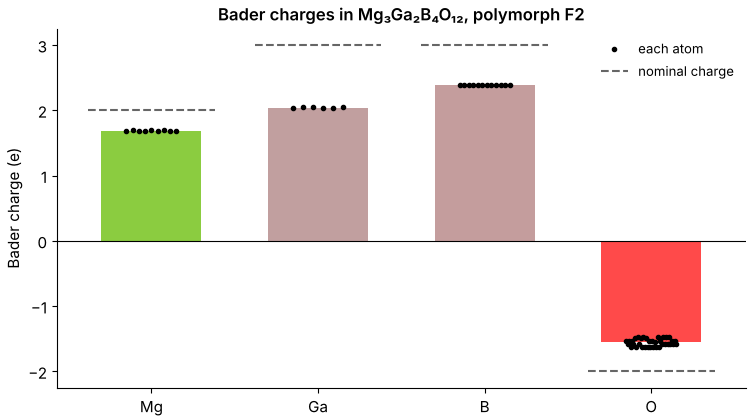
The Bader charge of each atom (dots) and each element's mean (bars), with the assumed nominal charges (dashed).

Neighbours are pairs with no third atom in the sphere that they span, and within 1.2 times either atom's nearest distance, with each distance scaled by the two covalent radii. A contact with under a fifth of the density of the densest one between the same elements is left out, as is one whose line dips twice. Along each pair's straight line the density of all electrons was interpolated, and its least value found. That lies close to the bond critical point of an unbent bond. It is low where closed shells touch, and higher where electrons are shared. Its place divides the distance into two radii.

| Pair | Distance (Å) | In the cell | Least density (e/Å³) | First radius (Å) | Second radius (Å) |
| --- | --- | --- | --- | --- | --- |
| B5–O19 | 1.357 | 1 | 1.485 | 0.45 | 0.91 |
| B1–O3 | 1.358 | 1 | 1.480 | 0.45 | 0.91 |
| B6–O21 | 1.361 | 1 | 1.462 | 0.45 | 0.91 |
| B9–O35 | 1.361 | 1 | 1.472 | 0.45 | 0.91 |
| B2–O5 | 1.364 | 1 | 1.455 | 0.45 | 0.91 |
| B6–O17 | 1.365 | 1 | 1.449 | 0.45 | 0.91 |
| B7–O18 | 1.365 | 1 | 1.462 | 0.45 | 0.91 |
| B10–O25 | 1.365 | 1 | 1.448 | 0.45 | 0.91 |
| B2–O1 | 1.368 | 1 | 1.440 | 0.45 | 0.92 |
| B3–O14 | 1.368 | 1 | 1.450 | 0.45 | 0.92 |
| B10–O33 | 1.369 | 1 | 1.436 | 0.45 | 0.92 |
| B11–O22 | 1.369 | 1 | 1.446 | 0.45 | 0.92 |
| B8–O24 | 1.372 | 1 | 1.433 | 0.45 | 0.92 |
| B4–O20 | 1.373 | 1 | 1.431 | 0.45 | 0.92 |
| B12–O8 | 1.373 | 1 | 1.429 | 0.45 | 0.92 |
| B8–O4 | 1.374 | 1 | 1.425 | 0.45 | 0.92 |
| B12–O16 | 1.376 | 1 | 1.418 | 0.45 | 0.92 |
| B4–O12 | 1.377 | 1 | 1.412 | 0.45 | 0.92 |
| B1–O11 | 1.386 | 1 | 1.368 | 0.46 | 0.93 |
| B5–O15 | 1.387 | 1 | 1.367 | 0.46 | 0.93 |
| B1–O7 | 1.389 | 1 | 1.359 | 0.46 | 0.93 |
| B9–O31 | 1.389 | 1 | 1.361 | 0.46 | 0.93 |
| B5–O23 | 1.390 | 1 | 1.355 | 0.46 | 0.93 |
| B9–O27 | 1.393 | 1 | 1.347 | 0.46 | 0.93 |
| B11–O2 | 1.395 | 1 | 1.352 | 0.46 | 0.93 |
| B6–O13 | 1.396 | 1 | 1.329 | 0.46 | 0.94 |
| B3–O34 | 1.397 | 1 | 1.345 | 0.46 | 0.94 |
| B7–O10 | 1.398 | 1 | 1.342 | 0.46 | 0.94 |
| B2–O9 | 1.399 | 1 | 1.320 | 0.46 | 0.94 |
| B3–O6 | 1.399 | 1 | 1.337 | 0.46 | 0.94 |
| B10–O29 | 1.399 | 1 | 1.322 | 0.46 | 0.94 |
| B11–O30 | 1.399 | 1 | 1.336 | 0.46 | 0.94 |
| B7–O26 | 1.401 | 1 | 1.329 | 0.46 | 0.94 |
| B4–O28 | 1.403 | 1 | 1.320 | 0.46 | 0.94 |
| B12–O36 | 1.405 | 1 | 1.316 | 0.46 | 0.94 |
| B8–O32 | 1.408 | 1 | 1.304 | 0.46 | 0.94 |
| Ga2–O5 | 1.936 | 1 | 0.660 | 0.93 | 1.01 |
| Ga6–O21 | 1.940 | 1 | 0.652 | 0.93 | 1.01 |
| Ga3–O25 | 1.945 | 1 | 0.647 | 0.93 | 1.01 |
| Ga5–O15 | 1.945 | 1 | 0.652 | 0.93 | 1.01 |
| Ga1–O23 | 1.948 | 1 | 0.648 | 0.94 | 1.01 |
| Ga4–O13 | 1.950 | 1 | 0.645 | 0.94 | 1.01 |
| Ga6–O1 | 1.951 | 1 | 0.641 | 0.94 | 1.01 |
| Ga5–O11 | 1.953 | 1 | 0.640 | 0.94 | 1.02 |
| Ga1–O7 | 1.954 | 1 | 0.639 | 0.94 | 1.02 |
| Ga4–O9 | 1.955 | 1 | 0.637 | 0.94 | 1.02 |
| Ga3–O17 | 1.959 | 1 | 0.627 | 0.94 | 1.02 |
| Ga5–O31 | 1.959 | 1 | 0.631 | 0.94 | 1.02 |
| Ga1–O27 | 1.962 | 1 | 0.626 | 0.94 | 1.02 |
| Ga4–O29 | 1.964 | 1 | 0.624 | 0.94 | 1.02 |
| Ga2–O33 | 1.966 | 1 | 0.619 | 0.94 | 1.02 |
| Ga3–O35 | 1.968 | 1 | 0.613 | 0.94 | 1.02 |
| Ga6–O19 | 1.968 | 1 | 0.611 | 0.94 | 1.02 |
| Ga2–O3 | 1.979 | 1 | 0.596 | 0.95 | 1.03 |
| Ga3–O9 | 2.015 | 1 | 0.545 | 0.97 | 1.05 |
| Ga2–O13 | 2.025 | 1 | 0.531 | 0.97 | 1.05 |
| Ga3–O15 | 2.033 | 1 | 0.519 | 0.98 | 1.06 |
| Ga6–O29 | 2.038 | 1 | 0.517 | 0.98 | 1.06 |
| Ga2–O31 | 2.039 | 1 | 0.514 | 0.98 | 1.06 |
| Ga6–O11 | 2.052 | 1 | 0.497 | 0.98 | 1.07 |
| Ga2–O23 | 2.058 | 1 | 0.492 | 0.99 | 1.07 |
| Ga5–O34 | 2.061 | 1 | 0.492 | 0.99 | 1.07 |
| Ga1–O2 | 2.062 | 1 | 0.490 | 0.99 | 1.07 |
| Ga6–O27 | 2.062 | 1 | 0.489 | 0.99 | 1.07 |
| Ga5–O26 | 2.064 | 1 | 0.488 | 0.99 | 1.07 |
| Ga1–O6 | 2.065 | 1 | 0.487 | 0.99 | 1.07 |
| Ga4–O36 | 2.066 | 1 | 0.486 | 0.99 | 1.07 |
| Ga5–O30 | 2.069 | 1 | 0.482 | 0.99 | 1.08 |
| Ga1–O10 | 2.074 | 1 | 0.476 | 1.00 | 1.08 |
| Ga4–O28 | 2.074 | 1 | 0.477 | 1.00 | 1.08 |
| Ga4–O32 | 2.076 | 1 | 0.475 | 1.00 | 1.08 |
| Ga3–O7 | 2.086 | 1 | 0.462 | 1.00 | 1.08 |
| Mg3–O24 | 1.976 | 1 | 0.360 | 0.85 | 1.13 |
| Mg9–O16 | 1.977 | 1 | 0.359 | 0.85 | 1.13 |
| Mg3–O8 | 1.984 | 1 | 0.353 | 0.85 | 1.13 |
| Mg9–O12 | 1.985 | 1 | 0.352 | 0.85 | 1.13 |
| Mg6–O20 | 1.991 | 1 | 0.345 | 0.86 | 1.13 |
| Mg8–O14 | 1.991 | 1 | 0.345 | 0.86 | 1.13 |
| Mg6–O4 | 2.004 | 1 | 0.335 | 0.86 | 1.14 |
| Mg1–O22 | 2.007 | 1 | 0.330 | 0.86 | 1.14 |
| Mg4–O18 | 2.007 | 1 | 0.330 | 0.86 | 1.14 |
| Mg9–O32 | 2.009 | 1 | 0.329 | 0.86 | 1.15 |
| Mg3–O28 | 2.010 | 1 | 0.328 | 0.86 | 1.15 |
| Mg7–O19 | 2.015 | 1 | 0.313 | 0.87 | 1.15 |
| Mg8–O10 | 2.017 | 1 | 0.321 | 0.87 | 1.15 |
| Mg2–O21 | 2.019 | 1 | 0.310 | 0.87 | 1.15 |
| Mg2–O5 | 2.022 | 1 | 0.308 | 0.87 | 1.15 |
| Mg5–O17 | 2.022 | 1 | 0.308 | 0.87 | 1.15 |
| Mg8–O30 | 2.024 | 1 | 0.316 | 0.87 | 1.15 |
| Mg5–O1 | 2.026 | 1 | 0.305 | 0.87 | 1.15 |
| Mg7–O3 | 2.026 | 1 | 0.304 | 0.87 | 1.15 |
| Mg6–O36 | 2.029 | 1 | 0.311 | 0.87 | 1.16 |
| Mg7–O35 | 2.030 | 1 | 0.301 | 0.87 | 1.16 |
| Mg1–O6 | 2.032 | 1 | 0.307 | 0.87 | 1.16 |
| Mg4–O2 | 2.034 | 1 | 0.305 | 0.87 | 1.16 |
| Mg2–O25 | 2.035 | 1 | 0.297 | 0.88 | 1.16 |
| Mg5–O33 | 2.037 | 1 | 0.296 | 0.88 | 1.16 |
| Mg1–O26 | 2.044 | 1 | 0.299 | 0.88 | 1.17 |
| Mg4–O34 | 2.046 | 1 | 0.297 | 0.88 | 1.17 |
| Mg1–O4 | 2.116 | 1 | 0.247 | 0.91 | 1.21 |
| Mg7–O18 | 2.118 | 1 | 0.236 | 0.91 | 1.21 |
| Mg7–O22 | 2.121 | 1 | 0.234 | 0.91 | 1.21 |
| Mg1–O12 | 2.123 | 1 | 0.242 | 0.91 | 1.21 |
| Mg5–O20 | 2.123 | 1 | 0.233 | 0.91 | 1.21 |
| Mg2–O4 | 2.124 | 1 | 0.232 | 0.91 | 1.21 |
| Mg4–O20 | 2.126 | 1 | 0.242 | 0.91 | 1.21 |
| Mg7–O14 | 2.127 | 1 | 0.230 | 0.91 | 1.21 |
| Mg1–O8 | 2.128 | 1 | 0.239 | 0.92 | 1.21 |
| Mg2–O8 | 2.128 | 1 | 0.229 | 0.92 | 1.21 |
| Mg4–O16 | 2.129 | 1 | 0.239 | 0.92 | 1.21 |
| Mg5–O24 | 2.131 | 1 | 0.227 | 0.92 | 1.21 |
| Mg2–O12 | 2.132 | 1 | 0.227 | 0.92 | 1.22 |
| Mg5–O16 | 2.134 | 1 | 0.226 | 0.92 | 1.22 |
| Mg4–O24 | 2.137 | 1 | 0.234 | 0.92 | 1.22 |
| Mg6–O22 | 2.142 | 1 | 0.230 | 0.92 | 1.22 |
| Mg6–O18 | 2.152 | 1 | 0.224 | 0.93 | 1.23 |
| Mg6–O14 | 2.160 | 1 | 0.219 | 0.93 | 1.23 |
| Mg8–O36 | 2.161 | 1 | 0.222 | 0.93 | 1.23 |
| Mg8–O32 | 2.166 | 1 | 0.220 | 0.93 | 1.23 |
| Mg8–O28 | 2.169 | 1 | 0.218 | 0.93 | 1.24 |
| Mg9–O26 | 2.180 | 1 | 0.210 | 0.94 | 1.24 |
| Mg9–O34 | 2.185 | 1 | 0.207 | 0.94 | 1.25 |
| Mg3–O6 | 2.189 | 1 | 0.206 | 0.94 | 1.25 |
| Mg9–O30 | 2.195 | 1 | 0.202 | 0.94 | 1.25 |
| Mg3–O2 | 2.200 | 1 | 0.201 | 0.95 | 1.25 |
| Mg3–O10 | 2.204 | 1 | 0.199 | 0.95 | 1.26 |
| Mg8–Ga4 | 2.954 | 1 | 0.107 | 1.12 | 1.83 |
| Mg9–Ga5 | 2.962 | 1 | 0.103 | 1.13 | 1.84 |
| Mg3–Ga1 | 2.972 | 1 | 0.101 | 1.13 | 1.84 |
| Mg1–Mg6 | 2.733 | 1 | 0.096 | 1.37 | 1.37 |
| Mg4–Mg6 | 2.741 | 1 | 0.095 | 1.37 | 1.37 |
| Mg1–Mg9 | 2.751 | 1 | 0.094 | 1.29 | 1.46 |
| Mg1–Mg3 | 2.753 | 1 | 0.093 | 1.29 | 1.46 |
| Mg6–Mg8 | 2.758 | 1 | 0.092 | 1.30 | 1.46 |
| Mg4–Mg9 | 2.760 | 1 | 0.093 | 1.30 | 1.46 |
| Mg3–Mg4 | 2.764 | 1 | 0.093 | 1.46 | 1.30 |
| Mg8–Mg9 | 2.774 | 1 | 0.091 | 1.39 | 1.39 |
| Mg3–Mg8 | 2.777 | 1 | 0.090 | 1.39 | 1.39 |
| Mg1–Mg2 | 2.916 | 1 | 0.101 | 1.72 | 1.20 |
| Mg4–Mg5 | 2.919 | 1 | 0.100 | 1.72 | 1.20 |
| Mg6–Mg7 | 2.929 | 1 | 0.098 | 1.23 | 1.70 |

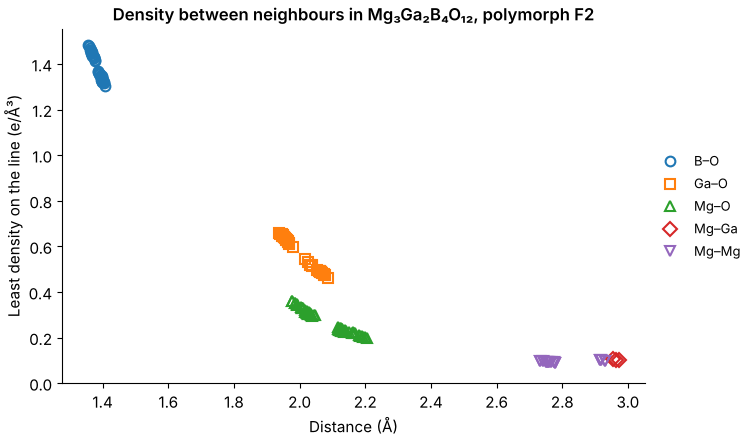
The least electron density on the straight line between each pair of neighbours, against their distance.

This is the density in e/Å³ along the densest contact of each pair of elements, against the share of the way from the first atom to the second.

| Share | B–O, 1.36 Å | Ga–O, 1.94 Å | Mg–O, 1.98 Å | Mg–Ga, 2.95 Å | Mg–Mg, 2.92 Å |
| --- | --- | --- | --- | --- | --- |
| 0.15 | 12.4 | 48.2 | 18.6 | 5.1 | 5.37 |
| 0.20 | 4.41 | 21.5 | 7.89 | 1.32 | 1.41 |
| 0.25 | 2.12 | 8.57 | 3.21 | 0.381 | 0.411 |
| 0.30 | 1.54 | 3.51 | 1.34 | 0.158 | 0.166 |
| 0.35 | 1.5 | 1.61 | 0.627 | 0.111 | 0.112 |
| 0.40 | 1.64 | 0.919 | 0.393 | 0.108 | 0.103 |
| 0.45 | 1.88 | 0.685 | 0.365 | 0.114 | 0.102 |
| 0.50 | 2.2 | 0.672 | 0.447 | 0.126 | 0.102 |
| 0.55 | 2.62 | 0.795 | 0.621 | 0.145 | 0.101 |
| 0.60 | 3.16 | 1.06 | 0.915 | 0.177 | 0.101 |
| 0.65 | 3.87 | 1.52 | 1.39 | 0.245 | 0.109 |
| 0.70 | 4.74 | 2.23 | 2.13 | 0.421 | 0.164 |
| 0.75 | 5.76 | 3.31 | 3.26 | 0.987 | 0.409 |
| 0.80 | 7.12 | 4.8 | 4.85 | 3.18 | 1.41 |
| 0.85 | 11.7 | 6.68 | 6.87 | 12.6 | 5.37 |

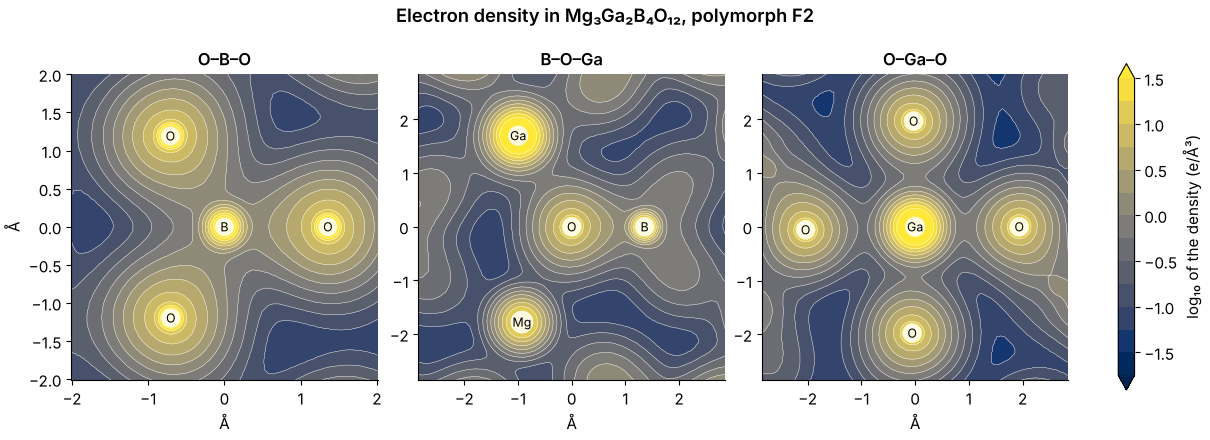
The density of all electrons in planes through O–B–O, B–O–Ga and O–Ga–O, with contours a quarter of a decade apart. Atoms within 0.35 Å of a plane are labelled.

The electron localisation function, ELF, is near 1 where electrons pair, 0.5 in a uniform gas, and near 0 between closed shells. It was found from the smooth valence orbitals on a grid of 48×48×70 points, so it is only qualitative near a nucleus, and means nothing inside the cores. These are its values along the same lines.

| Share | B–O | Ga–O | Mg–O | Mg–Ga | Mg–Mg |
| --- | --- | --- | --- | --- | --- |
| 0.25 | 0.47 | 0.05 | 0.08 | 0.01 | 0.01 |
| 0.30 | 0.69 | 0.12 | 0.29 | 0.02 | 0.02 |
| 0.35 | 0.81 | 0.16 | 0.51 | 0.04 | 0.03 |
| 0.40 | 0.86 | 0.16 | 0.59 | 0.04 | 0.04 |
| 0.45 | 0.88 | 0.16 | 0.67 | 0.05 | 0.05 |
| 0.50 | 0.89 | 0.28 | 0.79 | 0.05 | 0.05 |
| 0.55 | 0.88 | 0.54 | 0.85 | 0.07 | 0.04 |
| 0.60 | 0.86 | 0.76 | 0.86 | 0.08 | 0.04 |
| 0.65 | 0.82 | 0.84 | 0.87 | 0.09 | 0.04 |
| 0.70 | 0.75 | 0.85 | 0.88 | 0.11 | 0.02 |
| 0.75 | 0.65 | 0.82 | 0.85 | 0.15 | 0.01 |

| Pair | Mean ELF where the density is least |
| --- | --- |
| B–O | 0.76 |
| Ga–O | 0.20 |
| Mg–O | 0.59 |
| Mg–Ga | 0.04 |
| Mg–Mg | 0.05 |

Only the outer shell of Mg and B counts in this ELF, which raises it beside those elements even where a bond is ionic. A high value there doesn't show covalent bonding.

Its maxima above 0.6 that lie over 0.45 Å from every nucleus mark bonding pairs, lone pairs, or the closed outer shell of an anion or a cation. One this close to a heavy atom can lie inside its core. In a void with almost no density the function is unreliable. Those over 0.5 Å beyond the nearest atom's covalent radius aren't listed. This is the highest beside each site.

| Nearest site | ELF | Fractional position | Distance (Å) | Next nearest | Its distance (Å) |
| --- | --- | --- | --- | --- | --- |
| B9 | 0.89 | 0.646 0.271 0.114 | 0.69 | O31 | 0.71 |
| O32 | 0.89 | 0.479 0.271 0.629 | 0.67 | B8 | 0.73 |
| O36 | 0.89 | 0.979 0.583 0.629 | 0.67 | B12 | 0.74 |
| O6 | 0.89 | 0.521 0.729 0.371 | 0.70 | B3 | 0.70 |
| O27 | 0.89 | 0.646 0.417 0.114 | 0.68 | B9 | 0.72 |
| O17 | 0.89 | 0.708 0.188 0.857 | 0.67 | Mg5 | 1.38 |
| O5 | 0.89 | 0.354 0.729 0.886 | 0.68 | B2 | 0.69 |
| O9 | 0.89 | 0.354 0.583 0.886 | 0.69 | B2 | 0.72 |
| O1 | 0.89 | 0.667 0.438 0.857 | 0.68 | Mg5 | 1.37 |
| O30 | 0.89 | 0.188 0.396 0.371 | 0.68 | B11 | 0.72 |
| O29 | 0.89 | 0.021 0.396 0.886 | 0.69 | B10 | 0.72 |
| O26 | 0.89 | 0.688 0.958 0.371 | 0.61 | Mg1 | 1.54 |
| O28 | 0.89 | 0.292 0.771 0.629 | 0.67 | B4 | 0.74 |
| O33 | 0.89 | 0.917 0.229 0.871 | 0.58 | Mg5 | 1.51 |
| O15 | 0.89 | 0.292 0.104 0.129 | 0.68 | B5 | 0.72 |
| O7 | 0.89 | 0.979 0.604 0.114 | 0.67 | B1 | 0.73 |
| O21 | 0.89 | 0.583 0.896 0.857 | 0.67 | Mg2 | 1.38 |
| O2 | 0.89 | 0.021 0.292 0.371 | 0.59 | Mg4 | 1.54 |
| O10 | 0.89 | 0.583 0.375 0.371 | 0.62 | Mg8 | 1.49 |
| O3 | 0.89 | 0.083 0.771 0.143 | 0.67 | Mg7 | 1.38 |
| O25 | 0.89 | 0.354 0.104 0.857 | 0.70 | Mg2 | 1.36 |
| O19 | 0.89 | 0.292 0.812 0.143 | 0.69 | Mg7 | 1.36 |
| O34 | 0.89 | 0.250 0.042 0.386 | 0.60 | Mg4 | 1.47 |
| O35 | 0.89 | 0.333 0.562 0.129 | 0.69 | Mg7 | 1.41 |
| O13 | 0.88 | 0.854 0.917 0.871 | 0.69 | B6 | 0.72 |
| B5 | 0.88 | 0.167 0.083 0.114 | 0.67 | O23 | 0.73 |
| O11 | 0.88 | 0.812 0.750 0.129 | 0.68 | B1 | 0.72 |
| O20 | 0.88 | 0.146 0.938 0.629 | 0.66 | B4 | 0.72 |
| O18 | 0.88 | 0.979 0.062 0.386 | 0.63 | Mg4 | 1.43 |
| O24 | 0.88 | 0.646 0.250 0.629 | 0.65 | B8 | 0.72 |
| O14 | 0.88 | 0.354 0.625 0.386 | 0.64 | Mg8 | 1.41 |
| O16 | 0.88 | 0.958 0.438 0.629 | 0.64 | B12 | 0.73 |
| B2 | 0.88 | 0.500 0.583 0.886 | 0.64 | O1 | 0.73 |
| O8 | 0.88 | 0.688 0.604 0.614 | 0.66 | Mg3 | 1.39 |
| O12 | 0.88 | 0.312 0.917 0.629 | 0.63 | B4 | 0.75 |
| O4 | 0.88 | 0.625 0.104 0.629 | 0.63 | B8 | 0.75 |
| O22 | 0.88 | 0.917 0.708 0.386 | 0.59 | Mg1 | 1.46 |
| O23 | 0.87 | 0.000 0.104 0.157 | 0.63 | B5 | 1.75 |
| O31 | 0.87 | 0.729 0.167 0.157 | 0.54 | B9 | 1.63 |

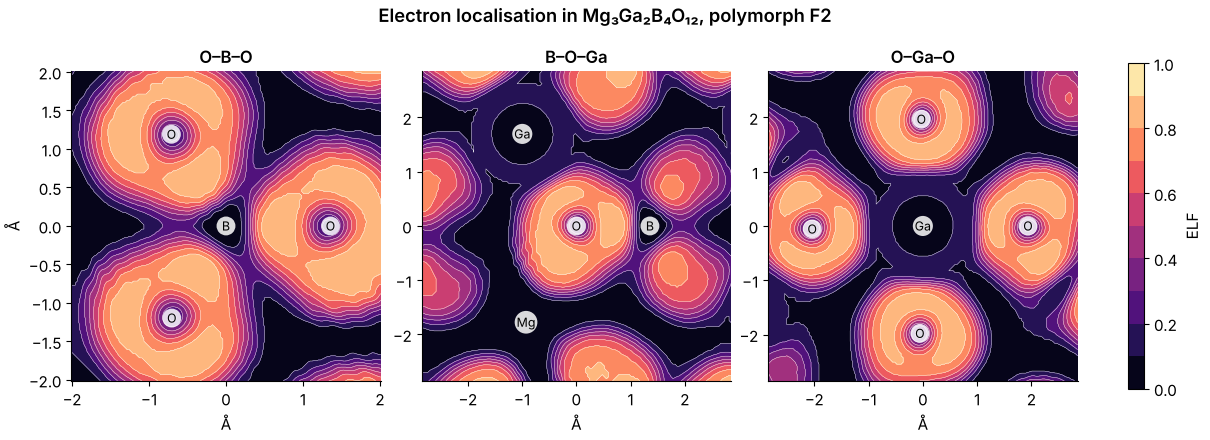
The electron localisation function of the valence electrons in planes through O–B–O, B–O–Ga and O–Ga–O. Atoms within 0.35 Å of a plane are labelled, and values inside their cores mean nothing. Any specks or ragged edges where the density is low are numerical noise.

VASP averages an electron's electrostatic energy in the smooth density over a small sphere round each nucleus. Between atoms of one element, a lower energy tends to bind the core electrons more tightly. It isn't a core level, which also feels exchange and correlation, and the true shape of the atom's own shells inside its sphere. So calculated core levels can split by more or less. These are VASP's values in eV, with the atoms in order of atomic number.

```
 average (electrostatic) potential at core
       1 -28.3626       2 -28.1136       3 -28.8487       4 -28.6014       5 -28.3507
       6 -28.0696       7 -28.8415       8 -28.5969       9 -28.4272      10 -28.1460
      11 -28.8505      12 -28.6021      13-118.0001      14-118.7523      15-118.1167
      16-118.2586      17-117.9902      18-118.8006      19-118.6502      20-118.2436
      21-118.5715      22-118.7806      23-118.6752      24-118.3094      25-118.5536
      26-118.3797      27-118.6621      28-118.2968      29-117.9781      30-118.3317
      31-118.0764      32-118.2428      33-117.9777      34-118.3982      35-118.6461
      36-118.2367      37-118.0421      38-118.8175      39-118.6928      40-118.6547
      41-118.5823      42-118.7979      43-118.7023      44-118.7087      45-118.0389
      46-118.7622      47-118.1510      48-118.6721      49 -37.7147      50 -36.8708
      51 -37.7686      52 -37.7013      53 -36.8782      54 -37.6277      55 -36.9398
      56 -37.8720      57 -37.7770      58-115.2587      59-114.8016      60-114.7910
      61-115.1835      62-115.2605      63-114.7862
```

| Site | Energy at the core (eV) | Below the element's mean (eV) | Madelung potential of the Bader charges (V) | Of the nominal charges (V) |
| --- | --- | --- | --- | --- |
| Mg1 | -37.715 | +0.25 | -19.19 | -23.80 |
| Mg2 | -36.871 | -0.59 | -21.26 | -26.32 |
| Mg3 | -37.769 | +0.31 | -18.84 | -23.22 |
| Mg4 | -37.701 | +0.24 | -19.17 | -23.75 |
| Mg5 | -36.878 | -0.58 | -21.34 | -26.49 |
| Mg6 | -37.628 | +0.17 | -19.36 | -24.11 |
| Mg7 | -36.940 | -0.52 | -21.23 | -26.14 |
| Mg8 | -37.872 | +0.41 | -18.65 | -22.89 |
| Mg9 | -37.777 | +0.32 | -18.87 | -23.28 |
| Ga1 | -115.259 | +0.25 | -24.11 | -33.63 |
| Ga2 | -114.802 | -0.21 | -25.00 | -34.86 |
| Ga3 | -114.791 | -0.22 | -24.99 | -34.86 |
| Ga4 | -115.183 | +0.17 | -24.14 | -33.82 |
| Ga5 | -115.260 | +0.25 | -24.03 | -33.44 |
| Ga6 | -114.786 | -0.23 | -24.98 | -34.85 |
| B1 | -28.363 | -0.12 | -34.37 | -43.49 |
| B2 | -28.114 | -0.37 | -35.07 | -44.83 |
| B3 | -28.849 | +0.36 | -33.92 | -42.63 |
| B4 | -28.601 | +0.12 | -34.31 | -43.31 |
| B5 | -28.351 | -0.13 | -34.64 | -43.98 |
| B6 | -28.070 | -0.41 | -34.91 | -44.35 |
| B7 | -28.841 | +0.36 | -33.92 | -42.61 |
| B8 | -28.597 | +0.11 | -34.31 | -43.30 |
| B9 | -28.427 | -0.06 | -34.54 | -43.97 |
| B10 | -28.146 | -0.34 | -34.79 | -44.33 |
| B11 | -28.851 | +0.37 | -33.93 | -42.62 |
| B12 | -28.602 | +0.12 | -34.31 | -43.32 |
| O1 | -118.000 | -0.43 | +21.26 | +27.26 |
| O2 | -118.752 | +0.32 | +23.04 | +29.30 |
| O3 | -118.117 | -0.32 | +21.79 | +28.32 |
| O4 | -118.259 | -0.17 | +23.35 | +27.82 |
| O5 | -117.990 | -0.44 | +21.54 | +27.81 |
| O6 | -118.801 | +0.37 | +23.10 | +29.37 |
| O7 | -118.650 | +0.22 | +21.18 | +29.13 |
| O8 | -118.244 | -0.19 | +23.38 | +27.91 |
| O9 | -118.572 | +0.14 | +20.92 | +28.65 |
| O10 | -118.781 | +0.35 | +23.16 | +29.45 |
| O11 | -118.675 | +0.24 | +21.48 | +29.73 |
| O12 | -118.309 | -0.12 | +23.48 | +28.01 |
| O13 | -118.554 | +0.12 | +21.12 | +29.01 |
| O14 | -118.380 | -0.05 | +23.59 | +28.39 |
| O15 | -118.662 | +0.23 | +21.38 | +29.52 |
| O16 | -118.297 | -0.14 | +23.53 | +28.15 |
| O17 | -117.978 | -0.45 | +21.47 | +27.64 |
| O18 | -118.332 | -0.10 | +23.46 | +28.22 |
| O19 | -118.076 | -0.36 | +21.68 | +28.07 |
| O20 | -118.243 | -0.19 | +23.39 | +27.95 |
| O21 | -117.978 | -0.45 | +21.75 | +28.19 |
| O22 | -118.398 | -0.03 | +23.56 | +28.32 |
| O23 | -118.646 | +0.21 | +21.08 | +28.93 |
| O24 | -118.237 | -0.20 | +23.45 | +28.06 |
| O25 | -118.042 | -0.39 | +21.64 | +28.06 |
| O26 | -118.817 | +0.39 | +23.06 | +29.24 |
| O27 | -118.693 | +0.26 | +21.00 | +28.79 |
| O28 | -118.655 | +0.22 | +22.95 | +28.95 |
| O29 | -118.582 | +0.15 | +21.01 | +28.84 |
| O30 | -118.798 | +0.37 | +23.11 | +29.32 |
| O31 | -118.702 | +0.27 | +21.30 | +29.38 |
| O32 | -118.709 | +0.28 | +23.01 | +29.03 |
| O33 | -118.039 | -0.39 | +21.36 | +27.49 |
| O34 | -118.762 | +0.33 | +22.98 | +29.15 |
| O35 | -118.151 | -0.28 | +21.58 | +27.96 |
| O36 | -118.672 | +0.24 | +22.87 | +28.85 |

The Madelung potentials are Ewald sums over point charges at the other nuclei. A higher one binds electrons more tightly, but it leaves out the atom's own charge and the shapes of its neighbours, so it need not follow small shifts. Their energy, E = ½ Σ qV, is -22.55 eV per atom with the Bader charges and -37.15 with the nominal ones.

## Elastic constants of Mg3Ga2B4O12, polymorph F2

The elastic tensor says how hard the crystal is to deform in each way, and so whether it is mechanically stable, how stiff a polycrystal or a film of it would be, and how fast sound travels in it. It is found here by straining the cell a little, relaxing the atoms and reading the stress.

The values are for this polymorph's structure F2-1.

### The set-up

The calculations are in VASP, with the projector augmented-wave method, plane waves up to 600 eV and r²SCAN+rVV10. The cell has 63 atoms, and its k-mesh is 3×3×2, centred on Γ. There is no spin polarisation or spin–orbit coupling. Every distorted cell keeps that mesh and the same Fourier grids, of which the finer is 162×162×240, so that the errors of the grids cancel between cells. VASP calculates one fixed geometry at a time, which is called a point, and a quasi-Newton optimiser outside it moves the atoms between points, with a first guess at the curvatures that it corrects as it goes. The first point of a run starts from rough orbitals in PBE.

These settings move the minimum a little, so the cell was relaxed again, from where an earlier relaxation had ended, and then the atoms alone. The points' volumes were 552.96, 552.42, 552.42 and 552.42 Å³. A soft crystal's stress depends strongly on where its atoms sit, so the limit on forces is 3 meV/Å, or 6 after eight points. VASP's input for the last of these points was:

```
ENCUT = 600
PREC = Normal
LASPH = True
GGA_COMPAT = False
LMAXMIX = 6
LREAL = False
ISIF = 2
ALGO = Normal
EDIFF = 3.15e-06
NELM = 100
NELMIN = 5
NBANDS = 231
ISMEAR = 0
SIGMA = 0.03
NGXF = 162
NGYF = 162
NGZF = 240
NGX = 50
NGY = 50
NGZ = 72
AMIX = 0.4
AMIX_MAG = 0.6
BMIX_MAG = 0.3
AMIN = 0.1
METAGGA = R2SCAN
LUSE_VDW = True
IVDW_NL = 2
BPARAM = 11.95
CPARAM = 0.0093
```

At the first point the electrons settled in these cycles, whose columns are the step, the energy in eV, its change, the change of the band energy, the number of evaluations, and the residuals of the orbitals and of the density:

```
DAV:   1    -0.564694675801E+03   -0.56469E+03   -0.11138E+01  5944   0.184E+01    0.292E+00
DAV:   2    -0.564654739809E+03    0.39936E-01   -0.83668E-01  7536   0.523E+00    0.363E+00
DAV:   3    -0.564664228333E+03   -0.94885E-02   -0.93722E-02  7760   0.122E+00    0.366E+00
DAV:   4    -0.564670695902E+03   -0.64676E-02   -0.41790E-02  8456   0.196E+00    0.209E+00
DAV:   5    -0.564654822755E+03    0.15873E-01   -0.44873E-02  7216   0.762E-01    0.145E+00
DAV:   6    -0.564656260158E+03   -0.14374E-02   -0.11806E-02  8128   0.960E-01    0.217E-01
DAV:   7    -0.564656435987E+03   -0.17583E-03   -0.23895E-03  7400   0.209E-01    0.199E-01
DAV:   8    -0.564656485780E+03   -0.49793E-04   -0.71631E-04  7968   0.284E-01    0.212E-01
DAV:   9    -0.564656316800E+03    0.16898E-03   -0.26131E-04  8704   0.793E-02    0.183E-01
DAV:  10    -0.564655916086E+03    0.40071E-03   -0.56260E-04  7984   0.286E-01    0.166E-01
DAV:  11    -0.564655981473E+03   -0.65387E-04   -0.19163E-04  8168   0.140E-01    0.120E-01
DAV:  12    -0.564656024007E+03   -0.42535E-04   -0.58611E-05  4992   0.435E-02    0.962E-02
DAV:  13    -0.564656012600E+03    0.11407E-04   -0.17072E-05  4680   0.286E-02    0.105E-01
DAV:  14    -0.564656096865E+03   -0.84265E-04   -0.37958E-05  5608   0.810E-02    0.599E-02
DAV:  15    -0.564656179162E+03   -0.82297E-04   -0.69293E-05  7872   0.894E-02    0.249E-02
DAV:  16    -0.564656181160E+03   -0.19978E-05   -0.15149E-05  4800   0.154E-02
```

For each point the next listing has VASP's last cycle, its energy in eV and its stress, and then the largest force. The stress is in kbar, in the order xx, yy, zz, xy, yz, zx, and is positive in compression. Below, stresses are multiplied by −0.1, to be in GPa and positive in tension, and are put in the order xx, yy, zz, yz, xz, xy.

```
point 1
DAV:  16    -0.564656181160E+03   -0.19978E-05   -0.15149E-05  4800   0.154E-02
   1 F= -.56465618E+03 E0= -.56465618E+03  d E =-.608883E-27
  in kB      -5.25113    -5.30045    -5.14920     0.10267    -0.02389     0.04184
  largest force 8.8 meV/Å
point 2
DAV:   7    -0.564656111090E+03   -0.16107E-05   -0.57594E-06  3880   0.104E-02
   1 F= -.56465611E+03 E0= -.56465611E+03  d E =-.190284E-20
  in kB      -3.28078    -3.26076    -3.27336    -0.00358     0.00030     0.00727
  largest force 1.9 meV/Å
point 3
DAV:   5    -0.564656109580E+03    0.25898E-06   -0.98806E-08  3472   0.112E-03
   1 F= -.56465611E+03 E0= -.56465611E+03  d E =-.570257E-14
  in kB      -3.41359    -3.39160    -3.41859    -0.00508     0.00044     0.00682
  largest force 1.6 meV/Å
point 4
DAV:   5    -0.564656109562E+03    0.30217E-07   -0.46563E-08  3464   0.133E-03
   1 F= -.56465611E+03 E0= -.56465611E+03  d E =-.808730E-11
  in kB      -3.40280    -3.38130    -3.40756    -0.00514     0.00044     0.00704
  largest force 1.6 meV/Å
```

The last point's cell, and its atoms' positions in Å and forces in eV/Å, follow. The atoms are in the order 12 B, 36 O, 9 Mg and 6 Ga.

```
  volume of cell :      552.42
      direct lattice vectors                 reciprocal lattice vectors
    -8.085315466 -0.000319647 -0.000193436    -0.123679820 -0.071403063  0.068168176
    -4.043009315  7.002857875 -0.000193119    -0.000004830  0.142795114 -0.034072917
    -4.033346689 -2.328172109 -9.756491311     0.000002452 -0.000001411 -0.102496540

 POSITION                                       TOTAL-FORCE (eV/Angst)
 -----------------------------------------------------------------------------------
    -10.78355      4.69011     -1.16229        -0.000530      0.000421      0.000198
     -9.43079      2.36019     -8.60531        -0.000458      0.000198     -0.000259
     -8.09759      4.66146     -3.55102         0.000285      0.000135      0.000053
     -8.07726      4.66747     -6.15225        -0.000485      0.000025      0.000137
     -2.72872     -0.00551     -1.17966        -0.000395     -0.000442      0.000514
    -13.46344      4.65244     -8.59285         0.000421      0.000141     -0.000022
     -8.10487      0.00761     -3.55084        -0.000187     -0.000069     -0.000387
     -8.10182      0.00886     -6.15406        -0.000410     -0.000157      0.000169
     -6.73291      2.31538     -1.14975         0.000696      0.000584      0.000270
     -5.41889     -0.00437     -8.63267        -0.000025     -0.000317      0.000492
     -4.04211      2.33351     -3.55260        -0.000186      0.000303      0.000133
    -12.13679      2.32730     -6.15444         0.000297      0.000085      0.000079
    -10.62911      1.70063     -8.60610        -0.000057     -0.000016      0.000893
    -10.85753      1.75733     -3.59750        -0.000258      0.000026     -0.000340
     -3.85416      5.40197     -1.13477        -0.000078     -0.000286     -0.000371
     -7.93596     -1.35171     -6.05612         0.000324     -0.000062     -0.000326
     -9.36970      3.72265     -8.59856        -0.000009      0.000096      0.001224
     -9.23256      3.84499     -3.60524         0.000186     -0.000021     -0.000019
     -2.72664      3.30221     -1.20047        -0.000708      0.000693     -0.000560
    -11.03533      3.14204     -6.06387         0.000075     -0.000008     -0.000430
     -8.24753      1.61618     -8.54103        -0.000699     -0.000226      0.000581
     -8.23262      1.39832     -3.60435        -0.000337      0.000048     -0.000463
     -9.55660      5.33422     -1.20260         0.000199     -0.000606      0.000159
     -9.33921      5.20794     -6.04421        -0.000044     -0.000007     -0.000312
    -14.69482      3.99763     -8.53674         0.000634      0.000994      0.000045
     -6.85279      4.10633     -3.66538         0.000084      0.000030     -0.000019
     -3.90205      0.73163     -1.22287         0.001033      0.000415     -0.000065
     -3.91933      0.96197     -6.05479         0.000429      0.000053     -0.000043
     -9.39636     -0.98584     -8.60184        -0.000138     -0.000085      0.001028
     -9.20302     -0.79701     -3.65415         0.000127     -0.000116      0.000520
     -6.80486      5.64126     -1.16150        -0.000073     -0.000383     -0.000148
     -6.96762      5.47091     -6.06737         0.000187      0.000194     -0.000139
    -12.31427      3.92240     -8.59608         0.000267     -0.000359      0.000295
     -4.19653      3.68861     -3.67020        -0.000299      0.000503      0.000207
     -1.51414      0.66832     -1.22027        -0.000520     -0.000658     -0.000707
     -9.34622      0.58029     -6.07003        -0.000113      0.000284     -0.000037
     -6.63301     -0.62899     -8.63148        -0.000337      0.000260      0.000600
     -6.81932     -0.54593     -3.61531        -0.000110      0.000194     -0.000160
     -7.92178      3.03934     -1.19633         0.000601     -0.000033     -0.000491
     -7.93774      3.27151     -6.12388        -0.000137      0.000498     -0.000039
    -13.44668      1.39165     -8.56705         0.001209     -0.000630      0.000821
     -5.16860      1.50564     -3.61106         0.000167      0.000113     -0.000260
     -6.79165      0.92853     -1.19976        -0.000960      0.000330     -0.000804
     -6.96121      0.83255     -6.11418        -0.000069     -0.000200      0.000273
    -12.33657     -0.71898     -8.63792        -0.000081      0.000385      0.000665
     -8.25527      6.04838     -3.60416        -0.000250     -0.000233     -0.000724
     -5.53467      2.95912     -1.13358         0.000093      0.000421     -0.000590
     -5.33530      2.89643     -6.12170         0.000145      0.000311      0.000281
    -10.79901      4.66903     -4.60140         0.000269      0.000043     -0.000424
    -10.78528      4.67614     -7.51633        -0.000097     -0.000131     -0.000213
     -9.44871      2.34166     -5.18121        -0.000034      0.000030      0.000677
     -2.69987     -0.00735     -4.60406        -0.000113      0.000344     -0.000171
    -10.79243     -0.00144     -7.52154         0.000086      0.000145     -0.000274
    -13.47540      4.67542     -5.14948         0.000020     -0.000160      0.000364
     -5.39627      4.66580     -2.22158        -0.000054     -0.000054     -0.000004
     -6.73865      2.33999     -4.57673        -0.000032     -0.000072     -0.000409
     -5.39852     -0.01217     -5.17799        -0.000098      0.000062      0.000630
     -9.44655      2.33788     -2.21109        -0.000025     -0.000572     -0.000184
     -8.10651      4.65947     -9.72753         0.000619     -0.001039     -0.000270
     -8.11976     -0.01077     -9.72186        -0.000001     -0.000567     -0.000930
     -6.73717      2.33397     -7.52949        -0.000318      0.000027     -0.000596
     -5.40254     -0.00417     -2.21669         0.000460      0.000244     -0.000052
    -12.08203      2.36336     -9.72651        -0.000188     -0.001127     -0.000064
 -----------------------------------------------------------------------------------
    total drift:                                0.003922     -0.000488      0.007001
```

This is the unstrained structure of polymorph F2. Reduced by its symmetry, with the conventional cell in Å and degrees and one atom of each site, it is:

```
P1; a 8.085, b 8.086, c 10.811, α 68.1, β 68.1, γ 60.0
Mg 0.488 0.824 0.528
Mg 0.588 0.924 0.230
Mg 0.841 0.511 0.469
Mg 0.824 0.156 0.528
Mg 0.922 0.256 0.229
Mg 0.175 0.843 0.472
Mg 0.075 0.742 0.772
Mg 0.156 0.490 0.531
Mg 0.510 0.175 0.469
Ga 0.740 0.409 0.773
Ga 0.996 0.997 0.003
Ga 0.328 0.330 0.004
Ga 0.257 0.590 0.228
Ga 0.408 0.075 0.773
Ga 0.669 0.669 0.003
B 0.371 0.709 0.881
B 0.958 0.630 0.118
B 0.787 0.787 0.636
B 0.878 0.876 0.369
B 0.703 0.039 0.879
B 0.296 0.957 0.119
B 0.118 0.122 0.636
B 0.207 0.211 0.369
B 0.041 0.370 0.882
B 0.624 0.294 0.115
B 0.455 0.454 0.636
B 0.543 0.542 0.369
O 0.857 0.536 0.118
O 0.654 0.374 0.631
O 0.176 0.810 0.884
O 0.321 0.013 0.379
O 0.869 0.825 0.119
O 0.706 0.672 0.631
O 0.468 0.512 0.877
O 0.618 0.655 0.379
O 0.156 0.522 0.125
O 0.005 0.323 0.631
O 0.478 0.803 0.877
O 0.679 0.950 0.381
O 0.188 0.862 0.125
O 0.984 0.711 0.624
O 0.507 0.146 0.875
O 0.653 0.344 0.379
O 0.201 0.152 0.118
O 0.043 0.011 0.625
O 0.795 0.845 0.881
O 0.955 0.988 0.378
O 0.490 0.853 0.119
O 0.343 0.652 0.624
O 0.807 0.137 0.875
O 0.010 0.290 0.378
O 0.519 0.204 0.115
O 0.319 0.045 0.629
O 0.844 0.475 0.877
O 0.993 0.676 0.372
O 0.530 0.491 0.122
O 0.376 0.338 0.630
O 0.135 0.174 0.877
O 0.288 0.327 0.373
O 0.820 0.192 0.115
O 0.670 0.987 0.631
O 0.143 0.461 0.884
O 0.342 0.622 0.373
Mg has 6 O at 1.98–2.20 Å; Ga has 6 O at 1.94–2.08 Å; B has 3 O at 1.36–1.41 Å.
```

Tensors and directions refer to the frame that has x along a and y in the plane of a and b. In it the conventional cell's vectors, in Å, are:

```
a = 8.0853 0.0003 0.0002
b = 4.0423 7.0032 0.0000
c = 4.0333 2.3282 9.7565
```

### The strained cells

Hooke's law in Voigt's notation is σ = C ε, where the indices 1 to 6 stand for xx, yy, zz, yz, xz and xy, and a shear is the engineering strain, twice the tensor's entry. The symmetry of this cell leaves 21 independent constants. Each strain gives six stresses, and 6 strains fix them all. Each is taken with both signs, and half the difference of the two stresses is used, which cancels the stress at rest and the term of second order. In each run the first point has the atoms carried along by the strain, and the later ones relax them at a fixed cell. The last geometry is calculated again, from its own orbitals, since the stress settles later than the energy. The forces' change between such repeats is their noise, and can take them a little over the limit.

Strain 1 is ε₁ = 1%.

```
point 1
DAV:  20    -0.564562804450E+03    0.59681E-06   -0.10943E-06  3824   0.436E-03
   1 F= -.56456280E+03 E0= -.56456280E+03  d E =-.431529E-26
  in kB     -59.01078   -20.55452    -9.49901     0.01336     0.07709    -1.46913
  largest force 351.4 meV/Å
point 2
DAV:   8    -0.564591343387E+03   -0.16235E-05   -0.25818E-05  5712   0.231E-02
   1 F= -.56459134E+03 E0= -.56459134E+03  d E =-.220998E-25
  in kB     -42.46387   -16.14534   -11.01425     0.09704     0.27954    -1.55242
  largest force 9.3 meV/Å
point 3
DAV:   5    -0.564591405310E+03   -0.70784E-06   -0.10980E-05  3984   0.201E-02
   1 F= -.56459141E+03 E0= -.56459141E+03  d E =-.397269E-23
  in kB     -42.55665   -16.31580   -11.08424     0.07887     0.27876    -1.56082
  largest force 5.9 meV/Å
point 4
DAV:   5    -0.564591405257E+03   -0.14656E-06   -0.34023E-06  3424   0.125E-02
   1 F= -.56459141E+03 E0= -.56459141E+03  d E =-.238966E-20
  in kB     -42.54895   -16.35290   -11.06577     0.09740     0.28266    -1.54984
  largest force 4.6 meV/Å
point 5
DAV:  14    -0.564591385863E+03    0.12660E-08   -0.23477E-09  2856   0.292E-04
   1 F= -.56459139E+03 E0= -.56459139E+03  d E =-.862512E-15
  in kB     -42.58553   -16.36531   -11.06441     0.10820     0.27033    -1.53848
  largest force 8.8 meV/Å
point 6
DAV:  14    -0.564591405226E+03   -0.36016E-09   -0.34305E-09  2560   0.289E-04
   1 F= -.56459141E+03 E0= -.56459141E+03  d E =-.113614E-14
  in kB     -42.57070   -16.33930   -11.06573     0.09649     0.27559    -1.54916
  largest force 2.8 meV/Å
point 7
DAV:  14    -0.564591405228E+03    0.42892E-08   -0.24172E-10  2560   0.595E-05
   1 F= -.56459141E+03 E0= -.56459141E+03  d E =-.121609E-14
  in kB     -42.57039   -16.33896   -11.06546     0.09652     0.27560    -1.54924
  largest force 2.8 meV/Å
```

The last point's cell, positions and forces are:

```
  volume of cell :      557.95
      direct lattice vectors                 reciprocal lattice vectors
    -8.166168700 -0.000319600 -0.000193400    -0.122455266 -0.071403062  0.068168175
    -4.083439400  7.002857900 -0.000193100    -0.000004782  0.142795114 -0.034072917
    -4.073680200 -2.328172100 -9.756491300     0.000002427 -0.000001411 -0.102496540

 POSITION                                       TOTAL-FORCE (eV/Angst)
 -----------------------------------------------------------------------------------
    -10.88810      4.69534     -1.16298         0.000094      0.000339      0.000074
     -9.52340      2.35687     -8.60790        -0.000054     -0.000147     -0.000291
     -8.17944      4.66189     -3.55025         0.000071     -0.000071      0.000097
     -8.15724      4.66625     -6.14970        -0.000044      0.000272     -0.000003
     -2.75827     -0.00016     -1.17931         0.000051      0.000271      0.000260
    -13.59839      4.64719     -8.59380         0.000069     -0.000223     -0.000160
     -8.18515      0.00826     -3.55313         0.000018     -0.000055      0.000017
     -8.18262      0.00799     -6.15405        -0.000106      0.000211     -0.000100
     -6.79934      2.31938     -1.14783         0.000195      0.000246      0.000221
     -5.47681     -0.00782     -8.63515        -0.000028     -0.000224     -0.000023
     -4.08122      2.33385     -3.55235         0.000063     -0.000054      0.000068
    -12.25977      2.32628     -6.15137        -0.000005      0.000151      0.000089
    -10.72796      1.70313     -8.60533         0.000719      0.000454     -0.000051
    -10.97266      1.76232     -3.59875        -0.001036     -0.000583     -0.000232
     -3.88405      5.40369     -1.13494        -0.000475     -0.000325      0.000107
     -8.01169     -1.35323     -6.05824         0.000261      0.000552      0.000078
     -9.45921      3.72055     -8.60219         0.000397      0.000584     -0.000272
     -9.31875      3.84464     -3.60497         0.000068     -0.000483      0.000202
     -2.74967      3.30662     -1.20169        -0.001120     -0.000632     -0.002223
    -11.15314      3.13999     -6.06221         0.000520     -0.000070     -0.000422
     -8.33493      1.61428     -8.54427         0.000668      0.000714     -0.000435
     -8.31911      1.39987     -3.60233         0.000068     -0.000786     -0.000205
     -9.65811      5.33889     -1.20279        -0.000540     -0.001101      0.000018
     -9.42529      5.20052     -6.04269         0.000923      0.000149      0.000043
    -14.83502      3.99610     -8.53606         0.000344      0.001076     -0.000020
     -6.92945      4.11192     -3.66320        -0.000730     -0.000457     -0.000069
     -3.93737      0.73422     -1.22093        -0.000590     -0.000769      0.000303
     -3.95582      0.95989     -6.05553         0.000099      0.000527      0.000466
     -9.48877     -0.98974     -8.60329         0.000509      0.000895      0.000169
     -9.28745     -0.79605     -3.65646        -0.000166     -0.000131      0.000064
     -6.87526      5.64524     -1.15874        -0.000335     -0.000380      0.000171
     -7.04382      5.46941     -6.06415         0.000219     -0.000016      0.000051
    -12.44461      3.91906     -8.59601         0.000158      0.000862     -0.000024
     -4.24163      3.68956     -3.66804         0.000099     -0.000931     -0.000342
     -1.53839      0.66981     -1.22309        -0.000803     -0.000464      0.000110
     -9.43205      0.57493     -6.07034         0.000741      0.000019     -0.000202
     -6.69531     -0.62939     -8.63458         0.000145      0.001158     -0.000431
     -6.89355     -0.53890     -3.61871        -0.000799     -0.000575     -0.000320
     -7.99478      3.04056     -1.19244        -0.000644     -0.000387      0.000182
     -8.01228      3.26946     -6.12550         0.000280      0.000455      0.000060
    -13.58320      1.38900     -8.56744         0.001128      0.000580      0.002520
     -5.21383      1.50629     -3.60911         0.000144     -0.000411      0.000109
     -6.85880      0.93153     -1.19874        -0.000302     -0.000248     -0.000356
     -7.03662      0.83156     -6.11541         0.000174      0.000452      0.000100
    -12.46982     -0.72044     -8.63956        -0.000014      0.000651      0.000336
     -8.34304      6.04926     -3.60175        -0.000242     -0.000642      0.000168
     -5.59657      2.95962     -1.13145        -0.000819     -0.000258     -0.000171
     -5.38334      2.88998     -6.11741         0.000737     -0.000003      0.000354
    -10.91032      4.66714     -4.59526        -0.000056      0.000013     -0.000066
    -10.89385      4.66983     -7.52086        -0.000024      0.000071      0.000001
     -9.54192      2.34479     -5.19121        -0.000060     -0.000013      0.000135
     -2.72890     -0.00952     -4.59642        -0.000002      0.000078     -0.000096
    -10.90179     -0.00610     -7.52513        -0.000014      0.000059      0.000004
    -13.60760      4.67811     -5.15625         0.000012      0.000052      0.000075
     -5.44915      4.67138     -2.21746         0.000025      0.000030      0.000013
     -6.80859      2.33812     -4.56812        -0.000033      0.000086     -0.000088
     -5.44996     -0.01011     -5.18592         0.000070      0.000047      0.000032
     -9.53937      2.34202     -2.20963         0.000051      0.000258      0.000083
     -8.18666      4.65845     -9.72795         0.000130     -0.000680      0.000370
     -8.20141     -0.01250     -9.72127        -0.000013     -0.000473      0.000440
     -6.80619      2.32922     -7.53188        -0.000279     -0.000374     -0.000104
     -5.45581      0.00189     -2.21471         0.000061      0.000261     -0.000098
    -12.19981      2.36160     -9.72545         0.000020      0.000393     -0.000789
 -----------------------------------------------------------------------------------
    total drift:                               -0.013118      0.003962      0.009175
```

Strain 1 reversed is ε₁ = −1%.

```
point 1
DAV:  23    -0.564551203609E+03    0.16703E-05   -0.85719E-06  4144   0.157E-02
   1 F= -.56455120E+03 E0= -.56455120E+03  d E =-.131417E-18
  in kB      56.02566    14.65861     3.19226    -0.05349    -0.11889     1.69166
  largest force 379.7 meV/Å
point 2
DAV:   8    -0.564580709721E+03   -0.77118E-06   -0.23203E-05  5296   0.182E-02
   1 F= -.56458071E+03 E0= -.56458071E+03  d E =-.782056E-12
  in kB      38.84324    10.01449     4.94842    -0.14167    -0.32472     1.97207
  largest force 21.0 meV/Å
point 3
DAV:   5    -0.564580819001E+03   -0.19289E-05   -0.16819E-05  4592   0.227E-02
   1 F= -.56458082E+03 E0= -.56458082E+03  d E =-.107648E-27
  in kB      38.41647    10.03867     5.03221    -0.08879    -0.33285     1.99951
  largest force 7.2 meV/Å
point 4
DAV:   5    -0.564580829919E+03   -0.22490E-06   -0.30718E-06  3328   0.114E-02
   1 F= -.56458083E+03 E0= -.56458083E+03  d E =-.355320E-22
  in kB      38.39176    10.10708     5.04729    -0.09773    -0.33531     1.97990
  largest force 5.7 meV/Å
point 5
DAV:  14    -0.564580826473E+03    0.76325E-08   -0.33679E-09  2560   0.304E-04
   1 F= -.56458083E+03 E0= -.56458083E+03  d E =-.156465E-17
  in kB      38.42528    10.08887     5.03866    -0.10014    -0.32069     1.97884
  largest force 5.6 meV/Å
point 6
DAV:  14    -0.564580830951E+03   -0.13315E-08   -0.19140E-09  2560   0.350E-04
   1 F= -.56458083E+03 E0= -.56458083E+03  d E =-.213398E-17
  in kB      38.43879    10.07830     5.03539    -0.09744    -0.32608     1.98676
  largest force 1.2 meV/Å
point 7
DAV:  14    -0.564580830942E+03   -0.68030E-09   -0.91564E-11  2560   0.466E-05
   1 F= -.56458083E+03 E0= -.56458083E+03  d E =-.234910E-17
  in kB      38.43938    10.07882     5.03597    -0.09739    -0.32613     1.98684
  largest force 1.2 meV/Å
```

The last point's cell, positions and forces are:

```
  volume of cell :      546.90
      direct lattice vectors                 reciprocal lattice vectors
    -8.004462300 -0.000319600 -0.000193400    -0.124929112 -0.071403062  0.068168175
    -4.002579200  7.002857900 -0.000193100    -0.000004878  0.142795114 -0.034072917
    -3.993013200 -2.328172100 -9.756491300     0.000002477 -0.000001411 -0.102496540

 POSITION                                       TOTAL-FORCE (eV/Angst)
 -----------------------------------------------------------------------------------
    -10.67904      4.68537     -1.16191        -0.000146     -0.000710     -0.000208
     -9.33839      2.36298     -8.60264         0.000196      0.000465      0.000371
     -8.01617      4.66087     -3.55166        -0.000327      0.000376     -0.000054
     -7.99683      4.66888     -6.15500         0.000298     -0.000602     -0.000036
     -2.69935     -0.01041     -1.18001        -0.000124     -0.000659     -0.000297
    -13.32834      4.65711     -8.59176         0.000047      0.000625      0.000259
     -8.02509      0.00675     -3.54871        -0.000132      0.000436      0.000016
     -8.02063      0.01001     -6.15439         0.000346     -0.000448      0.000056
     -6.66616      2.31183     -1.15154        -0.000254     -0.000562     -0.000311
     -5.36104     -0.00159     -8.63000         0.000159      0.000667      0.000114
     -4.00336      2.33305     -3.55259        -0.000164      0.000306      0.000008
    -12.01335      2.32859     -6.15748         0.000092     -0.000416     -0.000083
    -10.53028      1.69763     -8.60629        -0.000291     -0.000125      0.000013
    -10.74320      1.75192     -3.59629         0.000746      0.000131     -0.000038
     -3.82440      5.40062     -1.13424        -0.000142      0.000315     -0.000077
     -7.86028     -1.34986     -6.05419         0.000250     -0.000206     -0.000053
     -9.28015      3.72410     -8.59474         0.000037     -0.000170      0.000008
     -9.14678      3.84507     -3.60508        -0.000130     -0.000127     -0.000031
     -2.70298      3.29850     -1.19936         0.000300      0.000190      0.000790
    -10.91708      3.14448     -6.06577         0.000017      0.000363      0.000238
     -8.16049      1.61725     -8.53806        -0.000086     -0.000386      0.000011
     -8.14618      1.39656     -3.60654        -0.000334      0.000215      0.000080
     -9.45548      5.33040     -1.20321         0.000231      0.000462     -0.000097
     -9.25237      5.21587     -6.04582        -0.000616      0.000005      0.000103
    -14.55425      3.99850     -8.53700        -0.000143     -0.000586      0.000143
     -6.77697      4.10019     -3.66743         0.000599     -0.000027     -0.000081
     -3.86663      0.72986     -1.22434         0.000111      0.000335      0.000077
     -3.88283      0.96436     -6.05412         0.000192     -0.000155     -0.000142
     -9.30388     -0.98264     -8.60009        -0.000249     -0.000270     -0.000259
     -9.11907     -0.79830     -3.65159        -0.000037     -0.000207     -0.000009
     -6.73468      5.63784     -1.16399         0.000035      0.000201     -0.000006
     -6.89094      5.47272     -6.07103         0.000027      0.000311     -0.000004
    -12.18390      3.92498     -8.59635         0.000179     -0.000417     -0.000189
     -4.15147      3.68748     -3.67210        -0.000231      0.000256      0.000060
     -1.49023      0.66721     -1.21833         0.000319      0.000252      0.000080
     -9.25957      0.58638     -6.06986        -0.000462      0.000056      0.000380
     -6.57066     -0.62926     -8.62770        -0.000139     -0.000671      0.000014
     -6.74590     -0.55325     -3.61234         0.000670      0.000126      0.000150
     -7.84829      3.03894     -1.19961         0.000126      0.000230      0.000075
     -7.86319      3.27385     -6.12239         0.000326     -0.000100      0.000089
    -13.31029      1.39347     -8.56646        -0.000390     -0.000184     -0.000743
     -5.12380      1.50472     -3.61264        -0.000114     -0.000202      0.000087
     -6.72450      0.92617     -1.20090         0.000201      0.000169      0.000128
     -6.88530      0.83383     -6.11361         0.000087      0.000081      0.000048
    -12.20342     -0.71818     -8.63672         0.000157     -0.000416     -0.000062
     -8.16757      6.04724     -3.60671        -0.000225      0.000221     -0.000018
     -5.47269      2.95914     -1.13605         0.000421      0.000222      0.000116
     -5.28646      2.90340     -6.12578        -0.000725     -0.000001     -0.000234
    -10.68814      4.67093     -4.60763         0.000113     -0.000013      0.000153
    -10.67685      4.68210     -7.51177         0.000018     -0.000152      0.000001
     -9.35534      2.33878     -5.17099         0.000036      0.000069     -0.000163
     -2.67117     -0.00515     -4.61175         0.000070     -0.000044      0.000143
    -10.68296      0.00308     -7.51782        -0.000068     -0.000113     -0.000104
    -13.34290      4.67284     -5.14270        -0.000072     -0.000012     -0.000196
     -5.34359      4.66034     -2.22568         0.000078      0.000043      0.000087
     -6.66898      2.34181     -4.58589         0.000089     -0.000063      0.000081
     -5.34681     -0.01413     -5.16983        -0.000125      0.000008     -0.000046
     -9.35306      2.33394     -2.21268        -0.000295     -0.001112     -0.000158
     -8.02658      4.66023     -9.72697        -0.000088      0.000657     -0.000031
     -8.03818     -0.00908     -9.72197        -0.000004      0.000781     -0.000801
     -6.66812      2.33829     -7.52750         0.000035      0.001175     -0.000033
     -5.34903     -0.00977     -2.21872        -0.000545     -0.000851      0.000043
    -11.96442      2.36496     -9.72737         0.000048      0.000259      0.000546
 -----------------------------------------------------------------------------------
    total drift:                                0.017690      0.003448      0.006621
```

Strain 2 is ε₂ = 1%.

```
point 1
DAV:  16    -0.564562590375E+03   -0.10440E-05   -0.51052E-06  4632   0.348E-02
   1 F= -.56456259E+03 E0= -.56456259E+03  d E =-.567645E-19
  in kB     -20.38104   -59.19519    -9.45185    -0.00400    -0.02553     1.52239
  largest force 428.2 meV/Å
point 2
DAV:   9    -0.564591099373E+03    0.41303E-06   -0.27499E-06  3576   0.140E-02
   1 F= -.56459110E+03 E0= -.56459110E+03  d E =-.973662E-27
  in kB     -16.08107   -42.64801   -10.96582    -0.00712    -0.26389     1.62108
  largest force 8.7 meV/Å
point 3
DAV:   5    -0.564591151797E+03   -0.49803E-06   -0.75202E-06  3864   0.146E-02
   1 F= -.56459115E+03 E0= -.56459115E+03  d E =-.997733E-19
  in kB     -16.19773   -42.75850   -11.02857     0.00702    -0.25052     1.63247
  largest force 6.8 meV/Å
point 4
DAV:   5    -0.564591153016E+03   -0.73760E-07   -0.13993E-06  3400   0.104E-02
   1 F= -.56459115E+03 E0= -.56459115E+03  d E =-.351458E-15
  in kB     -16.21769   -42.77976   -11.01869     0.00199    -0.26105     1.62612
  largest force 7.1 meV/Å
point 5
DAV:  14    -0.564591150494E+03   -0.96552E-08   -0.22245E-09  2792   0.353E-04
   1 F= -.56459115E+03 E0= -.56459115E+03  d E =-.716643E-14
  in kB     -16.22751   -42.81759   -11.01863     0.00793    -0.26312     1.63752
  largest force 5.0 meV/Å
point 6
DAV:  14    -0.564591154895E+03    0.11933E-08   -0.18399E-09  2560   0.290E-04
   1 F= -.56459115E+03 E0= -.56459115E+03  d E =-.127169E-13
  in kB     -16.21749   -42.79993   -11.02084     0.00912    -0.25997     1.63612
  largest force 1.7 meV/Å
point 7
DAV:  14    -0.564591154882E+03   -0.90949E-09   -0.11237E-10  2560   0.680E-05
   1 F= -.56459115E+03 E0= -.56459115E+03  d E =-.156416E-13
  in kB     -16.21723   -42.79958   -11.02060     0.00908    -0.25989     1.63610
  largest force 1.7 meV/Å
```

The last point's cell, positions and forces are:

```
  volume of cell :      557.95
      direct lattice vectors                 reciprocal lattice vectors
    -8.085315500 -0.000322800 -0.000193400    -0.123679820 -0.070696101  0.068168175
    -4.043009300  7.072886500 -0.000193100    -0.000004830  0.141381301 -0.034072917
    -4.033346700 -2.351453800 -9.756491300     0.000002452 -0.000001397 -0.102496540

 POSITION                                       TOTAL-FORCE (eV/Angst)
 -----------------------------------------------------------------------------------
    -10.78269      4.73354     -1.16149        -0.000012     -0.000050      0.000214
     -9.42954      2.38900     -8.60739         0.000090      0.000117     -0.000193
     -8.09843      4.70727     -3.55287         0.000069      0.000148     -0.000028
     -8.07718      4.71462     -6.15109         0.000127     -0.000079      0.000045
     -2.72951     -0.00871     -1.17935        -0.000114     -0.000062      0.000230
    -13.46327      4.70007     -8.59433         0.000087      0.000189     -0.000281
     -8.10481      0.00867     -3.54947        -0.000011      0.000175      0.000109
     -8.10125      0.01094     -6.15030         0.000110     -0.000123     -0.000017
     -6.73362      2.33054     -1.14956         0.000027     -0.000085      0.000249
     -5.41897      0.00060     -8.63496         0.000038      0.000159     -0.000082
     -4.04284      2.35627     -3.55361        -0.000038      0.000231      0.000106
    -12.13689      2.35088     -6.15370         0.000181     -0.000173     -0.000087
    -10.62796      1.72473     -8.61017         0.000393     -0.000388      0.000048
    -10.85539      1.77969     -3.59560        -0.000031      0.000148      0.000138
     -3.85139      5.45129     -1.13322         0.000235      0.000302     -0.000287
     -7.93380     -1.35346     -6.05208        -0.000102      0.000190     -0.000011
     -9.36912      3.75457     -8.60015         0.000057     -0.000129     -0.000148
     -9.22898      3.88248     -3.60563         0.000082      0.000414     -0.000004
     -2.72604      3.34172     -1.20074        -0.000025      0.000152     -0.000437
    -11.03961      3.17422     -6.06514        -0.000371     -0.000247     -0.000225
     -8.24869      1.63881     -8.54044        -0.000001     -0.000033      0.000125
     -8.23381      1.40309     -3.60459         0.000197     -0.000167      0.000057
     -9.55544      5.38230     -1.20155         0.000224      0.000101      0.000087
     -9.34030      5.25781     -6.04492        -0.000017      0.000215     -0.000057
    -14.69432      4.04040     -8.53824        -0.000029     -0.000059     -0.000180
     -6.85167      4.15117     -3.66605        -0.000130     -0.000067     -0.000008
     -3.90260      0.73115     -1.22301         0.000142     -0.000010      0.000147
     -3.91780      0.98233     -6.05257        -0.000237      0.000152     -0.000254
     -9.39542     -1.00475     -8.60098        -0.000014     -0.000321     -0.000299
     -9.19884     -0.80430     -3.65131         0.000342      0.000361      0.000078
     -6.80397      5.70479     -1.16124         0.000016      0.000227      0.000302
     -6.97110      5.52645     -6.06829        -0.000210     -0.000239      0.000061
    -12.31537      3.96491     -8.59826        -0.000313     -0.000243     -0.000412
     -4.19892      3.71484     -3.67261         0.000103     -0.000231     -0.000041
     -1.51631      0.67212     -1.21766         0.000104      0.000203     -0.000041
     -9.34757      0.58339     -6.06881        -0.000144      0.000044     -0.000143
     -6.63475     -0.62602     -8.63272        -0.000148      0.000159      0.000084
     -6.81715     -0.54704     -3.61168         0.000048      0.000240     -0.000062
     -7.91968      3.06058     -1.19920         0.000226     -0.000329      0.000055
     -7.93676      3.31437     -6.12229        -0.000253      0.000147     -0.000076
    -13.44532      1.40069     -8.56849         0.000030      0.000007      0.000674
     -5.16419      1.51972     -3.61065         0.000150      0.000350     -0.000012
     -6.79072      0.93989     -1.19767         0.000224     -0.000022     -0.000160
     -6.96509      0.84336     -6.11262        -0.000059     -0.000122      0.000111
    -12.34059     -0.72331     -8.63911         0.000061      0.000196      0.000006
     -8.25712      6.09882     -3.60582         0.000104     -0.000257     -0.000160
     -5.53527      2.97964     -1.13099         0.000171      0.000102      0.000197
     -5.33742      2.92172     -6.12458         0.000040     -0.000127      0.000012
    -10.79662      4.71714     -4.59465         0.000096     -0.000015     -0.000104
    -10.78441      4.72897     -7.51983         0.000012     -0.000038     -0.000010
     -9.45095      2.36189     -5.18939        -0.000074      0.000012      0.000034
     -2.69715     -0.00534     -4.59753         0.000112      0.000008     -0.000080
    -10.79146      0.00286     -7.52594         0.000096     -0.000014      0.000008
    -13.47767      4.72030     -5.15623        -0.000024      0.000023      0.000083
     -5.39713      4.70730     -2.21780         0.000040      0.000068     -0.000015
     -6.73632      2.36632     -4.56826         0.000110     -0.000025     -0.000076
     -5.40039     -0.01490     -5.18688         0.000002      0.000061      0.000078
     -9.44789      2.35719     -2.20857        -0.000693     -0.001319      0.000782
     -8.10748      4.70573     -9.72757         0.000347     -0.000282      0.000457
     -8.12202     -0.01125     -9.72072        -0.000285     -0.000006      0.000209
     -6.73599      2.36172     -7.53184         0.000407     -0.000289     -0.000147
     -5.40275     -0.01110     -2.21502        -0.001462     -0.000475     -0.000309
    -12.08253      2.39194     -9.72627        -0.000108      0.001124     -0.000342
 -----------------------------------------------------------------------------------
    total drift:                                0.009392     -0.014234      0.017726
```

Strain 2 reversed is ε₂ = −1%.

```
point 1
DAV:  15    -0.564550963546E+03   -0.47545E-06   -0.14933E-06  4152   0.845E-03
   1 F= -.56455096E+03 E0= -.56455096E+03  d E =-.316282E-28
  in kB      14.57598    55.90216     3.02609    -0.03828     0.10922    -1.66546
  largest force 473.3 meV/Å
point 2
DAV:   7    -0.564580603775E+03    0.15541E-05   -0.18803E-05  5944   0.355E-02
   1 F= -.56458060E+03 E0= -.56458060E+03  d E =-.440801E-21
  in kB      10.08093    38.76707     4.92803    -0.05251     0.35178    -1.85809
  largest force 24.5 meV/Å
point 3
DAV:   5    -0.564580738364E+03   -0.15633E-05   -0.12108E-05  4168   0.184E-02
   1 F= -.56458074E+03 E0= -.56458074E+03  d E =-.767084E-12
  in kB      10.15608    38.31716     4.99145    -0.06333     0.32611    -1.84742
  largest force 5.3 meV/Å
point 4
DAV:   5    -0.564580739045E+03   -0.13625E-06   -0.22427E-06  3408   0.129E-02
   1 F= -.56458074E+03 E0= -.56458074E+03  d E =-.923554E-23
  in kB      10.23443    38.32911     4.98770    -0.05502     0.34974    -1.83000
  largest force 6.3 meV/Å
point 5
DAV:  14    -0.564580736812E+03   -0.35106E-08   -0.22085E-09  2856   0.330E-04
   1 F= -.56458074E+03 E0= -.56458074E+03  d E =-.133475E-18
  in kB      10.24426    38.39058     4.98210    -0.05173     0.34824    -1.82768
  largest force 2.0 meV/Å
point 6
DAV:  14    -0.564580736778E+03    0.19063E-08   -0.10667E-10  2560   0.515E-05
   1 F= -.56458074E+03 E0= -.56458074E+03  d E =-.427610E-18
  in kB      10.24592    38.39213     4.98374    -0.05176     0.34829    -1.82764
  largest force 1.9 meV/Å
```

The last point's cell, positions and forces are:

```
  volume of cell :      546.90
      direct lattice vectors                 reciprocal lattice vectors
    -8.085315500 -0.000316400 -0.000193400    -0.123679820 -0.072124305  0.068168176
    -4.043009300  6.932829300 -0.000193100    -0.000004829  0.144237490 -0.034072918
    -4.033346700 -2.304890400 -9.756491300     0.000002452 -0.000001425 -0.102496540

 POSITION                                       TOTAL-FORCE (eV/Angst)
 -----------------------------------------------------------------------------------
    -10.78408      4.64562     -1.16320        -0.000103     -0.000601     -0.000498
     -9.43221      2.33205     -8.60295        -0.000094      0.000573      0.000059
     -8.09637      4.61599     -3.54928        -0.000205      0.000552      0.000115
     -8.07807      4.62044     -6.15365         0.000040     -0.000444     -0.000033
     -2.72781     -0.00358     -1.17977        -0.000063     -0.000510     -0.000130
    -13.46370      4.60530     -8.59137         0.000097      0.000746      0.000295
     -8.10447      0.00718     -3.55215        -0.000083      0.000666     -0.000051
     -8.10302      0.00676     -6.15780         0.000129     -0.000357     -0.000278
     -6.73165      2.29896     -1.15039        -0.000081     -0.000566     -0.000504
     -5.41902     -0.00902     -8.63025         0.000016      0.000625      0.000357
     -4.04109      2.31172     -3.55135        -0.000172      0.000441     -0.000166
    -12.13725      2.30346     -6.15539         0.000093     -0.000347      0.000054
    -10.63048      1.67726     -8.60197         0.000071      0.000388      0.000106
    -10.85915      1.73609     -3.59925        -0.000174     -0.000974     -0.000233
     -3.85648      5.35149     -1.13706        -0.001028     -0.000838      0.001355
     -7.93887     -1.35002     -6.06040         0.000567     -0.000242     -0.000152
     -9.37040      3.69131     -8.59699         0.000161      0.001301      0.000749
     -9.23590      3.80879     -3.60501        -0.000361     -0.000651      0.000065
     -2.72688      3.26181     -1.20042         0.000081     -0.000740      0.000626
    -11.03142      3.10898     -6.06271         0.000898      0.000664     -0.000282
     -8.24664      1.59447     -8.54060         0.000145      0.000912     -0.001288
     -8.23095      1.39415     -3.60420         0.000066     -0.000009      0.000318
     -9.55716      5.28462     -1.20286        -0.000432     -0.000158      0.000449
     -9.33882      5.15819     -6.04394        -0.000117      0.000290      0.000027
    -14.69550      3.95567     -8.53576        -0.000062      0.001358     -0.000265
     -6.85336      4.06229     -3.66466         0.000359     -0.000437      0.000194
     -3.90113      0.73081     -1.22357        -0.000730      0.000042      0.000326
     -3.92155      0.94139     -6.05746         0.000369      0.000074      0.000519
     -9.39732     -0.96656     -8.60265         0.000533      0.001712      0.000115
     -9.20716     -0.78815     -3.65668        -0.000522     -0.000739     -0.000048
     -6.80595      5.57663     -1.16129        -0.000332     -0.001144      0.000490
     -6.96446      5.41465     -6.06658         0.000573      0.001044     -0.000117
    -12.31335      3.88042     -8.59326         0.000705      0.000866      0.000161
     -4.19365      3.66342     -3.66746        -0.000535     -0.000301     -0.000456
     -1.51168      0.66295     -1.22243         0.000390     -0.000929     -0.000287
     -9.34556      0.57702     -6.07119        -0.000219      0.000545     -0.000961
     -6.63164     -0.63123     -8.63081        -0.000482     -0.000068      0.000796
     -6.82094     -0.54396     -3.61897        -0.000279     -0.001296      0.000194
     -7.92343      3.01608     -1.19465        -0.000549      0.000093      0.000452
     -7.93958      3.22883     -6.12565         0.001134     -0.000020     -0.000258
    -13.44812      1.38290     -8.56507        -0.000552      0.000750     -0.000938
     -5.17268      1.49313     -3.61149        -0.000206     -0.000960     -0.000063
     -6.79193      0.91599     -1.20220        -0.000561     -0.000657     -0.000372
     -6.95781      0.82106     -6.11554         0.000556      0.000726     -0.000329
    -12.33275     -0.71381     -8.63644         0.000418      0.000299      0.000573
     -8.25297      5.99841     -3.60265        -0.000171      0.000144      0.000483
     -5.53369      2.93772     -1.13566        -0.000514      0.000104     -0.000474
     -5.33382      2.87083     -6.11900         0.000252      0.000959     -0.000262
    -10.80121      4.62114     -4.60854         0.000079      0.000086      0.000049
    -10.78638      4.62359     -7.51293         0.000010      0.000015      0.000062
     -9.44667      2.32161     -5.17289        -0.000006      0.000140      0.000155
     -2.70262     -0.00871     -4.61075         0.000071      0.000015      0.000002
    -10.79355     -0.00586     -7.51712        -0.000032     -0.000109      0.000184
    -13.47343      4.63081     -5.14247        -0.000139      0.000071      0.000025
     -5.39541      4.62446     -2.22527        -0.000102      0.000169     -0.000040
     -6.74085      2.31408     -4.58528        -0.000020     -0.000002      0.000066
     -5.39705     -0.00901     -5.16894        -0.000170     -0.000004      0.000113
     -9.44434      2.31731     -2.21365        -0.000312      0.000213     -0.000230
     -8.10534      4.61303     -9.72785         0.000284     -0.001231     -0.000495
     -8.11750     -0.01027     -9.72326         0.000171     -0.001622      0.001010
     -6.73875      2.30696     -7.52708         0.000361     -0.000129     -0.000322
     -5.40122      0.00090     -2.21837        -0.000050      0.000100     -0.000330
    -12.08202      2.33433     -9.72521         0.000833     -0.000599     -0.000682
 -----------------------------------------------------------------------------------
    total drift:                                0.007068     -0.016151      0.003418
```

Strain 3 is ε₃ = 1%.

```
point 1
DAV:  20    -0.564613532722E+03   -0.61457E-06   -0.16269E-06  3776   0.589E-03
   1 F= -.56461353E+03 E0= -.56461353E+03  d E =-.224364E-22
  in kB      -9.25065    -9.24389   -30.03278     0.01294     0.00636     0.00474
  largest force 82.4 meV/Å
point 2
DAV:   6    -0.564617160315E+03   -0.11515E-05   -0.21444E-05  5968   0.275E-02
   1 F= -.56461716E+03 E0= -.56461716E+03  d E =-.439169E-20
  in kB     -11.08777   -11.02566   -27.89100     0.02978    -0.03013    -0.06254
  largest force 8.7 meV/Å
point 3
DAV:   5    -0.564617183375E+03   -0.64757E-06   -0.55243E-06  3744   0.123E-02
   1 F= -.56461718E+03 E0= -.56461718E+03  d E =-.628173E-18
  in kB     -11.12955   -11.06752   -27.84863     0.03480    -0.02892    -0.06438
  largest force 4.8 meV/Å
point 4
DAV:   5    -0.564617197110E+03    0.23789E-07   -0.25698E-06  3392   0.112E-02
   1 F= -.56461720E+03 E0= -.56461720E+03  d E =-.271579E-15
  in kB     -11.11403   -11.05616   -27.91867     0.04013    -0.02910    -0.06409
  largest force 6.9 meV/Å
point 5
DAV:  14    -0.564617195972E+03   -0.77089E-08   -0.37802E-09  2784   0.351E-04
   1 F= -.56461720E+03 E0= -.56461720E+03  d E =-.112946E-29
  in kB     -11.09491   -11.03475   -28.02917     0.04092    -0.03552    -0.05851
  largest force 3.9 meV/Å
point 6
DAV:  14    -0.564617204340E+03   -0.13162E-07   -0.33542E-09  2560   0.255E-04
   1 F= -.56461720E+03 E0= -.56461720E+03  d E =-.519798E-28
  in kB     -11.08544   -11.02516   -27.96633     0.03860    -0.03402    -0.05992
  largest force 1.2 meV/Å
point 7
DAV:  14    -0.564617204333E+03    0.17826E-08   -0.16417E-10  2560   0.155E-04
   1 F= -.56461720E+03 E0= -.56461720E+03  d E =-.591468E-28
  in kB     -11.08392   -11.02366   -27.96489     0.03859    -0.03403    -0.05996
  largest force 1.3 meV/Å
```

The last point's cell, positions and forces are:

```
  volume of cell :      557.95
      direct lattice vectors                 reciprocal lattice vectors
    -8.085315500 -0.000319600 -0.000195300    -0.123679819 -0.071403062  0.067493243
    -4.043009300  7.002857900 -0.000195000    -0.000004830  0.142795114 -0.033735562
    -4.033346700 -2.328172100 -9.854056200     0.000002451 -0.000001411 -0.101481723

 POSITION                                       TOTAL-FORCE (eV/Angst)
 -----------------------------------------------------------------------------------
    -10.78278      4.69080     -1.17316        -0.000060      0.000001      0.000110
     -9.43031      2.36054     -8.69229         0.000049      0.000063     -0.000004
     -8.09800      4.66120     -3.59087         0.000031     -0.000008      0.000538
     -8.07686      4.66715     -6.20691        -0.000034      0.000016     -0.000595
     -2.72940     -0.00515     -1.19298         0.000000      0.000072      0.000154
    -13.46357      4.65162     -8.68124        -0.000193     -0.000019      0.000060
     -8.10476      0.00812     -3.59082        -0.000080     -0.000005      0.000613
     -8.10166      0.00929     -6.20882        -0.000037     -0.000030     -0.000425
     -6.73268      2.31472     -1.16183         0.000096     -0.000003      0.000042
     -5.41979     -0.00416     -8.72338         0.000008      0.000014      0.000197
     -4.04185      2.33329     -3.59262         0.000035      0.000158      0.000627
    -12.13711      2.32699     -6.20928         0.000007     -0.000030     -0.000505
    -10.62952      1.69988     -8.69483        -0.000283      0.000002     -0.000586
    -10.85714      1.75672     -3.63454         0.000076     -0.000165     -0.000198
     -3.85557      5.40153     -1.14138         0.000032      0.000543      0.000152
     -7.93617     -1.35205     -6.11198        -0.000072     -0.000168      0.000719
     -9.37015      3.72418     -8.68710         0.000001      0.000304     -0.000506
     -9.23357      3.84495     -3.64264        -0.000202     -0.000033     -0.000062
     -2.72518      3.30193     -1.21388         0.000138     -0.000260     -0.000158
    -11.03472      3.14157     -6.11944         0.000107      0.000037      0.000783
     -8.24640      1.61591     -8.62401         0.000210     -0.000401      0.000464
     -8.23194      1.39918     -3.64274        -0.000069      0.000227     -0.000425
     -9.55567      5.33655     -1.21531         0.000139      0.000224     -0.000077
     -9.33921      5.20842     -6.09861        -0.000280      0.000078      0.001111
    -14.69543      3.99602     -8.62064        -0.000205     -0.000233     -0.000067
     -6.85280      4.10570     -3.70724         0.000092     -0.000162     -0.000869
     -3.90403      0.73174     -1.23753        -0.000304      0.000081     -0.000170
     -3.92011      0.96112     -6.10907        -0.000187     -0.000265      0.001026
     -9.39773     -0.98542     -8.69147         0.000704      0.000254      0.000080
     -9.20336     -0.79688     -3.69464        -0.000217      0.000007     -0.000697
     -6.80392      5.64034     -1.17058        -0.000093     -0.000121      0.000414
     -6.96673      5.47086     -6.12324         0.000320     -0.000093      0.000766
    -12.31258      3.92240     -8.68573         0.000106     -0.000332     -0.000529
     -4.19635      3.68897     -3.71168         0.000033      0.000155     -0.000832
     -1.51404      0.66949     -1.23530         0.000299      0.000105     -0.000522
     -9.34637      0.58120     -6.12515        -0.000134      0.000193      0.000870
     -6.63432     -0.63057     -8.72367        -0.000611      0.000173     -0.000648
     -6.81903     -0.54661     -3.65276         0.000171     -0.000016     -0.000064
     -7.92258      3.03902     -1.21014        -0.000247     -0.000096     -0.000142
     -7.93825      3.27079     -6.18290        -0.000003     -0.000180      0.000252
    -13.44768      1.39263     -8.65247        -0.000047      0.000346     -0.000060
     -5.16936      1.50589     -3.64899        -0.000119     -0.000123     -0.000095
     -6.79054      0.92694     -1.21351        -0.000335     -0.000409     -0.000634
     -6.95999      0.83226     -6.17267         0.000196      0.000258      0.000192
    -12.33584     -0.71867     -8.72987         0.000183     -0.000324     -0.000965
     -8.25486      6.04874     -3.64097        -0.000097      0.000111     -0.000037
     -5.53399      2.96048     -1.14124         0.000220      0.000171      0.000304
     -5.33558      2.89719     -6.18157        -0.000156      0.000150      0.000071
    -10.79881      4.66894     -4.64936        -0.000082     -0.000026     -0.000154
    -10.78551      4.67624     -7.58969        -0.000138     -0.000006      0.000005
     -9.44831      2.34185     -5.22870        -0.000055     -0.000065     -0.000152
     -2.69988     -0.00712     -4.65167         0.000061      0.000045     -0.000128
    -10.79276     -0.00178     -7.59520        -0.000025      0.000019     -0.000006
    -13.47537      4.67521     -5.19789         0.000039      0.000060     -0.000084
     -5.39597      4.66606     -2.24567        -0.000003      0.000040     -0.000108
     -6.73861      2.33973     -4.62548        -0.000052      0.000074     -0.000096
     -5.39888     -0.01222     -5.22484         0.000045     -0.000002     -0.000103
     -9.44678      2.33816     -2.23512         0.000359      0.000106      0.000008
     -8.10700      4.65856     -9.82472         0.000245     -0.000717      0.001056
     -8.12138     -0.01130     -9.81892        -0.000177     -0.000745      0.000653
     -6.73687      2.33399     -7.60195         0.000086     -0.000362      0.000257
     -5.40233     -0.00426     -2.24175         0.000001      0.000177     -0.001051
    -12.08031      2.36492     -9.82355         0.000509      0.001136      0.000231
 -----------------------------------------------------------------------------------
    total drift:                                0.003850      0.006875      0.041041
```

Strain 3 reversed is ε₃ = −1%.

```
point 1
DAV:  28    -0.564604481101E+03   -0.28575E-05   -0.63424E-08  3496   0.218E-03
   1 F= -.56460448E+03 E0= -.56460448E+03  d E =-.459114E-17
  in kB       3.06220     3.10107    24.72715    -0.02765    -0.00056     0.02302
  largest force 85.5 meV/Å
point 2
DAV:   6    -0.564608475465E+03    0.21969E-05   -0.16872E-05  5440   0.264E-02
   1 F= -.56460848E+03 E0= -.56460848E+03  d E =-.145094E-26
  in kB       4.91423     4.88764    22.31913    -0.05290     0.04368     0.08593
  largest force 9.6 meV/Å
point 3
DAV:   5    -0.564608494287E+03   -0.33567E-06   -0.28974E-06  3480   0.125E-02
   1 F= -.56460849E+03 E0= -.56460849E+03  d E =-.404856E-25
  in kB       4.98801     4.96030    22.35717    -0.05234     0.04411     0.08665
  largest force 6.5 meV/Å
point 4
DAV:   5    -0.564608492321E+03   -0.13697E-06   -0.21393E-06  3240   0.110E-02
   1 F= -.56460849E+03 E0= -.56460849E+03  d E =-.119812E-23
  in kB       4.98960     4.96979    22.39025    -0.05476     0.03834     0.08928
  largest force 6.4 meV/Å
point 5
DAV:  14    -0.564608472710E+03   -0.17648E-07   -0.29179E-09  2560   0.351E-04
   1 F= -.56460847E+03 E0= -.56460847E+03  d E =-.171737E-21
  in kB       4.98841     4.96941    22.47329    -0.05868     0.03775     0.08370
  largest force 5.4 meV/Å
point 6
DAV:  14    -0.564608494826E+03    0.49913E-08   -0.26138E-09  2560   0.309E-04
   1 F= -.56460849E+03 E0= -.56460849E+03  d E =-.175972E-21
  in kB       4.98398     4.96019    22.44390    -0.05642     0.04261     0.08404
  largest force 2.0 meV/Å
point 7
DAV:  14    -0.564608494831E+03   -0.11532E-08   -0.12178E-10  2560   0.369E-05
   1 F= -.56460849E+03 E0= -.56460849E+03  d E =-.185561E-21
  in kB       4.98386     4.96009    22.44381    -0.05644     0.04264     0.08404
  largest force 2.0 meV/Å
```

The last point's cell, positions and forces are:

```
  volume of cell :      546.90
      direct lattice vectors                 reciprocal lattice vectors
    -8.085315500 -0.000319600 -0.000191500    -0.123679820 -0.071403062  0.068856743
    -4.043009300  7.002857900 -0.000191200    -0.000004829  0.142795114 -0.034417088
    -4.033346700 -2.328172100 -9.658926400     0.000002452 -0.000001411 -0.103531859

 POSITION                                       TOTAL-FORCE (eV/Angst)
 -----------------------------------------------------------------------------------
    -10.78423      4.68947     -1.15144         0.000026     -0.000101      0.000052
     -9.43126      2.35984     -8.51817        -0.000005      0.000073     -0.000027
     -8.09720      4.66168     -3.51120        -0.000043      0.000113     -0.000657
     -8.07771      4.66787     -6.09725         0.000022     -0.000087      0.000400
     -2.72815     -0.00602     -1.16625         0.000076      0.000087      0.000001
    -13.46310      4.65324     -8.50463         0.000058      0.000051     -0.000232
     -8.10509      0.00706     -3.51097         0.000125      0.000074     -0.000836
     -8.10197      0.00844     -6.09894         0.000087      0.000064      0.000433
     -6.73308      2.31596     -1.13783        -0.000122     -0.000002      0.000094
     -5.41800     -0.00469     -8.54205         0.000078      0.000054     -0.000068
     -4.04247      2.33389     -3.51263        -0.000042     -0.000247     -0.000761
    -12.13648      2.32770     -6.09929        -0.000117      0.000037      0.000490
    -10.62862      1.70138     -8.51734        -0.000146      0.000090      0.001085
    -10.85806      1.75807     -3.56053        -0.000088      0.000333      0.000192
     -3.85273      5.40226     -1.12768        -0.000039      0.000036     -0.001054
     -7.93570     -1.35135     -5.99995        -0.000009      0.000098     -0.000810
     -9.36906      3.72107     -8.50975        -0.000503      0.000045      0.000237
     -9.23152      3.84502     -3.56786         0.000303     -0.000052     -0.000443
     -2.72814      3.30263     -1.18741        -0.000088      0.000389      0.000524
    -11.03601      3.14264     -6.00802        -0.000028      0.000053     -0.000652
     -8.24882      1.61640     -8.45780        -0.000246     -0.000121     -0.000234
     -8.23344      1.39739     -3.56627        -0.000152     -0.000226      0.000035
     -9.55755      5.33185     -1.18994        -0.000196     -0.000087     -0.000364
     -9.33924      5.20747     -5.98945         0.000181     -0.000051     -0.000968
    -14.69397      3.99946     -8.45282        -0.000009      0.000189      0.000053
     -6.85284      4.10699     -3.62351         0.000210      0.000534      0.000278
     -3.89999      0.73142     -1.20852         0.000358     -0.000096      0.000043
     -3.91843      0.96296     -6.00015         0.000417      0.000165     -0.000694
     -9.39486     -0.98632     -8.51258         0.000039     -0.000108      0.001766
     -9.20276     -0.79718     -3.61345         0.000179     -0.000126      0.000492
     -6.80580      5.64209     -1.15184         0.000233      0.000087     -0.001384
     -6.96857      5.47108     -6.01121        -0.000293      0.000188     -0.000496
    -12.31589      3.92228     -8.50663         0.000087      0.000220      0.000755
     -4.19682      3.68836     -3.62866        -0.000098      0.000110      0.000467
     -1.51441      0.66694     -1.20551        -0.000151     -0.000261      0.000206
     -9.34604      0.57932     -6.01451        -0.000274     -0.000525     -0.000659
     -6.63176     -0.62727     -8.53960         0.000254     -0.000431      0.000890
     -6.81971     -0.54523     -3.57789         0.000037      0.000335     -0.000910
     -7.92084      3.03953     -1.18282         0.000157      0.000171      0.000616
     -7.93722      3.27241     -6.06474         0.000359      0.000184      0.000566
    -13.44540      1.39044     -8.48127         0.000153     -0.000472      0.000308
     -5.16786      1.50550     -3.57322         0.000245     -0.000045     -0.000849
     -6.79275      0.93019     -1.18644        -0.000082      0.000139     -0.000083
     -6.96249      0.83287     -6.05549        -0.000439      0.000327      0.000904
    -12.33737     -0.71933     -8.54637        -0.000057     -0.000246      0.001968
     -8.25575      6.04797     -3.56737        -0.000008     -0.000120     -0.000578
     -5.53538      2.95775     -1.12576        -0.000035      0.000284     -0.000261
     -5.33498      2.89572     -6.06174        -0.000165     -0.000420      0.000790
    -10.79921      4.66913     -4.55300         0.000053      0.000031      0.000127
    -10.78512      4.67602     -7.44329         0.000041      0.000020     -0.000322
     -9.44913      2.34153     -5.13422         0.000083      0.000068      0.000132
     -2.69989     -0.00749     -4.55591        -0.000059     -0.000009      0.000124
    -10.79196     -0.00123     -7.44826         0.000038      0.000015     -0.000270
    -13.47546      4.67565     -5.10125        -0.000060     -0.000060      0.000185
     -5.39663      4.66562     -2.19695        -0.000067      0.000055      0.000287
     -6.73877      2.34029     -4.52765         0.000001     -0.000034      0.000033
     -5.39820     -0.01202     -5.13162        -0.000016      0.000033      0.000310
     -9.44638      2.33748     -2.18736        -0.000076      0.000176     -0.000848
     -8.10606      4.66027     -9.63060         0.000494     -0.000486      0.000407
     -8.11817     -0.01022     -9.62521         0.000439     -0.000488      0.000197
     -6.73744      2.33413     -7.45756        -0.000414     -0.000477      0.000406
     -5.40263     -0.00410     -2.19211        -0.000464     -0.000219     -0.001174
    -12.08365      2.36149     -9.62940        -0.000241      0.000667     -0.000217
 -----------------------------------------------------------------------------------
    total drift:                                0.003118     -0.004563     -0.049771
```

Strain 4 is ε₄ = 1.5%.

```
point 1
DAV:  22    -0.564625182811E+03   -0.19319E-05   -0.69956E-06  4120   0.211E-02
   1 F= -.56462518E+03 E0= -.56462518E+03  d E =-.102084E-23
  in kB      -3.08936    -3.17956    -2.95433     2.40556   -12.05159     0.02753
  largest force 96.0 meV/Å
point 2
DAV:   9    -0.564629348855E+03    0.67619E-06   -0.37716E-06  3472   0.200E-02
   1 F= -.56462935E+03 E0= -.56462935E+03  d E =-.183566E-20
  in kB      -2.71311    -3.41397    -3.00400     2.54608   -10.38545     0.03489
  largest force 15.1 meV/Å
point 3
DAV:   5    -0.564629412169E+03   -0.11373E-05   -0.25129E-05  5440   0.287E-02
   1 F= -.56462941E+03 E0= -.56462941E+03  d E =-.544027E-17
  in kB      -2.73823    -3.37088    -3.04926     2.59228   -10.47020     0.03230
  largest force 5.0 meV/Å
point 4
DAV:   5    -0.564629424952E+03   -0.26638E-06   -0.34536E-06  3424   0.124E-02
   1 F= -.56462942E+03 E0= -.56462942E+03  d E =-.230606E-16
  in kB      -2.73005    -3.38186    -3.04494     2.55825   -10.45386     0.03271
  largest force 6.8 meV/Å
point 5
DAV:  14    -0.564622971302E+03   -0.23061E-07   -0.49161E-08  3120   0.122E-03
   1 F= -.56462297E+03 E0= -.56462297E+03  d E =-.284511E-16
  in kB      -2.59395    -3.49926    -2.85613     2.05206   -10.24000    -0.06285
  largest force 137.3 meV/Å
point 6
DAV:  14    -0.564629418252E+03   -0.56149E-07   -0.79273E-08  3032   0.118E-03
   1 F= -.56462942E+03 E0= -.56462942E+03  d E =-.577503E-16
  in kB      -2.71620    -3.37809    -3.03500     2.54212   -10.43661     0.02918
  largest force 3.4 meV/Å
point 7
DAV:  14    -0.564629424023E+03   -0.28740E-09   -0.27613E-09  2560   0.249E-04
   1 F= -.56462942E+03 E0= -.56462942E+03  d E =-.588861E-16
  in kB      -2.72043    -3.37226    -3.03524     2.55241   -10.44476     0.02989
  largest force 1.7 meV/Å
point 8
DAV:  14    -0.564629424037E+03   -0.87311E-09   -0.73142E-11  2560   0.507E-05
   1 F= -.56462942E+03 E0= -.56462942E+03  d E =-.593012E-16
  in kB      -2.72030    -3.37215    -3.03508     2.55236   -10.44480     0.02994
  largest force 1.7 meV/Å
```

The last point's cell, positions and forces are:

```
  volume of cell :      552.39
      direct lattice vectors                 reciprocal lattice vectors
    -8.085315500 -0.000321100 -0.000195800    -0.123679819 -0.071918368  0.068707563
    -4.043009300  7.002856500  0.052328300    -0.000004830  0.143058707 -0.035145857
    -4.033346700 -2.401345800 -9.773952600     0.000002452  0.000767356 -0.102502295

 POSITION                                       TOTAL-FORCE (eV/Angst)
 -----------------------------------------------------------------------------------
    -10.78686      4.68356     -1.12637        -0.000263     -0.000334     -0.000034
     -9.42917      2.29123     -8.58742         0.000130     -0.000021     -0.000005
     -8.09628      4.63360     -3.51513         0.000300     -0.000096     -0.000065
     -8.07789      4.62451     -6.11640         0.000002      0.000211      0.000005
     -2.73117     -0.01224     -1.17985        -0.000154      0.000066      0.000138
    -13.46029      4.58344     -8.55804         0.000287      0.000013      0.000048
     -8.10448     -0.02006     -3.55254        -0.000065     -0.000240      0.000093
     -8.10315     -0.03302     -6.15576        -0.000209      0.000292      0.000017
     -6.73496      2.30840     -1.13287        -0.000034      0.000045     -0.000198
     -5.41590     -0.07316     -8.63282         0.000059      0.000287      0.000119
     -4.04103      2.30495     -3.53443         0.000295     -0.000253      0.000006
    -12.13717      2.28532     -6.13607         0.000020      0.000393     -0.000065
    -10.62715      1.63145     -8.59598         0.000097      0.000172     -0.000057
    -10.85769      1.72846     -3.58423         0.000127     -0.000229      0.000133
     -3.85587      5.39670     -1.09217         0.000333     -0.000022     -0.000142
     -7.93547     -1.39326     -6.06658         0.000166     -0.000115      0.000156
     -9.37053      3.65396     -8.56770        -0.000344      0.000496      0.000158
     -9.23319      3.81795     -3.57150         0.000128     -0.000006     -0.000200
     -2.72959      3.29569     -1.17809         0.000955      0.000253      0.000562
    -11.03610      3.10014     -6.03904        -0.000110     -0.000213     -0.000012
     -8.24600      1.54786     -8.52892        -0.000065      0.000270     -0.000011
     -8.23390      1.37015     -3.59824        -0.000075      0.000010      0.000285
     -9.55802      5.32576     -1.16029         0.000163     -0.000149     -0.000238
     -9.33940      5.16679     -6.00506         0.000002      0.000220     -0.000004
    -14.69304      3.92966     -8.50966        -0.000133      0.000343      0.000320
     -6.85292      4.07617     -3.63404         0.000132     -0.000075     -0.000182
     -3.90392      0.72442     -1.21640         0.000344     -0.000044     -0.000022
     -3.91779      0.91972     -6.04689         0.000108     -0.000110     -0.000157
     -9.39422     -1.05492     -8.60438        -0.000669      0.000083     -0.000187
     -9.20221     -0.82512     -3.65965         0.000206      0.000022     -0.000059
     -6.80519      5.63428     -1.12292         0.000269     -0.000204     -0.000210
     -6.96811      5.42804     -6.02782        -0.000099     -0.000096     -0.000112
    -12.31203      3.85241     -8.56892        -0.000077      0.000073     -0.000210
     -4.19790      3.66014     -3.64243         0.000113      0.000095      0.000155
     -1.51561      0.66141     -1.21236         0.000805     -0.000776     -0.001309
     -9.34601      0.53992     -6.06677        -0.000199      0.000092      0.000418
     -6.63079     -0.69624     -8.63807        -0.000723      0.000488      0.001134
     -6.81903     -0.57384     -3.62044         0.000050     -0.000082      0.000146
     -7.92315      3.03166     -1.17479         0.000182     -0.000122     -0.000088
     -7.93777      3.22935     -6.09571         0.000011      0.000154     -0.000223
    -13.44482      1.32283     -8.55452        -0.000847     -0.000227     -0.000798
     -5.16882      1.47780     -3.59777         0.000150      0.000045     -0.000160
     -6.79189      0.92125     -1.19419         0.000647      0.000162      0.000694
     -6.96056      0.78974     -6.11183        -0.000105     -0.000022      0.000110
    -12.33490     -0.78916     -8.64396        -0.000551     -0.000028     -0.000005
     -8.25550      6.01966     -3.56148         0.000016     -0.000004     -0.000006
     -5.53646      2.95162     -1.10992         0.000049      0.000036      0.000037
     -5.33533      2.85393     -6.09940        -0.000065      0.000122      0.000041
    -10.79940      4.63610     -4.56595        -0.000065      0.000183     -0.000113
    -10.78512      4.61455     -7.48152         0.000107     -0.000343     -0.000145
     -9.44817      2.30049     -5.16282         0.000068     -0.000311     -0.000049
     -2.70045     -0.04078     -4.60398        -0.000025      0.000152      0.000099
    -10.79236     -0.06420     -7.52223         0.000175     -0.000251      0.000126
    -13.47509      4.63636     -5.11512         0.000026     -0.000159      0.000065
     -5.39616      4.65391     -2.18615        -0.000112      0.000502      0.000041
     -6.73970      2.30936     -4.55992        -0.000123      0.000378      0.000021
     -5.39753     -0.05322     -5.17823         0.000063     -0.000367      0.000005
     -9.44681      2.32779     -2.19280        -0.000277     -0.001644      0.000396
     -8.10621      4.58687     -9.69329         0.000517      0.000011     -0.000384
     -8.11835     -0.08279     -9.72276         0.000353      0.000257      0.000336
     -6.73740      2.27012     -7.51260        -0.001473      0.000753     -0.000172
     -5.40303     -0.01479     -2.21647         0.000157     -0.000160      0.000040
    -12.08322      2.29018     -9.70688        -0.000750      0.000023     -0.000286
 -----------------------------------------------------------------------------------
    total drift:                               -0.001272     -0.004068      0.013381
```

Strain 4 reversed is ε₄ = −1.5%.

```
point 1
DAV:  14    -0.564624877048E+03   -0.17157E-05   -0.14346E-05  4696   0.104E-02
   1 F= -.56462488E+03 E0= -.56462488E+03  d E =-.375084E-11
  in kB      -3.43647    -3.01794    -3.24092    -2.41890    12.10755    -0.03967
  largest force 93.3 meV/Å
point 2
DAV:   9    -0.564629325608E+03   -0.41417E-06   -0.42210E-06  3720   0.248E-02
   1 F= -.56462933E+03 E0= -.56462933E+03  d E =-.511434E-18
  in kB      -3.69083    -2.45472    -2.84339    -2.50713    10.38597    -0.01976
  largest force 19.0 meV/Å
point 3
DAV:   5    -0.564629392977E+03   -0.14912E-05   -0.16000E-05  4704   0.217E-02
   1 F= -.56462939E+03 E0= -.56462939E+03  d E =-.119988E-26
  in kB      -3.64441    -2.47342    -2.92877    -2.53092    10.43400    -0.03413
  largest force 7.3 meV/Å
point 4
DAV:   5    -0.564629406340E+03   -0.30062E-06   -0.30920E-06  3512   0.107E-02
   1 F= -.56462941E+03 E0= -.56462941E+03  d E =-.613852E-19
  in kB      -3.63512    -2.44679    -2.91572    -2.49672    10.42032    -0.02423
  largest force 4.8 meV/Å
point 5
DAV:  14    -0.564629360103E+03   -0.69122E-09   -0.26940E-09  2944   0.310E-04
   1 F= -.56462936E+03 E0= -.56462936E+03  d E =-.311194E-16
  in kB      -3.63414    -2.44392    -2.91240    -2.47748    10.43706    -0.00314
  largest force 17.4 meV/Å
point 6
DAV:  14    -0.564629404613E+03    0.15374E-07   -0.24974E-09  2560   0.266E-04
   1 F= -.56462940E+03 E0= -.56462940E+03  d E =-.192619E-15
  in kB      -3.64073    -2.44991    -2.91328    -2.49518    10.42620    -0.02024
  largest force 3.2 meV/Å
point 7
DAV:  14    -0.564629406584E+03    0.24738E-09   -0.20376E-09  2560   0.199E-04
   1 F= -.56462941E+03 E0= -.56462941E+03  d E =-.312933E-15
  in kB      -3.64024    -2.45443    -2.91642    -2.49441    10.41999    -0.02349
  largest force 0.4 meV/Å
point 8
DAV:  14    -0.564629406567E+03   -0.64392E-09   -0.40733E-11  2560   0.428E-05
   1 F= -.56462941E+03 E0= -.56462941E+03  d E =-.358480E-15
  in kB      -3.63980    -2.45398    -2.91602    -2.49434    10.42006    -0.02352
  largest force 0.4 meV/Å
```

The last point's cell, positions and forces are:

```
  volume of cell :      552.39
      direct lattice vectors                 reciprocal lattice vectors
    -8.085315500 -0.000318100 -0.000191000    -0.123679820 -0.070895790  0.067636457
    -4.043009300  7.002859300 -0.052714500    -0.000004829  0.142547587 -0.033003811
    -4.033346700 -2.254998400 -9.739030000     0.000002452 -0.000770178 -0.102502317

 POSITION                                       TOTAL-FORCE (eV/Angst)
 -----------------------------------------------------------------------------------
    -10.78033      4.69662     -1.19850        -0.000048     -0.000049     -0.000025
     -9.43232      2.42892     -8.62323        -0.000003      0.000008     -0.000010
     -8.09856      4.68947     -3.58723         0.000004     -0.000032     -0.000005
     -8.07734      4.71065     -6.18809         0.000033      0.000015      0.000004
     -2.72646      0.00107     -1.17919        -0.000034      0.000005      0.000021
    -13.46619      4.72125     -8.62761         0.000044      0.000008     -0.000005
     -8.10483      0.03529     -3.54923         0.000017     -0.000029     -0.000003
     -8.10111      0.05069     -6.15200        -0.000017      0.000036     -0.000006
     -6.73079      2.32247     -1.16671         0.000010     -0.000042      0.000004
     -5.42155      0.06394     -8.63238         0.000024      0.000030      0.000032
     -4.04292      2.36249     -3.57085         0.000013     -0.000052      0.000004
    -12.13698      2.36943     -6.17273        -0.000002      0.000045     -0.000008
    -10.63088      1.76973     -8.61655         0.000096      0.000023     -0.000016
    -10.85707      1.78655     -3.61072        -0.000037     -0.000024     -0.000062
     -3.85243      5.40732     -1.17782        -0.000004     -0.000007      0.000077
     -7.93727     -1.31009     -6.04583         0.000043     -0.000042     -0.000011
     -9.36859      3.79089     -8.62921        -0.000014      0.000026      0.000015
     -9.23160      3.87267     -3.63975         0.000014      0.000037      0.000002
     -2.72379      3.30898     -1.22316        -0.000043      0.000039     -0.000083
    -11.03507      3.18382     -6.08852        -0.000030     -0.000015     -0.000026
     -8.24905      1.68416     -8.55320         0.000080      0.000005     -0.000127
     -8.23090      1.42635     -3.61028        -0.000015      0.000005     -0.000010
     -9.55518      5.34250     -1.24439        -0.000007      0.000014      0.000023
     -9.33965      5.24962     -6.08371         0.000022      0.000005      0.000040
    -14.69620      4.06549     -8.56453         0.000011     -0.000014     -0.000044
     -6.85228      4.13659     -3.69658        -0.000056     -0.000000      0.000014
     -3.90010      0.73894     -1.22937        -0.000005     -0.000006      0.000007
     -3.92138      1.00456     -6.06295         0.000037     -0.000031      0.000047
     -9.39803     -0.91722     -8.59908         0.000006      0.000047      0.000019
     -9.20365     -0.76835     -3.64875         0.000017     -0.000011     -0.000004
     -6.80479      5.64835     -1.19981         0.000037      0.000010     -0.000079
     -6.96766      5.51359     -6.10645        -0.000027     -0.000030      0.000023
    -12.31632      3.99199     -8.62285        -0.000020      0.000009      0.000006
     -4.19480      3.71738     -3.69781        -0.000029      0.000010     -0.000056
     -1.51282      0.67486     -1.22752         0.000023      0.000013      0.000023
     -9.34696      0.62085     -6.07337         0.000044     -0.000006     -0.000009
     -6.63502     -0.56172     -8.62533         0.000029      0.000014     -0.000007
     -6.81924     -0.51797     -3.61006        -0.000020     -0.000028     -0.000018
     -7.92036      3.04698     -1.21800         0.000003      0.000041      0.000024
     -7.93843      3.31418     -6.15246         0.000021     -0.000021      0.000008
    -13.44785      1.45981     -8.57927         0.000080     -0.000007      0.000105
     -5.16811      1.53421     -3.62467         0.000007     -0.000014      0.000014
     -6.79163      0.93609     -1.20544        -0.000009     -0.000017     -0.000007
     -6.96238      0.87482     -6.11563        -0.000010     -0.000012     -0.000031
    -12.33801     -0.64925     -8.63157         0.000013     -0.000068     -0.000030
     -8.25459      6.07711     -3.64679        -0.000030      0.000037      0.000016
     -5.53287      2.96661     -1.15697        -0.000075     -0.000027      0.000028
     -5.33581      2.93903     -6.14413         0.000017      0.000006      0.000062
    -10.79860      4.70210     -4.63703         0.000002      0.000020     -0.000008
    -10.78515      4.73807     -7.55154         0.000001     -0.000033     -0.000055
     -9.44949      2.38306     -5.20005         0.000016     -0.000036     -0.000003
     -2.69924      0.02642     -4.60409        -0.000007      0.000013     -0.000005
    -10.79221      0.06157     -7.52140         0.000000     -0.000033     -0.000019
    -13.47607      4.71451     -5.18389         0.000020     -0.000019     -0.000003
     -5.39670      4.67753     -2.25674         0.000000      0.000024      0.000018
     -6.73762      2.37085     -4.59355        -0.000009      0.000031      0.000011
     -5.39957      0.02913     -5.17754         0.000001     -0.000040      0.000006
     -9.44605      2.34670     -2.22869        -0.000204     -0.000197      0.000017
     -8.10676      4.73172     -9.76158         0.000031      0.000142     -0.000075
     -8.12120      0.06122     -9.72104         0.000010      0.000020      0.000076
     -6.73654      2.39782     -7.54783        -0.000006      0.000426      0.000125
     -5.40218      0.00579     -2.21579        -0.000138     -0.000193      0.000040
    -12.08069      2.43647     -9.74579         0.000072     -0.000026     -0.000060
 -----------------------------------------------------------------------------------
    total drift:                                0.014266     -0.011921      0.005377
```

Strain 5 is ε₅ = 1.5%.

```
point 1
DAV:  15    -0.564625353238E+03   -0.17490E-05   -0.75049E-07  4120   0.909E-03
   1 F= -.56462535E+03 E0= -.56462535E+03  d E =-.360613E-25
  in kB      -5.43730    -0.79711    -2.93834     0.13290     0.00563   -12.04778
  largest force 95.5 meV/Å
point 2
DAV:   8    -0.564629563862E+03   -0.21372E-05   -0.11260E-05  4600   0.198E-02
   1 F= -.56462956E+03 E0= -.56462956E+03  d E =-.126798E-18
  in kB      -5.57054    -0.52903    -3.00941     0.41026     0.00993   -10.36925
  largest force 15.2 meV/Å
point 3
DAV:   5    -0.564629600126E+03   -0.16580E-05   -0.20212E-05  4992   0.230E-02
   1 F= -.56462960E+03 E0= -.56462960E+03  d E =-.452006E-27
  in kB      -5.62708    -0.57734    -3.10424     0.38594     0.07167   -10.39890
  largest force 7.2 meV/Å
point 4
DAV:   5    -0.564629619330E+03   -0.21584E-06   -0.34892E-06  3688   0.110E-02
   1 F= -.56462962E+03 E0= -.56462962E+03  d E =-.107309E-19
  in kB      -5.59908    -0.58993    -3.08830     0.39815     0.05237   -10.39859
  largest force 7.2 meV/Å
point 5
DAV:  14    -0.564629370705E+03    0.85493E-09   -0.13168E-08  2896   0.381E-04
   1 F= -.56462937E+03 E0= -.56462937E+03  d E =-.137741E-17
  in kB      -5.55790    -0.58137    -3.03108     0.44288    -0.02722   -10.40023
  largest force 41.9 meV/Å
point 6
DAV:  14    -0.564629617394E+03    0.68758E-09   -0.97281E-09  2560   0.363E-04
   1 F= -.56462962E+03 E0= -.56462962E+03  d E =-.592190E-17
  in kB      -5.59418    -0.58005    -3.07744     0.40501     0.04042   -10.39365
  largest force 2.9 meV/Å
point 7
DAV:  14    -0.564629617401E+03   -0.34197E-09   -0.60573E-11  2560   0.430E-05
   1 F= -.56462962E+03 E0= -.56462962E+03  d E =-.776295E-17
  in kB      -5.59504    -0.58060    -3.07817     0.40499     0.04060   -10.39375
  largest force 3.2 meV/Å
```

The last point's cell, positions and forces are:

```
  volume of cell :      552.39
      direct lattice vectors                 reciprocal lattice vectors
    -8.085317000 -0.000319600 -0.060833300    -0.124198067 -0.071403061  0.069099661
    -4.043010700  7.002857900 -0.030515700     0.000250732  0.142795114 -0.034074798
    -4.106520400 -2.328172100 -9.786741400     0.000771220 -0.000001411 -0.102502325

 POSITION                                       TOTAL-FORCE (eV/Angst)
 -----------------------------------------------------------------------------------
    -10.78987      4.69198     -1.24353         0.000027      0.000083     -0.000126
     -9.49972      2.35809     -8.67574         0.000034     -0.000215      0.000054
     -8.12612      4.66074     -3.61160        -0.000112     -0.000070     -0.000033
     -8.11900      4.66826     -6.21281         0.000177      0.000050     -0.000002
     -2.73554     -0.00341     -1.20047        -0.000044      0.000147      0.000017
    -13.53202      4.65092     -8.69389         0.000049     -0.000085      0.000023
     -8.13370      0.00584     -3.61202        -0.000065     -0.000065      0.000020
     -8.14465      0.00902     -6.21523         0.000128     -0.000071     -0.000045
     -6.73859      2.31752     -1.19939         0.000030      0.000189     -0.000024
     -5.48856     -0.00646     -8.67355        -0.000055     -0.000220      0.000003
     -4.06968      2.33283     -3.58259        -0.000049     -0.000015     -0.000026
    -12.17954      2.32849     -6.24494         0.000132      0.000002     -0.000026
    -10.69874      1.70027     -8.68728         0.000269      0.000181     -0.000220
    -10.88509      1.75843     -3.68280        -0.000061     -0.000029     -0.000334
     -3.86163      5.40243     -1.16741        -0.000186     -0.000109     -0.000151
     -7.97759     -1.35108     -6.11652         0.000089      0.000309     -0.000179
     -9.43877      3.72071     -8.66862        -0.000062      0.000149      0.000155
     -9.26130      3.84571     -3.67354        -0.000218      0.000004     -0.000081
     -2.73344      3.30321     -1.21925        -0.000303     -0.000091     -0.000119
    -11.07686      3.14199     -6.14795         0.000355     -0.000109      0.000098
     -8.31622      1.61557     -8.60095         0.000313      0.000404      0.000063
     -8.26053      1.39806     -3.66425        -0.000313     -0.000143     -0.000362
     -9.56322      5.33530     -1.27251        -0.000072     -0.000114      0.000089
     -9.38115      5.20827     -6.11365        -0.000026      0.000013      0.000019
    -14.76340      3.99575     -8.64945         0.000258      0.000388     -0.000224
     -6.88083      4.10637     -3.71750        -0.000134      0.000075     -0.000185
     -3.90905      0.73204     -1.25460        -0.000764     -0.000588      0.000648
     -3.96097      0.96264     -6.08531         0.000112      0.000102     -0.000162
     -9.46603     -0.98753     -8.67411         0.001554      0.000279      0.002745
     -9.23362     -0.79557     -3.72281        -0.000329      0.000226      0.000155
     -6.81101      5.64310     -1.21233        -0.000064      0.000047     -0.000277
     -7.00844      5.46917     -6.11900         0.000242     -0.000017     -0.000134
    -12.38192      3.92232     -8.68474         0.000176     -0.000085     -0.000095
     -4.22601      3.68791     -3.69928        -0.000356     -0.000059      0.000304
     -1.52091      0.66999     -1.23009        -0.000337     -0.000172      0.000053
     -9.38933      0.57984     -6.13919         0.000152      0.000028     -0.000107
     -6.70342     -0.62814     -8.68391         0.000326      0.000260     -0.000159
     -6.84841     -0.54558     -3.67070        -0.000285     -0.000060     -0.000004
     -7.92769      3.04043     -1.25705        -0.000517     -0.000131     -0.000377
     -7.98078      3.27142     -6.18377         0.000345      0.000065     -0.000120
    -13.51455      1.39033     -8.66959         0.000598      0.000051      0.000126
     -5.19711      1.50529     -3.64665        -0.000389     -0.000208      0.000363
     -6.79893      0.92970     -1.24962        -0.001393     -0.000666     -0.002279
     -7.00393      0.83271     -6.16891         0.000208      0.000180     -0.000034
    -12.40576     -0.72045     -8.72658         0.000486     -0.000002     -0.000062
     -8.28354      6.04801     -3.66559        -0.000231     -0.000074      0.000011
     -5.53995      2.95866     -1.17291        -0.000207     -0.000422      0.000242
     -5.37781      2.89580     -6.15775         0.000067      0.000014     -0.000029
    -10.83292      4.66994     -4.68202         0.000030      0.000018      0.000005
    -10.84809      4.67670     -7.59782        -0.000309      0.000037     -0.000024
     -9.49120      2.34123     -5.25183        -0.000203     -0.000044     -0.000033
     -2.73288     -0.00637     -4.62472         0.000124      0.000042     -0.000005
    -10.85507     -0.00103     -7.60247        -0.000205      0.000035     -0.000047
    -13.51435      4.67419     -5.25018        -0.000047     -0.000094     -0.000109
     -5.40788      4.66505     -2.26165         0.000196     -0.000083     -0.000050
     -6.76940      2.34010     -4.62714         0.000151     -0.000042      0.000011
     -5.43953     -0.01214     -5.21955        -0.000116     -0.000036     -0.000018
     -9.45478      2.33702     -2.28204         0.001323      0.000357      0.000416
     -8.17922      4.65960     -9.78895        -0.000074      0.000247      0.000411
     -8.19184     -0.00928     -9.78452        -0.000046     -0.000205     -0.000579
     -6.80128      2.33356     -7.58107        -0.000515     -0.000696      0.000035
     -5.41189     -0.00395     -2.25675         0.000541      0.000731      0.000384
    -12.15390      2.36225     -9.81465        -0.000402      0.000310      0.000389
 -----------------------------------------------------------------------------------
    total drift:                                0.025763     -0.003291     -0.003644
```

Strain 5 reversed is ε₅ = −1.5%.

```
point 1
DAV:  18    -0.564625091564E+03   -0.13826E-05   -0.20599E-06  3888   0.639E-03
   1 F= -.56462509E+03 E0= -.56462509E+03  d E =-.277662E-23
  in kB      -0.67577    -5.54172    -2.89573    -0.16238    -0.05585    12.10474
  largest force 93.3 meV/Å
point 2
DAV:   8    -0.564629181740E+03   -0.25387E-05   -0.13532E-05  4880   0.191E-02
   1 F= -.56462918E+03 E0= -.56462918E+03  d E =-.434982E-24
  in kB      -0.28541    -5.73150    -2.82117    -0.47060    -0.02004    10.44789
  largest force 11.7 meV/Å
point 3
DAV:   5    -0.564629227444E+03   -0.23287E-06   -0.12856E-05  4400   0.214E-02
   1 F= -.56462923E+03 E0= -.56462923E+03  d E =-.551225E-19
  in kB      -0.28972    -5.79703    -2.89102    -0.45256    -0.03614    10.51294
  largest force 5.3 meV/Å
point 4
DAV:   5    -0.564629233200E+03   -0.23514E-06   -0.35223E-06  3424   0.131E-02
   1 F= -.56462923E+03 E0= -.56462923E+03  d E =-.131113E-19
  in kB      -0.30267    -5.75741    -2.87369    -0.46494    -0.02981    10.50386
  largest force 5.2 meV/Å
point 5
DAV:  14    -0.564629194287E+03   -0.19427E-08   -0.38230E-09  2704   0.293E-04
   1 F= -.56462919E+03 E0= -.56462919E+03  d E =-.416425E-17
  in kB      -0.32238    -5.74764    -2.87887    -0.48685    -0.00844    10.51335
  largest force 10.7 meV/Å
point 6
DAV:  14    -0.564629230958E+03    0.17608E-08   -0.27833E-09  2560   0.259E-04
   1 F= -.56462923E+03 E0= -.56462923E+03  d E =-.161122E-16
  in kB      -0.30338    -5.76042    -2.87672    -0.47051    -0.02065    10.50698
  largest force 2.5 meV/Å
point 7
DAV:  14    -0.564629230972E+03    0.20518E-08   -0.12960E-10  2560   0.882E-05
   1 F= -.56462923E+03 E0= -.56462923E+03  d E =-.237239E-16
  in kB      -0.30400    -5.76123    -2.87745    -0.47061    -0.02078    10.50714
  largest force 2.6 meV/Å
```

The last point's cell, positions and forces are:

```
  volume of cell :      552.39
      direct lattice vectors                 reciprocal lattice vectors
    -8.085314000 -0.000319600  0.060446500    -0.123175487 -0.071403064  0.067244360
    -4.043007900  7.002857900  0.030129500    -0.000260391  0.142795114 -0.034074870
    -3.960173000 -2.328172100 -9.726241200    -0.000766316 -0.000001411 -0.102502288

 POSITION                                       TOTAL-FORCE (eV/Angst)
 -----------------------------------------------------------------------------------
    -10.77710      4.68793     -1.08135        -0.000021     -0.000029      0.000065
     -9.36232      2.36243     -8.53487         0.000096      0.000117      0.000049
     -8.06947      4.66213     -3.49041         0.000046      0.000026     -0.000045
     -8.03526      4.66688     -6.09149        -0.000026      0.000029      0.000005
     -2.72158     -0.00809     -1.15876        -0.000019     -0.000043     -0.000007
    -13.39502      4.65429     -8.49205         0.000003      0.000076     -0.000093
     -8.07649      0.00913     -3.49008         0.000051      0.000032      0.000003
     -8.05866      0.00892     -6.09297        -0.000024      0.000075      0.000055
     -6.72670      2.31294     -1.09989        -0.000075     -0.000116     -0.000033
     -5.34945     -0.00232     -8.59139         0.000083      0.000101     -0.000041
     -4.01484      2.33419     -3.52263         0.000008      0.000042     -0.000007
    -12.09365      2.32634     -6.06353         0.000008      0.000054     -0.000036
    -10.55975      1.70111     -8.52452        -0.000254     -0.000599      0.000614
    -10.83067      1.75603     -3.51236         0.000453      0.000325      0.000526
     -3.84652      5.40094     -1.10182         0.000727      0.000833     -0.000873
     -7.89431     -1.35215     -5.99566        -0.000558     -0.000397      0.000281
     -9.30089      3.72466     -8.52840         0.000070     -0.000504     -0.000066
     -9.20400      3.84410     -3.53649         0.000383      0.000247     -0.000116
     -2.71955      3.30089     -1.18213         0.001507      0.000805      0.001891
    -10.99332      3.14224     -5.98033        -0.000760     -0.000212      0.000168
     -8.17940      1.61699     -8.48181        -0.000709     -0.001061      0.001307
     -8.20472      1.39844     -3.54501         0.000270      0.000165      0.000137
     -9.55001      5.33280     -1.13285         0.000536      0.000833     -0.000632
     -9.29669      5.20792     -5.97445        -0.000524     -0.000243      0.000090
    -14.62634      4.00005     -8.42405        -0.000307     -0.000002     -0.000477
     -6.82546      4.10606     -3.61309         0.000187     -0.000076     -0.000443
     -3.89432      0.73110     -1.19075         0.000461      0.000664      0.000279
     -3.87759      0.96155     -6.02351        -0.000903     -0.000494     -0.000748
     -9.32689     -0.98387     -8.53014         0.000033     -0.000023     -0.000453
     -9.17298     -0.79852     -3.58519         0.000216      0.000092      0.000285
     -6.79880      5.63899     -1.11037         0.000032      0.000584      0.000287
     -6.92659      5.47287     -6.01598        -0.000300     -0.000417     -0.000201
    -12.24708      3.92269     -8.50773        -0.000526     -0.000442     -0.000298
     -4.16725      3.68926     -3.64152         0.000859      0.000206      0.000689
     -1.50711      0.66596     -1.21067         0.000102      0.000846      0.000215
     -9.30250      0.58108     -6.00101        -0.000525     -0.000443      0.000751
     -6.56292     -0.62936     -8.57852        -0.000018     -0.001053      0.000310
     -6.79108     -0.54655     -3.56049         0.000300      0.000416     -0.000005
     -7.91519      3.03795     -1.13478         0.001042      0.000542     -0.000310
     -7.89465      3.27187     -6.06386        -0.000575     -0.000515      0.000229
    -13.37854      1.39298     -8.46406        -0.001726     -0.000288     -0.001726
     -5.14042      1.50600     -3.57486         0.000406      0.000271     -0.000283
     -6.78417      0.92715     -1.14970         0.000813      0.000228     -0.000334
     -6.91830      0.83262     -6.05998        -0.000798     -0.000291      0.000206
    -12.26804     -0.71766     -8.54925        -0.000215      0.000146     -0.000566
     -8.22725      6.04866     -3.54289         0.000502      0.000118     -0.000293
     -5.52911      2.95933     -1.09454         0.000695      0.000645      0.000009
     -5.29196      2.89749     -6.08511        -0.000628     -0.000434     -0.000368
    -10.76521      4.66807     -4.52085        -0.000010      0.000022     -0.000039
    -10.72305      4.67539     -7.43536         0.000080      0.000083      0.000037
     -9.40620      2.34223     -5.11085         0.000138      0.000056     -0.000056
     -2.66717     -0.00818     -4.58321        -0.000042     -0.000004     -0.000019
    -10.73015     -0.00221     -7.44104         0.000145      0.000025     -0.000010
    -13.43641      4.67689     -5.04892         0.000073      0.000090      0.000001
     -5.38452      4.66663     -2.18118        -0.000108      0.000034     -0.000009
     -6.70792      2.33996     -4.52663        -0.000088      0.000023     -0.000001
     -5.35771     -0.01201     -5.13641         0.000100      0.000043     -0.000009
     -9.43662      2.33899     -2.13947        -0.000476     -0.000454     -0.000092
     -8.03412      4.65892     -9.66620         0.000440     -0.000628      0.000625
     -8.04753     -0.01223     -9.65930        -0.000773     -0.000174     -0.000654
     -6.67358      2.33439     -7.47958         0.000072      0.000248     -0.000033
     -5.39214     -0.00373     -2.17581        -0.000620     -0.000514      0.000347
    -12.01006      2.36424     -9.63792         0.000671      0.000315     -0.000086
 -----------------------------------------------------------------------------------
    total drift:                                0.002354      0.012981      0.012864
```

Strain 6 is ε₆ = 1.5%.

```
point 1
DAV:  13    -0.564578824523E+03   -0.46976E-06   -0.14828E-05  4656   0.191E-02
   1 F= -.56457882E+03 E0= -.56457882E+03  d E =-.818919E-19
  in kB      -6.23270    -5.96149    -6.94828   -29.95282     2.40487     0.15288
  largest force 314.4 meV/Å
point 2
DAV:  10    -0.564603899918E+03   -0.22947E-05   -0.42201E-06  3768   0.121E-02
   1 F= -.56460390E+03 E0= -.56460390E+03  d E =-.627422E-20
  in kB      -2.89674    -2.76060    -3.15003   -20.55552     2.51880     0.36699
  largest force 23.5 meV/Å
point 3
DAV:   5    -0.564604022390E+03   -0.15509E-05   -0.13255E-05  4344   0.197E-02
   1 F= -.56460402E+03 E0= -.56460402E+03  d E =-.122686E-11
  in kB      -2.98545    -2.74667    -3.11557   -20.30456     2.53263     0.33480
  largest force 5.2 meV/Å
point 4
DAV:   5    -0.564604025455E+03   -0.16216E-06   -0.19445E-06  3448   0.987E-03
   1 F= -.56460403E+03 E0= -.56460403E+03  d E =-.953966E-23
  in kB      -2.98006    -2.71095    -3.08036   -20.31793     2.51595     0.34273
  largest force 5.2 meV/Å
point 5
DAV:  14    -0.564603988402E+03   -0.98953E-09   -0.34640E-09  2904   0.255E-04
   1 F= -.56460399E+03 E0= -.56460399E+03  d E =-.408925E-18
  in kB      -3.01852    -2.70500    -3.06501   -20.36775     2.48477     0.37244
  largest force 9.9 meV/Å
point 6
DAV:  14    -0.564604024288E+03    0.34961E-08   -0.30504E-09  2560   0.210E-04
   1 F= -.56460402E+03 E0= -.56460402E+03  d E =-.943882E-17
  in kB      -2.99202    -2.71501    -3.08202   -20.34168     2.51046     0.35089
  largest force 2.1 meV/Å
point 7
DAV:  14    -0.564604024274E+03   -0.54570E-09   -0.22820E-10  2560   0.164E-04
   1 F= -.56460402E+03 E0= -.56460402E+03  d E =-.172266E-16
  in kB      -2.99138    -2.71429    -3.08137   -20.34165     2.51050     0.35085
  largest force 2.1 meV/Å
```

The last point's cell, positions and forces are:

```
  volume of cell :      552.39
      direct lattice vectors                 reciprocal lattice vectors
    -8.085317900 -0.060959500 -0.000193400    -0.123151224 -0.070479429  0.068168176
    -3.990487900  6.972535300 -0.000193100    -0.001075854  0.142803184 -0.034072917
    -4.050808000 -2.358422200 -9.756491300     0.000002462 -0.000001429 -0.102496540

 POSITION                                       TOTAL-FORCE (eV/Angst)
 -----------------------------------------------------------------------------------
    -10.74025      4.61016     -1.16326         0.000153      0.000279     -0.000170
     -9.41825      2.29101     -8.60523        -0.000305     -0.000195      0.000023
     -8.06199      4.59898     -3.55123        -0.000196     -0.000139      0.000046
     -8.04439      4.60821     -6.15301         0.000349      0.000298      0.000066
     -2.72176     -0.02696     -1.17889         0.000180     -0.000041      0.000023
    -13.43588      4.55144     -8.59304        -0.000048     -0.000233      0.000069
     -8.10296     -0.05439     -3.55057        -0.000368     -0.000137      0.000016
     -8.10287     -0.05129     -6.15347         0.000254      0.000058     -0.000115
     -6.71002      2.26452     -1.15016         0.000346      0.000127     -0.000051
     -5.42439     -0.04530     -8.63185        -0.000351     -0.000141     -0.000037
     -4.02364      2.30301     -3.55285        -0.000214     -0.000014      0.000077
    -12.12120      2.23633     -6.15412         0.000376      0.000127     -0.000109
    -10.61441      1.62432     -8.60549         0.001147      0.000023      0.000265
    -10.83824      1.67311     -3.59501        -0.000119     -0.000131     -0.000255
     -3.81169      5.37978     -1.13513        -0.000391      0.000041      0.000603
     -7.94830     -1.41324     -6.05666         0.000075     -0.000256      0.000039
     -9.34971      3.65257     -8.59853         0.000000     -0.000209      0.000003
     -9.19746      3.78165     -3.60991         0.000253      0.000117      0.000186
     -2.69312      3.28447     -1.20399        -0.000269     -0.000205     -0.001036
    -11.02007      3.05401     -6.06248        -0.000563     -0.000627     -0.000299
     -8.23399      1.55143     -8.54224         0.000444      0.000227     -0.000387
     -8.22395      1.33836     -3.60332        -0.000664      0.000043      0.000074
     -9.51346      5.25933     -1.20174        -0.000309     -0.000584     -0.000098
     -9.30774      5.14061     -6.04672        -0.000154     -0.000033     -0.000058
    -14.66700      3.89216     -8.53748         0.000851      0.000376     -0.000005
     -6.81583      4.05097     -3.66320         0.000280     -0.000460      0.000545
     -3.89551      0.70693     -1.22139        -0.000480      0.000530     -0.000224
     -3.91179      0.93080     -6.05346         0.000276     -0.000389     -0.000185
     -9.41064     -1.05689     -8.60075         0.001510      0.000386      0.001423
     -9.20110     -0.86103     -3.65532         0.000002      0.000675      0.000292
     -6.75441      5.59023     -1.16199        -0.000249      0.000227      0.000479
     -6.93484      5.41385     -6.06452        -0.000527     -0.000203     -0.000021
    -12.28661      3.82343     -8.59624         0.000654     -0.000336     -0.000363
     -4.16871      3.65929     -3.67132        -0.000682      0.000207     -0.000184
     -1.50740      0.65198     -1.21870        -0.000627      0.000186      0.000611
     -9.34863      0.51423     -6.07273        -0.000236      0.000232     -0.000368
     -6.63686     -0.67655     -8.63010         0.000841      0.000698     -0.000299
     -6.81663     -0.59837     -3.61432        -0.000382     -0.000403      0.000156
     -7.90022      2.98349     -1.19481        -0.000527      0.000139      0.000410
     -7.91315      3.21063     -6.12634         0.000597     -0.000235     -0.000041
    -13.44329      1.28850     -8.56480         0.001007     -0.000053      0.001121
     -5.15074      1.47329     -3.61323         0.000109      0.000335      0.000020
     -6.77583      0.87941     -1.20185        -0.001125     -0.000100     -0.001619
     -6.96159      0.77398     -6.10951        -0.000290     -0.000336     -0.000106
    -12.34104     -0.81664     -8.63899         0.000444     -0.000142      0.000010
     -8.20967      5.98815     -3.60235        -0.000613     -0.000005      0.000030
     -5.51372      2.91564     -1.13377        -0.000660     -0.000500     -0.000338
     -5.32089      2.85779     -6.12382         0.000151      0.000056     -0.000108
    -10.76785      4.59305     -4.60086        -0.000059     -0.000054      0.000004
    -10.76030      4.59545     -7.51591        -0.000095      0.000046      0.000052
     -9.42807      2.26963     -5.18107         0.000021     -0.000071     -0.000003
     -2.70079     -0.02308     -4.60359        -0.000022      0.000007     -0.000039
    -10.80009     -0.07953     -7.52097        -0.000079      0.000039     -0.000001
    -13.43711      4.56917     -5.15086         0.000059     -0.000007      0.000077
     -5.35199      4.62363     -2.22223         0.000059     -0.000027     -0.000065
     -6.72427      2.29075     -4.57785        -0.000035      0.000042      0.000063
     -5.39294     -0.05505     -5.17708         0.000123     -0.000004     -0.000004
     -9.42246      2.26372     -2.21149         0.000447      0.000632      0.000238
     -8.07622      4.59649     -9.72536        -0.000591      0.000299     -0.000058
     -8.12444     -0.07389     -9.71782        -0.000205      0.000165     -0.000057
     -6.72513      2.28482     -7.53049         0.000027     -0.000595     -0.000180
     -5.39404     -0.04469     -2.21634         0.000467      0.000170     -0.000341
    -12.06353      2.27228     -9.73187        -0.000069      0.000072      0.000203
 -----------------------------------------------------------------------------------
    total drift:                                0.003126      0.005494      0.001064
```

Strain 6 reversed is ε₆ = −1.5%.

```
point 1
DAV:  21    -0.564578148686E+03    0.25399E-05   -0.31136E-06  4256   0.898E-03
   1 F= -.56457815E+03 E0= -.56457815E+03  d E =-.205465E-29
  in kB      -3.17689    -2.84998    -3.56929    29.97798    -2.42446    -0.16531
  largest force 309.0 meV/Å
point 2
DAV:   9    -0.564602907467E+03   -0.91048E-07   -0.35891E-06  3496   0.221E-02
   1 F= -.56460291E+03 E0= -.56460291E+03  d E =-.278541E-26
  in kB      -3.11684    -2.72459    -3.24786    20.66245    -2.54936    -0.50116
  largest force 24.1 meV/Å
point 3
DAV:   5    -0.564603010200E+03   -0.20382E-05   -0.20479E-05  5128   0.232E-02
   1 F= -.56460301E+03 E0= -.56460301E+03  d E =-.134296E-21
  in kB      -3.26919    -2.83944    -3.25408    20.40228    -2.57542    -0.48693
  largest force 6.1 meV/Å
point 4
DAV:   5    -0.564603026503E+03   -0.32326E-06   -0.29920E-06  3496   0.102E-02
   1 F= -.56460303E+03 E0= -.56460303E+03  d E =-.863793E-19
  in kB      -3.30988    -2.84101    -3.25873    20.41347    -2.55681    -0.50205
  largest force 4.7 meV/Å
point 5
DAV:  14    -0.564602993823E+03   -0.42201E-09   -0.29261E-09  2624   0.258E-04
   1 F= -.56460299E+03 E0= -.56460299E+03  d E =-.213079E-17
  in kB      -3.30483    -2.84709    -3.24809    20.45928    -2.52972    -0.51712
  largest force 14.2 meV/Å
point 6
DAV:  14    -0.564603026903E+03    0.16335E-08   -0.20008E-09  2560   0.257E-04
   1 F= -.56460303E+03 E0= -.56460303E+03  d E =-.195278E-16
  in kB      -3.28695    -2.83323    -3.24742    20.44211    -2.54975    -0.50436
  largest force 2.3 meV/Å
point 7
DAV:  14    -0.564603026887E+03    0.26994E-08   -0.17789E-10  2560   0.658E-05
   1 F= -.56460303E+03 E0= -.56460303E+03  d E =-.343642E-16
  in kB      -3.28574    -2.83214    -3.24626    20.44212    -2.54994    -0.50435
  largest force 2.4 meV/Å
```

The last point's cell, positions and forces are:

```
  volume of cell :      552.39
      direct lattice vectors                 reciprocal lattice vectors
    -8.085313100  0.060320300 -0.000193400    -0.124222331 -0.072334729  0.068168175
    -4.095530700  7.033180500 -0.000193100     0.001066194  0.142803111 -0.034072918
    -4.015885400 -2.297922000 -9.756491300     0.000002441 -0.000001392 -0.102496540

 POSITION                                       TOTAL-FORCE (eV/Angst)
 -----------------------------------------------------------------------------------
    -10.82637      4.77082     -1.16182        -0.000257      0.000099      0.000106
     -9.44364      2.42867     -8.60497         0.000253      0.000032      0.000006
     -8.13273      4.72394     -3.55097         0.000190     -0.000072     -0.000004
     -8.11058      4.72673     -6.15166        -0.000245     -0.000057     -0.000075
     -2.73570      0.01632     -1.18061        -0.000177      0.000005      0.000131
    -13.49136      4.75306     -8.59274         0.000314     -0.000095      0.000013
     -8.10646      0.06934     -3.55107         0.000162      0.000024      0.000072
     -8.10119      0.06909     -6.15450        -0.000206      0.000026      0.000061
     -6.75537      2.36679     -1.14930        -0.000216      0.000116     -0.000071
     -5.41380      0.03592     -8.63311         0.000257     -0.000002     -0.000156
     -4.06006      2.36400     -3.55235         0.000183     -0.000017     -0.000109
    -12.15266      2.41835     -6.15477        -0.000164     -0.000024      0.000020
    -10.64402      1.77630     -8.60655        -0.000225      0.000040     -0.000095
    -10.87665      1.84115     -3.60002        -0.000132      0.000297      0.000193
     -3.89650      5.42440     -1.13434         0.000387     -0.000107     -0.000104
     -7.92406     -1.29003     -6.05573        -0.000037      0.000144      0.000030
     -9.39023      3.79208     -8.59788         0.000035      0.000062      0.000220
     -9.26702      3.90830     -3.60099         0.000015      0.000093     -0.000035
     -2.75927      3.32086     -1.19789         0.000885      0.000137      0.001961
    -11.05098      3.23015     -6.06531         0.000290      0.000047      0.000087
     -8.26151      1.68035     -8.53947        -0.000435     -0.000009      0.000428
     -8.24080      1.45799     -3.60537         0.000145     -0.000002     -0.000014
     -9.59968      5.41034     -1.20377        -0.000105      0.000370     -0.000413
     -9.37092      5.27566     -6.04200         0.000263     -0.000248     -0.000065
    -14.72268      4.10247     -8.53597        -0.000181     -0.000137      0.000091
     -6.88952      4.16125     -3.66751        -0.000155      0.000352     -0.000254
     -3.90830      0.75689     -1.22436         0.000325     -0.000029      0.000164
     -3.92721      0.99331     -6.05624        -0.000130     -0.000039     -0.000167
     -9.38262     -0.91521     -8.60313        -0.000135     -0.000133      0.000217
     -9.20456     -0.73316     -3.65289        -0.000091      0.000014      0.000107
     -6.85513      5.69267     -1.16095        -0.000016     -0.000034     -0.000058
     -7.00084      5.52790     -6.07028         0.000238      0.000041     -0.000258
    -12.34228      4.02104     -8.59562        -0.000280      0.000141     -0.000192
     -4.22390      3.71778     -3.66892         0.000191      0.000053     -0.000006
     -1.52101      0.68499     -1.22215         0.000287     -0.000039     -0.000278
     -9.34401      0.64670     -6.06732         0.000116     -0.000401      0.000241
     -6.62952     -0.58197     -8.63280        -0.000130     -0.000222      0.000580
     -6.82189     -0.49388     -3.61631        -0.000159      0.000294     -0.000040
     -7.94269      3.09583     -1.19766         0.000309     -0.000071     -0.000142
     -7.96281      3.33253     -6.12169        -0.000155      0.000073      0.000008
    -13.45010      1.49400     -8.56840        -0.001140     -0.000195     -0.002071
     -5.18601      1.53807     -3.60911        -0.000143     -0.000010      0.000010
     -6.80736      0.97842     -1.19807        -0.000262     -0.000209     -0.000033
     -6.96129      0.89107     -6.11844        -0.000050      0.000011      0.000084
    -12.33273     -0.62203     -8.63658        -0.000202      0.000059     -0.000209
     -8.30039      6.10844     -3.60613         0.000051      0.000061     -0.000261
     -5.55528      3.00316     -1.13329         0.000265      0.000174      0.000050
     -5.34980      2.93543     -6.11962         0.000098     -0.000220     -0.000242
    -10.82991      4.74509     -4.60161         0.000032     -0.000010     -0.000031
    -10.81066      4.75665     -7.51660         0.000005     -0.000030     -0.000114
     -9.46972      2.41375     -5.18138         0.000026      0.000013      0.000002
     -2.69854      0.00844     -4.60447         0.000030     -0.000018      0.000009
    -10.78517      0.07635     -7.52231         0.000095      0.000005      0.000031
    -13.51399      4.78156     -5.14835        -0.000007      0.000030      0.000026
     -5.44038      4.70800     -2.22073        -0.000073      0.000011      0.000014
     -6.75283      2.38926     -4.57595        -0.000007     -0.000005      0.000000
     -5.40422      0.03057     -5.17907        -0.000001     -0.000004      0.000074
     -9.46938      2.41213     -2.21085        -0.000193     -0.000764     -0.000319
     -8.13792      4.72168     -9.72895        -0.000069      0.000605     -0.000131
     -8.11524      0.05220     -9.72562         0.000215      0.000145     -0.000333
     -6.74895      2.38272     -7.52871         0.000118      0.000681      0.000252
     -5.41093      0.03780     -2.21739        -0.000360     -0.000873      0.000444
    -12.10006      2.45488     -9.72103         0.000359     -0.000174      0.000546
 -----------------------------------------------------------------------------------
    total drift:                                0.015411      0.011478      0.007787
```

### From the stresses to their changes

With a finite basis, VASP's normal stresses carry an offset, which its energies don't, and which falls as one over the volume. It can be read from any strain that changes the volume, provided that both its cells settled and stayed in the same state. Between the two signs, Simpson's rule gives the work per volume as (σ₊ + 4σ₀ + σ₋)·ε/3, and the excess of that over the rise in energy per volume, divided by the change in relative volume, is the offset.

| strain | work (MPa) | rise in energy (MPa) | change in relative volume | offset (GPa) |
| --- | --- | --- | --- | --- |
| 1 | 5.91 | -3.07 | 0.020 | 0.449 |
| 2 | 5.98 | -3.02 | 0.020 | 0.450 |
| 3 | 6.38 | -2.53 | 0.020 | 0.445 |

Their median, 0.449 GPa, times the unstrained volume over the cell's own, is taken off every normal stress from here on. The values span 0.004 GPa. That leaves the unstrained cell with a stress of -0.109 -0.111 -0.108 0.000 -0.001 0.001 GPa.

Strain 1. Less the offset, the relaxed stress is 3.812 1.189 0.662 -0.028 0.155 -0.010 GPa, and the opposite strain's -4.298 -1.461 -0.957 0.033 -0.199 0.010. Half their difference is 4.055 1.325 0.810 -0.030 0.177 -0.010 GPa. From the first points, with the atoms clamped, it is 5.756 1.765 0.639 -0.010 0.158 -0.003 GPa. The atoms relaxed away from where the strain put them. Taking half the difference between the two signs, the root mean square and the largest shift of each element are, in mÅ: B 4.0 and 6.0; O 7.1 and 10.5; Mg 8.1 and 10.6; Ga 4.2 and 6.2.

Strain 2. Less the offset, the relaxed stress is 1.177 3.835 0.657 0.026 -0.164 -0.001 GPa, and the opposite strain's -1.478 -4.293 -0.952 -0.035 0.183 0.005. Half their difference is 1.328 4.064 0.805 0.030 -0.173 -0.003 GPa. From the first points, with the atoms clamped, it is 1.752 5.759 0.628 0.007 -0.159 -0.002 GPa. The atoms relaxed away from where the strain put them. Taking half the difference between the two signs, the root mean square and the largest shift of each element are, in mÅ: B 3.7 and 7.4; O 6.9 and 12.8; Mg 7.9 and 9.5; Ga 4.5 and 6.2.

Strain 3. Less the offset, the relaxed stress is 0.664 0.658 2.352 0.003 0.006 -0.004 GPa, and the opposite strain's -0.952 -0.950 -2.698 -0.004 -0.008 0.006. Half their difference is 0.808 0.804 2.525 0.004 0.007 -0.005 GPa. From the first points, with the atoms clamped, it is 0.620 0.622 2.742 0.000 0.001 -0.002 GPa. The atoms relaxed away from where the strain put them. Taking half the difference between the two signs, the root mean square and the largest shift of each element are, in mÅ: B 4.3 and 6.7; O 3.7 and 6.2; Mg 3.1 and 5.2; Ga 2.2 and 3.1.

Strain 4. Less the offset, the relaxed stress is -0.177 -0.112 -0.146 1.044 -0.003 -0.255 GPa, and the opposite strain's -0.085 -0.204 -0.157 -1.042 0.002 0.249. Half their difference is -0.046 0.046 0.006 1.043 -0.003 -0.252 GPa. From the first points, with the atoms clamped, it is -0.017 0.008 -0.014 1.208 -0.003 -0.241 GPa. The atoms relaxed away from where the strain put them. Taking half the difference between the two signs, the root mean square and the largest shift of each element are, in mÅ: B 3.8 and 5.3; O 4.1 and 6.7; Mg 3.8 and 6.5; Ga 5.1 and 7.4.

Strain 5. Less the offset, the relaxed stress is 0.110 -0.391 -0.141 -0.004 1.039 -0.040 GPa, and the opposite strain's -0.419 0.127 -0.161 0.002 -1.051 0.047. Half their difference is 0.265 -0.259 0.010 -0.003 1.045 -0.044 GPa. From the first points, with the atoms clamped, it is 0.238 -0.237 0.002 -0.003 1.208 -0.015 GPa. The atoms relaxed away from where the strain put them. Taking half the difference between the two signs, the root mean square and the largest shift of each element are, in mÅ: B 3.6 and 5.3; O 4.0 and 6.3; Mg 3.9 and 6.2; Ga 5.3 and 7.6.

Strain 6. Less the offset, the relaxed stress is -0.150 -0.178 -0.141 -0.251 -0.035 2.034 GPa, and the opposite strain's -0.120 -0.166 -0.124 0.255 0.050 -2.044. Half their difference is -0.015 -0.006 -0.008 -0.253 -0.043 2.039 GPa. From the first points, with the atoms clamped, it is 0.153 0.156 0.169 -0.241 -0.016 2.997 GPa. The atoms relaxed away from where the strain put them. Taking half the difference between the two signs, the root mean square and the largest shift of each element are, in mÅ: B 4.7 and 7.9; O 6.7 and 10.1; Mg 6.8 and 9.9; Ga 6.4 and 8.5.

### Checks

The energies give a second estimate of each strain's stiffness, ε·Cε/|ε|², which owes nothing to the stresses. It can be much noisier, since the number of plane waves changes in steps with the cell, and so is only a check against gross errors. The sag is the work done on a cell, by the trapezoid rule, less its rise in energy, as a mean over the two signs. It is near zero if the response is linear, and large if the atoms or electrons fell into another state.

| strain | stiffness from the stresses (GPa) | from the energies (GPa) | mean sag (meV/atom) | largest shift of an atom (mÅ) | largest stress that the fit misses (GPa) |
| --- | --- | --- | --- | --- | --- |
| 1 | 405.5 | 406.0 | -0.001 | 10.7 | 0.001 |
| 2 | 406.4 | 407.0 | -0.002 | 12.9 | 0.001 |
| 3 | 252.5 | 250.9 | 0.004 | 6.9 | 0.001 |
| 4 | 69.5 | 68.8 | 0.005 | 7.8 | 0.000 |
| 5 | 69.7 | 68.8 | 0.005 | 8.4 | 0.001 |
| 6 | 135.9 | 135.6 | 0.002 | 10.3 | 0.001 |

To test the k-mesh, strain 1's relaxed cells were calculated again on a 4×4×3 mesh, without relaxing further. Less the offset, the stress came out, in GPa, as:

```
strain 1          3.8123 1.1897 0.6611 -0.0278 0.1553 -0.0097
strain 1 reversed -4.2993 -1.4630 -0.9594 0.0325 -0.1987 0.0097
```

Divided by the strain's smallest component, 1%, the change in half their difference moves a constant by at most 0.10 GPa.

To test the strain's size, strain 6 was repeated at half of it.

For ε₆ = 0.75%, the points were:

```
point 1
DAV:  22    -0.564636908843E+03    0.41375E-06   -0.42485E-06  4072   0.111E-02
   1 F= -.56463691E+03 E0= -.56463691E+03  d E =-.176297E-16
  in kB      -3.34087    -3.25925    -3.44747   -14.97282     1.19797     0.07812
  largest force 155.5 meV/Å
point 2
DAV:   7    -0.564643126897E+03    0.68995E-06   -0.60634E-06  3848   0.252E-02
   1 F= -.56464313E+03 E0= -.56464313E+03  d E =-.421598E-28
  in kB      -3.26552    -3.23885    -3.36286   -10.26074     1.27086     0.20216
  largest force 10.3 meV/Å
point 3
DAV:   5    -0.564643138061E+03   -0.69476E-06   -0.55821E-06  3888   0.114E-02
   1 F= -.56464314E+03 E0= -.56464314E+03  d E =-.264983E-23
  in kB      -3.27522    -3.22877    -3.32505   -10.08850     1.27501     0.18342
  largest force 6.1 meV/Å
point 4
DAV:   5    -0.564643149091E+03   -0.16736E-06   -0.20924E-06  3400   0.118E-02
   1 F= -.56464315E+03 E0= -.56464315E+03  d E =-.667128E-19
  in kB      -3.28150    -3.21062    -3.31382   -10.12948     1.26162     0.18812
  largest force 4.3 meV/Å
point 5
DAV:  14    -0.564643065106E+03   -0.25648E-08   -0.32400E-08  2648   0.705E-04
   1 F= -.56464307E+03 E0= -.56464307E+03  d E =-.404360E-16
  in kB      -3.31006    -3.18441    -3.28838   -10.38427     1.25682     0.25257
  largest force 9.0 meV/Å
point 6
DAV:  14    -0.564643153100E+03    0.24447E-08   -0.32589E-08  2560   0.987E-04
   1 F= -.56464315E+03 E0= -.56464315E+03  d E =-.713366E-16
  in kB      -3.27711    -3.20758    -3.30896   -10.20639     1.26294     0.20866
  largest force 1.6 meV/Å
point 7
DAV:  14    -0.564643153058E+03   -0.50568E-09   -0.10097E-10  2560   0.458E-05
   1 F= -.56464315E+03 E0= -.56464315E+03  d E =-.740919E-16
  in kB      -3.27750    -3.20896    -3.31003   -10.20708     1.26337     0.20886
  largest force 1.6 meV/Å
```

For ε₆ = −0.75%, the points were:

```
point 1
DAV:  14    -0.564636670256E+03    0.19641E-05   -0.94698E-07  4184   0.869E-03
   1 F= -.56463667E+03 E0= -.56463667E+03  d E =-.868307E-15
  in kB      -3.29445    -3.19519    -3.38155    14.97645    -1.20707    -0.07190
  largest force 154.6 meV/Å
point 2
DAV:   7    -0.564642823736E+03    0.16691E-05   -0.52705E-06  3952   0.247E-02
   1 F= -.56464282E+03 E0= -.56464282E+03  d E =-.349971E-25
  in kB      -3.43518    -3.29846    -3.45421    10.28718    -1.28065    -0.22659
  largest force 9.8 meV/Å
point 3
DAV:   5    -0.564642841807E+03   -0.36844E-06   -0.57144E-06  3744   0.106E-02
   1 F= -.56464284E+03 E0= -.56464284E+03  d E =-.103601E-14
  in kB      -3.39163    -3.24732    -3.37531    10.12558    -1.27344    -0.20965
  largest force 3.8 meV/Å
point 4
DAV:   5    -0.564642840666E+03   -0.24640E-06   -0.18774E-06  3464   0.119E-02
   1 F= -.56464284E+03 E0= -.56464284E+03  d E =-.346777E-28
  in kB      -3.42326    -3.26611    -3.39290    10.13884    -1.26883    -0.20883
  largest force 5.6 meV/Å
point 5
DAV:  14    -0.564642835995E+03    0.41910E-08   -0.19925E-09  3104   0.371E-04
   1 F= -.56464284E+03 E0= -.56464284E+03  d E =-.805445E-19
  in kB      -3.43204    -3.28036    -3.39970    10.22079    -1.25957    -0.22755
  largest force 4.4 meV/Å
point 6
DAV:  14    -0.564642849087E+03   -0.28522E-08   -0.26582E-09  2560   0.269E-04
   1 F= -.56464285E+03 E0= -.56464285E+03  d E =-.180303E-16
  in kB      -3.41849    -3.27146    -3.39905    10.21738    -1.26179    -0.22752
  largest force 1.5 meV/Å
point 7
DAV:  14    -0.564642849077E+03   -0.10295E-08   -0.26064E-10  2560   0.699E-05
   1 F= -.56464285E+03 E0= -.56464285E+03  d E =-.381382E-16
  in kB      -3.41828    -3.27123    -3.39887    10.21739    -1.26165    -0.22757
  largest force 1.4 meV/Å
```

Less the offset, the relaxed stress is -0.121 -0.128 -0.118 -0.126 -0.021 1.021 GPa, and the opposite strain's -0.107 -0.122 -0.109 0.126 0.023 -1.022. Half their difference is -0.007 -0.003 -0.004 -0.126 -0.022 1.021 GPa. Doubled, that is -0.014 -0.006 -0.009 -0.253 -0.044 2.042 GPa, against the whole strain's -0.015 -0.006 -0.008 -0.253 -0.043 2.039. The difference has a part of 0.0001 GPa that is common to the three normal stresses, and at most 0.0033 GPa besides. The first is read as noise in the pressure, which any strain would have, and over a normal strain of 1% it is 0.01 GPa in a constant. The second holds noise as well as any curvature, and over the whole strain's smallest component, 1.5%, it is 0.22 GPa.

### The tensor

A least-squares fit of a tensor with the crystal's symmetry to all these stresses has 15 to spare. It leaves at most 0.11 GPa unexplained in a constant, and a standard deviation of 0.06 GPa. With the atoms relaxed it is, in GPa:

```
   405.5    132.7     80.9     -3.0     17.7     -1.0
   132.7    406.4     80.4      3.1    -17.3     -0.4
    80.9     80.4    252.5      0.4      0.7     -0.5
    -3.0      3.1      0.4     69.5     -0.2    -16.8
    17.7    -17.3      0.7     -0.2     69.7     -2.9
    -1.0     -0.4     -0.5    -16.8     -2.9    135.9
```

With the atoms clamped it is:

```
   575.6    175.9     63.0     -1.1     15.9      6.9
   175.9    575.9     62.5      0.6    -15.9      7.1
    63.0     62.5    274.2     -0.7      0.1      7.7
    -1.1      0.6     -0.7     80.5     -0.2    -16.1
    15.9    -15.9      0.1     -0.2     80.5     -1.0
     6.9      7.1      7.7    -16.1     -1.0    199.8
```

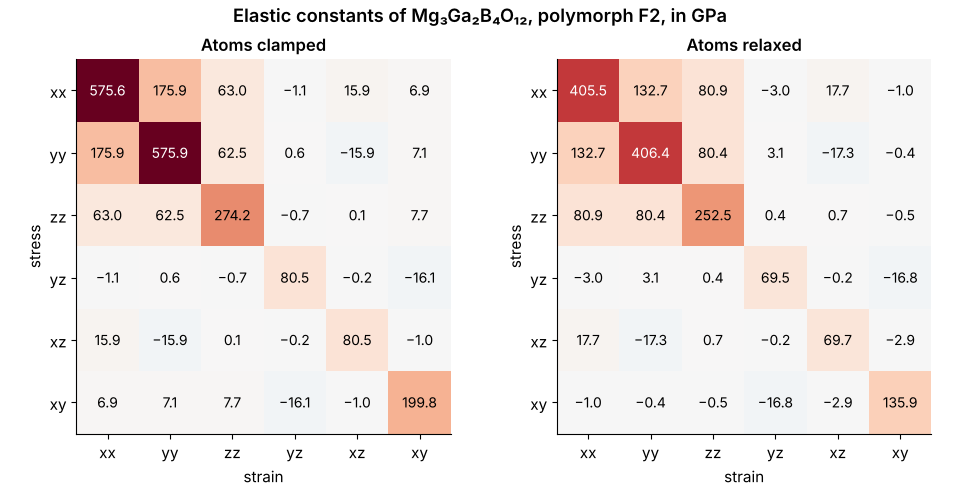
The elastic constants of polymorph F2 in GPa, with the atoms carried along by the strain (left) and after they relax (right). The atoms' own relaxation lowers the six diagonal constants by 8 to 32%.

The error bar of a constant is taken as the root of the summed squares of the fit's scatter, the change with the mesh and the change with the size of the strain, which is √(0.06² + 0.10² + 0.22²) = 0.25 GPa. A constant with an index of 1, 2 or 3 also has the noise in the pressure, which makes √(0.25² + 0.01²) = 0.25 GPa. It covers those alone, as far as the runs here test them. It leaves out the cutoff, the Fourier grids, the limit on forces, the stress left in the unstrained cell, the functional's error and the effect of temperature.

A crystal is mechanically stable if every strain costs energy, which needs all six eigenvalues to be positive in Kelvin's form, where each shear's row and column is multiplied by √2. They are 130.4, 130.9, 212.6, 280.0, 282.3 and 578.5 GPa. It is mechanically stable, since the tensor's least eigenvalue is 130.4 GPa, for a strain in the proportions ε₁ = −0.11, ε₂ = 0.11, ε₄ = 0.62, ε₅ = 1, ε₆ = 0.19. This tests uniform strains only. The atoms relax within each strained cell's own size and symmetry, so an unstable vibration need not show.

### A polycrystal's moduli

The compliance is the tensor's inverse. In 1/TPa it is:

```
    2.92    -0.87    -0.66     0.17    -0.95     0.02
   -0.87     2.91    -0.65    -0.16     0.95     0.00
   -0.66    -0.65     4.38    -0.02    -0.04     0.01
    0.17    -0.16    -0.02    14.84     0.03     1.84
   -0.95     0.95    -0.04     0.03    14.84     0.31
    0.02     0.00     0.01     1.84     0.31     7.59
```

Voigt's bound gives every grain the same strain. With A = C₁₁ + C₂₂ + C₃₃ = 1064.4, B = C₁₂ + C₁₃ + C₂₃ = 293.9 and D = C₄₄ + C₅₅ + C₆₆ = 275.2 GPa, the bulk modulus is (A + 2B)/9 = 183.6 GPa and the shear modulus (A − B + 3D)/15 = 106.4 GPa. Reuss's bound gives every grain the same stress. The same sums of the compliance are A′ = 10.22, B′ = -2.18 and D′ = 37.27 per TPa, so the bulk modulus is 1/(A′ + 2B′) = 170.6 GPa and the shear modulus 15/(4A′ − 4B′ + 3D′) = 92.9 GPa.

Hill's means of the two bounds are K = 177.1 GPa and G = 99.7 GPa. Young's modulus is then 9KG/(3K + G) = 251.8 GPa, and Poisson's ratio (3K − 2G)/(6K + 2G) = 0.263. The universal index of anisotropy comes from the ratios of the bounds, as 5 × 106.397/92.944 + 183.587/170.570 − 6 = 0.80, where an isotropic solid has 0.

Pugh's ratio K/G is 1.78. The larger it is, the more easily the crystal shears for its resistance to compression.

### How it depends on direction

Written with four indices, C_ijkl is the entry of Voigt's matrix, and S_ijkl is that of the compliance above, halved for each of its two pairs of indices that is a shear. Along a unit vector n, Young's modulus is 1/(S_ijkl n_i n_j n_k n_l), and the linear compressibility, by which a pressure shortens that direction, is S_ijkk n_i n_j. The shear modulus and Poisson's ratio also depend on a second direction at right angles, so the table has their ranges. The squares of the three sound speeds are the eigenvalues of C_ijkl n_j n_l over the density. The directions are those of the conventional cell.

| direction | Young's modulus (GPa) | linear compressibility (1/TPa) | shear modulus (GPa) | Poisson's ratio | sound speeds (km/s) |
| --- | --- | --- | --- | --- | --- |
| [1 0 0] | 342.1 | 1.40 | 67.3 to 132.0 | 0.21 to 0.31 | 4.12, 5.81, 10.03 |
| [0 1 0] | 342.0 | 1.41 | 67.2 to 132.0 | 0.21 to 0.31 | 4.12, 5.81, 10.02 |
| [0 0 1] | 198.1 | 2.75 | 72.7 to 93.2 | 0.13 to 0.33 | 4.43, 5.12, 7.85 |
| [1 1 0] | 340.6 | 1.41 | 65.3 to 140.7 | 0.10 to 0.42 | 4.02, 5.91, 10.00 |
| [1 −1 0] | 342.8 | 1.39 | 67.4 to 132.6 | 0.22 to 0.31 | 4.13, 5.82, 10.05 |
| [1 0 1] | 221.2 | 2.02 | 85.4 to 108.2 | 0.10 to 0.46 | 4.90, 5.10, 8.98 |
| [1 0 −1] | 196.6 | 2.77 | 72.6 to 93.5 | 0.13 to 0.33 | 4.42, 5.13, 7.83 |
| [0 1 1] | 182.7 | 2.03 | 115.4 to 117.5 | 0.22 to 0.41 | 5.29, 5.60, 8.44 |
| [0 1 −1] | 196.4 | 2.76 | 72.6 to 93.9 | 0.13 to 0.33 | 4.42, 5.14, 7.82 |
| [1 1 1] | 227.9 | 1.75 | 93.7 to 115.9 | 0.20 to 0.41 | 4.76, 5.60, 9.26 |
| [1 1 −1] | 192.4 | 2.29 | 84.3 to 118.3 | 0.13 to 0.43 | 4.88, 5.35, 8.37 |
| [1 −1 1] | 194.8 | 2.25 | 84.5 to 118.2 | 0.13 to 0.43 | 4.89, 5.35, 8.42 |
| [1 −1 −1] | 194.3 | 2.26 | 84.2 to 118.7 | 0.13 to 0.43 | 4.88, 5.36, 8.41 |

Over all directions, given as Cartesian unit vectors, Young's modulus runs from 175.0 GPa along (-0.68, 0.03, 0.73) to 356.6 GPa along (0.99, -0.07, 0.12), and the linear compressibility runs from 1.39 per TPa along (-0.64, 0.76, 0.00) to 3.07 per TPa along (-0.01, 0.00, 1.00). The shear modulus runs from 65.2 to 141.1 GPa, and Poisson's ratio from 0.05 to 0.47.

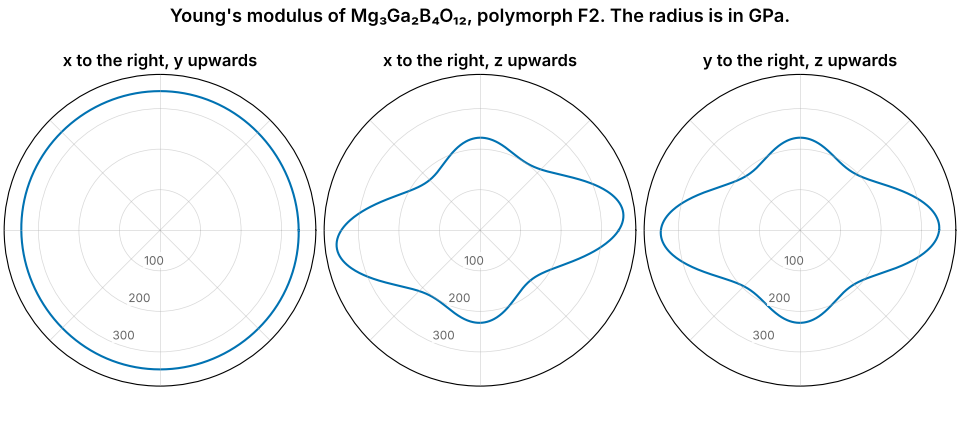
Young's modulus of polymorph F2 along each direction in the three Cartesian planes. An isotropic solid would give three equal circles. Over all directions, in these planes or not, it runs from 175.0 to 356.6 GPa.

### Sound and the Debye temperature

With the standard atomic masses, the cell's 1342.77 u in 552.42 Å³ make a density ρ of 4.036 g/cm³. In a polycrystal the longitudinal speed is √((K + 4G/3)/ρ) = 8.763 km/s and the transverse √(G/ρ) = 4.969 km/s. With these as v_l and v_t, Debye's mean speed is v = [(2/v_t³ + 1/v_l³)/3]^(−1/3) = 5.525 km/s. Averaging the single crystal's own 1/v³ over directions gives 5.429 km/s instead. With 63 atoms in the cell, Debye's wave number is k_D = (6π² N/V)^(1/3) = 1.8902 per Å, and the Debye temperature is ħ k_D v/k_B = 798 K. It governs the lattice's heat capacity at low temperatures, and ignores the optical branches.

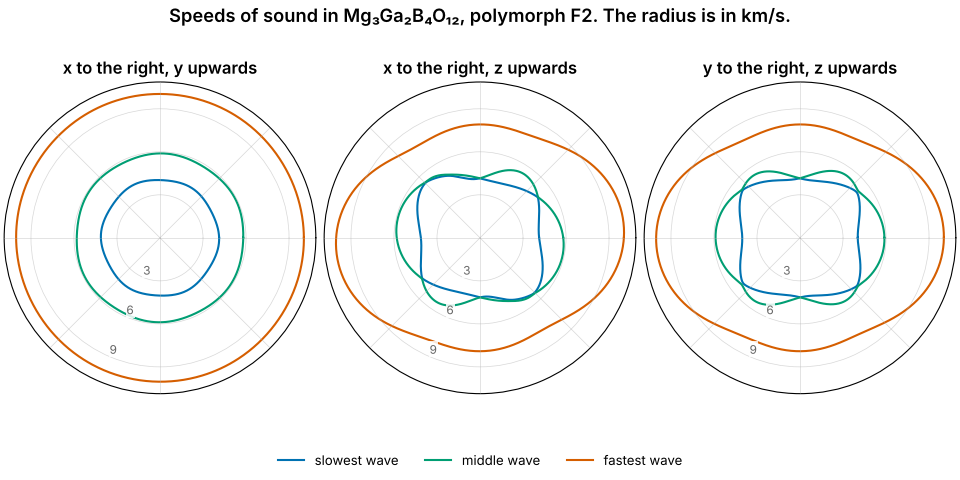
The phase speeds of the three sound waves of polymorph F2 along each direction in the three Cartesian planes. In these planes the slowest falls to 4.02 km/s, and the fastest reaches 10.06 km/s.

For error bars, the working above was repeated on 1,000 tensors. In each, every independent constant was shifted by a Gaussian draw with a standard deviation of 0.25 GPa. The noise in the pressure, 0.01 GPa, was drawn once for all the constants whose indices are both at most 3, and separately for each that has one such index. Half the range that holds the middle 68% of the results gives K = 177.1 ± 0.1 GPa, G = 99.7 ± 0.1 GPa, a Young's modulus of 251.8 ± 0.2 GPa, a Poisson's ratio of 0.2630 ± 0.0003, a longitudinal speed of 8.763 ± 0.003 km/s, a transverse speed of 4.969 ± 0.003 km/s and a Debye temperature of 797.7 ± 0.4 K. These leave out the uncertainty of Hill's mean itself, which the bounds put within ±6.5 GPa for K and ±6.7 GPa for G.

### Films

A film that is held to a substrate has an equal strain e in its plane and no stress on its faces. Its energy per volume is M e², where M is the plane's biaxial modulus, and its strain along the normal is proportional to e. The tensor gives these for the low-index planes:

| plane | biaxial modulus (GPa) | normal strain over e | energy at a misfit of 2% (meV/atom) |
| --- | --- | --- | --- |
| (1 0 0) | 339.2 | -0.62 | 7.4 |
| (0 1 0) | 340.4 | -0.62 | 7.5 |
| (0 0 1) | 487.1 | -0.64 | 10.7 |
| (1 1 0) | 336.3 | -0.72 | 7.4 |
| (1 0 1) | 334.8 | -0.71 | 7.3 |
| (1 0 −1) | 322.8 | -0.88 | 7.1 |
| (1 −1 0) | 346.9 | -0.54 | 7.6 |
| (0 1 1) | 335.9 | -0.71 | 7.4 |
| (0 1 −1) | 322.5 | -0.89 | 7.1 |
| (1 1 1) | 339.9 | -0.62 | 7.4 |
| (1 1 −1) | 343.5 | -0.86 | 7.5 |
| (1 −1 1) | 301.2 | -0.82 | 6.6 |
| (1 −1 −1) | 363.8 | -0.57 | 8.0 |

### How far to trust it

These are the constants of a perfect crystal at 0 K without vibrations. Warming usually softens a crystal, and pores soften a polycrystal much more. No error bar here covers the functional's own error. The cell has no centre of inversion, so a strain may polarise it. These constants are at zero electric field, and the sound speeds leave out the stiffening that such a polarisation would bring.

## Compression and biaxial strain of Mg3Ga2B4O12, polymorph F2

The elastic constants hold for small strains. These calculations go further, to see how the crystal stiffens under pressure, which of its bonds give way, and what it would cost to hold it to a substrate. They also follow its gap.

The values are for this polymorph's structure F2-1.

### The set-up

The settings and the unstrained structure are those of the elastic constants: VASP with plane waves up to 600 eV and r²SCAN+rVV10, in a cell of 63 atoms with a 3×3×2 k-mesh. There is no spin polarisation or spin–orbit coupling. Normal stresses first have the finite basis's offset taken off, which the strained cells put at 0.449 GPa, with tension positive, times the unstrained volume over the cell's own. The unstrained cell keeps a stress of -0.109 -0.111 -0.108 0.000 -0.001 0.001 GPa, with tension positive and in the order xx, yy, zz, yz, xz, xy. All pressures, stresses and energies here are counted from the unstrained cell's. A gap is the least over the k-mesh and the two k-points at which an earlier k-mesh had its band edges, so an edge that moved elsewhere, or to another k-point that was equivalent before the strain, would be missed. The k-points are in the calculated cell's reciprocal vectors. A relaxation starts from a guess in the open learned potential PET-OMat, as far as that stays near the start, and DFT takes it to forces under 10 meV/Å, or 20 after eight points. One that doesn't get there may end by repeating its best geometry. For each point the listings have VASP's last cycle, its energy in eV and its stress, and then the largest force. The stress is in kbar, in the order xx, yy, zz, xy, yz, zx, and is positive in compression, so a tenth of the mean of the first three is a pressure in GPa. The unstrained cell's last point was:

```
DAV:   5    -0.564656109562E+03    0.30217E-07   -0.46563E-08  3464   0.133E-03
   1 F= -.56465611E+03 E0= -.56465611E+03  d E =-.808730E-11
  in kB      -3.40280    -3.38130    -3.40756    -0.00514     0.00044     0.00704
```

The levels, in eV, are:

```
on the mesh  k = 0.0000 0.0000 0.0000  highest filled 3.9446  lowest empty 8.8526
at an edge   k = 0.0000 0.0000 0.0000  highest filled 3.9446  lowest empty 8.8526
```

The gap is 8.8526 − 3.9446 = 4.9080 eV.

### Under pressure

At each pressure the cell and the atoms relax to the least enthalpy, E + PV. The cell keeps its atoms and whatever symmetry it has, so a transition that needs a larger or less symmetric one would not show. Space groups are those found within 0.01 Å.

At a target of 3.00 GPa the points were:

```
point 1
DAV:  26    -0.564569295086E+03    0.10030E-07   -0.53107E-07  3464   0.507E-03
   1 F= -.56456930E+03 E0= -.56456930E+03  d E =-.666569E-17
  in kB      25.53258    25.63196    25.79824    -0.03472    -0.01787     0.00217
  largest force 17.0 meV/Å
point 2
DAV:   5    -0.564564633757E+03   -0.42819E-06   -0.15042E-05  5280   0.230E-02
   1 F= -.56456463E+03 E0= -.56456463E+03  d E =-.763463E-13
  in kB      26.91974    26.94272    26.79555    -0.01461    -0.00198     0.01058
  largest force 2.1 meV/Å
```

The last point's cell, positions and forces are:

```
  volume of cell :      543.14
      direct lattice vectors                 reciprocal lattice vectors
    -8.052526157 -0.000092880 -0.000674834    -0.124189570 -0.071696454  0.068782205
    -4.026808414  6.974747299 -0.000333709     0.000001227  0.143373434 -0.034377639
    -4.017507703 -2.318815767 -9.670865098     0.000008666  0.000000056 -0.103406979

 POSITION                                       TOTAL-FORCE (eV/Angst)
 -----------------------------------------------------------------------------------
    -10.74221      4.67021     -1.15363         0.000259      0.000124     -0.000462
     -9.39491      2.34989     -8.52719         0.000205      0.000078      0.000396
     -8.06401      4.64321     -3.51600        -0.000385      0.000002      0.000118
     -8.04572      4.64949     -6.10591         0.000202     -0.000355     -0.000298
     -2.71614     -0.00688     -1.16825         0.000039      0.000331     -0.000265
    -13.40909      4.63632     -8.51488        -0.000164     -0.000337      0.000398
     -8.07272      0.00663     -3.51592         0.000329      0.000122      0.000163
     -8.06978      0.00812     -6.10764         0.000313      0.000429      0.000099
     -6.70579      2.30816     -1.14034        -0.000168     -0.000149     -0.001245
     -5.39530     -0.00540     -8.55105         0.000052     -0.000005      0.000121
     -4.02653      2.32477     -3.51719         0.000092     -0.000419      0.000065
    -12.08701      2.31876     -6.10817        -0.000287     -0.000025     -0.000012
    -10.58982      1.69098     -8.52695         0.000372     -0.000622      0.000344
    -10.81255      1.74732     -3.56584         0.000627     -0.000138     -0.000591
     -3.84200      5.38167     -1.12978        -0.001207      0.000279      0.000904
     -7.90640     -1.34993     -6.00810         0.000523     -0.000258     -0.000275
     -9.33372      3.70944     -8.51891        -0.001120     -0.000311      0.000414
     -9.19845      3.83049     -3.57284        -0.000126     -0.000167     -0.000182
     -2.71860      3.28507     -1.18853        -0.000213     -0.000987      0.000010
    -10.98675      3.13042     -6.01564        -0.000023      0.000298     -0.000298
     -8.21359      1.60830     -8.46699        -0.000093      0.001046     -0.000163
     -8.19790      1.39510     -3.57204         0.000394      0.000520     -0.000263
     -9.51694      5.31121     -1.19227         0.001033     -0.000144     -0.000852
     -9.30425      5.19073     -5.99710        -0.000462     -0.000429     -0.000496
    -14.63797      3.98288     -8.46363        -0.000377      0.000793      0.001137
     -6.82260      4.08668     -3.62940         0.000674      0.000026      0.000264
     -3.88577      0.73062     -1.21118        -0.000483      0.000597      0.000132
     -3.90488      0.95551     -6.00762         0.000232     -0.000464     -0.001016
     -9.35834     -0.97703     -8.52312        -0.000313      0.000682     -0.000304
     -9.17053     -0.79417     -3.61898        -0.000175     -0.000288     -0.000133
     -6.77794      5.61492     -1.15452        -0.000108     -0.001322     -0.000198
     -6.93653      5.44920     -6.01935         0.000278      0.000404     -0.000360
    -12.26310      3.90667     -8.51702         0.000265      0.000043      0.000997
     -4.17765      3.67766     -3.63346        -0.000578      0.000442     -0.000840
     -1.50394      0.66486     -1.20739         0.000649      0.000100     -0.000018
     -9.31097      0.58055     -6.02198        -0.000172      0.000436     -0.001857
     -6.60675     -0.62837     -8.54904         0.000440     -0.000546      0.000081
     -6.79072     -0.54748     -3.58313         0.000386      0.000058     -0.000510
     -7.89215      3.03028     -1.18525        -0.000228      0.000590     -0.000330
     -7.90794      3.25611     -6.07223        -0.000952      0.000146     -0.001443
    -13.39136      1.38803     -8.49130        -0.000455      0.000405     -0.000468
     -5.15163      1.49997     -3.57892        -0.000193      0.000047     -0.000114
     -6.76574      0.92430     -1.18984         0.000672     -0.000435      0.001311
     -6.93057      0.82885     -6.06316        -0.000464     -0.000129     -0.000430
    -12.28241     -0.71688     -8.55670         0.000327     -0.000305      0.000892
     -8.21955      6.02748     -3.57264        -0.000453      0.000518     -0.000653
     -5.51001      2.94955     -1.12854         0.000227      0.000223     -0.000736
     -5.31495      2.88831     -6.06964        -0.000056     -0.000080     -0.000365
    -10.75544      4.65070     -4.56470         0.000220      0.000121      0.000278
    -10.74218      4.65741     -7.44938         0.000217      0.000247     -0.000710
     -9.41071      2.33233     -5.13315         0.000105      0.000007      0.000869
     -2.68947     -0.00727     -4.56755        -0.000191      0.000318      0.000207
    -10.74860     -0.00097     -7.45434        -0.000216     -0.000176     -0.000170
    -13.42139      4.65680     -5.10219         0.000177     -0.000194      0.000409
     -5.37518      4.64684     -2.20330         0.000197     -0.000110     -0.000212
     -6.71166      2.33053     -4.54082         0.000049     -0.000066      0.000066
     -5.37697     -0.01166     -5.13072        -0.000143      0.000139      0.000449
     -9.40799      2.32811     -2.19247         0.000896     -0.000667      0.001779
     -8.07401      4.64190     -9.64270         0.000230      0.000398      0.001183
     -8.08500     -0.00917     -9.63767        -0.000823     -0.000546      0.000117
     -6.71046      2.32516     -7.46480        -0.000359     -0.001059      0.001550
     -5.38065     -0.00388     -2.19687        -0.000295     -0.000136      0.001040
    -12.03636      2.35110     -9.64173         0.000600      0.000898      0.000473
 -----------------------------------------------------------------------------------
    total drift:                                0.010447     -0.001426     -0.042547
```

The levels, in eV, are:

```
on the mesh  k = 0.0000 0.0000 0.0000  highest filled 4.1145  lowest empty 9.1749
at an edge   k = 0.0000 0.0000 0.0000  highest filled 4.1145  lowest empty 9.1748
```

The gap is 9.1748 − 4.1145 = 5.0603 eV.

At a target of 7.00 GPa the points were:

```
point 1
DAV:  23    -0.564225420285E+03    0.84697E-06   -0.20210E-07  3584   0.199E-03
   1 F= -.56422542E+03 E0= -.56422542E+03  d E =-.542638E-21
  in kB      64.59124    64.74009    65.50344    -0.06755    -0.01633     0.00485
  largest force 31.9 meV/Å
point 2
DAV:   6    -0.564210409396E+03    0.58360E-06   -0.82670E-06  3976   0.236E-02
   1 F= -.56421041E+03 E0= -.56421041E+03  d E =-.211865E-12
  in kB      66.59594    66.60948    66.50288    -0.01977    -0.00334     0.02200
  largest force 5.9 meV/Å
```

The last point's cell, positions and forces are:

```
  volume of cell :      532.01
      direct lattice vectors                 reciprocal lattice vectors
    -8.012698666  0.000088701 -0.001166088    -0.124812816 -0.072056202  0.069539779
    -4.007048896  6.940456901 -0.000403910     0.000006653  0.144084552 -0.034755141
    -3.998182172 -2.307539155 -9.567141182     0.000015212  0.000002700 -0.104531441

 POSITION                                       TOTAL-FORCE (eV/Angst)
 -----------------------------------------------------------------------------------
    -10.69161      4.64619     -1.14301         0.000206     -0.000096     -0.001638
     -9.35111      2.33743     -8.43249         0.000521      0.000131      0.000724
     -8.02309      4.62083     -3.47363        -0.000522     -0.000196     -0.001295
     -8.00728      4.62732     -6.04962         0.000371     -0.000569     -0.000287
     -2.70105     -0.00826     -1.15463        -0.000185      0.000154     -0.000984
    -13.34335      4.61630     -8.42039        -0.000427     -0.000385      0.001721
     -8.03344      0.00526     -3.47366         0.000276      0.000024     -0.000659
     -8.03081      0.00696     -6.05131         0.000453      0.000544      0.000465
     -6.67263      2.29906     -1.12886        -0.000041     -0.000133     -0.002422
     -5.36707     -0.00662     -8.45269        -0.000078     -0.000095      0.000951
     -4.00725      2.31386     -3.47449         0.000086     -0.000124     -0.000447
    -12.02639      2.30792     -6.05195        -0.000377      0.000156     -0.000032
    -10.54170      1.67926     -8.43118         0.000058     -0.000729      0.000298
    -10.75777      1.73486     -3.52748         0.000279      0.000731     -0.000877
     -3.82694      5.35698     -1.12308        -0.000791      0.000258      0.002418
     -7.87068     -1.34793     -5.94988         0.000753     -0.000228      0.000062
     -9.28999      3.69326     -8.42256        -0.001873     -0.001670      0.001748
     -9.15678      3.81283     -3.53367         0.000233     -0.000381      0.000235
     -2.70833      3.26474     -1.17417        -0.001144     -0.001204     -0.000309
    -10.92756      3.11557     -5.95704        -0.000072      0.000575      0.000004
     -8.17234      1.59912     -8.37712        -0.001504     -0.000403      0.001696
     -8.15533      1.39083     -3.53283        -0.000145      0.000169     -0.001159
     -9.46857      5.28335     -1.17974         0.000603     -0.001155     -0.001476
     -9.26146      5.16960     -5.93988        -0.000058     -0.000876      0.000054
    -14.56876      3.96439     -8.37463         0.000191      0.002212      0.001068
     -6.78592      4.06254     -3.58604         0.000195      0.000119      0.000700
     -3.86602      0.72949     -1.19698         0.000199      0.000660      0.000096
     -3.88756      0.94740     -5.95042         0.000445      0.000179     -0.000599
     -9.31278     -0.96675     -8.42823         0.000293      0.000656     -0.001480
     -9.13082     -0.79075     -3.57679        -0.000307      0.000619      0.001039
     -6.74526      5.58312     -1.14580         0.000065     -0.001307      0.000163
     -6.89861      5.42222     -5.96101        -0.000072      0.000484     -0.001021
    -12.20108      3.88753     -8.42118        -0.001069      0.000382      0.000224
     -4.15444      3.66395     -3.58942        -0.000716      0.000227     -0.001133
     -1.49185      0.66073     -1.19203         0.000387     -0.000300     -0.000230
     -9.26785      0.58080     -5.96375         0.000783      0.000435     -0.003116
     -6.57514     -0.62763     -8.44965         0.001937     -0.000357     -0.001359
     -6.75596     -0.54970     -3.54415         0.000734      0.000693     -0.001027
     -7.85556      3.01905     -1.17168        -0.000026      0.001706     -0.001780
     -7.87183      3.23719     -6.00937        -0.001244      0.000971     -0.002646
    -13.32474      1.38325     -8.39988         0.000703      0.000202      0.000388
     -5.13068      1.49297     -3.54016        -0.000094      0.000224      0.000188
     -6.73408      0.91907     -1.17765         0.000244     -0.000135      0.001075
     -6.89326      0.82379     -6.00112        -0.000932     -0.000037     -0.000727
    -12.21716     -0.71432     -8.45876         0.000583     -0.000775      0.000474
     -8.17584      6.00172     -3.53457        -0.000348      0.000547     -0.000119
     -5.47991      2.93758     -1.12209         0.000190      0.000515     -0.001941
     -5.28987      2.87820     -6.00653         0.000319     -0.000199     -0.001097
    -10.70234      4.62801     -4.52016         0.000165      0.000255      0.000295
    -10.68986      4.63438     -7.36847         0.000374      0.000461     -0.000170
     -9.36438      2.32061     -5.07459        -0.000105     -0.000307      0.000430
     -2.67664     -0.00729     -4.52331        -0.000231      0.000633     -0.000203
    -10.69553     -0.00073     -7.37317        -0.000487     -0.000656     -0.000347
    -13.35565      4.63380     -5.04475         0.000321     -0.000521     -0.000284
     -5.34933      4.62386     -2.18083         0.000316     -0.000170     -0.000576
     -6.67871      2.31877     -4.49666         0.000071      0.000268     -0.000042
     -5.35064     -0.01138     -5.07330        -0.000294     -0.000010     -0.000578
     -9.36080      2.31646     -2.16872         0.001516     -0.001468      0.001390
     -8.03464      4.62030     -9.53920         0.001146     -0.000087      0.004848
     -8.04333     -0.00690     -9.53468        -0.002580     -0.002666      0.001727
     -6.67785      2.31410     -7.38561        -0.001405     -0.001163      0.002843
     -5.35383     -0.00357     -2.17249        -0.001206     -0.000148      0.001237
    -11.98039      2.33665     -9.53808         0.003319      0.003359      0.003495
 -----------------------------------------------------------------------------------
    total drift:                                0.018703      0.003979     -0.046413
```

The levels, in eV, are:

```
on the mesh  k = 0.0000 0.0000 0.0000  highest filled 4.3220  lowest empty 9.5654
at an edge   k = 0.0000 0.0000 0.0000  highest filled 4.3220  lowest empty 9.5654
```

The gap is 9.5654 − 4.3220 = 5.2434 eV.

At a target of 15.00 GPa the points were:

```
point 1
DAV:  17    -0.562960795805E+03   -0.31479E-06   -0.49536E-07  4120   0.329E-03
   1 F= -.56296080E+03 E0= -.56296080E+03  d E =-.670808E-22
  in kB     142.08875   142.19356   143.86928    -0.08396    -0.05707    -0.06477
  largest force 59.1 meV/Å
point 2
DAV:   9    -0.562899203744E+03    0.16284E-05   -0.10654E-06  3512   0.548E-03
   1 F= -.56289920E+03 E0= -.56289920E+03  d E =-.717054E-25
  in kB     146.46653   146.49254   146.00250    -0.02029     0.00542     0.05097
  largest force 9.7 meV/Å
```

The last point's cell, positions and forces are:

```
  volume of cell :      512.88
      direct lattice vectors                 reciprocal lattice vectors
    -7.942670648  0.000228419 -0.001710707    -0.125919596 -0.072696909  0.070890080
    -3.972150414  6.879863832 -0.000377159     0.000011811  0.145356591 -0.035430382
    -3.963878377 -2.287724332 -9.386933322     0.000022948  0.000007408 -0.106542560

 POSITION                                       TOTAL-FORCE (eV/Angst)
 -----------------------------------------------------------------------------------
    -10.60240      4.60384     -1.12460        -0.000016     -0.000466     -0.004855
     -9.27322      2.31508     -8.26834         0.000862     -0.000936      0.003949
     -7.95095      4.58137     -3.39988        -0.001280      0.000040     -0.002579
     -7.93917      4.58814     -5.95111        -0.000180     -0.001333      0.001082
     -2.67491     -0.01086     -1.13153        -0.000675     -0.000514     -0.002315
    -13.22768      4.57971     -8.25627        -0.001843     -0.000682      0.007890
     -7.96398      0.00312     -3.40031         0.000820      0.000430     -0.001049
     -7.96211      0.00489     -5.95293         0.000992     -0.000668      0.001308
     -6.61415      2.28261     -1.10859         0.000603     -0.000541     -0.004184
     -5.31790     -0.00852     -8.28278         0.000364      0.000197      0.006034
     -3.97274      2.29458     -3.40061         0.000113     -0.000688     -0.002211
    -11.91934      2.28841     -5.95353         0.000064      0.001271      0.000361
    -10.45580      1.65823     -8.26585         0.000416     -0.002802      0.000495
    -10.66124      1.71290     -3.46103        -0.003250     -0.001032      0.005631
     -3.79977      5.31401     -1.11088         0.000802     -0.001382      0.004784
     -7.80834     -1.34424     -5.84878         0.001393     -0.000198      0.001099
     -9.21288      3.66404     -8.25580        -0.008160     -0.004778     -0.002021
     -9.08304      3.78207     -3.46532         0.000338     -0.002794     -0.000140
     -2.69063      3.22964     -1.15051         0.001317      0.003653      0.003881
    -10.82291      3.08841     -5.85492        -0.000985      0.000074     -0.002213
     -8.09959      1.58285     -8.22037        -0.004742      0.005521     -0.000838
     -8.07980      1.38307     -3.46429        -0.000556      0.000029     -0.000268
     -9.38347      5.23369     -1.15780        -0.001499     -0.000911      0.000844
     -9.18521      5.13269     -5.83966         0.000304     -0.001462     -0.001322
    -14.44608      3.93032     -8.21913         0.004919      0.003125      0.001062
     -6.72160      4.01987     -3.51122        -0.000229     -0.000009      0.003653
     -3.83161      0.72666     -1.17169         0.004166      0.003162     -0.006449
     -3.85721      0.93319     -5.85032        -0.000913      0.000084     -0.001771
     -9.23346     -0.95012     -8.26407         0.004107      0.002476      0.002542
     -9.06058     -0.78405     -3.50397         0.001078      0.000746      0.000650
     -6.68787      5.52696     -1.13090         0.002336     -0.000324      0.005271
     -6.83135      5.37388     -5.85906         0.000822     -0.000501     -0.002773
    -12.09153      3.85378     -8.25559        -0.001109      0.003669      0.003332
     -4.11293      3.63953     -3.51411         0.000486     -0.000661      0.001402
     -1.47151      0.65306     -1.16633        -0.001486     -0.000989      0.003416
     -9.19119      0.58177     -5.86225         0.002826      0.000344     -0.004493
     -6.51973     -0.62602     -8.27936         0.004988     -0.003409     -0.002746
     -6.69482     -0.55330     -3.47670         0.001042     -0.000342      0.001494
     -7.79052      2.99858     -1.14793         0.001772      0.002037     -0.001496
     -7.80851      3.20415     -5.89945        -0.002510      0.000374     -0.005408
    -13.20736      1.37412     -8.23998        -0.003058     -0.004401     -0.004518
     -5.09301      1.48093     -3.47264        -0.000751      0.000289      0.003772
     -6.67787      0.90988     -1.15505        -0.004270     -0.000515     -0.004417
     -6.82746      0.81410     -5.89231        -0.001219     -0.000131     -0.003346
    -12.10347     -0.71028     -8.28911         0.002504      0.001210     -0.000689
     -8.09829      5.95603     -3.46793        -0.002373     -0.000807     -0.000165
     -5.42698      2.91608     -1.11051        -0.000888     -0.000115     -0.002656
     -5.24485      2.86016     -5.89619         0.001131      0.000763     -0.005223
    -10.60846      4.58779     -4.44248         0.000742      0.000455      0.001197
    -10.59734      4.59390     -7.22849         0.000072      0.000446      0.000568
     -9.28242      2.29980     -4.97220        -0.000173     -0.000117      0.000006
     -2.65375     -0.00720     -4.44634         0.000077      0.001177      0.001699
    -10.60227     -0.00080     -7.23265        -0.000358     -0.000826      0.000733
    -13.23957      4.59300     -4.94460         0.000412     -0.000835     -0.002525
     -5.30325      4.58354     -2.14165         0.000108     -0.000250     -0.000459
     -6.62037      2.29791     -4.41822        -0.000322      0.000205      0.000369
     -5.30369     -0.01076     -4.97294        -0.000296     -0.000188     -0.001528
     -9.27808      2.29593     -2.12504         0.000958     -0.000097     -0.000124
     -7.96531      4.58146     -9.35772         0.000170      0.000992      0.002879
     -7.97175     -0.00391     -9.35457         0.000342     -0.000587      0.000547
     -6.62038      2.29390     -7.24646        -0.001097     -0.000370      0.000949
     -5.30693     -0.00342     -2.12823         0.000480      0.001274      0.001077
    -11.88045      2.31212     -9.35657         0.000314      0.002616      0.000804
 -----------------------------------------------------------------------------------
    total drift:                                0.008865      0.028096      0.034258
```

The levels, in eV, are:

```
on the mesh  k = 0.0000 0.0000 0.0000  highest filled 4.6912  lowest empty 10.2356
at an edge   k = 0.0000 0.0000 0.0000  highest filled 4.6911  lowest empty 10.2356
```

The gap is 10.2356 − 4.6912 = 5.5444 eV.

Together, the points are:

| pressure (GPa) | volume (Å³/atom) | energy (meV/atom) | a, b, c (Å) | space group | gap (eV) | B–O (Å) | Ga–O (Å) | Mg–O (Å) |
| --- | --- | --- | --- | --- | --- | --- | --- | --- |
| 0.000 | 8.769 | 0.00 | 8.0853, 8.0861, 10.8110 | P1 | 4.908 | 1.3818 | 2.0054 | 2.0807 |
| 3.036 | 8.621 | 1.45 | 8.0525, 8.0532, 10.7258 | P1 | 5.060 | 1.3789 | 1.9937 | 2.0670 |
| 7.014 | 8.445 | 7.07 | 8.0127, 8.0134, 10.6226 | P1 | 5.243 | 1.3753 | 1.9796 | 2.0505 |
| 15.006 | 8.141 | 27.89 | 7.9427, 7.9432, 10.4432 | P1 | 5.544 | 1.3686 | 1.9552 | 2.0219 |

By 15.01 GPa the crystal's lengths have changed by -2.45% on average, and its mean bond lengths by -0.96% for B–O, -2.51% for Ga–O and -2.83% for Mg–O. The columns of bonds follow the same pairs of atoms at every pressure, those that at rest are within 1.2 times an atom's nearest distance and under 1 Å longer than the sum of the covalent radii, or else under 1.1 times that sum, counting only a cation's distances to anions.

The Birch–Murnaghan equation of third order is P = (3K/2)(x⁷ − x⁵)[1 + (3/4)(K′ − 4)(x² − 1)], with x = (V₀/V)^(1/3). With V₀ held at 8.769 Å³/atom, a fit to 4 points gives K = 171.8 ± 0.8 GPa and K′ = 4.35 ± 0.13, where the error bars are the standard errors of the fit. It returns the pressures 0.000 3.021 7.024 15.005 GPa, and misses none by more than 0.015. A single crystal under pressure has the same stress everywhere, so K should equal Reuss's bound from the elastic tensor, which is 170.6 GPa.

The parabola through the three points nearest to zero pressure gives the gap a slope of +52.0 ± 0.6 meV/GPa. Against the logarithm of the volume the slope, which is the gap's deformation potential, is -9.05 ± 0.17 eV. The error bar is the largest change as further points join the fit.

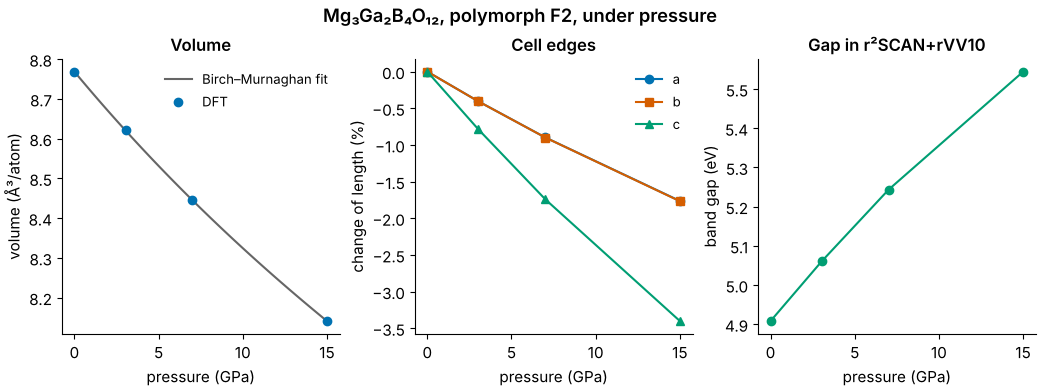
The volume of polymorph F2 against pressure (left), and the change in its cell's edges (middle) and its gap in DFT (right). That is the conventional P1 cell of these runs, whose a, b and c at rest are 8.09, 8.09 and 10.81 Å. At 15.01 GPa the volume is 7.2% smaller than at rest.

### As a strained film

The (0 0 1) planes are the lattice's most widely spaced, with the normal (0.00, 0.00, 1.00), and are the one orientation tried for a film. That plane is stretched or squeezed equally in all directions, as a substrate would hold it, with a positive misfit for a stretch, while the atoms, the thickness and the tilt of the cell's third axis relax. The cell is bulk crystal, with no surface or interface.

At a misfit of -2.0% the points were:

```
point 1
DAV:  16    -0.563946782611E+03   -0.12180E-05   -0.11400E-06  3984   0.783E-03
   1 F= -.56394678E+03 E0= -.56394678E+03  d E =-.199663E-21
  in kB      98.47046    98.66619    -6.13461    -0.15084    -0.10727    -0.16368
  largest force 76.6 meV/Å
point 2
DAV:   8    -0.563950361090E+03    0.28441E-05   -0.67872E-06  3848   0.150E-02
   1 F= -.56395036E+03 E0= -.56395036E+03  d E =-.147266E-27
  in kB      99.90763   100.05547    -3.26926    -0.17626     0.02390     0.13907
  largest force 27.2 meV/Å
point 3
DAV:   6    -0.563950567443E+03    0.46241E-06   -0.37976E-06  3792   0.137E-02
   1 F= -.56395057E+03 E0= -.56395057E+03  d E =-.392047E-20
  in kB      99.74101   100.00322    -3.41342    -0.19725    -0.00785    -0.04055
  largest force 8.2 meV/Å
```

The last point's cell, positions and forces are:

```
  volume of cell :      537.69
      direct lattice vectors                 reciprocal lattice vectors
    -7.923609195 -0.000313152 -0.000490846    -0.126206401 -0.072860445  0.067267347
    -3.962149094  6.862800639 -0.000325086    -0.000003676  0.145709392 -0.033620481
    -3.953040883 -2.281620690 -9.887991639     0.000006265 -0.000001174 -0.101135005

 POSITION                                       TOTAL-FORCE (eV/Angst)
 -----------------------------------------------------------------------------------
    -10.57457      4.59290     -1.17771         0.000828     -0.000298      0.001804
     -9.24830      2.31061     -8.71206        -0.000585     -0.000808     -0.003678
     -7.93281      4.56879     -3.60187        -0.000055     -0.000175      0.000420
     -7.91714      4.57508     -6.23476        -0.000376      0.000030     -0.000487
     -2.66978     -0.00993     -1.19952         0.000567      0.001304      0.001625
    -13.19417      4.56663     -8.70692        -0.000846     -0.000108     -0.001563
     -7.94406      0.00534     -3.60206         0.000101     -0.000299      0.000837
     -7.94112      0.00738     -6.23661        -0.000034     -0.000431     -0.000841
     -6.59782      2.27487     -1.17054         0.000119      0.000304      0.002725
     -5.30527     -0.00732     -8.74606         0.000098     -0.000137     -0.000958
     -3.96221      2.28756     -3.60370        -0.000222      0.000178      0.000757
    -11.89134      2.28169     -6.23753         0.000271     -0.000162     -0.000713
    -10.43483      1.64784     -8.71861        -0.001437      0.000096      0.000628
    -10.63175      1.70140     -3.64843        -0.000830     -0.000341     -0.000510
     -3.80190      5.29693     -1.14547         0.000728      0.001344     -0.002161
     -7.79086     -1.34531     -6.13624        -0.000079     -0.000172      0.000023
     -9.19170      3.66553     -8.70551        -0.003894     -0.001046     -0.006003
     -9.06938      3.77254     -3.65427         0.000039      0.000633     -0.000343
     -2.67707      3.21407     -1.21624        -0.001180     -0.001092     -0.000152
    -10.78984      3.07960     -6.14072        -0.000170     -0.000204      0.001030
     -8.07066      1.57452     -8.64684         0.000219     -0.002039      0.003111
     -8.05434      1.38725     -3.65925         0.000020     -0.000567     -0.001694
     -9.35495      5.23199     -1.22129         0.000152      0.000624     -0.001091
     -9.16403      5.12512     -6.12059        -0.000173      0.001034     -0.000162
    -14.41606      3.91333     -8.64841        -0.000319     -0.000204      0.000878
     -6.70274      4.00378     -3.72403        -0.000381     -0.000699     -0.000665
     -3.83292      0.72738     -1.24698        -0.000484      0.000066     -0.000286
     -3.85234      0.92427     -6.13281        -0.000538      0.000150      0.000029
     -9.21567     -0.94015     -8.72067         0.001226      0.001381      0.001056
     -9.04364     -0.78193     -3.70838         0.000404      0.000117     -0.001268
     -6.66597      5.50483     -1.18019         0.004266      0.000775      0.007006
     -6.80627      5.36112     -6.14910        -0.000377     -0.000863      0.000523
    -12.04928      3.84436     -8.71244        -0.000753     -0.000173      0.000341
     -4.09996      3.63526     -3.72359         0.000214      0.000347      0.000002
     -1.46204      0.65794     -1.24125         0.001438     -0.000395     -0.002613
     -9.17108      0.58772     -6.14724         0.000863      0.000345      0.000632
     -6.50748     -0.63649     -8.74818        -0.001817      0.001078      0.002876
     -6.67542     -0.55914     -3.66511        -0.000547     -0.000126     -0.000566
     -7.77995      2.99223     -1.21786        -0.000413      0.000869     -0.001314
     -7.79329      3.18888     -6.20442        -0.000805      0.000557     -0.000154
    -13.17950      1.37962     -8.67935         0.000617      0.000758      0.000970
     -5.08877      1.47863     -3.66603        -0.000334      0.000097      0.000197
     -6.65750      0.89686     -1.22474        -0.000323     -0.000953     -0.000588
     -6.79994      0.81095     -6.19583        -0.000076     -0.000849      0.000328
    -12.06210     -0.70581     -8.75749        -0.000377     -0.000959     -0.000207
     -8.07425      5.94641     -3.65501         0.001081     -0.000235     -0.000132
     -5.40899      2.91829     -1.15248         0.001372     -0.000792     -0.000332
     -5.23483      2.86090     -6.20687         0.000431      0.000154      0.000214
    -10.58132      4.57644     -4.69339        -0.000179     -0.000280     -0.000384
    -10.57092      4.58383     -7.59849         0.000382     -0.000119      0.000329
     -9.25765      2.29544     -5.20750         0.000124     -0.000175      0.001172
     -2.64740     -0.00633     -4.69801        -0.000097      0.000135     -0.001110
    -10.57666     -0.00151     -7.60434        -0.000024      0.000218     -0.000282
    -13.20656      4.57998     -5.18680        -0.000003      0.000110      0.000473
     -5.28873      4.57212     -2.27032        -0.000116     -0.000159      0.001010
     -6.60355      2.29102     -4.67990        -0.000248      0.000211     -0.000709
     -5.29216     -0.01037     -5.20589         0.000386     -0.000141      0.000708
     -9.25612      2.29009     -2.25376         0.001206     -0.000173      0.000076
     -7.94616      4.56725     -9.85844         0.000460      0.000643      0.000137
     -7.95514     -0.00643     -9.85583         0.000375      0.000479     -0.000868
     -6.60249      2.28834     -7.61929        -0.000123     -0.000529     -0.001176
     -5.29420     -0.00434     -2.25810        -0.000237      0.001226     -0.000009
    -11.84480      2.31188     -9.85798         0.000460      0.000443      0.001101
 -----------------------------------------------------------------------------------
    total drift:                               -0.005178      0.006588      0.011666
```

The levels, in eV, are:

```
on the mesh  k = 0.0000 0.0000 0.0000  highest filled 4.3305  lowest empty 9.3591
at an edge   k = 0.0000 0.0000 0.0000  highest filled 4.3302  lowest empty 9.3591
```

The gap is 9.3591 − 4.3305 = 5.0286 eV.

At a misfit of +2.0% the points were:

```
point 1
DAV:  16    -0.564015631906E+03    0.14944E-05   -0.52845E-07  4184   0.505E-03
   1 F= -.56401563E+03 E0= -.56401563E+03  d E =-.212384E-12
  in kB     -94.20800   -94.37090    -0.96452     0.25783    -0.26946     0.20903
  largest force 79.0 meV/Å
point 2
DAV:   7    -0.564019216854E+03    0.77379E-06   -0.76956E-06  4560   0.357E-02
   1 F= -.56401922E+03 E0= -.56401922E+03  d E =-.409086E-25
  in kB     -95.07657   -95.20742    -4.03879     0.21178     0.04048    -0.00524
  largest force 15.8 meV/Å
point 3
DAV:   5    -0.564019311774E+03   -0.25579E-05   -0.11710E-05  4400   0.151E-02
   1 F= -.56401931E+03 E0= -.56401931E+03  d E =-.392920E-28
  in kB     -94.55511   -94.71111    -3.33912     0.21948     0.03228    -0.01094
  largest force 8.1 meV/Å
```

The last point's cell, positions and forces are:

```
  volume of cell :      567.83
      direct lattice vectors                 reciprocal lattice vectors
    -8.247021596 -0.000326265 -0.000164218    -0.121254501 -0.070002226  0.068996508
    -4.123869164  7.142914664 -0.000257538    -0.000004852  0.139994828 -0.034486320
    -4.113965243 -2.374650014 -9.639148575     0.000002066 -0.000002548 -0.103743857

 POSITION                                       TOTAL-FORCE (eV/Angst)
 -----------------------------------------------------------------------------------
    -10.99155      4.78712     -1.14905        -0.000173     -0.000214     -0.003414
     -9.61349      2.41048     -8.51107        -0.000347     -0.000590      0.006235
     -8.26222      4.75421     -3.50489        -0.000634      0.000069      0.000185
     -8.23720      4.75962     -6.07958         0.000025     -0.000004     -0.000408
     -2.78948     -0.00073     -1.16237         0.000463     -0.000058     -0.002051
    -13.73336      4.73749     -8.49130        -0.000117      0.000922      0.002404
     -8.26504      0.01024     -3.50391         0.000462     -0.000032      0.000269
     -8.26216      0.01114     -6.08097         0.000198     -0.000089     -0.000206
     -6.86828      2.35449     -1.12950        -0.000010      0.000394     -0.005286
     -5.53405     -0.00132     -8.53366         0.000206     -0.000031      0.001030
     -4.12187      2.37946     -3.50563        -0.000156     -0.000204      0.000119
    -12.38231      2.37304     -6.08114        -0.000363      0.000375     -0.000552
    -10.82359      1.75525     -8.50729        -0.000094      0.000016      0.001180
    -11.08423      1.81138     -3.55145         0.000100     -0.000092      0.001309
     -3.90663      5.50458     -1.12353        -0.000648     -0.000314      0.000089
     -8.08309     -1.35742     -5.98564         0.000961      0.000441      0.000006
     -9.54643      3.78024     -8.50337        -0.001743     -0.000187      0.000652
     -9.39654      3.91953     -3.56026        -0.000008     -0.000048      0.000243
     -2.77281      3.39129     -1.18900         0.000224      0.000793      0.002599
    -11.27956      3.20241     -5.99671        -0.000174      0.000407     -0.000498
     -8.42574      1.65759     -8.44693        -0.001373      0.000219      0.000178
     -8.40744      1.40973     -3.55397        -0.000392     -0.000133      0.000088
     -9.75862      5.43819     -1.18564        -0.000740     -0.000702     -0.000584
     -9.51279      5.29306     -5.97826        -0.000560     -0.000538     -0.000489
    -14.97344      4.08113     -8.43664         0.001468      0.001407     -0.000243
     -7.00417      4.20700     -3.61114         0.000524      0.000449      0.000219
     -3.97249      0.73602     -1.20091         0.001749     -0.000245     -0.000348
     -3.98918      0.99980     -5.98723         0.000304     -0.000307     -0.000281
     -9.57853     -1.03274     -8.49491        -0.000069      0.000429      0.000713
     -9.36279     -0.80957     -3.60381         0.000505     -0.001092     -0.000048
     -6.94534      5.77836     -1.14474         0.001060     -0.000771      0.000592
     -7.12750      5.57855     -5.99626        -0.000010      0.000662      0.000676
    -12.57937      4.00082     -8.49257        -0.000343      0.001961     -0.000951
     -4.29100      3.74183     -3.62021        -0.000255      0.000558      0.000658
     -1.56831      0.67833     -1.20299         0.000411     -0.000572      0.000677
     -9.51960      0.57590     -6.00243        -0.000166     -0.000376      0.000071
     -6.75960     -0.62179     -8.53019         0.000453     -0.000868      0.000107
     -6.96372     -0.53450     -3.56865        -0.000070      0.000410     -0.000668
     -8.06291      3.08499     -1.17676         0.000448      0.000337     -0.000512
     -8.08463      3.35378     -6.05318         0.000412     -0.000038     -0.000069
    -13.71554      1.40323     -8.46714         0.000084     -0.001442     -0.001768
     -5.24973      1.53491     -3.56014         0.000475     -0.001075     -0.000824
     -6.92640      0.95926     -1.17612        -0.000521      0.000925      0.000184
     -7.12033      0.85224     -6.04354        -0.000566      0.000339      0.000406
    -12.61262     -0.73077     -8.53351         0.000401     -0.000772      0.000125
     -8.43411      6.15061     -3.55805        -0.000974     -0.000630     -0.000819
     -5.66119      2.99898     -1.11343        -0.000491      0.001120     -0.000313
     -5.43464      2.93445     -6.04718        -0.000325     -0.001034     -0.001227
    -11.01668      4.76123     -4.51903         0.000065      0.000248      0.003460
    -11.00001      4.76902     -7.44447        -0.000330     -0.000089      0.001282
     -9.63983      2.38817     -5.15862         0.000003      0.000164     -0.008099
     -2.75160     -0.00796     -4.51972        -0.000294      0.000059      0.002519
    -11.00918     -0.00119     -7.44922        -0.000196     -0.000083      0.000735
    -13.74435      4.77109     -5.11745        -0.000015     -0.000054     -0.002064
     -5.50406      4.75927     -2.17634         0.000028     -0.000050     -0.000470
     -6.87345      2.38959     -4.48575         0.000047     -0.000070      0.006218
     -5.50443     -0.01387     -5.15455        -0.000046      0.000196     -0.000340
     -9.63476      2.38470     -2.17471         0.001357     -0.000820     -0.000946
     -8.26865      4.75071     -9.61144        -0.000580      0.001015     -0.001828
     -8.28642     -0.01560     -9.60048         0.000143      0.000665     -0.000375
     -6.87179      2.37926     -7.45076        -0.000043      0.001343      0.003598
     -5.51074     -0.00460     -2.18091        -0.000060     -0.001075     -0.002404
    -12.32143      2.41651     -9.60850         0.000308     -0.001226     -0.000738
 -----------------------------------------------------------------------------------
    total drift:                               -0.007385     -0.024043     -0.020599
```

The levels, in eV, are:

```
on the mesh  k = 0.0000 0.0000 0.0000  highest filled 3.6025  lowest empty 8.3070
at an edge   k = 0.0000 0.0000 0.0000  highest filled 3.6023  lowest empty 8.3070
```

The gap is 8.3070 − 3.6025 = 4.7045 eV.

The stress that the unstrained cell keeps does work on any strain, which would favour one sign. So the strain energy is the energy less V₀ σ₀:ε, where ε is the whole strain of the relaxed cell. Together, the points are:

| misfit (%) | energy (meV/atom) | strain energy (meV/atom) | from the elastic tensor (meV/atom) | mean tension in the plane (GPa) | strain along the normal (%) | space group | gap (eV) |
| --- | --- | --- | --- | --- | --- | --- | --- |
| -2.0 | 11.20 | 11.04 | 10.66 | -10.339 | 1.35 | P1 | 5.029 |
| 0.0 | 0.00 | 0.00 | 0.00 | 0.000 | 0.00 | P1 | 4.908 |
| 2.0 | 10.11 | 10.28 | 10.66 | 9.136 | -1.20 | P1 | 4.705 |

The elastic tensor gives this plane a biaxial modulus M of 487.1 GPa, an energy of M e² per volume, and a strain along the normal of -0.64 e. The strain energies depart from that as the response stops being linear.

A strain can split a band edge or change which band it is, so the gap's slope is given for each side, from the unstrained point and the nearest other. For each 1% by which the misfit rises it is -60 meV when squeezed and -102 meV when stretched.

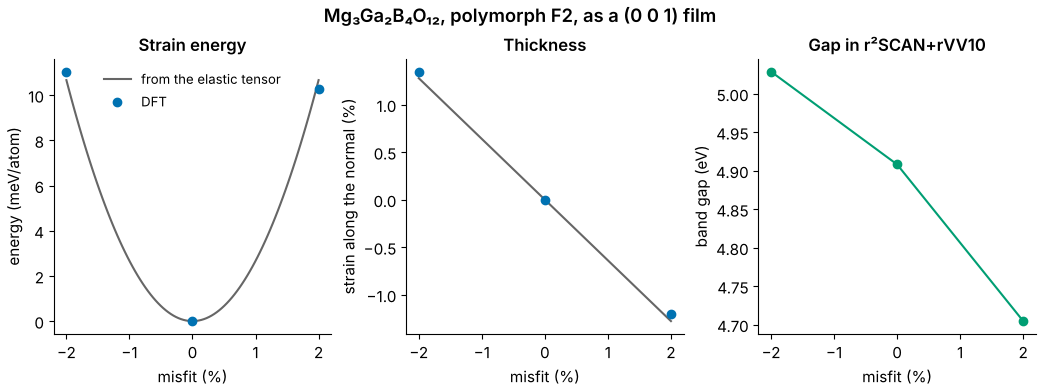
The strain energy of polymorph F2 when its (0 0 1) plane is stretched or squeezed equally in all directions (left), and its strain along the normal (middle) and its gap in DFT (right). The grey lines are what the elastic tensor predicts.

### How far to trust it

The error bars are those of the fits, and leave out the functional's error and the effect of temperature. These runs follow this polymorph alone, in its own cell and symmetry, so they would miss most transitions. These gaps are those of r²SCAN+rVV10, which are usually too small, so their changes mean more than their sizes.

## Ideal strength of Mg3Ga2B4O12, polymorph F2

The ideal strength is the highest stress that a perfect crystal bears before it gives way. A real one fails at its flaws far sooner, but the ideal strength sets the limit, and shows which bonds go first and whether shear or tension is the easier way to fail.

The values are for this polymorph's structure F2-1.

The settings and the unstrained structure are those of the elastic constants: VASP with plane waves up to 600 eV and r²SCAN+rVV10, in a cell of 63 atoms with a 3×3×2 k-mesh. There is no spin polarisation or spin–orbit coupling. A load is applied in steps, each to the last one's relaxed cell. One strain is imposed, and the other five and the atoms relax until those stresses match the unstrained cell's, to forces under 10 meV/Å, or 20 after eight points. A relaxation starts from a guess in the open learned potential PET-OMat, where that stays near the start. That guess could break a bond too soon, so where the stress falls by over 3% straight after its highest, the step is done again without it. A load ends once its stress has fallen by about 2% from its highest, or after twelve steps, or at a step that doesn't settle. So only the first peak is found, which may be a slip or a change of structure rather than a fracture. The first pull is across the most widely spaced planes. The shear slides the most widely spaced planes along their shortest repeat, in one sense only. The cell keeps whatever symmetry the load leaves it, so a weaker way of failing that breaks that symmetry, or needs a larger cell, would be missed. The numbers of k-points and of points in the Fourier grids stay as they were, so along a stretch the k-mesh gets finer and the grids coarser.

For each point the listings have VASP's last cycle, its energy in eV and its stress, and then the largest force. The stress is in kbar, in the order xx, yy, zz, xy, yz, zx, and is positive in compression. In the tables it is multiplied by −0.1 and resolved on the load. It is the true stress, and the strain is the engineering one. Normal stresses first have the finite basis's offset taken off, which is 0.449 GPa, with tension positive, times the unstrained volume over the cell's own. The unstrained cell keeps a stress of -0.109 -0.111 -0.108 0.000 -0.001 0.001 GPa, with tension positive and in the order xx, yy, zz, yz, xz, xy. Indices are the conventional cell's, and Cartesian directions refer to the frame that has x along a and y in the plane of a and b. The unstrained cell's last point was:

```
DAV:   5    -0.564656109562E+03    0.30217E-07   -0.46563E-08  3464   0.133E-03
   1 F= -.56465611E+03 E0= -.56465611E+03  d E =-.808730E-11
  in kB      -3.40280    -3.38130    -3.40756    -0.00514     0.00044     0.00704
```

Gaps are followed on the k-mesh alone, whose points are in the calculated cell's reciprocal vectors, so the true one may be smaller.

The levels, in eV, are:

```
on the mesh  k = 0.0000 0.0000 0.0000  highest filled 3.9446  lowest empty 8.8526
```

The gap is 8.8526 − 3.9446 = 4.9080 eV.

### The pull along [−1 −1 3]

In Cartesian axes the pull is along (0.00, 0.00, 1.00). Each step adds a strain of 4% to the last cell. At step 3 the stress fell when the relaxation started from the guess, so that run is set aside, and from that step on the listings are of runs without one.

Step 1:

```
point 1
DAV:  29    -0.564066244130E+03   -0.51310E-06   -0.81462E-07  3416   0.602E-03
   1 F= -.56406624E+03 E0= -.56406624E+03  d E =-.939989E-19
  in kB      -0.74645    -0.94847   -88.43710    -0.04413    -0.09177    -0.06891
  largest force 70.5 meV/Å
point 2
DAV:   7    -0.564070194859E+03   -0.96989E-07   -0.10545E-05  3944   0.355E-02
   1 F= -.56407019E+03 E0= -.56407019E+03  d E =-.797729E-30
  in kB      -3.35038    -3.35768   -88.49306    -0.01210     0.02662     0.03460
  largest force 17.7 meV/Å
point 3
DAV:   6    -0.564070362487E+03   -0.18886E-06   -0.16019E-06  3280   0.111E-02
   1 F= -.56407036E+03 E0= -.56407036E+03  d E =-.527099E-28
  in kB      -3.22129    -3.19828   -88.36281     0.00740     0.00566     0.02537
  largest force 6.7 meV/Å
```

The last point's cell, positions and forces are:

```
  volume of cell :      568.25
      direct lattice vectors                 reciprocal lattice vectors
    -8.040858682 -0.000613300  0.001883277    -0.124344010 -0.071780865  0.065504684
    -4.020523130  6.964566739 -0.000081570    -0.000018620  0.143572817 -0.032743397
    -4.008633066 -2.314293573-10.145404405    -0.000023082 -0.000014479 -0.098554373

 POSITION                                       TOTAL-FORCE (eV/Angst)
 -----------------------------------------------------------------------------------
    -10.72236      4.66510     -1.20339         0.000021     -0.000777      0.000848
     -9.37642      2.34886     -8.94888        -0.000332     -0.000821     -0.001682
     -8.05266      4.63587     -3.70810         0.000341      0.000247      0.000667
     -8.03018      4.64143     -6.36853        -0.000493      0.000292     -0.000619
     -2.71369     -0.00478     -1.23425        -0.000172     -0.000155      0.000035
    -13.38771      4.62660     -8.94284        -0.000106     -0.000053     -0.001380
     -8.05901      0.00917     -3.70785         0.000235     -0.000011      0.000383
     -8.05523      0.01062     -6.37015         0.000150     -0.000132      0.000021
     -6.69437      2.30196     -1.19817        -0.000450      0.000213      0.001325
     -5.38833     -0.00319     -8.99377         0.001137      0.000356     -0.001014
     -4.01844      2.32029     -3.71153        -0.000179      0.000407      0.000826
    -12.06934      2.31426     -6.37073         0.000267      0.000178     -0.000390
    -10.57482      1.68455     -8.95870         0.000368      0.000259      0.000840
    -10.79294      1.74008     -3.74221        -0.000621      0.000495     -0.001082
     -3.84363      5.37125     -1.16070        -0.000527     -0.001524      0.002363
     -7.89494     -1.35076     -6.27562        -0.000183      0.000104     -0.000178
     -9.32037      3.71356     -8.95020         0.000536     -0.001637      0.000915
     -9.19030      3.82554     -3.75170         0.000501      0.000243     -0.000236
     -2.70694      3.27698     -1.25340        -0.000371      0.000316     -0.000794
    -10.96477      3.12431     -6.28125         0.000357     -0.000079     -0.000234
     -8.19298      1.60436     -8.86805        -0.000344      0.000332     -0.000748
     -8.18015      1.39870     -3.75758         0.000406     -0.000587     -0.001127
     -9.49731      5.31425     -1.25191        -0.000052     -0.000307     -0.000073
     -9.28963      5.18692     -6.25583        -0.000211      0.000340     -0.000504
    -14.61826      3.97012     -8.86846         0.000715      0.000646      0.000037
     -6.81054      4.07685     -3.83379         0.000110     -0.000227     -0.000040
     -3.88929      0.73044     -1.28277         0.000268     -0.000557      0.000928
     -3.90195      0.94964     -6.26797         0.000133      0.000277     -0.000455
     -9.34877     -0.97130     -8.95860        -0.001032      0.000174     -0.000956
     -9.15892     -0.79257     -3.81357        -0.000068      0.000263     -0.000131
     -6.76094      5.60153     -1.19850        -0.000258      0.000418     -0.001458
     -6.91895      5.44203     -6.28908        -0.000305     -0.000679      0.000006
    -12.23315      3.90171     -8.95339        -0.000546      0.000904      0.000037
     -4.16877      3.67546     -3.83576         0.000252      0.000253     -0.000011
     -1.49858      0.67015     -1.28295        -0.001382      0.000377      0.002463
     -9.29731      0.58544     -6.28579         0.000773     -0.000071     -0.000682
     -6.60063     -0.63588     -8.99857         0.001896     -0.001388     -0.002378
     -6.77743     -0.55185     -3.76135        -0.000336      0.000013     -0.001049
     -7.88462      3.02558     -1.25223         0.000249      0.000461     -0.000836
     -7.89810      3.24690     -6.35687        -0.000143      0.000569     -0.000443
    -13.37403      1.39232     -8.90546         0.000326     -0.000917      0.001030
     -5.14850      1.49937     -3.76286         0.000082      0.000075      0.000299
     -6.75007      0.91448     -1.25600         0.000420      0.000601      0.001044
     -6.91105      0.82633     -6.34415        -0.000408     -0.000446      0.000228
    -12.25608     -0.71365     -9.00539        -0.000050     -0.000211     -0.000194
     -8.20255      6.02248     -3.74815         0.000487     -0.000104      0.000066
     -5.49733      2.95310     -1.16409        -0.000398     -0.001232     -0.000281
     -5.30756      2.89020     -6.36126         0.000536     -0.000107     -0.000476
    -10.73753      4.64400     -4.79645         0.000320     -0.000344     -0.000592
    -10.72540      4.65172     -7.80436         0.000491     -0.000218      0.000674
     -9.39339      2.33033     -5.35923         0.000115      0.000032      0.001213
     -2.68413     -0.00577     -4.80003        -0.000121     -0.000178     -0.000873
    -10.73209     -0.00211     -7.81099        -0.000261     -0.000378      0.000087
    -13.40001      4.64893     -5.33279        -0.000085      0.000001      0.000950
     -5.36443      4.64100     -2.32089         0.000429     -0.000306      0.000078
     -6.70023      2.32609     -4.78043        -0.000065      0.000058     -0.000829
     -5.36922     -0.01115     -5.35260         0.000316     -0.000238      0.000691
     -9.39421      2.32662     -2.30899        -0.001143     -0.003759      0.000335
     -8.06278      4.63151    -10.11891        -0.001289      0.002986      0.004860
     -8.07732     -0.01230    -10.11146        -0.002620      0.003873     -0.004772
     -6.69619      2.32259     -7.81893        -0.000846      0.003035      0.000029
     -5.37190     -0.00489     -2.31548         0.001052      0.000978     -0.002138
    -12.00652      2.35706    -10.11692         0.002108     -0.002330      0.005375
 -----------------------------------------------------------------------------------
    total drift:                                0.000131      0.005448     -0.005587
```

The levels, in eV, are:

```
on the mesh  k = 0.0000 0.0000 0.0000  highest filled 3.7601  lowest empty 8.2968
```

The gap is 8.2968 − 3.7601 = 4.5367 eV.

Step 2:

```
point 1
DAV:  13    -0.562323854140E+03   -0.34979E-06   -0.19422E-06  4240   0.815E-03
   1 F= -.56232385E+03 E0= -.56232385E+03  d E =-.818498E-17
  in kB       0.26686     0.31133  -163.63361     0.04129     0.03994     0.01348
  largest force 77.4 meV/Å
point 2
DAV:   8    -0.562328634974E+03    0.16932E-05   -0.45247E-06  4136   0.157E-02
   1 F= -.56232863E+03 E0= -.56232863E+03  d E =-.718841E-15
  in kB      -3.11003    -3.11895  -163.68055    -0.00274    -0.03109    -0.03649
  largest force 7.1 meV/Å
```

The last point's cell, positions and forces are:

```
  volume of cell :      585.53
      direct lattice vectors                 reciprocal lattice vectors
    -8.003443779 -0.001804701  0.006651543    -0.124877684 -0.072083454  0.062901177
    -4.000780125  6.932005924  0.001188726    -0.000058670  0.144229922 -0.031461857
    -3.984156191 -2.302642286-10.548524522    -0.000078750 -0.000029200 -0.094763870

 POSITION                                       TOTAL-FORCE (eV/Angst)
 -----------------------------------------------------------------------------------
    -10.66721      4.64382     -1.24069         0.001310     -0.000610      0.000402
     -9.32530      2.33849     -9.30226         0.000444      0.000029      0.001898
     -8.01306      4.61346     -3.87043         0.000784     -0.001045      0.002309
     -7.98789      4.61882     -6.58389         0.000070     -0.001136     -0.001109
     -2.70062     -0.00243     -1.29336        -0.001797     -0.000465      0.000747
    -13.32121      4.60213     -9.30551         0.000083     -0.000064      0.001751
     -8.01828      0.00994     -3.87090        -0.000916     -0.000173      0.002374
     -8.01344      0.01166     -6.58531         0.000471      0.000409     -0.003244
     -6.66095      2.28862     -1.24795        -0.000213     -0.001774     -0.001720
     -5.36079     -0.00120     -9.37368         0.000001      0.001191     -0.001482
     -3.99712      2.30829     -3.87956        -0.000470      0.000280      0.003545
    -12.01079      2.30232     -6.58746         0.000279      0.000115     -0.003111
    -10.52381      1.66911     -9.32592        -0.003164      0.000730      0.002417
    -10.73703      1.72412     -3.88914        -0.000816     -0.001128     -0.001224
     -3.83290      5.34414     -1.17526        -0.003208     -0.001328     -0.001078
     -7.85859     -1.35116     -6.49765        -0.001778     -0.000138      0.001070
     -9.27642      3.70537     -9.31381         0.001800      0.002358      0.001530
     -9.15322      3.80847     -3.90084        -0.000835      0.003147      0.001287
     -2.68943      3.25751     -1.31321         0.006419      0.000395      0.003012
    -10.90326      3.10848     -6.50020        -0.000703     -0.001186      0.001304
     -8.14380      1.59348     -9.19890         0.001073      0.000199     -0.000614
     -8.13372      1.39793     -3.91955         0.001120     -0.001371      0.002800
     -9.44506      5.29842     -1.29947         0.000289      0.000915     -0.001556
     -9.24503      5.16846     -6.46265         0.000486      0.000441      0.001271
    -14.54991      3.94602     -9.20472        -0.000812     -0.001597      0.000986
     -6.77364      4.05196     -4.01243        -0.000119      0.000249      0.000957
     -3.87889      0.72841     -1.34871        -0.002034      0.001973     -0.001907
     -3.88572      0.94005     -6.47900        -0.001564     -0.000662     -0.000332
     -9.30808     -0.96124     -9.33333         0.002264      0.004182      0.003486
     -9.11953     -0.79036     -3.97703         0.000693      0.001546      0.001248
     -6.71944      5.56904     -1.23214         0.001379     -0.001458      0.001352
     -6.87539      5.41789     -6.51426        -0.001160     -0.001980     -0.000380
    -12.16047      3.88391     -9.32583         0.002478      0.001487     -0.003632
     -4.14446      3.66348     -4.01202         0.001312      0.000405      0.001694
     -1.48532      0.67269     -1.35156         0.001709      0.001098     -0.001182
     -9.25403      0.58869     -6.50216         0.002223     -0.000457      0.001601
     -6.57058     -0.64363     -9.39010        -0.000926     -0.002384      0.000867
     -6.74023     -0.55908     -3.90992        -0.001575     -0.001797      0.000171
     -7.85114      3.01312     -1.31147        -0.000365      0.000505     -0.002239
     -7.86318      3.22582     -6.59220        -0.002234      0.001448      0.000875
    -13.30927      1.39042     -9.25056        -0.004265      0.001319     -0.001459
     -5.13061      1.49396     -3.92345        -0.000345      0.002159     -0.000108
     -6.71219      0.90177     -1.31622        -0.003199     -0.002393     -0.005691
     -6.86615      0.81966     -6.57273         0.000061     -0.003925      0.000976
    -12.18607     -0.70997     -9.39112         0.004627      0.003097     -0.002364
     -8.15472      6.00029     -3.89252         0.001183     -0.000570     -0.001497
     -5.46544      2.94881     -1.18895         0.001731      0.000854     -0.000071
     -5.28201      2.88595     -6.61168         0.003404      0.001297      0.001261
    -10.68346      4.62179     -4.99051        -0.000723     -0.000293     -0.000686
    -10.67378      4.63023     -8.10672        -0.001464     -0.001768     -0.000801
     -9.34469      2.31981     -5.54556        -0.000121      0.000305     -0.002257
     -2.66864     -0.00477     -4.99690         0.000034      0.000003      0.000992
    -10.67748     -0.00578     -8.11703         0.001169     -0.001360     -0.001283
    -13.33427      4.62484     -5.52341         0.000173      0.000472      0.000523
     -5.33336      4.62118     -2.41513        -0.000770      0.000469      0.000351
     -6.66680      2.31381     -4.98640        -0.000187     -0.001060      0.001072
     -5.34245     -0.01018     -5.53276        -0.000348      0.000860      0.000176
     -9.34991      2.31736     -2.40839        -0.000700     -0.000033     -0.001009
     -8.02502      4.60624    -10.52098         0.001667      0.001127     -0.000661
     -8.04169     -0.01674    -10.51526        -0.001660     -0.000984     -0.002285
     -6.65659      2.31404     -8.11942        -0.002719     -0.000970     -0.000898
     -5.34525     -0.00747     -2.41764         0.001070      0.000435      0.000032
    -11.93128      2.35556    -10.52007        -0.000619     -0.001389     -0.000457
 -----------------------------------------------------------------------------------
    total drift:                                0.010922      0.002117     -0.004927
```

The levels, in eV, are:

```
on the mesh  k = 0.0000 0.0000 0.5000  highest filled 3.5500  lowest empty 8.0974
on the mesh  k = 0.0000 0.0000 0.0000  highest filled 3.5497  lowest empty 7.6669
```

The gap is 7.6669 − 3.5500 = 4.1169 eV.

Step 3:

```
point 1
DAV:  17    -0.559401990935E+03    0.31291E-06   -0.20023E-07  4104   0.236E-03
   1 F= -.55940199E+03 E0= -.55940199E+03  d E =-.346379E-27
  in kB     -16.80051   -16.87583  -241.80746     0.19778    -0.06812    -0.25970
  largest force 287.4 meV/Å
point 2
DAV:  14    -0.559510201935E+03    0.21257E-05   -0.16262E-06  3504   0.114E-02
   1 F= -.55951020E+03 E0= -.55951020E+03  d E =-.408064E-20
  in kB      -3.03015    -3.45004  -222.34307     0.11748     0.36104    -0.28859
  largest force 175.6 meV/Å
point 3
DAV:  11    -0.559519461856E+03    0.19281E-06   -0.45236E-06  3560   0.145E-02
   1 F= -.55951946E+03 E0= -.55951946E+03  d E =-.156979E-13
  in kB      -1.10560    -1.53732  -224.59133    -0.06134    -0.76711     0.24217
  largest force 106.3 meV/Å
point 4
DAV:  10    -0.559527216550E+03   -0.80335E-06   -0.16130E-05  5568   0.189E-02
   1 F= -.55952722E+03 E0= -.55952722E+03  d E =-.124797E-21
  in kB      -2.97481    -2.86414  -224.94855    -0.00392    -0.13117     0.61946
  largest force 63.5 meV/Å
point 5
DAV:   8    -0.559530455103E+03   -0.14721E-05   -0.20505E-05  5184   0.207E-02
   1 F= -.55953046E+03 E0= -.55953046E+03  d E =-.407568E-21
  in kB      -3.46566    -3.40460  -223.59509     0.00081     0.03879     0.77355
  largest force 82.1 meV/Å
point 6
DAV:  11    -0.559543724815E+03    0.17597E-05   -0.62366E-06  3864   0.265E-02
   1 F= -.55954372E+03 E0= -.55954372E+03  d E =-.305583E-21
  in kB      -4.39105    -4.84167  -215.31764    -0.03958     0.67899     1.45545
  largest force 205.0 meV/Å
point 7
DAV:  11    -0.559545266098E+03    0.14495E-05   -0.54356E-06  3816   0.235E-02
   1 F= -.55954527E+03 E0= -.55954527E+03  d E =-.243526E-23
  in kB      -5.10693    -6.32120  -204.61148    -0.15715     1.48185     1.71084
  largest force 424.6 meV/Å
point 8
DAV:  11    -0.559551645808E+03   -0.18245E-05   -0.51042E-06  3768   0.212E-02
   1 F= -.55955165E+03 E0= -.55955165E+03  d E =-.648225E-28
  in kB      -3.77259    -3.13090  -214.54286     0.15787    -0.46197     0.87540
  largest force 233.7 meV/Å
point 9
DAV:  10    -0.559575313362E+03   -0.11508E-05   -0.10566E-05  4280   0.129E-02
   1 F= -.55957531E+03 E0= -.55957531E+03  d E =-.779176E-28
  in kB      -3.99953    -3.43770  -211.11882     0.13497    -0.41117     0.67524
  largest force 107.6 meV/Å
point 10
DAV:  11    -0.559612672755E+03    0.78577E-06   -0.33944E-06  3456   0.153E-02
   1 F= -.55961267E+03 E0= -.55961267E+03  d E =-.399055E-28
  in kB      -4.02824    -4.36355  -206.01182    -0.43768    -0.29766     0.90741
  largest force 293.0 meV/Å
point 11
DAV:  12    -0.559667197375E+03   -0.22508E-05   -0.18582E-05  5880   0.209E-02
   1 F= -.55966720E+03 E0= -.55966720E+03  d E =-.802716E-11
  in kB      -4.40672    -5.89434  -193.41263    -0.16791     0.56870     1.67865
  largest force 643.5 meV/Å
point 12
DAV:  13    -0.559798247213E+03   -0.70141E-06   -0.30070E-06  3400   0.131E-02
   1 F= -.55979825E+03 E0= -.55979825E+03  d E =-.204288E-25
  in kB      -4.60008    -7.41369  -180.31079     0.49246    -0.28315     2.03353
  largest force 845.9 meV/Å
point 13
DAV:  11    -0.559932950930E+03    0.19637E-05   -0.21170E-06  3424   0.139E-02
   1 F= -.55993295E+03 E0= -.55993295E+03  d E =-.409850E-26
  in kB       2.41973    -1.16541  -176.74635     2.03961    -4.01089     1.99778
  largest force 1139.8 meV/Å
point 14
DAV:  11    -0.560135072738E+03    0.25810E-05   -0.18757E-05  6072   0.309E-02
   1 F= -.56013507E+03 E0= -.56013507E+03  d E =-.840215E-12
  in kB      -2.55001    -5.19284  -161.52349     1.39051    -5.00129    -0.33796
  largest force 977.8 meV/Å
point 15
DAV:  13    -0.560107392132E+03   -0.13127E-05   -0.33153E-06  3376   0.125E-02
   1 F= -.56010739E+03 E0= -.56010739E+03  d E =-.236507E-11
  in kB     -13.24294    -6.91501  -148.00281    -0.50491    -1.82625    -1.36969
  largest force 2093.2 meV/Å
point 16
DAV:  11    -0.560286008598E+03   -0.16993E-05   -0.95065E-06  4048   0.230E-02
   1 F= -.56028601E+03 E0= -.56028601E+03  d E =-.182799E-28
  in kB      -4.18999    -6.04590  -158.04712     1.74806    -3.66211    -0.38997
  largest force 443.2 meV/Å
point 17
DAV:  10    -0.560409970198E+03   -0.72096E-06   -0.31494E-05  6352   0.244E-02
   1 F= -.56040997E+03 E0= -.56040997E+03  d E =-.630526E-11
  in kB      -3.70869    -4.83810  -150.76329     1.68805    -2.71531    -1.17493
  largest force 304.3 meV/Å
point 18
DAV:  11    -0.560541812064E+03    0.39214E-07   -0.29163E-06  3520   0.115E-02
   1 F= -.56054181E+03 E0= -.56054181E+03  d E =-.783255E-13
  in kB      -3.21664    -4.33175  -142.51577     1.50162    -0.78824    -1.59314
  largest force 275.6 meV/Å
```

The last point's cell, positions and forces are:

```
  volume of cell :      607.38
      direct lattice vectors                 reciprocal lattice vectors
    -7.997796241 -0.009429818  0.096820318    -0.124268426 -0.069878505  0.056470689
    -3.991550982  6.925920709 -0.213398729    -0.000470329  0.143347175 -0.024889972
    -3.860286368 -1.894780070-10.839536834    -0.001100724 -0.003446251 -0.091260449

 POSITION                                       TOTAL-FORCE (eV/Angst)
 -----------------------------------------------------------------------------------
    -10.63812      4.65772     -1.38956        -0.004547     -0.049821      0.005617
     -9.18071      2.78632     -9.75657        -0.010443      0.050799     -0.021518
     -7.92528      4.74565     -4.32893         0.050634      0.013176     -0.058401
     -7.93025      4.93354     -7.10386         0.033703      0.057121     -0.058588
     -2.71832     -0.03502     -1.21722        -0.007278     -0.025557      0.029423
    -13.14160      5.08165     -9.80711         0.013360      0.005305     -0.018595
     -7.97086      0.02248     -3.68174        -0.005475     -0.001807      0.055090
     -7.99590      0.21929     -6.45478         0.043226      0.109248      0.058233
     -6.63897      2.30008     -1.21702         0.005814      0.006260      0.016634
     -5.22704      0.44845     -9.71427        -0.003830     -0.079017      0.039370
     -3.89990      2.41222     -4.02959        -0.009649      0.016240      0.067946
    -11.98773      2.52845     -6.91871         0.057958      0.036479      0.004685
    -10.37204      2.10618     -9.66055         0.022812      0.019247      0.009571
    -10.64904      1.82985     -3.79712        -0.079408     -0.026095      0.046082
     -3.81046      5.36870     -1.42161         0.018230     -0.058557     -0.038472
     -7.83948     -1.13975     -6.50168         0.048102      0.061378      0.076929
     -9.14784      4.14620     -9.84831        -0.039684     -0.042690     -0.043896
     -8.95060      3.90162     -4.68187         0.086477     -0.127947     -0.191720
     -2.68036      3.27133     -1.46482         0.005864      0.045202      0.085124
    -10.87452      3.34000     -6.88181         0.013684     -0.017698     -0.023226
     -7.97903      2.05936     -9.68837        -0.000777     -0.074131     -0.055264
     -8.07747      1.38432     -3.44561         0.115754     -0.054162      0.031064
     -9.41031      5.28751     -1.50055        -0.042355     -0.072189     -0.030084
     -9.20041      5.47186     -6.98125         0.075503      0.094952     -0.065251
    -14.38100      4.44727     -9.72409         0.015812     -0.068708      0.037671
     -6.67133      4.17189     -4.19490        -0.009591      0.006827      0.048947
     -3.87000      0.72993     -1.31671        -0.006735     -0.036609      0.008133
     -3.86746      1.19820     -6.72514         0.024771      0.020380      0.083213
     -9.12689     -0.48240     -9.58431         0.012452      0.017519     -0.009677
     -9.06486     -0.70495     -4.01587        -0.095934     -0.050464     -0.016397
     -6.72893      5.53963     -1.39209        -0.021953     -0.038704     -0.021105
     -6.81897      5.63974     -6.75526        -0.046647     -0.031816      0.057874
    -12.00630      4.32867     -9.80721        -0.016478      0.005151     -0.013755
    -12.06781      3.71892     -4.28001         0.041688     -0.042741     -0.001561
     -1.50262      0.63550     -1.25210        -0.030432     -0.031461      0.044153
     -9.22926      0.81374     -6.68449         0.044835     -0.046812      0.008385
     -6.44009     -0.18346     -9.65308        -0.005305     -0.010942     -0.006050
     -6.69744     -0.55027     -3.72366         0.004609      0.022556     -0.013923
     -7.85045      3.00379     -1.27858        -0.006247     -0.013995      0.041814
     -7.82306      3.58754     -7.45386        -0.015077      0.120787     -0.010967
    -13.17807      1.83556     -9.65476         0.044337      0.132980     -0.004063
     -5.02895      1.58771     -3.94393        -0.041179      0.040014      0.021361
     -6.65384      0.91864     -1.18026         0.011292     -0.037086      0.000917
     -6.97196      1.06380     -6.05239        -0.205474     -0.087110     -0.161766
    -12.04352     -0.26438     -9.59325         0.000718     -0.034783      0.026427
     -8.09207      6.12120     -4.24377        -0.014617     -0.035174     -0.017737
     -5.44960      2.97951     -1.26714        -0.058576     -0.017647     -0.011823
     -5.23736      3.11899     -7.21792        -0.004386      0.038432     -0.013819
    -10.64748      4.76938     -5.29089         0.005009     -0.039893     -0.036810
    -10.54967      5.01978     -8.54226         0.008747      0.032474     -0.059256
     -9.12790      2.70512     -6.32036         0.079337      0.026133     -0.168889
     -2.52893      0.23762     -5.14873         0.013892      0.063647     -0.025769
    -10.52270      0.41877     -8.37962         0.006764      0.051262     -0.050715
     -5.32972      4.66979     -5.86552         0.000616      0.025923      0.050227
     -5.33421      4.65849     -2.60621        -0.018664     -0.022795      0.013745
     -6.75690      2.27905     -4.51499        -0.119340      0.022259      0.191972
     -5.22195      0.21811     -5.65782        -0.050378      0.011723      0.015798
     -9.38914      2.15882     -2.28502        -0.050923      0.057492      0.141308
     -3.88471     -1.87987    -10.82879        -0.008196      0.007148     -0.013372
     -7.90237      0.42935    -10.84496         0.011095      0.047285      0.048070
     -6.49675      2.90123     -8.71526         0.191292      0.115145     -0.105310
     -5.31789     -0.00612     -2.39651        -0.045141     -0.070736     -0.021332
     -7.92355      4.63569     -0.08785        -0.033668     -0.033397      0.023329
 -----------------------------------------------------------------------------------
    total drift:                                0.003937      0.024310      0.007204
```

The levels, in eV, are:

```
on the mesh  k = 0.0000 0.0000 0.5000  highest filled 3.2098  lowest empty 7.6728
on the mesh  k = 0.0000 0.0000 0.0000  highest filled 3.2092  lowest empty 7.3045
```

The gap is 7.3045 − 3.2098 = 4.0947 eV.

The table follows the longest of each kind of bond that the unstrained crystal has, which are the contacts within 1.2 times an atom's nearest distance and under 1 Å longer than the sum of the covalent radii, or else under 1.1 times that sum, counting only a cation's distances to anions. Together, the steps are:

| strain (%) | stress (GPa) | energy (meV/atom) | volume (Å³/atom) | space group | gap on the mesh (eV) | longest B–O (Å) | longest Ga–O (Å) | longest Mg–O (Å) |
| --- | --- | --- | --- | --- | --- | --- | --- | --- |
| 0.00 | -0.108 | 0.00 | 8.769 | P1 | 4.908 | 1.407 | 2.084 | 2.203 |
| 4.00 | 8.400 | 9.30 | 9.020 | P1 | 4.537 | 1.405 | 2.112 | 2.219 |
| 8.16 | 15.944 | 36.94 | 9.294 | P1 | 4.117 | 1.403 | 2.161 | 2.250 |
| 12.49 | 13.843 | 65.31 | 9.641 | P1 | 4.095 | 1.406 | 3.270 | 3.389 |

At step 3 the atoms were still moving when the relaxation stopped, with a force of 276 meV/Å, so that row is no relaxed state. In the relaxed steps the other five stresses stay within 0.006 GPa of the unstrained cell's. The first step's rise in stress over its strain is 212.7 GPa, where the elastic tensor, calculated separately, gives 228.3 for a very small one. The work of a step is the mean of stress times volume at its two ends, times its logarithmic strain, summed over the components. Up to step 2 that comes to 36.7 meV per atom, against a rise in energy of 36.9.

The stress was at its highest in the last relaxed step, and the next step did not settle, so that stress, 15.94 GPa at a strain of 8.2%, is only a lower bound on this path's strength.

### The shear on (0 0 1) along [−1 0 0]

In Cartesian axes the plane's normal is (0.00, 0.00, 1.00), and the side that it faces slides along (-1.00, 0.00, 0.00). Each step adds a strain of 5.3% to the last cell. At step 4 the stress fell when the relaxation started from the guess, so that run is set aside, and from that step on the listings are of runs without one.

Step 1:

```
point 1
DAV:  18    -0.564324386249E+03   -0.22093E-06   -0.66753E-06  4656   0.129E-02
   1 F= -.56432439E+03 E0= -.56432439E+03  d E =-.110071E-19
  in kB      -3.47695    -3.21934    -3.95624     0.28351    -0.18922    35.21065
  largest force 75.6 meV/Å
point 2
DAV:   7    -0.564327569737E+03    0.11893E-05   -0.91940E-06  4296   0.306E-02
   1 F= -.56432757E+03 E0= -.56432757E+03  d E =-.591861E-30
  in kB      -3.02540    -3.12159    -3.10493    -0.02405     0.01835    35.31308
  largest force 15.1 meV/Å
point 3
DAV:   5    -0.564327654726E+03    0.77736E-06   -0.20434E-05  5504   0.245E-02
   1 F= -.56432765E+03 E0= -.56432765E+03  d E =-.517499E-19
  in kB      -3.55865    -3.53630    -3.54508    -0.02279     0.03895    35.23407
  largest force 7.0 meV/Å
```

The last point's cell, positions and forces are:

```
  volume of cell :      553.73
      direct lattice vectors                 reciprocal lattice vectors
    -8.117087474  0.005339537 -0.000194314    -0.123245550 -0.071723415  0.061456089
    -4.063797537  6.982313283 -0.000807247     0.000095059  0.143270405 -0.033999782
    -3.525180054 -2.317066688 -9.773656364     0.000002442 -0.000010407 -0.102314268

 POSITION                                       TOTAL-FORCE (eV/Angst)
 -----------------------------------------------------------------------------------
    -10.77475      4.67687     -1.16476         0.001427     -0.000303      0.000214
     -8.99328      2.36501     -8.62161        -0.001019      0.000474      0.000074
     -7.93990      4.65387     -3.55766         0.000911     -0.000139     -0.000234
     -7.79487      4.65511     -6.16024        -0.001035     -0.000563      0.000153
     -2.68482     -0.00963     -1.18040         0.001920     -0.000232      0.000232
    -13.04494      4.65188     -8.60981        -0.001291      0.000390      0.000011
     -7.94215      0.01870     -3.56016         0.000682      0.000242     -0.000261
     -7.81252      0.01495     -6.16404        -0.000988     -0.000298     -0.000054
     -6.70835      2.30706     -1.15429         0.000842     -0.000031     -0.000048
     -4.96205      0.00475     -8.64811        -0.001078      0.000602      0.000416
     -3.86883      2.33069     -3.56054         0.000689      0.000181     -0.000023
    -11.86580      2.32495     -6.16331        -0.000978     -0.000355      0.000371
    -10.19172      1.70414     -8.61290        -0.000709      0.000823      0.000877
    -10.71670      1.75326     -3.58985         0.000368     -0.000394     -0.000572
     -3.81339      5.38383     -1.12188         0.002892     -0.001232      0.001454
     -7.65391     -1.34634     -6.06270        -0.000735     -0.001267     -0.000665
     -8.93023      3.72618     -8.61616        -0.001381      0.002126     -0.001152
     -9.07490      3.83484     -3.61194         0.002071      0.000077      0.000711
     -2.68127      3.28707     -1.21013         0.003542     -0.001067      0.005899
    -10.76699      3.13976     -6.07119        -0.001095     -0.000799      0.001218
     -7.81027      1.61791     -8.56688        -0.002374      0.000578     -0.000357
     -8.07048      1.40298     -3.62215         0.000240      0.001310      0.002545
     -9.54461      5.32102     -1.21287        -0.000652      0.001194     -0.000126
     -9.05916      5.19601     -6.05487        -0.001164     -0.000593      0.002688
    -14.28003      4.00284     -8.54196        -0.000280     -0.000785     -0.001187
     -6.69409      4.09676     -3.66755         0.000602      0.000370     -0.001430
     -3.85781      0.73217     -1.21409         0.004026      0.000966     -0.000201
     -3.62421      0.95672     -6.05650        -0.000751     -0.001342      0.000686
     -8.95311     -0.96588     -8.61514        -0.002640      0.000867     -0.003278
     -9.03516     -0.79319     -3.66184         0.001206     -0.000166     -0.000754
     -6.78543      5.61797     -1.16157         0.001787     -0.000496      0.001203
     -6.68825      5.46474     -6.08036        -0.002240     -0.000291     -0.000166
    -11.89717      3.91922     -8.62665        -0.002775      0.000346     -0.001219
     -4.01326      3.68471     -3.68807        -0.000022      0.000611      0.000070
     -1.46647      0.66006     -1.23039         0.002267     -0.000408     -0.001506
     -9.05764      0.58793     -6.08579        -0.001013     -0.000819      0.002479
     -6.17558     -0.62603     -8.63773         0.000037      0.001295      0.004912
     -6.65518     -0.54171     -3.61094        -0.000204     -0.000234     -0.002290
     -7.89817      3.03170     -1.18900         0.002669     -0.000047      0.000031
     -7.65124      3.26409     -6.13144        -0.000693     -0.001100     -0.002694
    -13.02847      1.40321     -8.57686        -0.002690      0.001761     -0.004698
     -4.99453      1.50568     -3.62526         0.001579     -0.000118      0.001976
     -6.76083      0.92446     -1.20555         0.001167     -0.001018      0.000583
     -6.67017      0.83459     -6.12094        -0.002407      0.000501      0.000401
    -11.91083     -0.70257     -8.66950        -0.002970      0.001234     -0.002986
     -8.09779      6.03798     -3.61314         0.000697      0.000826      0.002089
     -5.51075      2.95727     -1.14353         0.001257      0.000123     -0.002029
     -5.03276      2.89480     -6.14394        -0.000191      0.000189      0.001346
    -10.60305      4.65578     -4.61050         0.000046      0.000087     -0.000079
    -10.40656      4.66127     -7.53098         0.000486     -0.000359     -0.000102
     -9.19422      2.34591     -5.19500        -0.000138     -0.000007     -0.000283
     -2.47377     -0.01046     -4.60728         0.000158      0.000014     -0.000083
    -10.41043     -0.00071     -7.53740         0.000210      0.000149      0.000625
    -13.25168      4.67755     -5.16286        -0.000081     -0.000024     -0.000254
     -5.32020      4.66205     -2.22523        -0.000048      0.000119     -0.000120
     -6.53646      2.33543     -4.58559         0.000094      0.000232     -0.000144
     -5.13421     -0.00542     -5.18374        -0.000033      0.000024     -0.000376
     -9.39225      2.34410     -2.21073         0.000674     -0.002177     -0.000886
     -7.62257      4.64738     -9.74281        -0.001422      0.000594     -0.000075
     -7.63397     -0.01043     -9.73356         0.000288      0.001010     -0.002623
     -6.33425      2.32639     -7.54860        -0.000584      0.002240      0.000840
     -5.32934      0.00470     -2.21795         0.000404     -0.003485     -0.000582
    -11.61026      2.36775     -9.75045         0.000444     -0.001404     -0.000567
 -----------------------------------------------------------------------------------
    total drift:                               -0.008556      0.001755      0.017462
```

The levels, in eV, are:

```
on the mesh  k = 0.0000 0.0000 0.0000  highest filled 3.9220  lowest empty 8.8131
```

The gap is 8.8131 − 3.9220 = 4.8911 eV.

Step 2:

```
point 1
DAV:  21    -0.563380404924E+03   -0.17528E-05   -0.22260E-06  4000   0.167E-02
   1 F= -.56338040E+03 E0= -.56338040E+03  d E =-.143303E-17
  in kB      -5.27634    -4.16721    -5.53754     0.34549    -0.73246    65.98578
  largest force 54.4 meV/Å
point 2
DAV:   7    -0.563383406211E+03    0.12824E-05   -0.14993E-05  4824   0.425E-02
   1 F= -.56338341E+03 E0= -.56338341E+03  d E =-.159852E-20
  in kB      -0.92495    -0.95783    -0.54144    -0.05349     0.13650    66.32228
  largest force 33.2 meV/Å
point 3
DAV:   8    -0.563384482526E+03   -0.29307E-05   -0.10763E-06  3472   0.933E-03
   1 F= -.56338448E+03 E0= -.56338448E+03  d E =-.799950E-19
  in kB      -2.69086    -2.85840    -2.58518    -0.06697     0.15239    65.88881
  largest force 14.9 meV/Å
point 4
DAV:   6    -0.563384817577E+03    0.38498E-06   -0.43475E-06  3464   0.164E-02
   1 F= -.56338482E+03 E0= -.56338482E+03  d E =-.984737E-18
  in kB      -3.64948    -3.64861    -3.67612    -0.03123     0.00016    65.70730
  largest force 4.5 meV/Å
```

The last point's cell, positions and forces are:

```
  volume of cell :      557.75
      direct lattice vectors                 reciprocal lattice vectors
    -8.158514275  0.013959479 -0.000196476    -0.122696009 -0.072094886  0.054615710
    -4.091930265  6.964889661  0.001270958     0.000246739  0.143728432 -0.033858114
    -3.016785585 -2.309526495 -9.825974928     0.000002485  0.000020032 -0.101776543

 POSITION                                       TOTAL-FORCE (eV/Angst)
 -----------------------------------------------------------------------------------
    -10.77963      4.66878     -1.16816         0.000403      0.000438     -0.000425
     -8.56211      2.37097     -8.66678        -0.000149     -0.000053      0.000608
     -7.79759      4.64518     -3.57281        -0.000499     -0.000201     -0.000290
     -7.51952      4.64653     -6.17971        -0.000373      0.000555      0.000399
     -2.64439     -0.01232     -1.18498         0.000165      0.000799     -0.000176
    -12.63980      4.65189     -8.65863        -0.000804      0.000463     -0.000397
     -7.78928      0.02911     -3.58935         0.000365     -0.000504     -0.000706
     -7.52465      0.02523     -6.19638         0.000591     -0.000393     -0.000340
     -6.69202      2.30001     -1.16519         0.000009     -0.000022     -0.000687
     -4.50860      0.01178     -8.69655        -0.000005     -0.000342     -0.000416
     -3.70445      2.32537     -3.58153         0.000146     -0.000299     -0.000008
    -11.60435      2.32699     -6.18618         0.000002      0.000222     -0.000292
     -9.76267      1.71093     -8.64967        -0.000300      0.000246     -0.000252
    -10.59785      1.74649     -3.58657        -0.000160     -0.000543      0.001330
     -3.77781      5.36563     -1.10523         0.000692     -0.000180      0.000823
     -7.37751     -1.33722     -6.08721         0.000334     -0.000454      0.001402
     -8.49604      3.73107     -8.66412         0.000460     -0.000377     -0.000548
     -8.93320      3.82453     -3.62391         0.000955     -0.000182      0.001513
     -2.63837      3.27375     -1.22183        -0.000739      0.000229      0.000696
    -10.50626      3.14008     -6.09886        -0.000723      0.000194     -0.000821
     -7.37954      1.62017     -8.62431        -0.001680     -0.000167     -0.000883
     -7.91224      1.40531     -3.66626        -0.000786      0.001069      0.002048
     -9.54558      5.31187     -1.22567        -0.000728      0.000194      0.000745
     -8.78466      5.19085     -6.08245         0.000709      0.000492     -0.000510
    -13.87961      4.01161     -8.57597         0.000304      0.000142     -0.000974
     -6.55265      4.08489     -3.67347        -0.000076      0.000028      0.000236
     -3.81836      0.73256     -1.20600         0.000621     -0.000882      0.000487
     -3.33546      0.95396     -6.06370         0.000205     -0.000593     -0.000509
     -8.51674     -0.94772     -8.66386        -0.001368      0.000348     -0.002918
     -8.87866     -0.78982     -3.68322         0.000315      0.000430      0.000900
     -6.77641      5.59851     -1.16064        -0.000059      0.000219      0.000623
     -6.41516      5.46265     -6.11127        -0.000071      0.000147      0.000608
    -11.49215      3.91887     -8.69174         0.000020     -0.000108     -0.000699
     -3.83403      3.67750     -3.72775         0.000234      0.000021      0.000890
     -1.42154      0.65131     -1.24486        -0.001278      0.000416      0.001050
     -8.76855      0.60050     -6.13135        -0.000219     -0.000831      0.000990
     -5.72303     -0.62284     -8.67353         0.000446     -0.000234     -0.001450
     -6.50379     -0.54202     -3.62035        -0.000608     -0.000137      0.000384
     -7.88333      3.02453     -1.18344         0.001167     -0.000411      0.000846
     -7.37681      3.26226     -6.14658         0.000551     -0.001086     -0.002102
    -12.62143      1.41614     -8.61862        -0.000360     -0.000651     -0.000731
     -4.83020      1.50504     -3.64655         0.000576      0.000467      0.000835
     -6.73747      0.92126     -1.21897         0.000029      0.000329      0.000686
     -6.38037      0.83955     -6.15416        -0.000492      0.000365     -0.001065
    -11.49745     -0.68363     -8.73805        -0.000701      0.000317     -0.001330
     -7.95193      6.02668     -3.63338         0.000443      0.000111      0.001767
     -5.49419      2.95648     -1.15492         0.000334     -0.000850     -0.000346
     -4.72644      2.89824     -6.19145        -0.000236      0.000525     -0.000021
    -10.42098      4.64380     -4.63211         0.000151     -0.000069      0.000079
    -10.03590      4.64360     -7.57393         0.000526     -0.000163      0.000829
     -8.94605      2.35097     -5.23185        -0.000376      0.000003     -0.000055
     -2.25657     -0.01852     -4.61592         0.000449      0.000077     -0.000355
    -10.03465     -0.00491     -7.58511        -0.000194      0.000120      0.001427
    -13.03812      4.68731     -5.20205        -0.000380     -0.000240     -0.000097
     -5.25268      4.66442     -2.23136        -0.000062      0.000150     -0.000828
     -6.34262      2.33360     -4.60736         0.000678      0.000092     -0.000290
     -4.87672      0.00172     -5.20665        -0.000480     -0.000183     -0.000286
     -9.35708      2.36306     -2.21032         0.000349     -0.000261      0.001378
     -7.14837      4.63382     -9.78920        -0.000518      0.000367     -0.001003
     -7.16032     -0.01662     -9.77491        -0.001604      0.000211     -0.000753
     -5.92561      2.30878     -7.60597         0.003682     -0.001459     -0.002020
     -5.26425      0.01839     -2.22141        -0.001519     -0.000455     -0.000380
    -11.14232      2.37621     -9.81185         0.001637      0.002541      0.001387
 -----------------------------------------------------------------------------------
    total drift:                               -0.002778      0.005683     -0.007444
```

The levels, in eV, are:

```
on the mesh  k = 0.0000 0.0000 0.0000  highest filled 3.8465  lowest empty 8.6772
```

The gap is 8.6772 − 3.8465 = 4.8307 eV.

Step 3:

```
point 1
DAV:  26    -0.561947364381E+03    0.17422E-05   -0.78437E-08  3464   0.332E-03
   1 F= -.56194736E+03 E0= -.56194736E+03  d E =-.362529E-27
  in kB      -2.61773    -1.86569    -2.04670    -0.12937    -0.24428    87.65817
  largest force 65.0 meV/Å
point 2
DAV:   9    -0.561954832780E+03    0.21901E-05   -0.11032E-05  4368   0.367E-02
   1 F= -.56195483E+03 E0= -.56195483E+03  d E =-.401685E-12
  in kB      -3.39858    -3.43982    -3.01905    -0.08343     0.10668    85.68190
  largest force 21.6 meV/Å
point 3
DAV:   6    -0.561955147178E+03   -0.16848E-05   -0.70279E-06  3784   0.182E-02
   1 F= -.56195515E+03 E0= -.56195515E+03  d E =-.749294E-11
  in kB      -3.54622    -3.46705    -3.46346     0.02377     0.02337    85.49117
  largest force 7.6 meV/Å
```

The last point's cell, positions and forces are:

```
  volume of cell :      565.77
      direct lattice vectors                 reciprocal lattice vectors
    -8.212987921  0.031132023 -0.000147550    -0.122034734 -0.072682153  0.047787396
    -4.133981701  6.955078801  0.021360117     0.000547246  0.144209242 -0.033910474
    -2.504497564 -2.326509488 -9.934238895     0.000002989  0.000311151 -0.100735587

 POSITION                                       TOTAL-FORCE (eV/Angst)
 -----------------------------------------------------------------------------------
    -10.81060      4.68584     -1.16161        -0.000334      0.000708      0.000001
     -8.13090      2.35206     -8.74639         0.000706      0.000482      0.000337
     -7.68228      4.62394     -3.58004         0.001021     -0.001509      0.000103
     -7.26699      4.64935     -6.19551        -0.000493      0.001255      0.001266
     -2.61670     -0.00657     -1.19125        -0.000871     -0.000364     -0.000489
    -12.24577      4.62842     -8.75104         0.001039     -0.000286     -0.000529
     -7.64062      0.02706     -3.66134        -0.000022     -0.001942     -0.000785
     -7.23080      0.04561     -6.27532        -0.000983      0.001513      0.000062
     -6.69250      2.30360     -1.18306        -0.001342      0.000612      0.000349
     -4.04973     -0.01801     -8.79109         0.000076     -0.000714     -0.000236
     -3.55114      2.30759     -3.62003         0.001599     -0.000717     -0.002908
    -11.35957      2.33965     -6.21976        -0.000953      0.000204      0.001100
     -9.33605      1.69613     -8.73449         0.002216     -0.002488     -0.001577
    -10.50799      1.73114     -3.56706        -0.000115     -0.000619      0.000978
     -3.75853      5.35947     -1.08182         0.000318      0.000929      0.001136
     -7.10077     -1.31751     -6.14050         0.000757     -0.000174     -0.002077
     -8.06373      3.71122     -8.73998        -0.000069      0.000092     -0.001030
     -8.82176      3.80510     -3.62507         0.000883     -0.001039      0.002117
     -2.61345      3.27632     -1.22796        -0.000799     -0.000342      0.000396
    -10.25594      3.14544     -6.14848         0.000721      0.001968     -0.002593
     -6.94611      1.60078     -8.72640         0.000323     -0.000249     -0.001536
     -7.74374      1.38819     -3.77495        -0.000469      0.002114      0.001980
     -9.57058      5.32141     -1.21939        -0.000097     -0.000413      0.000155
     -8.52959      5.20846     -6.13050         0.000552      0.000718     -0.000498
    -13.49097      3.99891     -8.66111         0.000316      0.000496     -0.000356
     -6.44065      4.05941     -3.65271        -0.001585     -0.001040      0.000595
     -3.79385      0.73686     -1.20095         0.000025      0.000971      0.001556
     -3.06170      0.95915     -6.04928         0.000139      0.000734      0.000194
     -8.08126     -0.96002     -8.77281         0.000613     -0.000694     -0.000054
     -8.73220     -0.79521     -3.73482         0.000915     -0.000390      0.002075
     -6.78757      5.59402     -1.14385        -0.000553      0.000919      0.000841
     -6.15766      5.46706     -6.14958        -0.001428      0.000876     -0.001461
    -11.09458      3.89909     -8.79168        -0.001027     -0.000595     -0.000850
    -11.87108      3.68442     -3.81144        -0.000390     -0.001423      0.000918
     -1.38775      0.64831     -1.25066         0.000173     -0.000443      0.000001
     -8.46975      0.62208     -6.25091         0.000802      0.000916     -0.000356
     -5.26957     -0.64762     -8.76736         0.000316     -0.000592     -0.000761
     -6.35946     -0.56195     -3.64834        -0.000549     -0.000868      0.000705
     -7.88867      3.02451     -1.17006         0.000247     -0.000941      0.000931
     -7.14162      3.27788     -6.13834         0.000753     -0.001521     -0.001705
    -12.21464      1.40027     -8.69653         0.001784      0.000273     -0.000649
     -4.68279      1.49776     -3.67668        -0.000073     -0.001786      0.001159
     -6.73037      0.93002     -1.25437        -0.001409     -0.000569      0.001564
     -6.08193      0.85265     -6.23538         0.000078      0.001537     -0.001681
    -11.09142     -0.69148     -8.85262        -0.000497     -0.000739     -0.001136
     -7.82616      6.00276     -3.65927         0.000347     -0.000402      0.000780
     -5.49269      2.96463     -1.15808        -0.002491      0.002749      0.004256
     -4.41768      2.91040     -6.28979         0.000735      0.001119      0.000089
    -10.25067      4.63083     -4.67003        -0.000122     -0.000635     -0.000299
     -9.66556      4.60571     -7.64661        -0.000239      0.000032      0.001547
     -8.71469      2.33752     -5.29566         0.000394      0.000153     -0.000515
     -2.06525     -0.04913     -4.61459        -0.000542     -0.000886      0.000286
     -9.64851     -0.04157     -7.68907        -0.000367     -0.001057      0.000169
    -12.83193      4.71222     -5.28250         0.000193      0.000084     -0.000585
     -5.20809      4.68035     -2.22918        -0.000002      0.001207     -0.000144
     -6.16026      2.34265     -4.64468         0.000113      0.001254      0.000829
     -4.63752      0.00546     -5.24287         0.000437      0.000250     -0.000799
     -9.37045      2.41421     -2.18640        -0.004858      0.000601      0.001896
     -6.69428      4.59201     -9.86856         0.001203      0.000170      0.001103
     -6.70022     -0.04816     -9.86294        -0.003072      0.000209      0.000809
     -5.48124      2.24374     -7.72469         0.003199      0.000144      0.001721
     -5.22739      0.05006     -2.23043        -0.001540     -0.000793     -0.002233
     -8.16455      4.70286      0.01232         0.004297      0.000944     -0.006160
 -----------------------------------------------------------------------------------
    total drift:                                0.016095      0.000100     -0.010791
```

The levels, in eV, are:

```
on the mesh  k = 0.0000 0.0000 0.0000  highest filled 3.6603  lowest empty 8.4081
```

The gap is 8.4081 − 3.6603 = 4.7478 eV.

Step 4:

```
point 1
DAV:  17    -0.559958651714E+03    0.30157E-05   -0.50955E-07  4224   0.318E-03
   1 F= -.55995865E+03 E0= -.55995865E+03  d E =-.755034E-29
  in kB      16.98395    -1.29241    26.54329    -1.40769    -0.99271   126.44421
  largest force 410.4 meV/Å
point 2
DAV:  10    -0.560207730221E+03   -0.24053E-05   -0.18698E-05  4088   0.369E-02
   1 F= -.56020773E+03 E0= -.56020773E+03  d E =-.674698E-18
  in kB       3.14749    -3.68623     7.01231    -0.15221     0.44674   102.35872
  largest force 111.5 meV/Å
point 3
DAV:  13    -0.560272681084E+03   -0.94450E-06   -0.16852E-06  3280   0.103E-02
   1 F= -.56027268E+03 E0= -.56027268E+03  d E =-.186947E-21
  in kB      -5.22679    -5.50788    -0.96329     1.08853     0.44519    93.10204
  largest force 127.8 meV/Å
point 4
DAV:  11    -0.560295711828E+03   -0.27517E-05   -0.97074E-06  3944   0.283E-02
   1 F= -.56029571E+03 E0= -.56029571E+03  d E =-.124105E-19
  in kB      -8.70907    -5.43170    -3.35912     1.60795    -0.32536    86.49615
  largest force 154.2 meV/Å
point 5
DAV:  11    -0.560306543779E+03   -0.17856E-05   -0.40065E-06  3440   0.148E-02
   1 F= -.56030654E+03 E0= -.56030654E+03  d E =-.128950E-17
  in kB      -7.25539    -4.98515    -3.92878     0.60871    -0.64609    82.85347
  largest force 176.9 meV/Å
point 6
DAV:   9    -0.560313313782E+03   -0.17036E-06   -0.61831E-06  3640   0.255E-02
   1 F= -.56031331E+03 E0= -.56031331E+03  d E =-.157010E-17
  in kB      -4.12891    -3.55590    -3.52493     0.20789     0.08327    83.62457
  largest force 144.5 meV/Å
point 7
DAV:   9    -0.560314700812E+03    0.10216E-05   -0.12155E-05  3888   0.303E-02
   1 F= -.56031470E+03 E0= -.56031470E+03  d E =-.581867E-15
  in kB      -1.75817    -2.63840    -2.08141     0.44219     0.09485    82.63329
  largest force 143.7 meV/Å
point 8
DAV:  10    -0.560320359677E+03   -0.28954E-05   -0.10045E-05  4000   0.157E-02
   1 F= -.56032036E+03 E0= -.56032036E+03  d E =-.138850E-14
  in kB      -3.18007    -3.39331    -1.90340     0.74565    -0.21230    80.67895
  largest force 56.9 meV/Å
point 9
DAV:  11    -0.560321085860E+03   -0.25038E-05   -0.31109E-06  3280   0.128E-02
   1 F= -.56032109E+03 E0= -.56032109E+03  d E =-.581911E-12
  in kB      -4.69746    -3.80205    -3.53291     0.40334    -0.14418    79.91794
  largest force 112.0 meV/Å
point 10
DAV:  10    -0.560325879490E+03   -0.21913E-05   -0.13741E-05  5112   0.140E-02
   1 F= -.56032588E+03 E0= -.56032588E+03  d E =-.541802E-11
  in kB      -4.06399    -3.69372    -2.85413     0.54829    -0.19831    78.53143
  largest force 48.6 meV/Å
point 11
DAV:  10    -0.560328978006E+03   -0.18528E-05   -0.10051E-05  4184   0.181E-02
   1 F= -.56032898E+03 E0= -.56032898E+03  d E =-.123421E-26
  in kB      -3.52192    -3.74435    -2.36894     0.72513    -0.06361    76.68121
  largest force 48.7 meV/Å
point 12
DAV:  11    -0.560332542285E+03   -0.19131E-05   -0.62853E-06  3696   0.189E-02
   1 F= -.56033254E+03 E0= -.56033254E+03  d E =-.519661E-19
  in kB      -4.19100    -4.17677    -1.55241     0.75829     0.22481    73.34284
  largest force 78.5 meV/Å
point 13
DAV:  13    -0.560323699975E+03   -0.24983E-05   -0.93206E-06  3872   0.176E-02
   1 F= -.56032370E+03 E0= -.56032370E+03  d E =-.226313E-17
  in kB      -5.56622    -5.31128    -0.06612     0.41355     1.86117    67.00946
  largest force 236.6 meV/Å
point 14
DAV:  13    -0.560334968484E+03    0.59416E-06   -0.66853E-06  3512   0.124E-02
   1 F= -.56033497E+03 E0= -.56033497E+03  d E =-.783609E-17
  in kB      -0.40698    -0.81711    -3.00683    -0.01599    -0.15990    72.70216
  largest force 139.3 meV/Å
point 15
DAV:   9    -0.560339161587E+03    0.10247E-05   -0.13093E-05  4624   0.346E-02
   1 F= -.56033916E+03 E0= -.56033916E+03  d E =-.341557E-17
  in kB      -2.72603    -2.44240    -2.80212     0.37463     0.05799    70.75027
  largest force 53.3 meV/Å
point 16
DAV:  11    -0.560342144043E+03   -0.20337E-05   -0.55021E-06  3608   0.199E-02
   1 F= -.56034214E+03 E0= -.56034214E+03  d E =-.280058E-19
  in kB      -6.31341    -4.95172    -1.82004     0.49292     1.25812    67.59466
  largest force 104.8 meV/Å
point 17
DAV:  11    -0.560348146653E+03   -0.27204E-05   -0.22227E-06  3280   0.137E-02
   1 F= -.56034815E+03 E0= -.56034815E+03  d E =-.104533E-16
  in kB      -6.76151    -5.54522    -1.02409     0.50049     1.64537    65.00585
  largest force 158.8 meV/Å
point 18
DAV:  13    -0.560371922585E+03   -0.21127E-05   -0.22380E-06  3328   0.118E-02
   1 F= -.56037192E+03 E0= -.56037192E+03  d E =-.720391E-18
  in kB      -3.26829    -3.46101     1.55093    -0.23330     1.79698    60.13105
  largest force 313.7 meV/Å
```

The last point's cell, positions and forces are:

```
  volume of cell :      598.77
      direct lattice vectors                 reciprocal lattice vectors
    -8.247961628  0.107509361  0.000623265    -0.122220668 -0.075311593  0.040620726
    -4.217448606  6.948374169  0.192850756     0.001901068  0.146051710 -0.035282587
    -1.961295009 -2.535815022-10.602643010     0.000027394  0.002652098 -0.094955471

 POSITION                                       TOTAL-FORCE (eV/Angst)
 -----------------------------------------------------------------------------------
    -10.94836      4.82136     -1.06494         0.004947     -0.006846     -0.011953
     -7.60380      2.09869     -9.30839        -0.011973     -0.012817     -0.045748
     -7.71733      4.45984     -3.64188        -0.014371      0.019637      0.006653
     -6.85559      4.66504     -6.49863        -0.103898     -0.019829     -0.001102
     -2.69306      0.07797     -1.20746         0.007137      0.019660      0.020443
    -11.76509      4.41054     -9.22012        -0.000189      0.008310     -0.030838
     -7.56824     -0.11768     -3.90584         0.080362     -0.033633      0.008856
     -6.76191      0.09215     -6.70952         0.099768     -0.033930      0.017990
     -6.80655      2.42748     -1.11780         0.010170      0.063496      0.030627
     -3.49857     -0.29945     -9.38399         0.001781      0.010074     -0.006074
     -3.52242      2.07211     -3.77789        -0.015204      0.024079      0.032082
    -10.99445      2.42154     -6.49361         0.078360      0.017894     -0.050553
     -8.83297      1.48862     -9.34915         0.066288     -0.012379      0.048997
     -2.31176      1.50526     -3.47374         0.073612     -0.046339      0.013961
     -3.86769      5.41112     -0.96764        -0.007081      0.007655      0.019673
     -6.62007     -1.17494     -6.16301        -0.040912      0.141462     -0.135730
     -7.54204      3.45665     -9.21698         0.056245     -0.041551     -0.025995
     -8.87505      3.68522     -3.48836         0.127715      0.231968     -0.168124
     -2.74419      3.34087     -1.22976        -0.043477      0.020978      0.020953
     -9.86143      3.20404     -6.38981         0.020035     -0.056657     -0.034622
     -6.40102      1.38405     -9.33548        -0.065876      0.017822      0.007467
     -7.58128      1.19115     -4.31870        -0.113045     -0.158072      0.075086
     -9.69912      5.42646     -1.01076        -0.002045      0.001033      0.004773
     -8.03599      5.21361     -6.88471         0.204792     -0.182216      0.120151
    -13.02308      3.80414     -9.23964         0.048844      0.049771      0.015475
     -6.51383      3.91804     -3.36962        -0.085292      0.036245     -0.051996
     -3.88387      0.79905     -1.17752         0.027300      0.013553      0.013742
     -2.73643      0.99929     -6.13084         0.033546     -0.150977      0.103819
     -7.51549     -1.17416     -9.32294        -0.026838     -0.035693      0.010190
    -12.91190      6.04332     -3.74784         0.038086      0.079868      0.014312
     -6.94227      5.67263     -1.08541         0.009097      0.015821     -0.013607
     -1.52213     -1.46661     -6.66137        -0.061978     -0.085150      0.003675
    -10.60778      3.68282     -9.27637        -0.017243     -0.005157      0.006803
     -3.63815      3.36073     -4.24265        -0.018341      0.041219     -0.050691
     -1.44634      0.70370     -1.18684        -0.031018     -0.031829     -0.018331
     -7.96455      0.63093     -6.97822        -0.034126     -0.001083     -0.078991
     -4.72666     -0.89513     -9.47843        -0.000477     -0.003256      0.027989
     -6.39469     -0.74514     -3.49829        -0.102535      0.116077     -0.122940
     -8.01842      3.10894     -1.04253         0.019327      0.049578      0.027091
     -6.76230      3.35619     -6.05421         0.053060      0.198889     -0.100656
    -11.67880      1.18812     -9.19895        -0.041587      0.024941     -0.004764
     -4.68000      1.30291     -3.70218         0.034130      0.051686      0.088711
     -6.86448      1.05975     -1.29353         0.086050     -0.106635     -0.050269
     -5.59841      0.85401     -6.85365        -0.065409     -0.073085     -0.009053
    -10.56316     -0.88073     -9.46294         0.001409     -0.010557     -0.006899
     -7.85649      5.71925     -4.19860         0.040995     -0.197375      0.130446
     -5.58705      3.03881     -1.02495         0.003082      0.020911     -0.039212
    -12.15649      3.02917     -6.93013        -0.085166      0.116765     -0.007700
    -10.18692      4.59645     -4.52164        -0.011363      0.122973     -0.029045
     -9.10025      4.31868     -8.19988        -0.126482      0.071675     -0.014935
     -8.32833      2.16943     -5.88555        -0.030392     -0.003754      0.027646
     -1.94754     -0.12516     -4.71265        -0.161186      0.100027      0.056475
     -9.09886     -0.24432     -8.30598         0.059197      0.007847     -0.073876
    -12.53105      4.63651     -5.73076         0.140088     -0.096428     -0.083041
     -5.34821      4.77977     -2.08736        -0.043257     -0.008308      0.001044
     -6.03303      2.41467     -4.47763        -0.050815      0.143917     -0.007026
     -4.31270     -0.23532     -5.97923         0.078018     -0.083125      0.050792
     -9.54450      2.53225     -2.09504         0.054039     -0.149075      0.041252
     -6.22963      4.38473    -10.37578         0.003967     -0.002914      0.048097
     -6.20086     -0.22016    -10.46707        -0.005022     -0.063206     -0.049455
     -4.88240      1.99572     -8.29651        -0.057744     -0.124048      0.047508
     -5.37918      0.17269     -2.20457        -0.002075      0.023468      0.128987
     -8.24359      4.74009      0.12071        -0.085030     -0.033376      0.051458
 -----------------------------------------------------------------------------------
    total drift:                               -0.011684      0.004225      0.031485
```

The levels, in eV, are:

```
on the mesh  k = 0.0000 0.0000 0.5000  highest filled 3.1834  lowest empty 8.1133
on the mesh  k = 0.0000 0.0000 0.0000  highest filled 3.1631  lowest empty 7.7886
```

The gap is 7.7886 − 3.1834 = 4.6052 eV.

The table follows the longest of each kind of bond that the unstrained crystal has, which are the contacts within 1.2 times an atom's nearest distance and under 1 Å longer than the sum of the covalent radii, or else under 1.1 times that sum, counting only a cation's distances to anions. Together, the steps are:

| strain (%) | stress (GPa) | energy (meV/atom) | volume (Å³/atom) | space group | gap on the mesh (eV) | longest B–O (Å) | longest Ga–O (Å) | longest Mg–O (Å) |
| --- | --- | --- | --- | --- | --- | --- | --- | --- |
| 0.00 | 0.001 | 0.00 | 8.769 | P1 | 4.908 | 1.407 | 2.084 | 2.203 |
| 5.35 | 3.523 | 5.21 | 8.789 | P1 | 4.891 | 1.407 | 2.151 | 2.290 |
| 10.75 | 6.571 | 20.18 | 8.853 | P1 | 4.831 | 1.408 | 2.268 | 2.408 |
| 16.23 | 8.549 | 42.87 | 8.980 | P1 | 4.748 | 1.410 | 2.518 | 2.564 |
| 21.75 | 6.013 | 68.00 | 9.504 | P1 | 4.605 | 1.401 | 3.255 | 3.333 |

At step 4 the atoms were still moving when the relaxation stopped, with a force of 314 meV/Å, so that row is no relaxed state. In the relaxed steps the other five stresses stay within 0.031 GPa of the unstrained cell's. The first step's rise in stress over its strain is 65.8 GPa, where the elastic tensor, calculated separately, gives 67.4 for a very small one. The work of a step is the mean of stress times volume at its two ends, times its logarithmic strain, summed over the components. Up to step 3 that comes to 42.3 meV per atom, against a rise in energy of 42.9.

The stress was at its highest in the last relaxed step, and the next step did not settle, so that stress, 8.55 GPa at a strain of 16.2%, is only a lower bound on this path's strength.

### All the loads

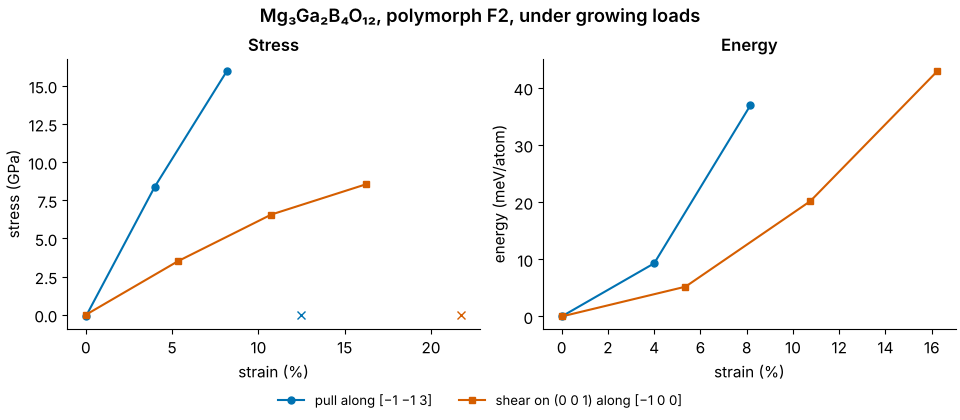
The stress (left) and the energy (right) of polymorph F2 along each load, with the other strains and the atoms relaxed at every step. A curve that ends without a peak gives only a lower bound on its strength. A cross at zero stress marks the strain of a further step, which isn't drawn since its atoms didn't settle.

In the pull along [−1 −1 3], the atoms were still moving when the last step stopped, with a force of 276 meV/Å. By then the volume had changed by +3.7% in that step, so the structure may have been changing into another. In the shear on (0 0 1) along [−1 0 0], the atoms were still moving when the last step stopped, with a force of 314 meV/Å. By then the volume had changed by +5.8% in that step, so the structure may have been changing into another. These strengths are for a perfect crystal at 0 K, with its symmetry kept, and along these loads alone. The weakest direction may be another, and vibrations and flaws would lower them all. Their ranges come from the steps' size alone, and leave out the k-mesh and the functional's error.

## Vibrations at the zone centre, in DFT: polymorph F2 of Mg3Ga2B4O12

The state of this polymorph that was run is F2-1.

### The relaxed cell

Frequencies are curvatures of the energy at its minimum, and a low one moves a lot with a small error in the structure. So the cell and the atoms were relaxed again with the settings that give the forces: r²SCAN+rVV10 in our DFT code, with projector-augmented waves up to 500 eV and a mesh of 4×4×3 k-points through Γ. All the runs here are without spin polarisation or spin–orbit coupling. Our DFT code's steps follow, between which the energy can also shift slightly as the basis follows the cell. The aim was forces under 0.004 eV/Å and stresses under 0.01 GPa.

| Step | Energy above the lowest (meV/atom) | Largest force component (eV/Å) | Pressure (GPa) |
| --- | --- | --- | --- |
| 1 | 0.084 | 0.0853 | 0.000 |
| 2 | 0.008 | 0.0274 | 0.000 |
| 3 | 0.003 | 0.0244 | 0.029 |
| 4 | 0.000 | 0.0025 | -0.012 |
| 5 | 0.000 | 0.0004 | 0.000 |

The volume went from 8.777 to 8.776 Å³ per atom. The total energy at rest is -991.6810 eV per atom, which compares only with runs of the same build and settings. The space group is P1 and the point group 1. The gap on this mesh is 4.95 eV. The primitive cell that it returned, averaged over that symmetry, has these vectors, as rows in Å. They fix the Cartesian axes x, y and z of every tensor below:

```
 8.0885   0.0004   0.0001
 4.0439   7.0061  -0.0003
 4.0348   2.3289   9.7562
```

| Atom | Fractional coordinates in the primitive cell |
| --- | --- |
| B1 | 0.37130 0.70935 0.88103 |
| B2 | 0.95882 0.63044 0.11762 |
| B3 | 0.78636 0.78656 0.63642 |
| B4 | 0.87784 0.87592 0.36933 |
| B5 | 0.70275 0.03969 0.87921 |
| B6 | 0.29572 0.95698 0.11899 |
| B7 | 0.11797 0.12224 0.63645 |
| B8 | 0.20718 0.21131 0.36914 |
| B9 | 0.04111 0.36945 0.88240 |
| B10 | 0.62425 0.29395 0.11471 |
| B11 | 0.45469 0.45389 0.63627 |
| B12 | 0.54233 0.54212 0.36911 |
| O1 | 0.85715 0.53680 0.11746 |
| O2 | 0.65418 0.37345 0.63195 |
| O3 | 0.17634 0.81016 0.88413 |
| O4 | 0.32147 0.01368 0.37926 |
| O5 | 0.86913 0.82492 0.11814 |
| O6 | 0.70637 0.67153 0.63113 |
| O7 | 0.46820 0.51248 0.87691 |
| O8 | 0.61735 0.65530 0.37844 |
| O9 | 0.15599 0.52175 0.12443 |
| O10 | 0.00449 0.32249 0.63117 |
| O11 | 0.47824 0.80295 0.87689 |
| O12 | 0.67946 0.94932 0.38060 |
| O13 | 0.18804 0.86169 0.12494 |
| O14 | 0.98393 0.71140 0.62439 |
| O15 | 0.50642 0.14624 0.87479 |
| O16 | 0.65284 0.34371 0.37947 |
| O17 | 0.20208 0.15227 0.11801 |
| O18 | 0.04334 0.01079 0.62567 |
| O19 | 0.79467 0.84517 0.88138 |
| O20 | 0.95459 0.98793 0.37804 |
| O21 | 0.49022 0.85263 0.11850 |
| O22 | 0.34275 0.65146 0.62391 |
| O23 | 0.80645 0.13725 0.87487 |
| O24 | 0.00962 0.28989 0.37782 |
| O25 | 0.51841 0.20497 0.11466 |
| O26 | 0.31852 0.04543 0.63008 |
| O27 | 0.84398 0.47463 0.87747 |
| O28 | 0.99393 0.67593 0.37172 |
| O29 | 0.52954 0.49095 0.12175 |
| O30 | 0.37644 0.33760 0.63053 |
| O31 | 0.13478 0.17309 0.87724 |
| O32 | 0.28815 0.32766 0.37277 |
| O33 | 0.81997 0.19157 0.11411 |
| O34 | 0.66954 0.98623 0.63128 |
| O35 | 0.14294 0.46065 0.88436 |
| O36 | 0.34215 0.62226 0.37194 |
| Mg1 | 0.48762 0.82341 0.52900 |
| Mg2 | 0.58861 0.92403 0.22916 |
| Mg3 | 0.84087 0.51128 0.46857 |
| Mg4 | 0.82337 0.15563 0.52865 |
| Mg5 | 0.92180 0.25628 0.22867 |
| Mg6 | 0.17535 0.84326 0.47182 |
| Mg7 | 0.07504 0.74185 0.77273 |
| Mg8 | 0.15551 0.48991 0.53140 |
| Mg9 | 0.50978 0.17471 0.46893 |
| Ga1 | 0.74011 0.40918 0.77357 |
| Ga2 | 0.99643 0.99687 0.00279 |
| Ga3 | 0.32788 0.32973 0.00347 |
| Ga4 | 0.25693 0.59001 0.22787 |
| Ga5 | 0.40763 0.07485 0.77308 |
| Ga6 | 0.66852 0.66906 0.00297 |

### Displaced cells and force constants

Each atom that symmetry doesn't relate to an earlier one was moved by 0.015 Å, in as many directions as its site's symmetry needs, and in both senses unless symmetry turns one into the other. That takes 378 cells, where there would be 378 without symmetry. Our DFT code returned these energies in eV (at zero smearing) and forces along x, y and z in eV/Å, with the shifts in Å:

```
at rest; energy -62475.903224
B1 -0.00009 -0.00004 0.00014
B2 -0.00014 0.00001 0.00028
B3 0.00010 0.00009 -0.00009
B4 -0.00014 -0.00006 -0.00015
B5 -0.00003 0.00000 0.00012
B6 0.00002 -0.00007 0.00037
B7 0.00014 0.00005 -0.00005
B8 -0.00003 -0.00010 -0.00007
B9 -0.00003 -0.00002 0.00013
B10 -0.00002 -0.00017 0.00036
B11 0.00007 -0.00004 0.00000
B12 0.00019 0.00017 -0.00013
O1 0.00001 0.00006 -0.00006
O2 0.00005 0.00007 -0.00010
O3 -0.00008 -0.00001 0.00008
O4 0.00001 0.00004 0.00005
O5 0.00010 0.00008 -0.00008
O6 -0.00004 -0.00003 0.00006
O7 0.00011 0.00008 -0.00010
O8 -0.00003 -0.00005 0.00009
O9 0.00014 -0.00013 -0.00023
O10 -0.00003 -0.00003 -0.00002
O11 0.00007 0.00015 0.00012
O12 0.00003 0.00004 0.00010
O13 -0.00005 0.00001 -0.00007
O14 0.00004 -0.00013 -0.00002
O15 0.00007 0.00011 -0.00006
O16 -0.00013 0.00004 0.00005
O17 0.00005 0.00026 -0.00015
O18 -0.00003 0.00001 0.00002
O19 -0.00003 0.00001 0.00007
O20 0.00004 -0.00003 0.00001
O21 0.00014 -0.00009 -0.00016
O22 0.00005 -0.00006 -0.00009
O23 -0.00003 -0.00012 -0.00005
O24 -0.00008 0.00006 0.00003
O25 -0.00014 -0.00018 -0.00018
O26 -0.00004 -0.00001 -0.00003
O27 -0.00006 0.00006 -0.00007
O28 0.00002 0.00002 0.00007
O29 -0.00010 0.00022 -0.00001
O30 0.00002 0.00010 -0.00003
O31 0.00000 0.00003 -0.00007
O32 0.00005 -0.00004 -0.00007
O33 0.00023 -0.00004 -0.00024
O34 -0.00004 0.00001 -0.00002
O35 -0.00006 0.00003 0.00011
O36 -0.00004 -0.00007 0.00002
Mg1 -0.00002 0.00004 0.00007
Mg2 -0.00001 -0.00004 0.00001
Mg3 -0.00015 -0.00006 0.00002
Mg4 0.00014 -0.00005 0.00011
Mg5 0.00001 -0.00001 0.00014
Mg6 -0.00006 0.00007 0.00002
Mg7 0.00001 0.00002 -0.00012
Mg8 0.00007 0.00016 0.00004
Mg9 -0.00004 -0.00017 0.00011
Ga1 -0.00004 -0.00005 -0.00003
Ga2 -0.00002 -0.00004 -0.00009
Ga3 0.00004 -0.00006 -0.00023
Ga4 -0.00010 0.00006 -0.00007
Ga5 -0.00002 -0.00007 0.00005
Ga6 -0.00003 -0.00007 0.00000

B1 moved by 0.01500 0.00000 0.00000; energy -62475.897406
B1 -0.77603 0.02016 0.02089
B2 0.01307 0.00775 -0.00783
B3 0.01165 -0.00666 -0.00990
B4 0.00000 -0.00182 -0.00230
B5 0.01799 0.00265 0.00010
B6 -0.01073 0.00643 0.00940
B7 -0.00703 -0.00769 0.01081
B8 -0.00141 0.00072 -0.00065
B9 0.01553 -0.00171 0.00023
B10 0.00133 -0.01125 -0.00108
B11 0.00051 0.00940 -0.00064
B12 0.00120 0.00122 0.00180
O1 -0.00813 -0.00247 -0.00128
O2 -0.00001 -0.00137 -0.00132
O3 0.32009 -0.13473 0.00244
O4 0.00067 -0.00037 -0.00118
O5 -0.01042 0.00019 0.01230
O6 0.00023 0.00757 0.00776
O7 0.08987 0.00940 -0.01440
O8 -0.00037 -0.00020 -0.00024
O9 0.00003 -0.00622 0.00874
O10 0.00084 0.00358 -0.00045
O11 0.30459 0.11236 -0.00263
O12 0.00027 0.00081 0.00268
O13 0.01649 0.00062 0.00421
O14 -0.00699 0.00195 0.00022
O15 -0.01114 -0.00605 -0.00235
O16 -0.00091 -0.00082 -0.00002
O17 0.00181 -0.00325 -0.00051
O18 -0.00262 0.00377 -0.00870
O19 -0.01683 -0.00259 0.00194
O20 -0.00088 0.00033 0.00103
O21 -0.00189 -0.00710 -0.01148
O22 0.00016 -0.00781 -0.00682
O23 -0.01209 0.00265 -0.00249
O24 -0.00026 -0.00012 0.00024
O25 0.00026 0.00175 -0.00048
O26 0.01455 -0.00041 0.00040
O27 -0.00784 0.01003 0.00105
O28 -0.00002 0.00136 0.00265
O29 0.00277 0.00964 -0.00933
O30 -0.00096 -0.00432 0.00088
O31 0.01084 0.00365 -0.00499
O32 0.00159 -0.00012 0.00037
O33 -0.00163 0.00483 0.00096
O34 -0.00771 -0.00116 0.01303
O35 -0.00653 -0.00698 0.00096
O36 -0.00009 -0.00078 -0.00167
Mg1 -0.00652 -0.00011 0.00001
Mg2 0.00448 -0.00146 -0.00037
Mg3 -0.00050 -0.00246 -0.00218
Mg4 0.00478 0.00129 -0.00049
Mg5 0.00111 0.00071 -0.00027
Mg6 0.00211 0.00090 0.00248
Mg7 0.03738 0.00722 0.01814
Mg8 0.00067 -0.00059 -0.00039
Mg9 -0.00223 0.00136 -0.00184
Ga1 -0.00561 -0.02393 0.00119
Ga2 0.00027 -0.05049 -0.03136
Ga3 -0.00411 0.02108 0.00178
Ga4 -0.01116 0.00167 -0.00177
Ga5 -0.00721 0.05063 -0.02775
Ga6 0.05273 -0.01265 0.03035

B1 moved by -0.01500 0.00000 0.00000; energy -62475.897412
B1 0.77510 -0.06247 -0.02059
B2 -0.01337 -0.00772 0.00848
B3 -0.01145 0.00682 0.00965
B4 -0.00028 0.00170 0.00199
B5 -0.01803 -0.00250 0.00013
B6 0.01074 -0.00656 -0.00867
B7 0.00732 0.00783 -0.01088
B8 0.00135 -0.00093 0.00051
B9 -0.01561 0.00169 0.00003
B10 -0.00149 0.01085 0.00174
B11 -0.00024 -0.00951 0.00070
B12 -0.00082 -0.00089 -0.00204
O1 0.00813 0.00259 0.00113
O2 0.00007 0.00145 0.00096
O3 -0.34853 0.15591 -0.00133
O4 -0.00066 0.00045 0.00129
O5 0.01059 -0.00008 -0.01243
O6 -0.00022 -0.00755 -0.00763
O7 -0.08943 -0.00618 0.01432
O8 0.00032 0.00011 0.00040
O9 0.00018 0.00603 -0.00925
O10 -0.00088 -0.00363 0.00041
O11 -0.27580 -0.09472 0.00175
O12 -0.00020 -0.00073 -0.00249
O13 -0.01660 -0.00060 -0.00439
O14 0.00710 -0.00220 -0.00024
O15 0.01127 0.00623 0.00224
O16 0.00065 0.00090 0.00011
O17 -0.00172 0.00378 0.00019
O18 0.00254 -0.00379 0.00875
O19 0.01689 0.00248 -0.00181
O20 0.00096 -0.00039 -0.00099
O21 0.00218 0.00690 0.01116
O22 -0.00015 0.00777 0.00666
O23 0.01199 -0.00293 0.00239
O24 0.00010 0.00023 -0.00020
O25 -0.00048 -0.00217 0.00026
O26 -0.01461 0.00039 -0.00041
O27 0.00772 -0.00985 -0.00118
O28 0.00006 -0.00132 -0.00250
O29 -0.00289 -0.00910 0.00928
O30 0.00096 0.00452 -0.00093
O31 -0.01083 -0.00372 0.00485
O32 -0.00149 0.00004 -0.00051
O33 0.00213 -0.00491 -0.00144
O34 0.00762 0.00115 -0.01309
O35 0.00642 0.00713 -0.00077
O36 0.00001 0.00064 0.00171
Mg1 0.00647 0.00017 0.00021
Mg2 -0.00450 0.00142 0.00040
Mg3 0.00017 0.00232 0.00223
Mg4 -0.00451 -0.00135 0.00071
Mg5 -0.00109 -0.00075 0.00055
Mg6 -0.00222 -0.00077 -0.00245
Mg7 -0.03787 -0.00717 -0.01876
Mg8 -0.00054 0.00089 0.00046
Mg9 0.00215 -0.00170 0.00206
Ga1 0.00509 0.02376 -0.00124
Ga2 -0.00049 0.05075 0.03141
Ga3 0.00461 -0.02126 -0.00227
Ga4 0.01098 -0.00155 0.00154
Ga5 0.00732 -0.05047 0.02766
Ga6 -0.05216 0.01256 -0.02990

B1 moved by 0.00750 0.01299 0.00000; energy -62475.897934
B1 -0.36868 -0.60118 0.00371
B2 0.00900 -0.00491 0.00201
B3 0.00221 -0.01228 -0.01048
B4 -0.00146 -0.00106 0.00029
B5 0.00906 0.01554 -0.00032
B6 0.00028 0.01367 0.00814
B7 -0.00991 0.00577 0.00026
B8 -0.00044 0.00136 -0.00202
B9 0.00921 0.01524 0.00067
B10 -0.01091 -0.00349 -0.00895
B11 0.01185 0.00848 0.00890
B12 0.00157 -0.00031 0.00178
O1 -0.00434 0.00118 -0.00114
O2 -0.00282 -0.00765 -0.01218
O3 0.03987 0.07712 0.00957
O4 0.00008 -0.00025 0.00066
O5 -0.00107 0.00127 -0.00042
O6 0.00835 0.01325 -0.00151
O7 0.04928 0.27663 0.00016
O8 -0.00036 0.00050 -0.00240
O9 -0.00627 0.00681 0.00814
O10 0.00365 -0.00361 -0.00086
O11 0.24491 0.18165 -0.01494
O12 0.00065 0.00064 0.00152
O13 0.00460 -0.00236 -0.00816
O14 -0.00215 0.00300 0.00069
O15 -0.00937 -0.01576 -0.00380
O16 -0.00086 -0.00084 -0.00044
O17 -0.00172 -0.00759 0.00092
O18 0.00240 0.00020 0.00035
O19 -0.01135 -0.00928 0.00209
O20 0.00008 -0.00015 0.00015
O21 -0.00467 -0.00711 -0.01122
O22 -0.00549 0.00134 -0.00947
O23 -0.00220 -0.01380 0.00196
O24 0.00023 -0.00104 0.00019
O25 0.00418 -0.00629 0.01086
O26 0.00889 -0.00456 0.00892
O27 0.00492 0.00657 0.00275
O28 0.00079 0.00140 -0.00023
O29 0.00720 0.01228 -0.00060
O30 -0.00545 -0.00611 0.00059
O31 0.00442 -0.01317 -0.00215
O32 0.00050 -0.00068 0.00215
O33 0.00453 -0.00117 -0.00007
O34 -0.00669 0.00030 0.01173
O35 -0.01389 -0.00547 0.00022
O36 -0.00130 0.00051 -0.00223
Mg1 -0.00313 -0.00643 0.00041
Mg2 0.00311 0.00305 0.00017
Mg3 -0.00252 -0.00098 0.00179
Mg4 0.00181 0.00484 0.00015
Mg5 -0.00027 0.00144 0.00014
Mg6 0.00206 -0.00173 0.00201
Mg7 0.01467 -0.01082 0.00168
Mg8 0.00090 0.00062 0.00015
Mg9 0.00034 0.00222 -0.00338
Ga1 -0.04508 0.02145 0.02826
Ga2 -0.02051 0.00922 0.00096
Ga3 0.03586 0.03845 -0.02846
Ga4 -0.00557 -0.00882 -0.00001
Ga5 0.01934 0.05907 -0.02952
Ga6 0.03772 -0.02619 0.02978

B1 moved by -0.00750 -0.01299 0.00000; energy -62475.897923
B1 0.33514 0.62358 -0.00103
B2 -0.00926 0.00508 -0.00149
B3 -0.00200 0.01245 0.01032
B4 0.00118 0.00093 -0.00060
B5 -0.00900 -0.01560 0.00055
B6 -0.00024 -0.01381 -0.00732
B7 0.01011 -0.00575 -0.00029
B8 0.00037 -0.00157 0.00190
B9 -0.00929 -0.01532 -0.00041
B10 0.01091 0.00318 0.00966
B11 -0.01172 -0.00858 -0.00895
B12 -0.00119 0.00064 -0.00203
O1 0.00433 -0.00110 0.00099
O2 0.00289 0.00781 0.01196
O3 -0.03647 -0.07929 -0.00958
O4 -0.00006 0.00033 -0.00056
O5 0.00116 -0.00114 0.00042
O6 -0.00845 -0.01334 0.00168
O7 -0.04761 -0.30862 -0.00141
O8 0.00030 -0.00060 0.00259
O9 0.00657 -0.00720 -0.00862
O10 -0.00370 0.00358 0.00083
O11 -0.21707 -0.16916 0.01408
O12 -0.00058 -0.00055 -0.00132
O13 -0.00458 0.00241 0.00802
O14 0.00224 -0.00327 -0.00073
O15 0.00942 0.01603 0.00369
O16 0.00060 0.00092 0.00055
O17 0.00184 0.00813 -0.00126
O18 -0.00249 -0.00014 -0.00040
O19 0.01133 0.00931 -0.00195
O20 0.00001 0.00009 -0.00013
O21 0.00493 0.00695 0.01090
O22 0.00560 -0.00154 0.00935
O23 0.00209 0.01357 -0.00207
O24 -0.00039 0.00116 -0.00015
O25 -0.00449 0.00594 -0.01120
O26 -0.00887 0.00457 -0.00897
O27 -0.00512 -0.00641 -0.00290
O28 -0.00075 -0.00136 0.00038
O29 -0.00740 -0.01185 0.00053
O30 0.00548 0.00631 -0.00062
O31 -0.00435 0.01322 0.00200
O32 -0.00039 0.00059 -0.00228
O33 -0.00405 0.00110 -0.00041
O34 0.00660 -0.00027 -0.01181
O35 0.01387 0.00557 -0.00002
O36 0.00122 -0.00066 0.00227
Mg1 0.00308 0.00651 -0.00019
Mg2 -0.00309 -0.00315 -0.00014
Mg3 0.00223 0.00086 -0.00177
Mg4 -0.00152 -0.00496 0.00007
Mg5 0.00029 -0.00146 0.00015
Mg6 -0.00218 0.00189 -0.00196
Mg7 -0.01457 0.01114 -0.00195
Mg8 -0.00078 -0.00031 -0.00008
Mg9 -0.00042 -0.00257 0.00359
Ga1 0.04520 -0.02186 -0.02851
Ga2 0.02023 -0.00967 -0.00118
Ga3 -0.03604 -0.03915 0.02849
Ga4 0.00536 0.00895 -0.00024
Ga5 -0.01891 -0.05856 0.02910
Ga6 -0.03750 0.02603 -0.02958

B1 moved by 0.00560 0.00323 0.01354; energy -62475.900764
B1 -0.26502 -0.15094 -0.21830
B2 -0.00110 0.00552 -0.00098
B3 -0.00191 -0.00864 -0.00447
B4 -0.00195 0.00002 0.00114
B5 0.00622 0.00438 -0.00058
B6 0.00562 0.00861 0.00481
B7 0.00149 -0.00278 0.00270
B8 -0.00044 -0.00119 0.00090
B9 0.00574 0.00365 -0.00032
B10 -0.00386 -0.01273 -0.00248
B11 0.00227 0.01120 0.00235
B12 0.00226 0.00128 0.00260
O1 -0.00145 -0.00065 0.00002
O2 0.00072 -0.00312 -0.00150
O3 0.09019 -0.00221 0.07424
O4 -0.00020 0.00086 -0.00179
O5 -0.00291 -0.00189 0.00546
O6 0.00621 0.00400 -0.00015
O7 0.02075 0.07980 0.06747
O8 -0.00083 -0.00081 -0.00239
O9 0.00321 0.00042 0.00313
O10 0.00034 0.00069 -0.00031
O11 0.13275 0.05596 0.06534
O12 0.00134 0.00026 -0.00061
O13 0.00343 -0.00510 -0.00262
O14 -0.00078 0.00152 -0.00010
O15 -0.00531 -0.00622 -0.00155
O16 -0.00081 -0.00043 -0.00169
O17 -0.00129 -0.00416 0.00074
O18 -0.00166 0.00104 -0.00136
O19 -0.00560 -0.00271 0.00112
O20 -0.00003 -0.00022 -0.00136
O21 -0.00382 -0.00246 -0.00324
O22 -0.00362 -0.00578 -0.00686
O23 -0.00344 -0.00272 -0.00004
O24 0.00008 0.00000 -0.00146
O25 0.00337 -0.00008 0.00528
O26 0.00434 0.00267 0.00108
O27 -0.00008 0.00387 0.00273
O28 0.00132 -0.00007 -0.00215
O29 -0.00073 0.01033 -0.00403
O30 -0.00191 -0.00375 0.00035
O31 0.00338 -0.00243 0.00006
O32 0.00074 0.00111 -0.00214
O33 0.00025 0.00270 0.00085
O34 -0.00345 0.00124 0.00800
O35 -0.00534 -0.00313 0.00213
O36 -0.00169 -0.00066 -0.00387
Mg1 -0.00233 -0.00169 0.01171
Mg2 0.00188 0.00041 0.00147
Mg3 -0.00101 0.00047 0.00282
Mg4 0.00181 0.00148 0.00159
Mg5 0.00031 0.00058 0.00160
Mg6 0.00225 -0.00067 0.00409
Mg7 0.02019 -0.00311 0.00212
Mg8 0.00047 0.00013 0.00221
Mg9 -0.00154 0.00003 0.00162
Ga1 -0.01413 0.01002 0.00373
Ga2 -0.01413 -0.00412 -0.01218
Ga3 0.00933 0.00655 -0.01409
Ga4 -0.00455 -0.00202 0.01746
Ga5 -0.00506 0.02000 -0.01786
Ga6 0.02976 -0.00432 0.00749

B1 moved by -0.00560 -0.00323 -0.01354; energy -62475.900775
B1 0.25811 0.14949 0.21878
B2 0.00080 -0.00538 0.00145
B3 0.00212 0.00895 0.00439
B4 0.00165 -0.00013 -0.00143
B5 -0.00625 -0.00435 0.00080
B6 -0.00529 -0.00854 -0.00409
B7 -0.00129 0.00293 -0.00271
B8 0.00036 0.00099 -0.00104
B9 -0.00582 -0.00370 0.00056
B10 0.00371 0.01203 0.00310
B11 -0.00208 -0.01161 -0.00229
B12 -0.00183 -0.00098 -0.00284
O1 0.00145 0.00074 -0.00010
O2 -0.00072 0.00333 0.00120
O3 -0.08834 0.00158 -0.07281
O4 0.00021 -0.00080 0.00190
O5 0.00307 0.00202 -0.00547
O6 -0.00638 -0.00405 0.00019
O7 -0.02021 -0.08005 -0.06640
O8 0.00075 0.00071 0.00258
O9 -0.00283 -0.00067 -0.00349
O10 -0.00037 -0.00076 0.00021
O11 -0.12831 -0.05323 -0.06763
O12 -0.00127 -0.00018 0.00081
O13 -0.00355 0.00488 0.00242
O14 0.00090 -0.00182 0.00001
O15 0.00544 0.00645 0.00145
O16 0.00053 0.00054 0.00175
O17 0.00133 0.00456 -0.00097
O18 0.00161 -0.00105 0.00135
O19 0.00560 0.00271 -0.00094
O20 0.00012 0.00014 0.00134
O21 0.00398 0.00226 0.00294
O22 0.00378 0.00585 0.00675
O23 0.00336 0.00245 -0.00007
O24 -0.00023 0.00011 0.00150
O25 -0.00354 -0.00025 -0.00550
O26 -0.00443 -0.00277 -0.00120
O27 0.00003 -0.00377 -0.00284
O28 -0.00125 0.00010 0.00228
O29 0.00043 -0.00960 0.00394
O30 0.00197 0.00406 -0.00047
O31 -0.00337 0.00259 -0.00017
O32 -0.00061 -0.00118 0.00199
O33 0.00020 -0.00269 -0.00125
O34 0.00341 -0.00125 -0.00821
O35 0.00517 0.00318 -0.00194
O36 0.00159 0.00052 0.00389
Mg1 0.00236 0.00180 -0.01175
Mg2 -0.00186 -0.00047 -0.00148
Mg3 0.00072 -0.00061 -0.00277
Mg4 -0.00155 -0.00159 -0.00131
Mg5 -0.00027 -0.00059 -0.00134
Mg6 -0.00241 0.00086 -0.00405
Mg7 -0.02043 0.00326 -0.00215
Mg8 -0.00036 0.00017 -0.00209
Mg9 0.00148 -0.00039 -0.00137
Ga1 0.01394 -0.01008 -0.00339
Ga2 0.01381 0.00396 0.01152
Ga3 -0.00898 -0.00653 0.01323
Ga4 0.00420 0.00206 -0.01727
Ga5 0.00509 -0.02042 0.01828
Ga6 -0.02941 0.00422 -0.00785

B2 moved by 0.01500 0.00000 0.00000; energy -62475.897758
B1 0.01314 0.00287 -0.00710
B2 -0.72764 -0.02537 -0.01760
B3 0.00099 0.00116 0.00240
B4 -0.00048 0.01065 -0.00014
B5 -0.00064 -0.01447 -0.00127
B6 0.01877 -0.00374 0.00017
B7 -0.00118 0.00097 -0.00032
B8 -0.00674 -0.00847 0.00910
B9 -0.00703 0.00835 0.00932
B10 0.01625 0.00253 0.00041
B11 0.00002 -0.00075 -0.00141
B12 0.01331 -0.00313 -0.00971
O1 0.30144 0.12446 0.00120
O2 0.00089 0.00063 0.00198
O3 -0.00246 -0.00534 0.00813
O4 0.00104 0.00419 -0.00071
O5 0.08852 0.01227 -0.00850
O6 -0.00061 -0.00011 -0.00058
O7 -0.00856 0.00275 0.00946
O8 -0.00167 0.00492 0.00991
O9 0.25543 -0.10536 0.01891
O10 0.00087 -0.00105 -0.00259
O11 -0.00777 -0.00168 -0.00125
O12 0.00170 -0.00169 -0.00052
O13 -0.00998 -0.00926 0.00156
O14 -0.00024 -0.00087 -0.00261
O15 -0.00190 0.00509 0.00123
O16 -0.00536 -0.00269 0.00845
O17 0.00452 0.00531 -0.00033
O18 0.00125 0.00013 -0.00032
O19 0.00224 0.01500 -0.01097
O20 -0.00116 -0.00447 0.00041
O21 -0.01480 0.01321 0.00086
O22 -0.00016 0.00097 0.00174
O23 0.00182 0.00263 0.00057
O24 0.01090 -0.00006 -0.00216
O25 -0.01305 0.00535 -0.00158
O26 -0.00049 -0.00025 -0.00043
O27 -0.00495 -0.00770 -0.01136
O28 0.00083 -0.00934 -0.00897
O29 -0.01993 -0.00095 0.00479
O30 -0.00107 -0.00003 -0.00013
O31 0.00070 -0.00426 0.00018
O32 -0.00358 0.00512 -0.01113
O33 -0.00893 -0.00179 -0.00048
O34 -0.00102 -0.00053 -0.00074
O35 0.01567 -0.00117 -0.00042
O36 -0.00763 0.00095 -0.00041
Mg1 -0.00051 -0.00289 -0.00144
Mg2 -0.00253 -0.01951 -0.00287
Mg3 -0.00759 0.00014 0.00004
Mg4 -0.00204 0.00131 -0.00042
Mg5 -0.00346 0.02829 -0.01598
Mg6 0.00089 -0.00079 0.00042
Mg7 -0.00742 0.00014 0.00097
Mg8 0.00235 0.00107 0.00378
Mg9 0.00446 0.00049 0.00073
Ga1 0.00717 -0.00201 0.00060
Ga2 -0.00165 0.02375 -0.00294
Ga3 -0.00621 -0.04559 -0.03177
Ga4 0.05905 0.01203 0.02749
Ga5 0.00233 0.00109 0.00067
Ga6 0.06393 -0.01254 0.03360

B2 moved by -0.01500 0.00000 0.00000; energy -62475.897723
B1 -0.01330 -0.00296 0.00733
B2 0.73506 0.06598 0.01667
B3 -0.00079 -0.00099 -0.00260
B4 0.00010 -0.01076 -0.00024
B5 0.00070 0.01456 0.00154
B6 -0.01877 0.00361 0.00058
B7 0.00145 -0.00085 0.00023
B8 0.00668 0.00828 -0.00926
B9 0.00697 -0.00841 -0.00904
B10 -0.01628 -0.00298 0.00031
B11 0.00013 0.00066 0.00142
B12 -0.01296 0.00346 0.00951
O1 -0.33189 -0.14374 -0.00150
O2 -0.00080 -0.00047 -0.00220
O3 0.00239 0.00522 -0.00794
O4 -0.00103 -0.00413 0.00081
O5 -0.08862 -0.01611 0.00843
O6 0.00053 0.00006 0.00070
O7 0.00877 -0.00257 -0.00967
O8 0.00157 -0.00507 -0.00979
O9 -0.23200 0.08857 -0.01766
O10 -0.00092 0.00099 0.00253
O11 0.00792 0.00198 0.00151
O12 -0.00162 0.00181 0.00081
O13 0.00989 0.00923 -0.00168
O14 0.00033 0.00061 0.00257
O15 0.00201 -0.00488 -0.00133
O16 0.00512 0.00278 -0.00837
O17 -0.00444 -0.00474 0.00005
O18 -0.00131 -0.00012 0.00036
O19 -0.00238 -0.01510 0.01116
O20 0.00127 0.00442 -0.00039
O21 0.01521 -0.01350 -0.00117
O22 0.00026 -0.00109 -0.00192
O23 -0.00194 -0.00281 -0.00079
O24 -0.01108 0.00016 0.00219
O25 0.01279 -0.00576 0.00121
O26 0.00041 0.00023 0.00039
O27 0.00482 0.00782 0.01118
O28 -0.00072 0.00932 0.00912
O29 0.01975 0.00149 -0.00482
O30 0.00110 0.00024 0.00008
O31 -0.00069 0.00432 -0.00031
O32 0.00370 -0.00521 0.01105
O33 0.00944 0.00182 0.00004
O34 0.00094 0.00056 0.00071
O35 -0.01580 0.00124 0.00070
O36 0.00755 -0.00109 0.00042
Mg1 0.00049 0.00298 0.00158
Mg2 0.00276 0.01953 0.00293
Mg3 0.00731 -0.00025 -0.00009
Mg4 0.00232 -0.00141 0.00066
Mg5 0.00345 -0.02850 0.01637
Mg6 -0.00101 0.00094 -0.00036
Mg7 0.00745 -0.00009 -0.00112
Mg8 -0.00223 -0.00076 -0.00370
Mg9 -0.00455 -0.00086 -0.00051
Ga1 -0.00724 0.00186 -0.00065
Ga2 0.00117 -0.02377 0.00275
Ga3 0.00640 0.04524 0.03113
Ga4 -0.05853 -0.01204 -0.02717
Ga5 -0.00237 -0.00122 -0.00059
Ga6 -0.06485 0.01231 -0.03421

B2 moved by 0.00750 0.01299 0.00000; energy -62475.897122
B1 0.01323 -0.00751 0.00114
B2 -0.38818 -0.71661 -0.00319
B3 0.00081 -0.00057 0.00159
B4 0.00922 0.00781 0.01040
B5 -0.01076 -0.00445 -0.00886
B6 0.01242 0.01173 -0.00027
B7 -0.00024 0.00154 -0.00250
B8 -0.00755 0.00450 0.00027
B9 0.00371 0.01433 0.00781
B10 0.00342 0.01682 0.00091
B11 -0.00144 -0.00060 0.00041
B12 0.00511 -0.00776 -0.00981
O1 0.25551 0.20041 -0.00908
O2 0.00141 0.00019 0.00224
O3 -0.01250 0.00971 0.01226
O4 0.00294 -0.00292 -0.00052
O5 0.05105 0.37669 0.00113
O6 -0.00028 0.00108 -0.00216
O7 -0.00180 0.00336 -0.00016
O8 0.00480 0.00888 0.00318
O9 0.03308 0.08702 0.01305
O10 -0.00025 -0.00076 0.00028
O11 -0.00599 0.00076 -0.00137
O12 -0.00015 -0.00532 -0.00934
O13 -0.01771 -0.00213 -0.00251
O14 -0.00079 0.00030 -0.00210
O15 0.00369 -0.00057 -0.00015
O16 -0.00449 -0.00107 0.00817
O17 0.00173 -0.00908 -0.00060
O18 0.00045 -0.00053 0.00216
O19 0.00890 0.01593 -0.00260
O20 -0.00445 -0.00506 -0.00032
O21 -0.00488 0.01054 0.00160
O22 0.00056 0.00109 0.00017
O23 0.00468 -0.00739 0.01119
O24 0.00643 -0.00330 0.00700
O25 -0.00143 -0.00827 0.00045
O26 -0.00007 -0.00117 0.00058
O27 -0.00756 -0.00805 -0.01122
O28 -0.00606 0.00368 -0.00826
O29 -0.00847 -0.00800 0.00188
O30 0.00002 -0.00049 -0.00001
O31 -0.00249 -0.00807 0.00139
O32 0.00125 -0.00044 0.00143
O33 -0.00516 -0.01792 -0.00286
O34 -0.00051 -0.00082 -0.00045
O35 0.00400 -0.00546 -0.00872
O36 -0.00365 0.00238 0.00034
Mg1 -0.00231 -0.00137 0.00079
Mg2 -0.02782 0.00941 0.01588
Mg3 -0.00403 -0.00575 -0.00027
Mg4 0.00048 0.00233 -0.00264
Mg5 0.01246 0.03487 -0.01694
Mg6 0.00129 0.00017 -0.00008
Mg7 -0.00466 -0.00635 -0.00015
Mg8 0.00209 -0.00153 0.00177
Mg9 0.00110 0.00392 0.00008
Ga1 0.00602 0.00521 -0.00026
Ga2 0.04388 0.04947 -0.03537
Ga3 -0.02185 0.00830 -0.00037
Ga4 0.01900 -0.01862 0.00034
Ga5 0.00041 0.00239 0.00004
Ga6 0.04240 -0.02689 0.03310

B2 moved by -0.00750 -0.01299 0.00000; energy -62475.897153
B1 -0.01340 0.00731 -0.00080
B2 0.42208 0.69028 0.00409
B3 -0.00062 0.00074 -0.00178
B4 -0.00948 -0.00795 -0.01067
B5 0.01070 0.00446 0.00912
B6 -0.01238 -0.01186 0.00101
B7 0.00052 -0.00142 0.00239
B8 0.00757 -0.00461 -0.00046
B9 -0.00382 -0.01441 -0.00763
B10 -0.00357 -0.01708 -0.00018
B11 0.00159 0.00052 -0.00040
B12 -0.00473 0.00810 0.00953
O1 -0.28655 -0.21415 0.00891
O2 -0.00132 -0.00005 -0.00245
O3 0.01228 -0.00961 -0.01205
O4 -0.00294 0.00297 0.00062
O5 -0.05142 -0.33848 -0.00125
O6 0.00021 -0.00112 0.00227
O7 0.00208 -0.00319 -0.00016
O8 -0.00486 -0.00897 -0.00302
O9 -0.03503 -0.08561 -0.01365
O10 0.00020 0.00070 -0.00032
O11 0.00614 -0.00043 0.00162
O12 0.00021 0.00539 0.00951
O13 0.01752 0.00217 0.00237
O14 0.00089 -0.00056 0.00206
O15 -0.00357 0.00079 0.00004
O16 0.00425 0.00112 -0.00807
O17 -0.00170 0.00965 0.00032
O18 -0.00052 0.00055 -0.00211
O19 -0.00895 -0.01593 0.00282
O20 0.00454 0.00502 0.00032
O21 0.00527 -0.01074 -0.00190
O22 -0.00047 -0.00121 -0.00035
O23 -0.00474 0.00715 -0.01132
O24 -0.00670 0.00338 -0.00697
O25 0.00121 0.00781 -0.00079
O26 -0.00002 0.00115 -0.00062
O27 0.00747 0.00813 0.01105
O28 0.00608 -0.00353 0.00839
O29 0.00827 0.00842 -0.00191
O30 0.00001 0.00069 -0.00003
O31 0.00248 0.00813 -0.00150
O32 -0.00111 0.00029 -0.00142
O33 0.00578 0.01788 0.00241
O34 0.00043 0.00083 0.00040
O35 -0.00422 0.00551 0.00899
O36 0.00357 -0.00251 -0.00031
Mg1 0.00226 0.00144 -0.00064
Mg2 0.02767 -0.00939 -0.01574
Mg3 0.00375 0.00561 0.00022
Mg4 -0.00020 -0.00242 0.00287
Mg5 -0.01270 -0.03529 0.01756
Mg6 -0.00139 -0.00003 0.00013
Mg7 0.00469 0.00640 0.00000
Mg8 -0.00196 0.00182 -0.00171
Mg9 -0.00121 -0.00425 0.00014
Ga1 -0.00613 -0.00528 0.00020
Ga2 -0.04358 -0.04878 0.03461
Ga3 0.02223 -0.00810 -0.00008
Ga4 -0.01935 0.01832 -0.00047
Ga5 -0.00044 -0.00254 0.00004
Ga6 -0.04282 0.02677 -0.03331

B2 moved by 0.00560 0.00323 0.01354; energy -62475.900549
B1 -0.00084 0.00486 -0.00098
B2 -0.29497 -0.17893 -0.23027
B3 0.00126 0.00132 0.00274
B4 0.00148 0.01081 0.00260
B5 -0.00399 -0.01333 -0.00184
B6 0.00821 0.00169 -0.00037
B7 0.00040 -0.00066 0.00119
B8 0.00280 -0.00396 0.00264
B9 0.00731 0.00858 0.00473
B10 0.00547 0.00489 -0.00004
B11 -0.00171 -0.00027 0.00158
B12 -0.00046 -0.00643 -0.00517
O1 0.15086 0.07467 0.07115
O2 0.00132 0.00015 -0.00085
O3 0.00252 0.00190 0.00429
O4 -0.00002 0.00151 -0.00049
O5 0.02415 0.09139 0.06898
O6 -0.00069 -0.00039 -0.00242
O7 -0.00237 -0.00103 0.00378
O8 0.00561 0.00367 0.00089
O9 0.08490 0.00378 0.07901
O10 -0.00020 0.00023 -0.00243
O11 -0.00120 -0.00047 -0.00030
O12 0.00111 -0.00323 -0.00184
O13 -0.00695 -0.00329 0.00177
O14 -0.00085 -0.00079 -0.00367
O15 -0.00023 0.00303 0.00050
O16 -0.00159 0.00065 0.00477
O17 0.00163 -0.00046 0.00165
O18 0.00021 0.00081 -0.00215
O19 -0.00044 0.01214 -0.00375
O20 -0.00181 -0.00366 -0.00012
O21 -0.00509 0.00620 0.00245
O22 0.00095 0.00017 -0.00215
O23 0.00356 0.00002 0.00442
O24 0.00194 0.00342 -0.00177
O25 -0.00481 0.00043 -0.00047
O26 -0.00029 -0.00014 -0.00177
O27 -0.00504 -0.00256 -0.00386
O28 -0.00420 -0.00464 -0.00573
O29 -0.00699 -0.00219 0.00157
O30 0.00001 -0.00005 -0.00178
O31 -0.00162 -0.00440 0.00060
O32 -0.00213 0.00053 -0.00062
O33 -0.00393 -0.00551 -0.00104
O34 -0.00051 -0.00053 -0.00212
O35 0.00213 -0.00684 -0.00243
O36 -0.00177 0.00103 0.00015
Mg1 -0.00076 0.00032 0.00286
Mg2 -0.00977 0.00486 0.00047
Mg3 -0.00307 -0.00132 0.01206
Mg4 -0.00153 0.00009 0.00231
Mg5 -0.00321 0.01066 -0.01096
Mg6 0.00047 -0.00017 0.00211
Mg7 -0.00283 -0.00138 0.01359
Mg8 0.00238 -0.00071 0.00432
Mg9 0.00127 0.00104 0.00197
Ga1 0.00321 0.00076 0.00279
Ga2 0.00954 0.00596 -0.01465
Ga3 -0.01610 -0.00529 -0.01580
Ga4 0.02960 -0.00504 0.00304
Ga5 0.00057 0.00073 0.00301
Ga6 0.03715 -0.00462 0.01181

B2 moved by -0.00560 -0.00323 -0.01354; energy -62475.900529
B1 0.00068 -0.00505 0.00137
B2 0.30089 0.18310 0.23023
B3 -0.00110 -0.00114 -0.00293
B4 -0.00178 -0.01067 -0.00293
B5 0.00405 0.01369 0.00215
B6 -0.00817 -0.00185 0.00113
B7 -0.00011 0.00077 -0.00130
B8 -0.00277 0.00373 -0.00286
B9 -0.00771 -0.00882 -0.00444
B10 -0.00551 -0.00522 0.00077
B11 0.00188 0.00017 -0.00160
B12 0.00081 0.00664 0.00480
O1 -0.15660 -0.07775 -0.06837
O2 -0.00123 0.00000 0.00063
O3 -0.00279 -0.00198 -0.00421
O4 0.00001 -0.00142 0.00064
O5 -0.02431 -0.09169 -0.07079
O6 0.00063 0.00034 0.00252
O7 0.00261 0.00119 -0.00410
O8 -0.00556 -0.00372 -0.00065
O9 -0.08463 -0.00451 -0.08046
O10 0.00014 -0.00028 0.00238
O11 0.00134 0.00080 0.00049
O12 -0.00099 0.00325 0.00208
O13 0.00693 0.00336 -0.00186
O14 0.00095 0.00053 0.00363
O15 0.00037 -0.00290 -0.00068
O16 0.00132 -0.00056 -0.00456
O17 -0.00155 0.00095 -0.00200
O18 -0.00029 -0.00080 0.00221
O19 0.00050 -0.01239 0.00390
O20 0.00187 0.00352 0.00019
O21 0.00534 -0.00634 -0.00281
O22 -0.00087 -0.00029 0.00199
O23 -0.00373 -0.00027 -0.00465
O24 -0.00213 -0.00323 0.00187
O25 0.00455 -0.00085 0.00010
O26 0.00020 0.00013 0.00173
O27 0.00507 0.00267 0.00370
O28 0.00413 0.00457 0.00586
O29 0.00678 0.00265 -0.00162
O30 0.00001 0.00028 0.00177
O31 0.00169 0.00459 -0.00080
O32 0.00220 -0.00061 0.00058
O33 0.00445 0.00551 0.00056
O34 0.00045 0.00053 0.00210
O35 -0.00215 0.00718 0.00269
O36 0.00166 -0.00114 -0.00006
Mg1 0.00071 -0.00024 -0.00272
Mg2 0.00976 -0.00496 -0.00066
Mg3 0.00270 0.00115 -0.01185
Mg4 0.00179 -0.00017 -0.00211
Mg5 0.00321 -0.01052 0.01107
Mg6 -0.00056 0.00031 -0.00210
Mg7 0.00295 0.00147 -0.01409
Mg8 -0.00221 0.00097 -0.00424
Mg9 -0.00135 -0.00137 -0.00179
Ga1 -0.00335 -0.00088 -0.00280
Ga2 -0.00988 -0.00618 0.01487
Ga3 0.01646 0.00526 0.01580
Ga4 -0.02946 0.00495 -0.00358
Ga5 -0.00062 -0.00089 -0.00290
Ga6 -0.03769 0.00443 -0.01139

B3 moved by 0.01500 0.00000 0.00000; energy -62475.897670
B1 0.01146 -0.00428 -0.00582
B2 0.00075 0.00032 0.00115
B3 -0.74348 0.05411 0.02807
B4 -0.02851 0.00113 -0.00297
B5 -0.00009 0.01217 -0.00079
B6 0.00041 -0.00137 -0.00149
B7 0.01574 0.00744 0.00020
B8 0.00016 0.00000 -0.00023
B9 -0.00643 -0.00545 0.00725
B10 -0.00142 0.00001 0.00038
B11 0.01680 -0.00700 0.00019
B12 0.01108 0.00001 0.00019
O1 0.00012 0.00004 -0.00122
O2 -0.01434 -0.00542 -0.00218
O3 -0.00670 0.00247 -0.00062
O4 -0.00362 0.00025 0.00052
O5 -0.00032 -0.00068 -0.00079
O6 0.23049 0.08884 0.01115
O7 -0.00875 -0.00135 0.00957
O8 -0.00853 -0.00339 -0.00519
O9 -0.00102 0.00027 0.00069
O10 0.00832 -0.01195 -0.00185
O11 -0.00130 0.00422 0.00956
O12 0.00797 0.00217 -0.01205
O13 -0.00009 0.00079 0.00216
O14 0.36051 -0.12452 -0.02361
O15 0.00139 -0.00143 0.00157
O16 -0.00172 0.00038 -0.00155
O17 -0.00053 0.00101 -0.00007
O18 -0.01571 -0.01509 -0.00080
O19 0.00267 -0.01019 -0.00966
O20 0.00912 -0.00623 0.01409
O21 0.00065 0.00025 0.00022
O22 -0.01782 0.00426 -0.00023
O23 -0.00152 -0.00437 0.00097
O24 -0.00014 -0.00244 -0.00040
O25 -0.00001 -0.00061 0.00045
O26 -0.00668 0.00523 0.00025
O27 0.01430 0.00057 0.00171
O28 0.01299 0.00133 0.00394
O29 0.00017 0.00031 0.00183
O30 -0.00841 0.00448 -0.00058
O31 0.00081 0.00304 0.00034
O32 0.00045 0.00212 0.00004
O33 0.00161 -0.00024 -0.00035
O34 0.09097 -0.02731 -0.00740
O35 -0.00277 0.00462 -0.00753
O36 -0.00816 0.00481 0.00729
Mg1 0.03525 -0.00696 0.01658
Mg2 0.00204 0.00015 0.00255
Mg3 -0.00241 0.01776 0.01775
Mg4 -0.00337 0.02132 -0.00202
Mg5 -0.00029 0.00257 -0.00144
Mg6 0.02913 0.00693 -0.02104
Mg7 0.03402 0.00671 0.02365
Mg8 -0.00424 -0.03072 -0.01392
Mg9 0.00176 -0.01033 0.00339
Ga1 -0.00161 0.04087 -0.03231
Ga2 0.00032 -0.00072 -0.00118
Ga3 0.00708 0.00163 -0.00164
Ga4 -0.00085 -0.00201 -0.00427
Ga5 0.00143 -0.01941 -0.00225
Ga6 -0.00906 -0.00113 -0.00032

B3 moved by -0.01500 0.00000 0.00000; energy -62475.897746
B1 -0.01164 0.00420 0.00617
B2 -0.00103 -0.00031 -0.00058
B3 0.72794 -0.01659 -0.02309
B4 0.02821 -0.00125 0.00303
B5 -0.00006 -0.01209 0.00099
B6 -0.00035 0.00124 0.00223
B7 -0.01540 -0.00731 -0.00029
B8 -0.00021 -0.00017 0.00008
B9 0.00631 0.00539 -0.00701
B10 0.00138 -0.00035 0.00035
B11 -0.01666 0.00677 -0.00019
B12 -0.01070 0.00026 -0.00043
O1 -0.00010 0.00008 0.00109
O2 0.01437 0.00546 0.00196
O3 0.00652 -0.00249 0.00076
O4 0.00362 -0.00019 -0.00038
O5 0.00051 0.00084 0.00062
O6 -0.25039 -0.10556 -0.01217
O7 0.00895 0.00154 -0.00978
O8 0.00848 0.00333 0.00536
O9 0.00129 -0.00054 -0.00115
O10 -0.00837 0.01198 0.00178
O11 0.00136 -0.00400 -0.00935
O12 -0.00799 -0.00215 0.01225
O13 -0.00001 -0.00077 -0.00230
O14 -0.32560 0.10635 0.01955
O15 -0.00119 0.00171 -0.00157
O16 0.00147 -0.00023 0.00159
O17 0.00062 -0.00049 -0.00023
O18 0.01549 0.01494 0.00085
O19 -0.00264 0.01011 0.00973
O20 -0.00894 0.00611 -0.01400
O21 -0.00037 -0.00043 -0.00054
O22 0.01801 -0.00424 0.00007
O23 0.00148 0.00412 -0.00108
O24 0.00000 0.00254 0.00047
O25 -0.00026 0.00026 -0.00080
O26 0.00652 -0.00532 -0.00033
O27 -0.01439 -0.00047 -0.00187
O28 -0.01291 -0.00132 -0.00373
O29 -0.00038 0.00013 -0.00186
O30 0.00837 -0.00410 0.00051
O31 -0.00081 -0.00299 -0.00048
O32 -0.00036 -0.00222 -0.00016
O33 -0.00114 0.00016 -0.00012
O34 -0.09059 0.02522 0.00743
O35 0.00266 -0.00451 0.00773
O36 0.00807 -0.00494 -0.00727
Mg1 -0.03574 0.00700 -0.01676
Mg2 -0.00206 -0.00023 -0.00253
Mg3 0.00204 -0.01796 -0.01780
Mg4 0.00338 -0.02131 0.00221
Mg5 0.00030 -0.00258 0.00171
Mg6 -0.02894 -0.00685 0.02077
Mg7 -0.03358 -0.00668 -0.02352
Mg8 0.00443 0.03085 0.01387
Mg9 -0.00164 0.00997 -0.00310
Ga1 0.00146 -0.04115 0.03243
Ga2 -0.00036 0.00067 0.00101
Ga3 -0.00698 -0.00180 0.00117
Ga4 0.00066 0.00213 0.00412
Ga5 -0.00106 0.01926 0.00224
Ga6 0.00899 0.00098 0.00025

B3 moved by 0.00750 0.01299 0.00000; energy -62475.898250
B1 -0.00014 -0.01112 -0.00674
B2 0.00124 -0.00103 0.00179
B3 -0.31858 -0.57996 0.00638
B4 -0.01266 -0.01972 -0.00035
B5 0.01031 0.00981 0.00589
B6 -0.00121 -0.00078 0.00011
B7 0.00131 0.01871 0.00044
B8 -0.00014 0.00063 -0.00016
B9 -0.01113 0.00710 0.00094
B10 0.00020 0.00074 -0.00109
B11 0.01547 0.01048 -0.00020
B12 0.00573 0.00958 -0.00001
O1 0.00006 0.00091 -0.00032
O2 -0.01479 -0.01412 -0.00217
O3 -0.00180 0.00299 0.00000
O4 -0.00124 0.00122 0.00027
O5 -0.00087 0.00063 -0.00163
O6 0.19699 0.17525 0.00750
O7 -0.00820 0.00110 0.01130
O8 -0.00824 -0.00508 -0.00659
O9 -0.00090 0.00001 0.00011
O10 0.00671 -0.02288 -0.00070
O11 0.00756 0.01374 -0.00299
O12 0.00638 0.01233 -0.00015
O13 0.00114 0.00140 -0.00003
O14 0.07318 0.06335 -0.00140
O15 -0.00298 -0.00910 -0.00939
O16 -0.00156 -0.00928 0.00521
O17 0.00036 -0.00011 -0.00026
O18 -0.00874 -0.00513 0.00020
O19 -0.00340 -0.00072 -0.01077
O20 0.00118 0.00635 0.01094
O21 0.00093 0.00007 -0.00176
O22 -0.00874 -0.00522 -0.00010
O23 -0.00562 -0.00569 0.00143
O24 -0.00180 -0.00307 -0.00051
O25 -0.00097 -0.00149 -0.00035
O26 0.01618 -0.00107 0.00094
O27 0.01228 -0.00324 0.01179
O28 0.00807 0.00374 -0.00985
O29 -0.00010 0.00056 0.00139
O30 -0.00334 -0.01544 0.00185
O31 0.00312 -0.00376 -0.00115
O32 0.00186 -0.00156 0.00065
O33 0.00055 -0.00087 0.00109
O34 0.02828 0.26812 -0.01472
O35 0.00298 -0.00021 -0.00100
O36 -0.00092 -0.00106 0.00149
Mg1 0.02047 -0.01982 0.01406
Mg2 0.00049 -0.00104 0.00197
Mg3 0.00656 0.02456 0.02107
Mg4 0.02398 0.02814 -0.01648
Mg5 0.00081 0.00200 -0.00275
Mg6 0.00967 -0.00385 -0.00245
Mg7 0.01276 -0.00615 0.00347
Mg8 -0.01821 0.00792 0.00321
Mg9 -0.01639 0.00853 -0.01791
Ga1 0.01564 0.05237 -0.03672
Ga2 0.00057 0.00010 -0.00014
Ga3 0.00261 0.00794 -0.00023
Ga4 -0.00320 0.00128 0.00136
Ga5 -0.03600 0.02063 0.03351
Ga6 -0.00372 -0.00975 0.00059

B3 moved by -0.00750 -0.01299 0.00000; energy -62475.898186
B1 -0.00001 0.01110 0.00702
B2 -0.00151 0.00104 -0.00123
B3 0.35570 0.57269 -0.00428
B4 0.01241 0.01958 0.00040
B5 -0.01037 -0.00976 -0.00560
B6 0.00126 0.00063 0.00065
B7 -0.00103 -0.01864 -0.00052
B8 0.00010 -0.00085 0.00001
B9 0.01115 -0.00711 -0.00073
B10 -0.00024 -0.00107 0.00182
B11 -0.01545 -0.01052 0.00019
B12 -0.00543 -0.00923 -0.00024
O1 -0.00005 -0.00079 0.00019
O2 0.01488 0.01406 0.00195
O3 0.00162 -0.00301 0.00017
O4 0.00125 -0.00112 -0.00015
O5 0.00105 -0.00047 0.00146
O6 -0.22506 -0.19368 -0.00882
O7 0.00842 -0.00097 -0.01151
O8 0.00823 0.00499 0.00676
O9 0.00117 -0.00028 -0.00056
O10 -0.00681 0.02299 0.00063
O11 -0.00746 -0.01346 0.00321
O12 -0.00638 -0.01225 0.00040
O13 -0.00124 -0.00138 -0.00010
O14 -0.07619 -0.06285 0.00162
O15 0.00317 0.00930 0.00928
O16 0.00132 0.00934 -0.00512
O17 -0.00026 0.00062 -0.00004
O18 0.00862 0.00519 -0.00015
O19 0.00333 0.00080 0.01084
O20 -0.00111 -0.00629 -0.01092
O21 -0.00064 -0.00026 0.00143
O22 0.00900 0.00511 -0.00007
O23 0.00556 0.00545 -0.00156
O24 0.00163 0.00320 0.00059
O25 0.00069 0.00114 -0.00002
O26 -0.01620 0.00099 -0.00102
O27 -0.01251 0.00334 -0.01198
O28 -0.00812 -0.00375 0.01000
O29 -0.00010 -0.00012 -0.00142
O30 0.00333 0.01576 -0.00190
O31 -0.00313 0.00382 0.00100
O32 -0.00177 0.00146 -0.00076
O33 -0.00008 0.00079 -0.00157
O34 -0.03336 -0.24304 0.01353
O35 -0.00309 0.00023 0.00129
O36 0.00089 0.00086 -0.00153
Mg1 -0.02065 0.01995 -0.01403
Mg2 -0.00051 0.00097 -0.00194
Mg3 -0.00702 -0.02491 -0.02131
Mg4 -0.02350 -0.02783 0.01636
Mg5 -0.00079 -0.00204 0.00301
Mg6 -0.00992 0.00380 0.00253
Mg7 -0.01285 0.00597 -0.00375
Mg8 0.01855 -0.00740 -0.00315
Mg9 0.01627 -0.00877 0.01804
Ga1 -0.01607 -0.05298 0.03716
Ga2 -0.00059 -0.00018 -0.00003
Ga3 -0.00256 -0.00804 -0.00022
Ga4 0.00302 -0.00113 -0.00148
Ga5 0.03584 -0.02059 -0.03324
Ga6 0.00363 0.00960 -0.00065

B3 moved by 0.00560 0.00323 0.01354; energy -62475.900757
B1 -0.00609 -0.00969 -0.00252
B2 0.00269 0.00025 0.00268
B3 -0.23971 -0.13930 -0.23116
B4 -0.01129 -0.00227 0.02663
B5 0.00232 0.01733 0.00128
B6 -0.00230 0.00081 0.00169
B7 0.00396 0.00641 -0.00093
B8 0.00000 -0.00019 0.00022
B9 0.00426 -0.00397 0.00237
B10 -0.00065 -0.00154 0.00171
B11 0.00758 0.00114 -0.00107
B12 0.00399 0.00246 0.00098
O1 -0.00167 0.00060 -0.00286
O2 -0.00779 -0.00559 -0.00142
O3 0.00075 0.00122 0.00009
O4 -0.00196 0.00060 0.00015
O5 -0.00106 -0.00071 -0.00385
O6 0.11694 0.06590 0.08310
O7 -0.00367 0.00267 0.00692
O8 -0.00466 -0.00284 -0.00258
O9 -0.00141 -0.00058 -0.00196
O10 0.00363 -0.00945 0.00159
O11 0.00891 0.00314 -0.00133
O12 -0.00106 0.00475 -0.00649
O13 0.00149 0.00062 -0.00282
O14 0.08079 0.00028 0.06834
O15 0.00205 -0.00489 -0.00024
O16 -0.00106 -0.00133 0.00131
O17 0.00081 0.00011 -0.00202
O18 -0.00514 -0.00409 0.00219
O19 -0.00385 -0.01063 -0.00955
O20 0.00600 0.00270 0.00335
O21 0.00137 -0.00158 -0.00314
O22 -0.00547 -0.00059 0.00012
O23 -0.00337 -0.00487 0.00124
O24 -0.00019 -0.00064 -0.00029
O25 -0.00041 0.00000 -0.00178
O26 0.00186 0.00120 0.00254
O27 0.00389 0.00602 0.00100
O28 0.00725 -0.00378 -0.00458
O29 0.00117 0.00116 -0.00163
O30 -0.00274 -0.00226 0.00006
O31 0.00004 0.00169 0.00029
O32 0.00091 -0.00034 -0.00017
O33 0.00052 0.00062 -0.00315
O34 0.02354 0.04913 0.07109
O35 -0.00298 0.00099 -0.00174
O36 -0.00110 0.00052 0.00203
Mg1 0.02128 -0.00444 0.00490
Mg2 0.00345 0.00127 0.00570
Mg3 0.00612 0.01466 0.00844
Mg4 0.00337 0.00428 -0.00730
Mg5 -0.00010 -0.00187 0.00329
Mg6 0.00267 0.00285 -0.00606
Mg7 0.01912 -0.00293 0.00173
Mg8 -0.01057 0.00136 -0.00367
Mg9 -0.00268 -0.00748 -0.00538
Ga1 -0.00604 0.01793 -0.02521
Ga2 0.00049 0.00001 0.00364
Ga3 0.00272 0.00259 0.00248
Ga4 -0.00458 0.00228 0.00569
Ga5 -0.00886 0.01159 -0.00051
Ga6 -0.00340 -0.00333 0.01649

B3 moved by -0.00560 -0.00323 -0.01354; energy -62475.900735
B1 0.00583 0.00943 0.00271
B2 -0.00294 -0.00030 -0.00209
B3 0.24760 0.14504 0.23156
B4 0.01144 0.00220 -0.02728
B5 -0.00241 -0.01672 -0.00113
B6 0.00234 -0.00092 -0.00094
B7 -0.00367 -0.00631 0.00080
B8 -0.00008 0.00000 -0.00032
B9 -0.00414 0.00383 -0.00220
B10 0.00058 0.00124 -0.00099
B11 -0.00747 -0.00125 0.00105
B12 -0.00367 -0.00219 -0.00118
O1 0.00168 -0.00045 0.00268
O2 0.00782 0.00561 0.00119
O3 -0.00090 -0.00121 0.00015
O4 0.00203 -0.00052 -0.00011
O5 0.00122 0.00089 0.00368
O6 -0.12271 -0.07031 -0.08095
O7 0.00383 -0.00248 -0.00699
O8 0.00469 0.00281 0.00269
O9 0.00166 0.00035 0.00153
O10 -0.00368 0.00931 -0.00163
O11 -0.00858 -0.00288 0.00163
O12 0.00115 -0.00473 0.00673
O13 -0.00160 -0.00061 0.00269
O14 -0.08238 -0.00024 -0.06972
O15 -0.00176 0.00499 0.00023
O16 0.00081 0.00145 -0.00134
O17 -0.00071 0.00039 0.00172
O18 0.00513 0.00417 -0.00210
O19 0.00363 0.01020 0.00944
O20 -0.00604 -0.00281 -0.00352
O21 -0.00104 0.00138 0.00277
O22 0.00568 0.00049 -0.00029
O23 0.00322 0.00447 -0.00125
O24 0.00005 0.00075 0.00028
O25 0.00016 -0.00038 0.00144
O26 -0.00207 -0.00120 -0.00262
O27 -0.00405 -0.00568 -0.00112
O28 -0.00734 0.00388 0.00465
O29 -0.00135 -0.00073 0.00157
O30 0.00273 0.00261 -0.00009
O31 -0.00009 -0.00157 -0.00034
O32 -0.00082 0.00026 -0.00004
O33 -0.00006 -0.00071 0.00268
O34 -0.02384 -0.05038 -0.07183
O35 0.00281 -0.00091 0.00202
O36 0.00102 -0.00069 -0.00213
Mg1 -0.02157 0.00449 -0.00448
Mg2 -0.00359 -0.00138 -0.00569
Mg3 -0.00654 -0.01498 -0.00825
Mg4 -0.00330 -0.00452 0.00773
Mg5 0.00013 0.00189 -0.00298
Mg6 -0.00291 -0.00282 0.00640
Mg7 -0.01884 0.00283 -0.00224
Mg8 0.01081 -0.00089 0.00405
Mg9 0.00273 0.00727 0.00592
Ga1 0.00586 -0.01781 0.02465
Ga2 -0.00047 -0.00006 -0.00390
Ga3 -0.00261 -0.00268 -0.00301
Ga4 0.00450 -0.00222 -0.00581
Ga5 0.00895 -0.01178 0.00000
Ga6 0.00318 0.00310 -0.01618

B4 moved by 0.01500 0.00000 0.00000; energy -62475.897505
B1 0.00005 -0.00165 -0.00152
B2 -0.00038 0.01094 -0.00039
B3 -0.02825 0.00197 -0.00160
B4 -0.76045 -0.03625 0.00825
B5 0.00084 0.00059 0.00116
B6 0.01173 -0.00221 -0.00589
B7 0.01145 0.00087 0.00024
B8 0.01568 -0.00595 -0.00028
B9 -0.00159 0.00009 0.00073
B10 -0.00437 -0.00650 0.00631
B11 0.00057 -0.00025 -0.00013
B12 0.01618 0.00598 0.00042
O1 -0.00162 -0.00369 0.00074
O2 -0.00050 -0.00227 -0.00078
O3 0.00047 0.00030 0.00024
O4 -0.01859 0.00363 0.00027
O5 0.00290 -0.00901 -0.00958
O6 0.00759 -0.00668 0.01333
O7 -0.00061 0.00091 0.00007
O8 -0.01590 -0.01467 -0.00058
O9 0.00134 -0.00134 0.00128
O10 -0.00109 -0.00031 -0.00164
O11 0.00019 0.00113 0.00177
O12 0.31085 -0.09500 -0.01491
O13 -0.00152 0.00378 0.00975
O14 0.00779 0.00311 -0.01413
O15 -0.00106 0.00019 0.00039
O16 0.00583 -0.00959 0.00029
O17 -0.00643 -0.00213 0.00662
O18 -0.00947 -0.00410 -0.00583
O19 -0.00036 -0.00085 -0.00106
O20 0.29815 0.14730 0.01297
O21 -0.00600 0.00172 -0.00088
O22 -0.00386 0.00045 0.00027
O23 -0.00011 -0.00028 -0.00149
O24 -0.01183 -0.00367 -0.00030
O25 -0.00336 0.00394 -0.00712
O26 -0.00819 0.00458 0.00713
O27 0.00194 0.00003 -0.00029
O28 0.09168 -0.01796 -0.00713
O29 0.00031 0.00373 0.00052
O30 0.00034 0.00213 -0.00002
O31 0.00045 0.00001 0.00127
O32 -0.00751 0.00407 -0.00020
O33 0.00956 0.00056 -0.00150
O34 0.01444 0.00026 0.00199
O35 0.00008 -0.00018 0.00019
O36 -0.00783 0.00681 0.00093
Mg1 0.02871 0.00670 -0.02066
Mg2 0.03227 0.00642 0.02262
Mg3 -0.00308 0.02221 -0.00290
Mg4 -0.00103 0.02150 0.01863
Mg5 -0.00142 0.02381 -0.01912
Mg6 0.04018 -0.00731 0.01749
Mg7 0.00248 0.00016 0.00330
Mg8 0.00175 -0.01170 0.00333
Mg9 -0.00596 -0.02971 -0.01343
Ga1 -0.00032 0.00406 -0.00191
Ga2 -0.00946 0.00010 0.00002
Ga3 0.00647 0.00128 -0.00080
Ga4 0.00051 -0.01948 -0.00328
Ga5 -0.00130 -0.00143 -0.00301
Ga6 0.00068 -0.00116 -0.00023

B4 moved by -0.01500 0.00000 0.00000; energy -62475.897446
B1 -0.00024 0.00156 0.00182
B2 0.00019 -0.01097 0.00099
B3 0.02847 -0.00182 0.00103
B4 0.77283 -0.00263 -0.01452
B5 -0.00089 -0.00058 -0.00093
B6 -0.01168 0.00207 0.00658
B7 -0.01118 -0.00070 -0.00034
B8 -0.01575 0.00588 0.00014
B9 0.00152 -0.00014 -0.00048
B10 0.00438 0.00616 -0.00558
B11 -0.00044 0.00014 0.00016
B12 -0.01586 -0.00567 -0.00069
O1 0.00161 0.00381 -0.00086
O2 0.00058 0.00243 0.00055
O3 -0.00063 -0.00032 -0.00007
O4 0.01849 -0.00367 -0.00019
O5 -0.00279 0.00924 0.00948
O6 -0.00776 0.00668 -0.01326
O7 0.00082 -0.00076 -0.00029
O8 0.01600 0.01473 0.00075
O9 -0.00112 0.00101 -0.00184
O10 0.00102 0.00019 0.00166
O11 -0.00006 -0.00082 -0.00152
O12 -0.34500 0.11174 0.01872
O13 0.00149 -0.00368 -0.00985
O14 -0.00760 -0.00332 0.01409
O15 0.00120 0.00002 -0.00050
O16 -0.00608 0.00960 -0.00019
O17 0.00652 0.00262 -0.00690
O18 0.00941 0.00409 0.00588
O19 0.00030 0.00087 0.00121
O20 -0.27579 -0.12792 -0.01073
O21 0.00631 -0.00190 0.00059
O22 0.00397 -0.00056 -0.00048
O23 0.00003 0.00003 0.00139
O24 0.01171 0.00384 0.00034
O25 0.00307 -0.00434 0.00678
O26 0.00811 -0.00461 -0.00717
O27 -0.00206 0.00009 0.00015
O28 -0.09202 0.02010 0.00726
O29 -0.00051 -0.00326 -0.00054
O30 -0.00029 -0.00192 -0.00005
O31 -0.00045 0.00006 -0.00140
O32 0.00771 -0.00433 0.00008
O33 -0.00913 -0.00060 0.00102
O34 -0.01457 -0.00020 -0.00210
O35 -0.00021 0.00023 0.00002
O36 0.00780 -0.00689 -0.00087
Mg1 -0.02907 -0.00657 0.02110
Mg2 -0.03268 -0.00647 -0.02294
Mg3 0.00304 -0.02245 0.00297
Mg4 0.00139 -0.02150 -0.01831
Mg5 0.00146 -0.02375 0.01929
Mg6 -0.03983 0.00749 -0.01709
Mg7 -0.00246 -0.00012 -0.00353
Mg8 -0.00182 0.01202 -0.00330
Mg9 0.00584 0.02952 0.01377
Ga1 0.00027 -0.00417 0.00185
Ga2 0.00942 -0.00016 -0.00013
Ga3 -0.00639 -0.00134 0.00034
Ga4 -0.00110 0.01962 0.00323
Ga5 0.00126 0.00129 0.00311
Ga6 -0.00074 0.00100 0.00022

B4 moved by 0.00750 0.01299 0.00000; energy -62475.897747
B1 -0.00154 -0.00096 0.00004
B2 0.00900 0.00801 0.00578
B3 -0.01305 -0.01920 0.00131
B4 -0.41792 -0.60501 -0.01548
B5 0.00141 -0.00067 0.00187
B6 0.00094 -0.00850 -0.00669
B7 0.00628 0.00958 0.00028
B8 0.01401 0.01152 -0.00059
B9 0.00005 0.00099 -0.00075
B10 -0.00915 0.00517 0.00107
B11 0.00041 0.00028 0.00021
B12 0.00198 0.01750 -0.00022
O1 -0.00528 -0.00432 0.00075
O2 -0.00218 -0.00274 -0.00091
O3 0.00080 0.00012 -0.00174
O4 -0.00929 -0.00591 0.00052
O5 -0.00255 0.00026 -0.01054
O6 0.00137 0.00500 0.01039
O7 0.00032 -0.00019 -0.00027
O8 -0.00881 -0.00475 0.00079
O9 -0.00267 -0.00851 -0.00948
O10 -0.00146 -0.00843 0.00524
O11 0.00137 0.00177 -0.00042
O12 0.07912 0.06328 -0.00049
O13 0.00684 0.01267 -0.00213
O14 0.00638 0.01351 -0.00340
O15 -0.00098 -0.00013 -0.00031
O16 0.00540 -0.02166 0.00052
O17 -0.00523 0.00039 0.00786
O18 -0.00918 -0.00572 -0.00716
O19 -0.00094 0.00046 -0.00200
O20 0.28045 0.24274 0.01504
O21 -0.00145 0.00222 -0.00030
O22 -0.00156 0.00145 -0.00007
O23 -0.00020 0.00024 -0.00033
O24 -0.01251 -0.01371 0.00003
O25 0.00211 -0.00041 -0.00142
O26 -0.00117 -0.00106 0.00161
O27 0.00071 -0.00056 0.00087
O28 0.03845 0.23745 -0.00871
O29 0.00250 -0.00262 -0.00102
O30 0.00178 -0.00136 0.00044
O31 0.00013 0.00012 0.00092
O32 -0.00205 -0.01586 0.00228
O33 0.00922 -0.00221 0.00900
O34 0.00932 0.00256 -0.01153
O35 -0.00091 -0.00107 -0.00066
O36 0.01470 0.00092 0.00180
Mg1 0.00988 -0.00350 -0.00297
Mg2 0.01235 -0.00549 0.00302
Mg3 0.02433 0.02786 -0.01656
Mg4 0.00843 0.02913 0.02205
Mg5 0.01056 0.03259 -0.02399
Mg6 0.02458 -0.01971 0.01425
Mg7 0.00093 -0.00105 0.00291
Mg8 -0.01673 0.00732 -0.01785
Mg9 -0.02034 0.00870 0.00305
Ga1 0.00133 0.00280 -0.00355
Ga2 -0.00408 -0.00859 0.00098
Ga3 0.00213 0.00731 0.00098
Ga4 -0.03580 0.01859 0.03194
Ga5 -0.00357 0.00184 0.00270
Ga6 0.00109 -0.00045 0.00097

B4 moved by -0.00750 -0.01299 0.00000; energy -62475.897829
B1 0.00137 0.00088 0.00024
B2 -0.00926 -0.00800 -0.00527
B3 0.01323 0.01939 -0.00189
B4 0.37767 0.61005 0.01180
B5 -0.00147 0.00069 -0.00164
B6 -0.00091 0.00830 0.00745
B7 -0.00594 -0.00949 -0.00038
B8 -0.01394 -0.01178 0.00046
B9 -0.00012 -0.00104 0.00100
B10 0.00904 -0.00555 -0.00031
B11 -0.00030 -0.00035 -0.00018
B12 -0.00160 -0.01711 -0.00005
O1 0.00529 0.00442 -0.00085
O2 0.00228 0.00287 0.00067
O3 -0.00096 -0.00014 0.00192
O4 0.00914 0.00599 -0.00042
O5 0.00274 -0.00018 0.01043
O6 -0.00145 -0.00517 -0.01025
O7 -0.00011 0.00034 0.00006
O8 0.00881 0.00460 -0.00062
O9 0.00291 0.00825 0.00902
O10 0.00138 0.00840 -0.00528
O11 -0.00123 -0.00148 0.00066
O12 -0.07639 -0.06379 0.00048
O13 -0.00691 -0.01263 0.00202
O14 -0.00622 -0.01375 0.00329
O15 0.00112 0.00034 0.00019
O16 -0.00558 0.02154 -0.00043
O17 0.00530 0.00015 -0.00814
O18 0.00908 0.00574 0.00722
O19 0.00089 -0.00045 0.00216
O20 -0.24805 -0.22198 -0.01214
O21 0.00175 -0.00241 -0.00002
O22 0.00165 -0.00159 -0.00012
O23 0.00013 -0.00049 0.00023
O24 0.01228 0.01397 0.00000
O25 -0.00241 0.00009 0.00099
O26 0.00103 0.00109 -0.00159
O27 -0.00082 0.00067 -0.00100
O28 -0.03406 -0.26259 0.00943
O29 -0.00268 0.00308 0.00101
O30 -0.00173 0.00158 -0.00051
O31 -0.00012 -0.00004 -0.00105
O32 0.00221 0.01565 -0.00240
O33 -0.00865 0.00216 -0.00943
O34 -0.00931 -0.00248 0.01148
O35 0.00079 0.00114 0.00088
O36 -0.01485 -0.00101 -0.00174
Mg1 -0.00980 0.00375 0.00307
Mg2 -0.01225 0.00562 -0.00294
Mg3 -0.02484 -0.02841 0.01692
Mg4 -0.00796 -0.02897 -0.02150
Mg5 -0.01033 -0.03228 0.02390
Mg6 -0.02453 0.01979 -0.01407
Mg7 -0.00091 0.00109 -0.00315
Mg8 0.01691 -0.00710 0.01801
Mg9 0.02004 -0.00926 -0.00280
Ga1 -0.00139 -0.00288 0.00350
Ga2 0.00405 0.00852 -0.00110
Ga3 -0.00200 -0.00743 -0.00144
Ga4 0.03571 -0.01863 -0.03225
Ga5 0.00351 -0.00200 -0.00262
Ga6 -0.00117 0.00032 -0.00099

B4 moved by 0.00560 0.00323 0.01354; energy -62475.900487
B1 -0.00234 0.00089 0.00140
B2 0.00212 0.01541 0.00166
B3 -0.01315 -0.00311 0.02795
B4 -0.28379 -0.17854 -0.24501
B5 0.00237 0.00041 0.00257
B6 -0.00482 -0.00767 -0.00254
B7 0.00446 0.00285 0.00105
B8 0.00710 0.00211 -0.00118
B9 -0.00052 -0.00165 0.00194
B10 0.00492 -0.00508 0.00184
B11 0.00047 -0.00027 0.00032
B12 0.00441 0.00627 -0.00094
O1 -0.00351 -0.00433 0.00055
O2 -0.00048 -0.00057 -0.00074
O3 0.00120 -0.00156 -0.00288
O4 -0.00617 -0.00101 0.00031
O5 -0.00323 -0.00905 -0.00965
O6 0.00572 0.00335 0.00309
O7 0.00108 -0.00016 -0.00222
O8 -0.00562 -0.00419 0.00210
O9 0.00176 -0.00450 -0.00054
O10 -0.00088 -0.00143 0.00129
O11 0.00161 0.00092 -0.00272
O12 0.08350 0.00061 0.07265
O13 0.00792 0.00294 -0.00098
O14 -0.00054 0.00494 -0.00738
O15 -0.00127 -0.00062 -0.00210
O16 0.00274 -0.00889 0.00223
O17 -0.00152 0.00218 0.00384
O18 -0.00528 -0.00325 -0.00298
O19 -0.00107 -0.00079 -0.00385
O20 0.15514 0.10278 0.08010
O21 0.00084 0.00071 -0.00019
O22 -0.00222 0.00068 -0.00001
O23 -0.00151 0.00049 -0.00293
O24 -0.00646 -0.00509 0.00007
O25 -0.00344 0.00070 -0.00191
O26 -0.00135 0.00064 0.00219
O27 0.00013 0.00088 -0.00323
O28 0.02511 0.05713 0.07453
O29 -0.00016 0.00223 0.00033
O30 0.00079 -0.00024 -0.00015
O31 0.00128 0.00091 -0.00184
O32 -0.00210 -0.00299 0.00000
O33 0.00058 0.00557 -0.00231
O34 0.00817 -0.00375 -0.00507
O35 -0.00049 0.00042 -0.00190
O36 0.00151 0.00214 0.00296
Mg1 0.00328 0.00258 -0.00595
Mg2 0.01833 -0.00280 0.00180
Mg3 0.00373 0.00528 -0.00776
Mg4 0.00716 0.01775 0.00984
Mg5 -0.00378 0.00856 -0.01443
Mg6 0.02450 -0.00525 0.00580
Mg7 0.00374 0.00127 0.00585
Mg8 -0.00306 -0.00819 -0.00568
Mg9 -0.01175 0.00139 -0.00387
Ga1 -0.00012 -0.00281 0.00470
Ga2 -0.00372 -0.00245 0.01619
Ga3 0.00220 0.00197 0.00327
Ga4 -0.00928 0.01107 0.00011
Ga5 -0.00483 0.00248 0.00610
Ga6 0.00067 -0.00028 0.00424

B4 moved by -0.00560 -0.00323 -0.01354; energy -62475.900518
B1 0.00218 -0.00101 -0.00113
B2 -0.00236 -0.01594 -0.00101
B3 0.01292 0.00320 -0.02778
B4 0.27463 0.17195 0.24452
B5 -0.00244 -0.00033 -0.00236
B6 0.00494 0.00768 0.00339
B7 -0.00413 -0.00271 -0.00120
B8 -0.00714 -0.00230 0.00107
B9 0.00047 0.00156 -0.00168
B10 -0.00514 0.00485 -0.00105
B11 -0.00031 0.00019 -0.00036
B12 -0.00405 -0.00593 0.00072
O1 0.00360 0.00458 -0.00075
O2 0.00056 0.00072 0.00060
O3 -0.00139 0.00156 0.00310
O4 0.00608 0.00108 -0.00022
O5 0.00357 0.00959 0.00974
O6 -0.00570 -0.00336 -0.00278
O7 -0.00086 0.00033 0.00201
O8 0.00552 0.00404 -0.00198
O9 -0.00162 0.00434 -0.00001
O10 0.00081 0.00135 -0.00121
O11 -0.00147 -0.00061 0.00296
O12 -0.08213 -0.00068 -0.07112
O13 -0.00820 -0.00288 0.00078
O14 0.00059 -0.00516 0.00731
O15 0.00144 0.00080 0.00196
O16 -0.00299 0.00904 -0.00212
O17 0.00165 -0.00169 -0.00425
O18 0.00514 0.00321 0.00310
O19 0.00105 0.00077 0.00400
O20 -0.14773 -0.09733 -0.08249
O21 -0.00056 -0.00093 -0.00020
O22 0.00226 -0.00080 -0.00009
O23 0.00145 -0.00077 0.00289
O24 0.00634 0.00530 0.00000
O25 0.00322 -0.00107 0.00149
O26 0.00126 -0.00063 -0.00210
O27 -0.00024 -0.00075 0.00309
O28 -0.02481 -0.05622 -0.07356
O29 0.00000 -0.00183 -0.00043
O30 -0.00075 0.00043 0.00017
O31 -0.00130 -0.00082 0.00174
O32 0.00227 0.00276 -0.00016
O33 -0.00004 -0.00584 0.00184
O34 -0.00813 0.00372 0.00511
O35 0.00035 -0.00033 0.00209
O36 -0.00148 -0.00231 -0.00291
Mg1 -0.00320 -0.00241 0.00581
Mg2 -0.01861 0.00285 -0.00152
Mg3 -0.00383 -0.00525 0.00761
Mg4 -0.00676 -0.01765 -0.00980
Mg5 0.00385 -0.00873 0.01501
Mg6 -0.02439 0.00543 -0.00604
Mg7 -0.00359 -0.00119 -0.00607
Mg8 0.00307 0.00837 0.00545
Mg9 0.01159 -0.00190 0.00381
Ga1 0.00004 0.00267 -0.00484
Ga2 0.00384 0.00247 -0.01668
Ga3 -0.00213 -0.00211 -0.00367
Ga4 0.00898 -0.01092 0.00033
Ga5 0.00468 -0.00255 -0.00602
Ga6 -0.00080 0.00014 -0.00419

B5 moved by 0.01500 0.00000 0.00000; energy -62475.897919
B1 0.01793 -0.00001 -0.00040
B2 -0.00087 -0.01203 -0.00105
B3 0.00014 0.01202 -0.00028
B4 0.00073 0.00110 0.00188
B5 -0.70788 -0.02023 -0.00155
B6 0.01262 0.00509 -0.00691
B7 0.01387 -0.00575 -0.00926
B8 0.00043 -0.00128 -0.00195
B9 0.01790 0.00014 0.00058
B10 -0.00902 0.00738 0.00889
B11 -0.00966 -0.00815 0.01061
B12 -0.00125 0.00070 -0.00063
O1 0.00145 0.00211 0.00046
O2 0.01636 -0.00050 0.00144
O3 -0.01169 0.00895 -0.00003
O4 -0.00025 0.00111 0.00223
O5 0.00181 0.01153 -0.00847
O6 -0.00135 -0.00506 0.00085
O7 0.00776 -0.00179 -0.00260
O8 0.00129 -0.00004 0.00044
O9 -0.00114 0.00427 0.00085
O10 -0.00823 -0.00148 0.01217
O11 -0.00956 -0.01030 0.00195
O12 -0.00026 -0.00068 -0.00212
O13 -0.00776 -0.00220 -0.00119
O14 0.00150 -0.00225 -0.00043
O15 0.25529 -0.10267 0.01425
O16 0.00075 -0.00021 -0.00148
O17 -0.00816 0.00121 0.01030
O18 -0.00148 0.00573 0.00966
O19 0.08624 0.00642 -0.00937
O20 -0.00012 -0.00021 -0.00040
O21 -0.00162 -0.00593 0.00749
O22 0.00166 0.00353 -0.00076
O23 0.28774 0.11255 -0.00151
O24 0.00028 0.00062 0.00241
O25 0.01530 -0.00007 0.00096
O26 -0.00834 0.00166 -0.00061
O27 -0.01276 -0.00491 -0.00243
O28 -0.00096 -0.00069 -0.00003
O29 0.00098 -0.00388 -0.00017
O30 -0.00306 0.00611 -0.01206
O31 -0.01875 -0.00001 0.00386
O32 -0.00116 -0.00006 0.00035
O33 -0.00208 -0.00711 -0.01095
O34 0.00063 -0.01033 -0.00907
O35 -0.01401 0.00555 -0.00173
O36 -0.00051 -0.00027 -0.00014
Mg1 0.00081 -0.00048 -0.00005
Mg2 -0.00679 0.00016 -0.00014
Mg3 -0.00218 0.00159 -0.00167
Mg4 -0.00722 -0.00060 -0.00015
Mg5 0.00405 -0.00127 -0.00001
Mg6 -0.00062 -0.00280 -0.00201
Mg7 -0.00217 -0.01821 -0.00198
Mg8 0.00517 0.00117 0.00002
Mg9 0.00230 0.00067 0.00356
Ga1 -0.00375 0.05018 -0.02827
Ga2 0.05362 -0.01165 0.03032
Ga3 -0.00409 -0.04640 -0.03144
Ga4 0.00187 0.00155 -0.00007
Ga5 0.06081 0.01290 0.02896
Ga6 -0.00250 0.02352 -0.00122

B5 moved by -0.01500 0.00000 0.00000; energy -62475.897932
B1 -0.01809 -0.00006 0.00069
B2 0.00046 0.01198 0.00157
B3 0.00017 -0.01187 0.00017
B4 -0.00100 -0.00123 -0.00218
B5 0.70546 -0.01993 0.00422
B6 -0.01258 -0.00524 0.00773
B7 -0.01357 0.00586 0.00909
B8 -0.00050 0.00108 0.00181
B9 -0.01797 -0.00006 -0.00033
B10 0.00893 -0.00770 -0.00818
B11 0.00979 0.00808 -0.01058
B12 0.00163 -0.00038 0.00038
O1 -0.00136 -0.00206 -0.00043
O2 -0.01623 0.00064 -0.00159
O3 0.01145 -0.00890 0.00018
O4 0.00026 -0.00103 -0.00212
O5 -0.00152 -0.01127 0.00828
O6 0.00124 0.00500 -0.00072
O7 -0.00755 0.00185 0.00238
O8 -0.00134 -0.00005 -0.00026
O9 0.00145 -0.00454 -0.00131
O10 0.00818 0.00139 -0.01223
O11 0.00969 0.01066 -0.00173
O12 0.00032 0.00076 0.00232
O13 0.00764 0.00222 0.00102
O14 -0.00143 0.00196 0.00028
O15 -0.27972 0.12076 -0.01555
O16 -0.00101 0.00029 0.00159
O17 0.00826 -0.00072 -0.01060
O18 0.00147 -0.00565 -0.00956
O19 -0.08625 -0.00218 0.00936
O20 0.00020 0.00016 0.00042
O21 0.00182 0.00584 -0.00783
O22 -0.00156 -0.00364 0.00059
O23 -0.26098 -0.09550 0.00031
O24 -0.00043 -0.00051 -0.00235
O25 -0.01558 -0.00028 -0.00137
O26 0.00826 -0.00167 0.00058
O27 0.01265 0.00497 0.00228
O28 0.00100 0.00072 0.00016
O29 -0.00118 0.00433 0.00014
O30 0.00309 -0.00591 0.01197
O31 0.01876 -0.00002 -0.00398
O32 0.00127 -0.00003 -0.00048
O33 0.00255 0.00701 0.01050
O34 -0.00079 0.01043 0.00903
O35 0.01386 -0.00546 0.00195
O36 0.00042 0.00013 0.00017
Mg1 -0.00085 0.00054 0.00017
Mg2 0.00677 -0.00024 0.00008
Mg3 0.00188 -0.00171 0.00169
Mg4 0.00748 0.00049 0.00045
Mg5 -0.00402 0.00129 0.00027
Mg6 0.00048 0.00292 0.00207
Mg7 0.00192 0.01818 0.00171
Mg8 -0.00504 -0.00083 0.00006
Mg9 -0.00237 -0.00101 -0.00335
Ga1 0.00385 -0.04995 0.02802
Ga2 -0.05299 0.01163 -0.02998
Ga3 0.00408 0.04654 0.03118
Ga4 -0.00207 -0.00144 -0.00006
Ga5 -0.06165 -0.01296 -0.02937
Ga6 0.00290 -0.02367 0.00118

B5 moved by 0.00750 0.01299 0.00000; energy -62475.897388
B1 0.01114 0.01425 -0.00027
B2 -0.01303 -0.00319 -0.00881
B3 0.01059 0.00977 0.01087
B4 0.00080 -0.00045 0.00124
B5 -0.36978 -0.68386 0.01713
B6 0.01286 -0.00774 0.00119
B7 0.00510 -0.01038 -0.00983
B8 -0.00103 -0.00098 0.00002
B9 0.00657 0.01426 0.00055
B10 0.00200 0.01405 0.00801
B11 -0.00987 0.00542 0.00062
B12 -0.00017 0.00172 -0.00275
O1 0.00605 -0.00695 0.01218
O2 0.00952 -0.00413 0.00924
O3 -0.00204 0.00653 0.00058
O4 0.00043 0.00128 0.00045
O5 0.00873 0.01310 0.00007
O6 -0.00499 -0.00621 0.00046
O7 0.00333 -0.01310 -0.00151
O8 0.00044 -0.00062 0.00287
O9 0.00494 -0.00165 -0.00031
O10 -0.00697 -0.00066 0.01102
O11 -0.01722 -0.00279 -0.00253
O12 -0.00088 0.00045 -0.00168
O13 -0.00568 0.00082 -0.00141
O14 -0.00051 -0.00638 -0.00925
O15 0.03477 0.08561 0.01221
O16 -0.00007 -0.00031 0.00095
O17 -0.00140 0.00380 -0.00041
O18 0.00545 0.01007 0.00274
O19 0.04434 0.35098 -0.00528
O20 -0.00013 0.00063 -0.00172
O21 -0.01169 0.00862 0.01204
O22 0.00348 -0.00375 -0.00054
O23 0.23823 0.18456 -0.01614
O24 0.00058 0.00044 0.00225
O25 0.00425 -0.00477 -0.00849
O26 -0.00392 0.00301 0.00024
O27 -0.00933 -0.01705 -0.00466
O28 -0.00046 -0.00101 0.00020
O29 -0.00240 -0.00804 0.00109
O30 0.00182 0.00003 0.00115
O31 -0.00795 -0.00648 0.00125
O32 -0.00007 -0.00059 0.00037
O33 -0.00498 -0.00715 -0.01125
O34 -0.00673 0.00301 -0.00883
O35 -0.00313 -0.00782 0.00020
O36 -0.00008 -0.00126 0.00080
Mg1 0.00118 0.00047 -0.00043
Mg2 -0.00400 -0.00660 -0.00120
Mg3 0.00021 0.00248 -0.00390
Mg4 -0.00375 -0.00631 -0.00020
Mg5 0.00336 0.00320 -0.00037
Mg6 -0.00246 -0.00125 0.00043
Mg7 -0.02719 0.01112 0.01623
Mg8 0.00167 0.00454 -0.00058
Mg9 0.00206 -0.00205 0.00177
Ga1 0.01994 0.05789 -0.02724
Ga2 0.03602 -0.02745 0.03193
Ga3 -0.02054 0.00583 0.00009
Ga4 -0.00017 0.00272 -0.00069
Ga5 0.02096 -0.01859 0.00167
Ga6 0.04186 0.04887 -0.03390

B5 moved by -0.00750 -0.01299 0.00000; energy -62475.897353
B1 -0.01132 -0.01434 0.00056
B2 0.01278 0.00322 0.00937
B3 -0.01041 -0.00961 -0.01111
B4 -0.00107 0.00033 -0.00155
B5 0.33695 0.71091 -0.01661
B6 -0.01282 0.00774 -0.00048
B7 -0.00483 0.01048 0.00976
B8 0.00096 0.00078 -0.00016
B9 -0.00654 -0.01438 -0.00029
B10 -0.00202 -0.01437 -0.00723
B11 0.00990 -0.00559 -0.00055
B12 0.00054 -0.00139 0.00251
O1 -0.00604 0.00706 -0.01225
O2 -0.00931 0.00430 -0.00943
O3 0.00182 -0.00655 -0.00044
O4 -0.00041 -0.00120 -0.00035
O5 -0.00854 -0.01295 -0.00029
O6 0.00491 0.00615 -0.00032
O7 -0.00308 0.01321 0.00129
O8 -0.00049 0.00053 -0.00269
O9 -0.00466 0.00138 -0.00015
O10 0.00692 0.00062 -0.01112
O11 0.01746 0.00307 0.00277
O12 0.00095 -0.00036 0.00188
O13 0.00556 -0.00083 0.00127
O14 0.00061 0.00614 0.00923
O15 -0.03193 -0.08727 -0.01222
O16 -0.00019 0.00039 -0.00087
O17 0.00143 -0.00331 0.00023
O18 -0.00551 -0.01007 -0.00267
O19 -0.04269 -0.38924 0.00621
O20 0.00020 -0.00069 0.00176
O21 0.01204 -0.00893 -0.01242
O22 -0.00337 0.00367 0.00037
O23 -0.21056 -0.17149 0.01480
O24 -0.00074 -0.00032 -0.00220
O25 -0.00443 0.00443 0.00808
O26 0.00383 -0.00305 -0.00028
O27 0.00915 0.01723 0.00453
O28 0.00050 0.00105 -0.00005
O29 0.00221 0.00848 -0.00114
O30 -0.00182 0.00023 -0.00135
O31 0.00793 0.00655 -0.00136
O32 0.00018 0.00051 -0.00052
O33 0.00542 0.00709 0.01079
O34 0.00668 -0.00309 0.00881
O35 0.00294 0.00797 -0.00001
O36 0.00000 0.00111 -0.00078
Mg1 -0.00123 -0.00039 0.00056
Mg2 0.00397 0.00652 0.00115
Mg3 -0.00051 -0.00261 0.00392
Mg4 0.00402 0.00623 0.00050
Mg5 -0.00331 -0.00324 0.00064
Mg6 0.00235 0.00138 -0.00039
Mg7 0.02735 -0.01118 -0.01659
Mg8 -0.00151 -0.00425 0.00066
Mg9 -0.00214 0.00173 -0.00153
Ga1 -0.01951 -0.05738 0.02672
Ga2 -0.03579 0.02734 -0.03194
Ga3 0.02039 -0.00628 -0.00059
Ga4 -0.00004 -0.00259 0.00057
Ga5 -0.02087 0.01888 -0.00160
Ga6 -0.04223 -0.04974 0.03450

B5 moved by 0.00560 0.00323 0.01354; energy -62475.900766
B1 0.00718 0.00308 -0.00068
B2 -0.00485 -0.01259 -0.00176
B3 0.00192 0.01177 0.00260
B4 0.00127 0.00141 0.00247
B5 -0.26867 -0.15620 -0.21536
B6 -0.00104 0.00507 -0.00068
B7 -0.00114 -0.00833 -0.00440
B8 -0.00188 -0.00049 0.00140
B9 0.00642 0.00325 -0.00036
B10 0.00760 0.00861 0.00466
B11 0.00163 -0.00350 0.00346
B12 0.00042 -0.00079 0.00094
O1 0.00413 0.00023 0.00546
O2 0.00528 0.00320 0.00098
O3 -0.00336 0.00375 0.00225
O4 0.00096 0.00030 -0.00201
O5 -0.00085 0.01104 -0.00292
O6 -0.00183 -0.00384 0.00042
O7 0.00262 -0.00303 0.00106
O8 0.00022 0.00069 -0.00172
O9 0.00047 0.00225 0.00029
O10 -0.00362 0.00130 0.00760
O11 -0.00642 -0.00358 0.00202
O12 -0.00094 -0.00059 -0.00345
O13 -0.00133 -0.00067 -0.00037
O14 0.00105 -0.00369 -0.00176
O15 0.08740 0.00227 0.07741
O16 -0.00040 0.00083 -0.00192
O17 -0.00199 -0.00137 0.00461
O18 0.00602 0.00406 0.00038
O19 0.02136 0.08500 0.06718
O20 -0.00064 -0.00077 -0.00233
O21 0.00284 0.00183 0.00359
O22 0.00023 0.00098 -0.00066
O23 0.12835 0.05617 0.06418
O24 0.00121 0.00027 -0.00072
O25 0.00207 -0.00780 -0.00325
O26 -0.00175 0.00150 -0.00008
O27 -0.00573 -0.00550 -0.00161
O28 -0.00045 -0.00069 -0.00172
O29 -0.00175 -0.00446 0.00057
O30 -0.00171 0.00093 -0.00081
O31 -0.00576 -0.00139 0.00136
O32 0.00005 -0.00013 -0.00166
O33 -0.00426 -0.00217 -0.00313
O34 -0.00426 -0.00521 -0.00548
O35 -0.00524 0.00064 -0.00016
O36 -0.00035 -0.00021 -0.00166
Mg1 0.00040 0.00003 0.00202
Mg2 -0.00258 -0.00175 0.01276
Mg3 -0.00181 0.00015 0.00163
Mg4 -0.00256 -0.00164 0.01196
Mg5 0.00186 0.00046 0.00175
Mg6 -0.00087 0.00052 0.00268
Mg7 -0.00911 0.00568 0.00054
Mg8 0.00169 0.00159 0.00162
Mg9 0.00230 -0.00110 0.00433
Ga1 -0.00437 0.01996 -0.01778
Ga2 0.03072 -0.00410 0.00762
Ga3 -0.01563 -0.00548 -0.01591
Ga4 0.00027 0.00119 0.00272
Ga5 0.03049 -0.00479 0.00369
Ga6 0.00873 0.00587 -0.01392

B5 moved by -0.00560 -0.00323 -0.01354; energy -62475.900776
B1 -0.00734 -0.00315 0.00096
B2 0.00443 0.01225 0.00224
B3 -0.00168 -0.01190 -0.00275
B4 -0.00150 -0.00156 -0.00277
B5 0.26354 0.15231 0.21575
B6 0.00107 -0.00510 0.00134
B7 0.00145 0.00859 0.00442
B8 0.00178 0.00030 -0.00151
B9 -0.00647 -0.00328 0.00059
B10 -0.00730 -0.00874 -0.00396
B11 -0.00158 0.00343 -0.00336
B12 -0.00005 0.00112 -0.00119
O1 -0.00398 -0.00009 -0.00542
O2 -0.00518 -0.00315 -0.00126
O3 0.00322 -0.00379 -0.00204
O4 -0.00092 -0.00023 0.00210
O5 0.00095 -0.01060 0.00274
O6 0.00178 0.00388 -0.00037
O7 -0.00242 0.00323 -0.00123
O8 -0.00026 -0.00078 0.00188
O9 -0.00019 -0.00244 -0.00069
O10 0.00361 -0.00139 -0.00781
O11 0.00645 0.00383 -0.00183
O12 0.00099 0.00070 0.00363
O13 0.00121 0.00066 0.00029
O14 -0.00102 0.00351 0.00167
O15 -0.08680 -0.00176 -0.07638
O16 0.00014 -0.00076 0.00202
O17 0.00207 0.00186 -0.00479
O18 -0.00620 -0.00408 -0.00039
O19 -0.02107 -0.08384 -0.06553
O20 0.00070 0.00071 0.00237
O21 -0.00245 -0.00196 -0.00381
O22 -0.00011 -0.00111 0.00044
O23 -0.12426 -0.05392 -0.06677
O24 -0.00137 -0.00016 0.00077
O25 -0.00243 0.00712 0.00280
O26 0.00168 -0.00155 -0.00003
O27 0.00561 0.00560 0.00148
O28 0.00047 0.00075 0.00185
O29 0.00147 0.00478 -0.00053
O30 0.00178 -0.00074 0.00067
O31 0.00575 0.00144 -0.00147
O32 0.00006 0.00002 0.00148
O33 0.00458 0.00208 0.00269
O34 0.00429 0.00536 0.00544
O35 0.00508 -0.00053 0.00038
O36 0.00027 0.00006 0.00168
Mg1 -0.00047 0.00003 -0.00184
Mg2 0.00247 0.00161 -0.01249
Mg3 0.00153 -0.00029 -0.00157
Mg4 0.00290 0.00159 -0.01193
Mg5 -0.00179 -0.00047 -0.00151
Mg6 0.00076 -0.00040 -0.00263
Mg7 0.00910 -0.00560 -0.00055
Mg8 -0.00156 -0.00130 -0.00149
Mg9 -0.00243 0.00081 -0.00411
Ga1 0.00437 -0.02033 0.01803
Ga2 -0.03033 0.00407 -0.00818
Ga3 0.01542 0.00528 0.01496
Ga4 -0.00045 -0.00104 -0.00287
Ga5 -0.03086 0.00487 -0.00318
Ga6 -0.00849 -0.00585 0.01347

B6 moved by 0.01500 0.00000 0.00000; energy -62475.897637
B1 -0.01080 0.00645 0.00908
B2 0.01863 0.00343 0.00077
B3 0.00048 -0.00156 -0.00243
B4 0.01156 -0.00575 -0.00902
B5 0.01258 0.00755 -0.00811
B6 -0.74499 0.06668 0.01406
B7 0.00108 0.00095 0.00181
B8 -0.00017 0.00933 -0.00025
B9 0.00035 -0.01038 -0.00137
B10 0.01644 -0.00269 -0.00014
B11 -0.00113 0.00075 -0.00069
B12 -0.00728 -0.00693 0.01043
O1 -0.01533 0.00482 -0.00244
O2 -0.00047 -0.00020 0.00009
O3 -0.00181 -0.00711 -0.01110
O4 0.00015 -0.00757 -0.00679
O5 -0.01721 -0.00276 0.00178
O6 -0.00099 0.00014 0.00098
O7 0.00175 -0.00326 -0.00040
O8 -0.00247 0.00355 -0.00878
O9 -0.01166 -0.00654 -0.00296
O10 -0.00095 -0.00061 0.00023
O11 0.01656 0.00078 0.00455
O12 -0.00713 0.00197 0.00026
O13 0.25838 0.08648 -0.00340
O14 0.00027 0.00056 0.00272
O15 0.00031 -0.00570 0.00826
O16 0.00102 0.00316 -0.00068
O17 0.08693 0.00138 -0.01025
O18 -0.00034 -0.00013 -0.00010
O19 -0.01011 0.00006 0.01196
O20 -0.00078 0.00544 0.00928
O21 0.33646 -0.15392 0.00758
O22 0.00076 -0.00050 -0.00124
O23 -0.00727 -0.00273 -0.00114
O24 0.00086 -0.00143 -0.00018
O25 -0.00705 -0.00752 0.00093
O26 -0.00014 -0.00067 -0.00168
O27 -0.00133 0.00413 0.00105
O28 -0.00741 -0.00145 0.01254
O29 0.01032 0.00387 -0.00437
O30 0.00152 -0.00001 0.00057
O31 0.00308 0.00900 -0.00846
O32 -0.00069 -0.00422 0.00074
O33 -0.01088 0.00967 -0.00071
O34 -0.00019 0.00140 0.00264
O35 0.00039 0.00185 0.00027
O36 0.01460 -0.00064 0.00085
Mg1 0.00215 0.00089 0.00247
Mg2 0.03817 0.00747 0.01902
Mg3 0.00451 0.00109 -0.00061
Mg4 -0.00017 -0.00268 -0.00219
Mg5 -0.00185 -0.01760 -0.00102
Mg6 -0.00678 -0.00003 -0.00038
Mg7 0.00434 -0.00132 -0.00063
Mg8 -0.00207 0.00176 -0.00204
Mg9 0.00065 -0.00097 -0.00040
Ga1 0.00132 0.00116 -0.00064
Ga2 0.05270 -0.01258 0.03035
Ga3 -0.00204 0.02422 -0.00039
Ga4 -0.00703 0.04972 -0.02692
Ga5 -0.01069 0.00125 -0.00165
Ga6 0.00094 -0.05152 -0.03181

B6 moved by -0.01500 0.00000 0.00000; energy -62475.897632
B1 0.01066 -0.00655 -0.00878
B2 -0.01890 -0.00355 -0.00020
B3 -0.00028 0.00173 0.00224
B4 -0.01185 0.00562 0.00876
B5 -0.01262 -0.00754 0.00826
B6 0.74589 -0.02485 -0.01459
B7 -0.00080 -0.00084 -0.00192
B8 0.00000 -0.00952 0.00004
B9 -0.00028 0.01039 0.00168
B10 -0.01649 0.00233 0.00086
B11 0.00126 -0.00083 0.00070
B12 0.00764 0.00724 -0.01072
O1 0.01540 -0.00473 0.00232
O2 0.00057 0.00034 -0.00029
O3 0.00164 0.00711 0.01126
O4 -0.00006 0.00758 0.00689
O5 0.01727 0.00303 -0.00193
O6 0.00091 -0.00019 -0.00087
O7 -0.00153 0.00340 0.00020
O8 0.00242 -0.00361 0.00895
O9 0.01194 0.00631 0.00251
O10 0.00090 0.00055 -0.00027
O11 -0.01642 -0.00049 -0.00427
O12 0.00718 -0.00189 -0.00009
O13 -0.28578 -0.10300 0.00476
O14 -0.00019 -0.00081 -0.00277
O15 -0.00009 0.00583 -0.00836
O16 -0.00129 -0.00308 0.00078
O17 -0.08692 -0.00475 0.01002
O18 0.00027 0.00015 0.00016
O19 0.01007 -0.00001 -0.01184
O20 0.00080 -0.00554 -0.00929
O21 -0.30930 0.13285 -0.00807
O22 -0.00065 0.00038 0.00106
O23 0.00722 0.00248 0.00108
O24 -0.00100 0.00158 0.00032
O25 0.00679 0.00707 -0.00126
O26 0.00006 0.00065 0.00163
O27 0.00117 -0.00402 -0.00117
O28 0.00745 0.00151 -0.01237
O29 -0.01051 -0.00330 0.00435
O30 -0.00148 0.00021 -0.00063
O31 -0.00316 -0.00902 0.00835
O32 0.00082 0.00414 -0.00089
O33 0.01141 -0.00981 0.00026
O34 0.00011 -0.00139 -0.00269
O35 -0.00058 -0.00171 -0.00022
O36 -0.01471 0.00050 -0.00086
Mg1 -0.00220 -0.00082 -0.00231
Mg2 -0.03769 -0.00754 -0.01861
Mg3 -0.00480 -0.00124 0.00064
Mg4 0.00047 0.00259 0.00240
Mg5 0.00215 0.01764 0.00130
Mg6 0.00667 0.00018 0.00034
Mg7 -0.00432 0.00132 0.00040
Mg8 0.00220 -0.00145 0.00213
Mg9 -0.00073 0.00063 0.00064
Ga1 -0.00138 -0.00124 0.00057
Ga2 -0.05342 0.01244 -0.03100
Ga3 0.00166 -0.02430 -0.00005
Ga4 0.00667 -0.04988 0.02695
Ga5 0.01065 -0.00138 0.00186
Ga6 -0.00083 0.05104 0.03157

B6 moved by 0.00750 0.01299 0.00000; energy -62475.897617
B1 0.00017 0.01370 0.00797
B2 0.00601 0.01541 0.00029
B3 -0.00083 -0.00079 0.00006
B4 0.00386 -0.01023 -0.00946
B5 0.01074 -0.00662 0.00154
B6 -0.31683 -0.68200 0.01730
B7 0.00114 -0.00034 0.00153
B8 0.00948 0.00963 0.00961
B9 -0.01303 -0.00278 -0.00979
B10 0.01273 0.01405 0.00058
B11 0.00006 0.00151 -0.00253
B12 -0.00937 0.00525 -0.00013
O1 -0.00303 -0.00885 0.00008
O2 -0.00010 -0.00101 0.00048
O3 -0.00475 -0.00721 -0.01091
O4 -0.00525 0.00105 -0.00989
O5 -0.01087 -0.00806 0.00128
O6 -0.00014 -0.00055 0.00054
O7 -0.00150 -0.00746 0.00104
O8 0.00228 0.00044 0.00074
O9 -0.00882 -0.01760 -0.00481
O10 -0.00047 -0.00097 0.00010
O11 0.00446 -0.00198 -0.00788
O12 -0.00307 0.00306 0.00089
O13 0.20056 0.16126 -0.01664
O14 0.00067 0.00024 0.00205
O15 -0.00820 0.00895 0.01132
O16 0.00312 -0.00332 -0.00039
O17 0.04148 0.36960 -0.00304
O18 -0.00011 0.00058 -0.00199
O19 -0.00112 0.00242 -0.00096
O20 0.00557 0.00949 0.00216
O21 0.03049 0.08526 0.00855
O22 0.00007 -0.00048 0.00086
O23 -0.00456 0.00086 -0.00124
O24 -0.00043 -0.00608 -0.00850
O25 -0.01951 -0.00650 -0.00093
O26 -0.00119 0.00062 -0.00191
O27 0.00472 -0.00133 -0.00010
O28 -0.00652 -0.00067 0.01122
O29 0.00321 -0.01283 -0.00202
O30 0.00039 -0.00059 0.00278
O31 0.00814 0.01211 0.00054
O32 -0.00467 -0.00614 0.00040
O33 -0.00194 0.00680 0.00008
O34 0.00048 0.00161 0.00032
O35 0.00572 -0.00742 0.01265
O36 0.00846 -0.00427 0.00924
Mg1 0.00220 -0.00187 0.00164
Mg2 0.01595 -0.01225 0.00303
Mg3 0.00153 0.00423 -0.00059
Mg4 -0.00219 -0.00126 0.00075
Mg5 -0.02659 0.01110 0.01639
Mg6 -0.00393 -0.00618 -0.00010
Mg7 0.00305 0.00346 -0.00046
Mg8 0.00032 0.00270 -0.00385
Mg9 0.00123 0.00023 -0.00028
Ga1 -0.00038 0.00200 -0.00064
Ga2 0.03625 -0.02688 0.03087
Ga3 0.04188 0.04940 -0.03346
Ga4 0.01869 0.05756 -0.02741
Ga5 -0.00577 -0.00996 -0.00154
Ga6 -0.01990 0.00988 0.00253

B6 moved by -0.00750 -0.01299 0.00000; energy -62475.897655
B1 -0.00034 -0.01378 -0.00775
B2 -0.00638 -0.01534 0.00028
B3 0.00105 0.00096 -0.00024
B4 -0.00413 0.01011 0.00913
B5 -0.01080 0.00648 -0.00126
B6 0.34915 0.65475 -0.01769
B7 -0.00087 0.00045 -0.00163
B8 -0.00952 -0.00981 -0.00971
B9 0.01295 0.00272 0.01006
B10 -0.01274 -0.01437 0.00015
B11 0.00008 -0.00159 0.00252
B12 0.00982 -0.00483 -0.00019
O1 0.00312 0.00888 -0.00018
O2 0.00020 0.00115 -0.00068
O3 0.00461 0.00717 0.01107
O4 0.00526 -0.00091 0.00995
O5 0.01101 0.00822 -0.00145
O6 0.00005 0.00049 -0.00041
O7 0.00170 0.00759 -0.00121
O8 -0.00231 -0.00057 -0.00047
O9 0.00916 0.01727 0.00436
O10 0.00041 0.00091 -0.00015
O11 -0.00444 0.00225 0.00812
O12 0.00312 -0.00296 -0.00070
O13 -0.22718 -0.17336 0.01804
O14 -0.00058 -0.00049 -0.00210
O15 0.00830 -0.00862 -0.01140
O16 -0.00339 0.00338 0.00048
O17 -0.04311 -0.33249 0.00234
O18 0.00006 -0.00055 0.00202
O19 0.00116 -0.00237 0.00095
O20 -0.00549 -0.00953 -0.00216
O21 -0.03363 -0.08316 -0.00876
O22 0.00003 0.00036 -0.00102
O23 0.00452 -0.00107 0.00116
O24 0.00027 0.00618 0.00853
O25 0.01909 0.00610 0.00059
O26 0.00110 -0.00064 0.00185
O27 -0.00485 0.00144 -0.00003
O28 0.00655 0.00070 -0.01102
O29 -0.00347 0.01329 0.00201
O30 -0.00036 0.00079 -0.00283
O31 -0.00813 -0.01203 -0.00062
O32 0.00478 0.00605 -0.00055
O33 0.00247 -0.00689 -0.00053
O34 -0.00057 -0.00159 -0.00036
O35 -0.00583 0.00749 -0.01249
O36 -0.00864 0.00408 -0.00921
Mg1 -0.00223 0.00192 -0.00150
Mg2 -0.01603 0.01191 -0.00296
Mg3 -0.00185 -0.00433 0.00062
Mg4 0.00245 0.00116 -0.00052
Mg5 0.02649 -0.01101 -0.01601
Mg6 0.00382 0.00630 0.00007
Mg7 -0.00305 -0.00340 0.00023
Mg8 -0.00019 -0.00237 0.00393
Mg9 -0.00130 -0.00058 0.00053
Ga1 0.00032 -0.00210 0.00057
Ga2 -0.03656 0.02683 -0.03122
Ga3 -0.04149 -0.04874 0.03242
Ga4 -0.01936 -0.05801 0.02774
Ga5 0.00575 0.00981 0.00175
Ga6 0.02007 -0.00966 -0.00252

B6 moved by 0.00560 0.00323 0.01354; energy -62475.900799
B1 0.00531 0.00824 0.00462
B2 0.00588 0.00413 -0.00013
B3 -0.00170 0.00013 0.00120
B4 -0.00187 -0.00820 -0.00439
B5 -0.00081 0.00487 -0.00092
B6 -0.25211 -0.14275 -0.21977
B7 0.00203 0.00124 0.00254
B8 0.00156 0.01109 0.00202
B9 -0.00424 -0.01118 -0.00237
B10 0.00677 0.00249 -0.00017
B11 -0.00006 -0.00117 0.00090
B12 0.00159 -0.00281 0.00254
O1 -0.00470 -0.00045 -0.00060
O2 -0.00010 -0.00002 -0.00161
O3 -0.00383 -0.00224 -0.00287
O4 -0.00351 -0.00587 -0.00662
O5 -0.00555 -0.00227 0.00070
O6 -0.00008 -0.00025 -0.00129
O7 -0.00095 -0.00401 0.00038
O8 -0.00162 0.00109 -0.00123
O9 -0.00503 -0.00604 -0.00200
O10 -0.00059 -0.00056 -0.00157
O11 0.00351 -0.00463 -0.00212
O12 -0.00098 0.00161 0.00010
O13 0.11676 0.04738 0.06720
O14 0.00136 0.00004 -0.00060
O15 0.00212 0.00136 0.00384
O16 0.00007 0.00097 -0.00043
O17 0.02122 0.08464 0.06727
O18 -0.00079 -0.00074 -0.00227
O19 -0.00284 -0.00174 0.00515
O20 0.00602 0.00361 -0.00011
O21 0.09091 -0.00455 0.07452
O22 -0.00018 0.00077 -0.00183
O23 -0.00132 -0.00074 -0.00035
O24 0.00097 -0.00339 -0.00143
O25 -0.00623 -0.00347 0.00163
O26 -0.00160 -0.00055 -0.00368
O27 0.00026 0.00209 0.00046
O28 -0.00332 0.00113 0.00794
O29 0.00300 -0.00189 0.00017
O30 0.00058 0.00118 -0.00184
O31 0.00035 0.00909 -0.00282
O32 -0.00165 -0.00372 0.00040
O33 -0.00279 0.00381 0.00145
O34 0.00118 -0.00002 -0.00209
O35 0.00365 -0.00044 0.00584
O36 0.00448 0.00279 0.00114
Mg1 0.00232 -0.00078 0.00400
Mg2 0.02111 -0.00313 0.00258
Mg3 0.00150 0.00138 0.00132
Mg4 -0.00073 0.00041 0.00267
Mg5 -0.00879 0.00582 0.00101
Mg6 -0.00261 -0.00155 0.01160
Mg7 0.00181 0.00053 0.00117
Mg8 -0.00150 0.00038 0.00140
Mg9 0.00045 -0.00018 0.00202
Ga1 0.00019 0.00087 0.00199
Ga2 0.02927 -0.00438 0.00825
Ga3 0.00901 0.00719 -0.01261
Ga4 -0.00531 0.01985 -0.01748
Ga5 -0.00399 -0.00248 0.01664
Ga6 -0.01384 -0.00401 -0.01153

B6 moved by -0.00560 -0.00323 -0.01354; energy -62475.900773
B1 -0.00578 -0.00853 -0.00430
B2 -0.00617 -0.00413 0.00071
B3 0.00193 0.00001 -0.00140
B4 0.00157 0.00792 0.00397
B5 0.00077 -0.00498 0.00125
B6 0.25822 0.14514 0.22082
B7 -0.00180 -0.00111 -0.00265
B8 -0.00165 -0.01098 -0.00220
B9 0.00429 0.01145 0.00271
B10 -0.00682 -0.00283 0.00090
B11 0.00022 0.00108 -0.00090
B12 -0.00114 0.00311 -0.00287
O1 0.00476 0.00052 0.00048
O2 0.00019 0.00017 0.00141
O3 0.00380 0.00222 0.00301
O4 0.00346 0.00577 0.00665
O5 0.00568 0.00245 -0.00089
O6 -0.00001 0.00021 0.00144
O7 0.00122 0.00426 -0.00066
O8 0.00154 -0.00116 0.00146
O9 0.00531 0.00577 0.00155
O10 0.00056 0.00048 0.00155
O11 -0.00335 0.00517 0.00243
O12 0.00103 -0.00149 0.00014
O13 -0.12069 -0.04953 -0.06505
O14 -0.00127 -0.00028 0.00054
O15 -0.00207 -0.00118 -0.00407
O16 -0.00035 -0.00087 0.00058
O17 -0.02147 -0.08496 -0.06903
O18 0.00075 0.00076 0.00229
O19 0.00282 0.00178 -0.00515
O20 -0.00583 -0.00364 0.00018
O21 -0.09236 0.00478 -0.07619
O22 0.00028 -0.00088 0.00164
O23 0.00126 0.00053 0.00021
O24 -0.00107 0.00343 0.00152
O25 0.00603 0.00313 -0.00196
O26 0.00152 0.00053 0.00364
O27 -0.00039 -0.00205 -0.00066
O28 0.00332 -0.00106 -0.00763
O29 -0.00321 0.00225 -0.00021
O30 -0.00056 -0.00100 0.00180
O31 -0.00028 -0.00927 0.00270
O32 0.00173 0.00353 -0.00046
O33 0.00324 -0.00386 -0.00196
O34 -0.00129 0.00004 0.00206
O35 -0.00390 0.00049 -0.00580
O36 -0.00456 -0.00285 -0.00104
Mg1 -0.00232 0.00080 -0.00384
Mg2 -0.02086 0.00295 -0.00277
Mg3 -0.00179 -0.00149 -0.00133
Mg4 0.00100 -0.00049 -0.00246
Mg5 0.00883 -0.00586 -0.00096
Mg6 0.00242 0.00164 -0.01136
Mg7 -0.00183 -0.00050 -0.00136
Mg8 0.00160 -0.00005 -0.00135
Mg9 -0.00050 -0.00015 -0.00182
Ga1 -0.00028 -0.00099 -0.00201
Ga2 -0.02971 0.00428 -0.00807
Ga3 -0.00920 -0.00745 0.01254
Ga4 0.00505 -0.01946 0.01701
Ga5 0.00410 0.00243 -0.01687
Ga6 0.01404 0.00398 0.01200

B7 moved by 0.01500 0.00000 0.00000; energy -62475.897782
B1 -0.00730 -0.00745 0.00642
B2 -0.00145 0.00032 0.00104
B3 0.01567 -0.00761 -0.00049
B4 0.01119 0.00043 -0.00019
B5 0.01368 -0.00219 -0.00644
B6 0.00096 0.00055 0.00196
B7 -0.72743 -0.03201 -0.01208
B8 -0.02584 -0.00028 0.00189
B9 -0.00003 0.01332 -0.00068
B10 -0.00036 -0.00189 -0.00107
B11 0.01706 0.00697 0.00019
B12 0.00098 0.00039 -0.00010
O1 -0.00008 -0.00016 -0.00033
O2 -0.00840 0.00675 0.00113
O3 0.01072 0.00053 -0.00063
O4 0.01513 0.00011 -0.00189
O5 0.00082 -0.00031 0.00083
O6 -0.00709 0.00449 0.00020
O7 0.00097 0.00421 0.00042
O8 0.00014 0.00157 -0.00007
O9 0.00191 -0.00027 -0.00080
O10 0.09085 -0.01852 -0.00444
O11 -0.00407 0.00751 -0.01043
O12 -0.00852 0.00453 0.00667
O13 -0.00004 0.00007 -0.00189
O14 -0.01233 -0.00300 0.00004
O15 -0.00719 0.00158 -0.00149
O16 -0.00409 0.00031 0.00054
O17 -0.00042 -0.00060 -0.00198
O18 0.28154 0.13715 0.01716
O19 -0.00733 -0.00264 0.00685
O20 -0.00956 -0.00408 -0.00575
O21 -0.00124 -0.00024 -0.00035
O22 0.00504 -0.01165 0.00078
O23 -0.00259 0.00371 0.01013
O24 0.00622 0.00339 -0.01379
O25 -0.00007 0.00097 0.00109
O26 0.28111 -0.09210 -0.00948
O27 0.00167 -0.00162 0.00158
O28 -0.00107 0.00013 -0.00152
O29 -0.00043 0.00125 -0.00051
O30 -0.01685 -0.01662 0.00060
O31 0.00380 -0.01223 -0.01244
O32 0.00793 -0.00464 0.01102
O33 0.00110 0.00016 -0.00036
O34 -0.01984 0.00568 0.00240
O35 -0.00207 -0.00443 0.00078
O36 -0.00063 -0.00243 -0.00069
Mg1 -0.00801 -0.02654 -0.01403
Mg2 -0.00094 -0.00063 -0.00119
Mg3 0.00150 -0.01154 0.00287
Mg4 0.04009 -0.00705 0.01721
Mg5 0.00261 0.00028 0.00391
Mg6 0.00016 0.02206 0.01869
Mg7 -0.00047 0.02462 -0.01999
Mg8 -0.00349 0.01998 -0.00304
Mg9 0.02483 0.00568 -0.02099
Ga1 0.00094 -0.02083 -0.00424
Ga2 -0.01027 -0.00058 0.00041
Ga3 0.00089 -0.00060 0.00067
Ga4 -0.00061 0.00331 -0.00089
Ga5 0.05308 0.01180 0.03584
Ga6 0.00753 0.00092 0.00089

B7 moved by -0.01500 0.00000 0.00000; energy -62475.897823
B1 0.00705 0.00738 -0.00613
B2 0.00118 -0.00030 -0.00047
B3 -0.01547 0.00767 0.00029
B4 -0.01144 -0.00062 -0.00011
B5 -0.01376 0.00218 0.00673
B6 -0.00092 -0.00069 -0.00121
B7 0.71863 0.06969 0.01649
B8 0.02577 0.00010 -0.00166
B9 -0.00012 -0.01330 0.00089
B10 0.00033 0.00155 0.00178
B11 -0.01688 -0.00704 -0.00018
B12 -0.00060 -0.00003 -0.00017
O1 0.00009 0.00028 0.00021
O2 0.00846 -0.00668 -0.00136
O3 -0.01084 -0.00059 0.00080
O4 -0.01508 -0.00007 0.00206
O5 -0.00063 0.00047 -0.00099
O6 0.00692 -0.00439 -0.00010
O7 -0.00076 -0.00408 -0.00064
O8 -0.00021 -0.00168 0.00026
O9 -0.00164 -0.00001 0.00035
O10 -0.09047 0.01611 0.00446
O11 0.00422 -0.00720 0.01066
O12 0.00855 -0.00442 -0.00648
O13 -0.00005 -0.00004 0.00176
O14 0.01239 0.00270 -0.00007
O15 0.00732 -0.00137 0.00135
O16 0.00382 -0.00024 -0.00041
O17 0.00052 0.00112 0.00166
O18 -0.30403 -0.15727 -0.01995
O19 0.00728 0.00267 -0.00673
O20 0.00964 0.00405 0.00576
O21 0.00153 0.00005 0.00002
O22 -0.00495 0.01160 -0.00094
O23 0.00247 -0.00404 -0.01028
O24 -0.00647 -0.00333 0.01385
O25 -0.00021 -0.00133 -0.00147
O26 -0.25078 0.07761 0.00773
O27 -0.00174 0.00179 -0.00160
O28 0.00112 -0.00003 0.00161
O29 0.00023 -0.00081 0.00049
O30 0.01675 0.01671 -0.00067
O31 -0.00372 0.01221 0.01225
O32 -0.00774 0.00449 -0.01112
O33 -0.00063 -0.00024 -0.00011
O34 0.01996 -0.00557 -0.00245
O35 0.00198 0.00449 -0.00058
O36 0.00056 0.00227 0.00074
Mg1 0.00799 0.02646 0.01407
Mg2 0.00091 0.00056 0.00122
Mg3 -0.00160 0.01141 -0.00278
Mg4 -0.04028 0.00691 -0.01735
Mg5 -0.00258 -0.00030 -0.00365
Mg6 -0.00036 -0.02201 -0.01875
Mg7 0.00049 -0.02468 0.01985
Mg8 0.00337 -0.01957 0.00308
Mg9 -0.02462 -0.00606 0.02096
Ga1 -0.00061 0.02073 0.00409
Ga2 0.01024 0.00049 -0.00066
Ga3 -0.00080 0.00051 -0.00111
Ga4 0.00039 -0.00316 0.00076
Ga5 -0.05248 -0.01199 -0.03526
Ga6 -0.00758 -0.00112 -0.00089

B7 moved by 0.00750 0.01299 0.00000; energy -62475.897648
B1 -0.01035 0.00592 0.00100
B2 0.00000 0.00119 -0.00060
B3 0.01421 0.01129 -0.00040
B4 0.00616 0.00935 0.00003
B5 0.00181 -0.00859 -0.00743
B6 0.00127 -0.00061 0.00217
B7 -0.38510 -0.63342 -0.01822
B8 -0.01271 -0.02259 0.00207
B9 0.00936 0.00782 0.00626
B10 -0.00122 -0.00109 0.00036
B11 0.00157 0.01712 -0.00054
B12 0.00051 0.00043 0.00014
O1 -0.00092 -0.00103 -0.00089
O2 0.01438 0.00130 0.00164
O3 0.00973 -0.00261 0.00986
O4 0.00942 0.00470 -0.01355
O5 0.00013 0.00004 0.00109
O6 -0.00232 -0.01536 0.00217
O7 0.00297 -0.00325 -0.00112
O8 0.00199 -0.00143 0.00033
O9 0.00094 -0.00078 0.00077
O10 0.03493 0.27308 -0.01309
O11 0.00206 0.00043 -0.00137
O12 -0.00143 -0.00123 0.00167
O13 -0.00009 0.00035 -0.00017
O14 -0.01240 -0.01358 0.00007
O15 -0.00223 0.00242 -0.00045
O16 -0.00184 0.00151 0.00001
O17 -0.00083 0.00068 -0.00244
O18 0.26035 0.23378 0.01794
O19 -0.00569 -0.00002 0.00811
O20 -0.00920 -0.00572 -0.00716
O21 -0.00081 -0.00016 -0.00015
O22 0.00518 -0.02140 0.00062
O23 0.00684 0.01296 -0.00164
O24 0.00566 0.01378 -0.00273
O25 0.00084 0.00091 -0.00024
O26 0.06644 0.06591 0.00607
O27 -0.00304 -0.00837 -0.00971
O28 -0.00145 -0.00830 0.00542
O29 0.00019 -0.00008 -0.00034
O30 -0.00830 -0.00313 -0.00018
O31 -0.00410 0.00110 -0.00960
O32 0.00164 0.00571 0.01102
O33 0.00094 0.00026 -0.00189
O34 -0.00796 -0.00519 0.00070
O35 -0.00545 -0.00439 0.00082
O36 -0.00236 -0.00289 -0.00076
Mg1 -0.02017 0.00800 0.00213
Mg2 -0.00225 0.00109 0.00177
Mg3 -0.01695 0.00718 -0.01800
Mg4 0.02486 -0.01931 0.01447
Mg5 0.00100 -0.00113 0.00312
Mg6 0.00833 0.02877 0.02138
Mg7 0.01102 0.03285 -0.02367
Mg8 0.02439 0.02789 -0.01700
Mg9 0.00912 -0.00389 -0.00327
Ga1 -0.03688 0.01902 0.03248
Ga2 -0.00385 -0.00840 0.00025
Ga3 0.00098 -0.00029 0.00076
Ga4 0.00123 0.00292 -0.00359
Ga5 0.01734 -0.00865 0.00227
Ga6 0.00215 0.00712 0.00117

B7 moved by -0.00750 -0.01299 0.00000; energy -62475.897565
B1 0.01027 -0.00595 -0.00075
B2 -0.00027 -0.00117 0.00117
B3 -0.01414 -0.01104 0.00021
B4 -0.00651 -0.00946 -0.00034
B5 -0.00185 0.00865 0.00765
B6 -0.00122 0.00046 -0.00143
B7 0.42585 0.62854 0.02304
B8 0.01267 0.02239 -0.00184
B9 -0.00943 -0.00787 -0.00594
B10 0.00118 0.00075 0.00037
B11 -0.00145 -0.01728 0.00056
B12 -0.00012 -0.00011 -0.00041
O1 0.00093 0.00114 0.00076
O2 -0.01421 -0.00121 -0.00187
O3 -0.01001 0.00256 -0.00975
O4 -0.00951 -0.00468 0.01370
O5 0.00006 0.00010 -0.00125
O6 0.00218 0.01542 -0.00207
O7 -0.00278 0.00338 0.00090
O8 -0.00206 0.00133 -0.00014
O9 -0.00067 0.00050 -0.00122
O10 -0.03933 -0.24705 0.01186
O11 -0.00191 -0.00020 0.00172
O12 0.00155 0.00127 -0.00154
O13 -0.00001 -0.00033 0.00004
O14 0.01256 0.01319 -0.00010
O15 0.00236 -0.00220 0.00032
O16 0.00158 -0.00141 0.00010
O17 0.00092 -0.00016 0.00213
O18 -0.29388 -0.25553 -0.02158
O19 0.00567 0.00000 -0.00799
O20 0.00931 0.00566 0.00718
O21 0.00110 -0.00002 -0.00016
O22 -0.00515 0.02150 -0.00078
O23 -0.00693 -0.01323 0.00152
O24 -0.00587 -0.01368 0.00285
O25 -0.00113 -0.00127 -0.00012
O26 -0.06845 -0.06531 -0.00604
O27 0.00296 0.00848 0.00957
O28 0.00152 0.00832 -0.00527
O29 -0.00039 0.00052 0.00033
O30 0.00831 0.00343 0.00011
O31 0.00406 -0.00092 0.00944
O32 -0.00154 -0.00571 -0.01115
O33 -0.00047 -0.00033 0.00142
O34 0.00808 0.00518 -0.00076
O35 0.00534 0.00448 -0.00063
O36 0.00227 0.00275 0.00083
Mg1 0.02035 -0.00775 -0.00202
Mg2 0.00224 -0.00116 -0.00174
Mg3 0.01661 -0.00720 0.01795
Mg4 -0.02477 0.01927 -0.01438
Mg5 -0.00097 0.00110 -0.00286
Mg6 -0.00864 -0.02888 -0.02166
Mg7 -0.01121 -0.03315 0.02380
Mg8 -0.02405 -0.02718 0.01675
Mg9 -0.00930 0.00338 0.00356
Ga1 0.03668 -0.01895 -0.03236
Ga2 0.00380 0.00833 -0.00051
Ga3 -0.00087 0.00016 -0.00121
Ga4 -0.00144 -0.00280 0.00344
Ga5 -0.01758 0.00817 -0.00229
Ga6 -0.00227 -0.00724 -0.00118

B7 moved by 0.00560 0.00323 0.01354; energy -62475.900442
B1 0.00546 -0.00582 0.00181
B2 -0.00069 -0.00200 0.00217
B3 0.00771 0.00133 -0.00133
B4 0.00449 0.00258 0.00088
B5 -0.00447 -0.00819 -0.00314
B6 0.00225 0.00058 0.00296
B7 -0.28907 -0.17952 -0.24775
B8 -0.01115 -0.00689 0.02830
B9 0.00176 0.01595 0.00205
B10 -0.00191 0.00087 0.00166
B11 0.00484 0.00638 -0.00116
B12 0.00064 0.00031 0.00030
O1 -0.00036 0.00059 -0.00215
O2 0.00081 0.00249 0.00307
O3 0.00036 0.00631 -0.00207
O4 0.00736 -0.00293 -0.00674
O5 0.00133 0.00131 -0.00203
O6 -0.00259 -0.00191 0.00030
O7 -0.00011 0.00257 0.00039
O8 0.00075 -0.00062 0.00002
O9 0.00015 0.00073 -0.00354
O10 0.02550 0.05401 0.07244
O11 -0.00350 0.00117 -0.00114
O12 -0.00166 0.00068 0.00242
O13 -0.00149 0.00065 -0.00315
O14 -0.00671 -0.00489 0.00025
O15 -0.00011 0.00096 0.00008
O16 -0.00234 0.00054 0.00012
O17 -0.00105 -0.00053 -0.00438
O18 0.15898 0.10616 0.08465
O19 -0.00184 0.00209 0.00415
O20 -0.00547 -0.00324 -0.00310
O21 -0.00094 -0.00061 -0.00198
O22 0.00278 -0.00950 0.00252
O23 0.00824 0.00309 -0.00019
O24 -0.00123 0.00564 -0.00698
O25 0.00109 0.00008 -0.00292
O26 0.07860 0.00410 0.07644
O27 0.00170 -0.00428 -0.00036
O28 -0.00092 -0.00109 0.00115
O29 0.00084 -0.00013 -0.00224
O30 -0.00593 -0.00449 0.00220
O31 -0.00498 -0.00849 -0.00855
O32 0.00606 0.00454 0.00197
O33 0.00132 -0.00157 -0.00308
O34 -0.00624 -0.00030 0.00048
O35 -0.00354 -0.00462 0.00064
O36 -0.00054 -0.00081 -0.00068
Mg1 -0.01282 0.00096 -0.00547
Mg2 -0.00331 0.00171 0.00447
Mg3 -0.00314 -0.00796 -0.00525
Mg4 0.02494 -0.00521 0.00642
Mg5 0.00359 0.00107 0.00613
Mg6 0.00746 0.01784 0.00952
Mg7 -0.00356 0.00920 -0.01552
Mg8 0.00318 0.00474 -0.00730
Mg9 0.00251 0.00259 -0.00722
Ga1 -0.00875 0.01051 -0.00119
Ga2 -0.00388 -0.00208 0.01651
Ga3 0.00053 -0.00025 0.00423
Ga4 -0.00016 -0.00296 0.00540
Ga5 0.02710 -0.00510 0.00087
Ga6 0.00217 0.00163 0.00355

B7 moved by -0.00560 -0.00323 -0.01354; energy -62475.900417
B1 -0.00542 0.00564 -0.00162
B2 0.00039 0.00205 -0.00160
B3 -0.00753 -0.00117 0.00111
B4 -0.00482 -0.00274 -0.00114
B5 0.00435 0.00804 0.00327
B6 -0.00219 -0.00081 -0.00220
B7 0.29775 0.18738 0.24768
B8 0.01145 0.00691 -0.02880
B9 -0.00189 -0.01548 -0.00185
B10 0.00187 -0.00118 -0.00094
B11 -0.00469 -0.00648 0.00113
B12 -0.00028 0.00002 -0.00052
O1 0.00040 -0.00049 0.00205
O2 -0.00083 -0.00233 -0.00330
O3 -0.00060 -0.00612 0.00223
O4 -0.00745 0.00307 0.00683
O5 -0.00112 -0.00116 0.00185
O6 0.00245 0.00198 -0.00017
O7 0.00027 -0.00237 -0.00052
O8 -0.00083 0.00054 0.00009
O9 0.00012 -0.00102 0.00309
O10 -0.02577 -0.05525 -0.07328
O11 0.00357 -0.00088 0.00147
O12 0.00174 -0.00062 -0.00235
O13 0.00139 -0.00059 0.00297
O14 0.00676 0.00455 -0.00032
O15 0.00024 -0.00071 -0.00012
O16 0.00213 -0.00045 -0.00009
O17 0.00113 0.00107 0.00408
O18 -0.16711 -0.11225 -0.08206
O19 0.00176 -0.00205 -0.00390
O20 0.00563 0.00324 0.00306
O21 0.00121 0.00047 0.00169
O22 -0.00269 0.00934 -0.00272
O23 -0.00812 -0.00337 0.00017
O24 0.00111 -0.00559 0.00702
O25 -0.00138 -0.00045 0.00258
O26 -0.07882 -0.00438 -0.07779
O27 -0.00169 0.00430 0.00032
O28 0.00098 0.00114 -0.00113
O29 -0.00105 0.00055 0.00221
O30 0.00603 0.00476 -0.00219
O31 0.00474 0.00824 0.00823
O32 -0.00605 -0.00471 -0.00229
O33 -0.00083 0.00147 0.00257
O34 0.00630 0.00032 -0.00051
O35 0.00335 0.00455 -0.00035
O36 0.00046 0.00066 0.00065
Mg1 0.01290 -0.00076 0.00594
Mg2 0.00339 -0.00184 -0.00445
Mg3 0.00296 0.00796 0.00558
Mg4 -0.02490 0.00508 -0.00592
Mg5 -0.00367 -0.00112 -0.00587
Mg6 -0.00773 -0.01790 -0.00928
Mg7 0.00353 -0.00901 0.01498
Mg8 -0.00325 -0.00457 0.00758
Mg9 -0.00270 -0.00302 0.00775
Ga1 0.00879 -0.01066 0.00055
Ga2 0.00369 0.00193 -0.01641
Ga3 -0.00038 0.00014 -0.00476
Ga4 -0.00003 0.00313 -0.00547
Ga5 -0.02676 0.00470 -0.00125
Ga6 -0.00223 -0.00175 -0.00362

B8 moved by 0.01500 0.00000 0.00000; energy -62475.897892
B1 -0.00147 0.00029 0.00019
B2 -0.00682 -0.00484 0.00731
B3 0.00028 -0.00017 -0.00006
B4 0.01555 0.00699 -0.00046
B5 0.00044 -0.00141 -0.00176
B6 -0.00002 0.01092 -0.00042
B7 -0.02566 0.00028 -0.00215
B8 -0.70856 0.03273 0.01096
B9 0.00090 0.00052 0.00099
B10 0.01097 -0.00398 -0.00487
B11 0.01068 -0.00050 0.00003
B12 0.01743 -0.00611 0.00029
O1 -0.00263 0.00455 -0.00799
O2 -0.00803 0.00498 0.00733
O3 0.00135 -0.00026 0.00007
O4 0.09368 -0.03513 -0.00008
O5 0.00129 0.00258 0.00001
O6 0.00053 0.00220 0.00017
O7 0.00035 -0.00004 0.00187
O8 -0.00984 0.00505 -0.00032
O9 0.01441 0.00010 0.00166
O10 0.01286 0.00128 0.00320
O11 -0.00007 -0.00013 0.00035
O12 -0.00828 0.00524 -0.00058
O13 -0.00131 -0.00383 0.00092
O14 -0.00004 -0.00253 -0.00037
O15 0.00022 0.00044 0.00018
O16 -0.01834 0.00384 0.00000
O17 0.00258 -0.00904 -0.00947
O18 0.00882 -0.00607 0.01246
O19 -0.00060 0.00083 0.00003
O20 -0.01543 -0.01525 -0.00051
O21 0.00120 -0.00223 0.00109
O22 -0.00174 0.00053 -0.00159
O23 -0.00016 0.00076 0.00215
O24 0.31583 -0.10570 -0.01187
O25 -0.00115 0.00206 0.01004
O26 0.00576 0.00184 -0.01090
O27 -0.00121 0.00036 0.00080
O28 0.00831 -0.01184 -0.00146
O29 -0.00835 -0.00146 0.00890
O30 -0.00769 -0.00273 -0.00521
O31 -0.00007 -0.00101 -0.00107
O32 0.23740 0.09723 0.01013
O33 -0.00593 0.00230 -0.00101
O34 -0.00352 0.00052 0.00059
O35 0.00002 -0.00004 -0.00103
O36 -0.01484 -0.00607 -0.00216
Mg1 0.00176 -0.01034 0.00331
Mg2 0.00144 -0.01366 -0.00320
Mg3 -0.00498 -0.03098 -0.01372
Mg4 0.02961 0.00749 -0.02124
Mg5 0.03294 0.00707 0.02359
Mg6 -0.00261 0.02147 -0.00252
Mg7 -0.00015 0.00251 -0.00163
Mg8 -0.00204 0.01814 0.01757
Mg9 0.03651 -0.00739 0.01678
Ga1 -0.00091 -0.00211 -0.00438
Ga2 0.00007 -0.00096 -0.00097
Ga3 -0.00924 -0.00090 -0.00064
Ga4 -0.00161 0.03993 -0.03221
Ga5 0.00306 0.00010 0.00375
Ga6 0.00708 0.00161 -0.00094

B8 moved by -0.01500 0.00000 0.00000; energy -62475.897815
B1 0.00129 -0.00037 0.00010
B2 0.00660 0.00487 -0.00673
B3 -0.00009 0.00032 -0.00010
B4 -0.01588 -0.00715 0.00013
B5 -0.00049 0.00142 0.00200
B6 0.00014 -0.01111 0.00121
B7 0.02595 -0.00020 0.00167
B8 0.72405 -0.07011 -0.01463
B9 -0.00096 -0.00057 -0.00074
B10 -0.01100 0.00365 0.00554
B11 -0.01055 0.00049 -0.00003
B12 -0.01707 0.00658 -0.00054
O1 0.00264 -0.00447 0.00789
O2 0.00814 -0.00485 -0.00753
O3 -0.00152 0.00025 0.00010
O4 -0.09451 0.03789 -0.00001
O5 -0.00110 -0.00241 -0.00017
O6 -0.00059 -0.00225 -0.00006
O7 -0.00014 0.00019 -0.00207
O8 0.00987 -0.00529 0.00049
O9 -0.01417 -0.00035 -0.00210
O10 -0.01296 -0.00129 -0.00329
O11 0.00020 0.00043 -0.00012
O12 0.00836 -0.00509 0.00076
O13 0.00119 0.00385 -0.00104
O14 0.00011 0.00228 0.00031
O15 -0.00007 -0.00023 -0.00030
O16 0.01800 -0.00389 0.00008
O17 -0.00255 0.00963 0.00921
O18 -0.00900 0.00616 -0.01243
O19 0.00054 -0.00082 0.00011
O20 0.01564 0.01536 0.00053
O21 -0.00094 0.00201 -0.00149
O22 0.00184 -0.00073 0.00148
O23 0.00010 -0.00100 -0.00224
O24 -0.34973 0.12372 0.01474
O25 0.00093 -0.00237 -0.01036
O26 -0.00576 -0.00180 0.01086
O27 0.00109 -0.00025 -0.00093
O28 -0.00828 0.01178 0.00163
O29 0.00817 0.00187 -0.00894
O30 0.00772 0.00290 0.00516
O31 0.00006 0.00108 0.00094
O32 -0.21810 -0.08137 -0.00947
O33 0.00642 -0.00237 0.00056
O34 0.00344 -0.00050 -0.00068
O35 -0.00015 0.00010 0.00125
O36 0.01484 0.00603 0.00221
Mg1 -0.00202 0.01042 -0.00321
Mg2 -0.00170 0.01359 0.00327
Mg3 0.00465 0.03103 0.01388
Mg4 -0.02966 -0.00755 0.02179
Mg5 -0.03330 -0.00708 -0.02368
Mg6 0.00279 -0.02142 0.00259
Mg7 0.00019 -0.00247 0.00138
Mg8 0.00224 -0.01774 -0.01742
Mg9 -0.03612 0.00708 -0.01623
Ga1 0.00083 0.00201 0.00433
Ga2 -0.00011 0.00087 0.00077
Ga3 0.00933 0.00080 0.00025
Ga4 0.00149 -0.03963 0.03191
Ga5 -0.00311 -0.00023 -0.00364
Ga6 -0.00716 -0.00171 0.00094

B8 moved by 0.00750 0.01299 0.00000; energy -62475.898020
B1 -0.00007 0.00117 -0.00143
B2 -0.01078 0.00630 0.00104
B3 0.00025 0.00067 -0.00036
B4 0.00260 0.01809 0.00044
B5 -0.00081 -0.00099 -0.00072
B6 0.00815 0.01043 0.00596
B7 -0.01294 -0.02221 -0.00240
B8 -0.33200 -0.61140 0.01829
B9 0.00141 -0.00115 0.00156
B10 0.00186 -0.00954 -0.00549
B11 0.00471 0.00944 -0.00021
B12 0.01455 0.01033 0.00015
O1 0.00270 0.00018 -0.00129
O2 -0.00054 -0.00085 0.00141
O3 0.00042 -0.00081 0.00187
O4 0.02160 0.29294 -0.01412
O5 0.00278 -0.00361 -0.00074
O6 0.00173 -0.00165 0.00085
O7 0.00009 0.00004 0.00172
O8 -0.00368 -0.01267 -0.00008
O9 0.01195 -0.00290 0.01152
O10 0.00825 0.00456 -0.01011
O11 -0.00047 -0.00118 0.00044
O12 0.01265 -0.00147 -0.00107
O13 -0.00466 -0.00525 0.00144
O14 -0.00197 -0.00335 -0.00039
O15 0.00047 0.00040 -0.00124
O16 -0.00890 -0.00443 -0.00039
O17 -0.00290 -0.00093 -0.01093
O18 -0.00005 0.00739 0.01355
O19 0.00006 -0.00020 0.00044
O20 -0.01038 -0.00550 -0.00034
O21 -0.00098 -0.00738 -0.00626
O22 -0.00122 -0.01011 0.00541
O23 0.00093 0.00136 0.00066
O24 0.07009 0.06745 -0.00097
O25 0.00498 0.00892 0.00047
O26 0.00755 0.01128 0.00202
O27 -0.00116 0.00031 0.00051
O28 0.00624 -0.02251 -0.00072
O29 -0.00795 0.00015 0.01041
O30 -0.00713 -0.00385 -0.00681
O31 -0.00102 0.00087 -0.00104
O32 0.21143 0.18660 0.00421
O33 -0.00210 0.00277 -0.00026
O34 -0.00121 0.00112 0.00013
O35 0.00006 0.00085 0.00014
O36 -0.01465 -0.01478 -0.00248
Mg1 -0.01838 0.01145 -0.01805
Mg2 -0.02061 0.01139 0.01969
Mg3 -0.01872 0.00770 0.00356
Mg4 0.01162 -0.00453 -0.00271
Mg5 0.01313 -0.00614 0.00452
Mg6 0.02592 0.03131 -0.01647
Mg7 0.00109 0.00237 -0.00392
Mg8 0.00724 0.02531 0.02115
Mg9 0.01846 -0.02121 0.01380
Ga1 -0.00306 0.00111 0.00055
Ga2 0.00092 0.00020 -0.00114
Ga3 -0.00478 -0.00938 -0.00066
Ga4 0.01497 0.05066 -0.03557
Ga5 -0.00037 -0.00197 0.00159
Ga6 0.00269 0.00685 -0.00120

B8 moved by -0.00750 -0.01299 0.00000; energy -62475.898070
B1 -0.00011 -0.00126 0.00171
B2 0.01043 -0.00632 -0.00043
B3 -0.00008 -0.00049 0.00019
B4 -0.00288 -0.01819 -0.00076
B5 0.00076 0.00100 0.00094
B6 -0.00810 -0.01060 -0.00526
B7 0.01319 0.02234 0.00193
B8 0.29501 0.62170 -0.02168
B9 -0.00148 0.00111 -0.00130
B10 -0.00194 0.00915 0.00620
B11 -0.00450 -0.00954 0.00021
B12 -0.01407 -0.01004 -0.00040
O1 -0.00270 -0.00002 0.00108
O2 0.00058 0.00104 -0.00154
O3 -0.00058 0.00079 -0.00169
O4 -0.01547 -0.32052 0.01672
O5 -0.00257 0.00379 0.00060
O6 -0.00179 0.00161 -0.00075
O7 0.00012 0.00013 -0.00193
O8 0.00365 0.01251 0.00023
O9 -0.01157 0.00265 -0.01192
O10 -0.00821 -0.00456 0.01007
O11 0.00060 0.00148 -0.00019
O12 -0.01266 0.00160 0.00126
O13 0.00456 0.00526 -0.00154
O14 0.00206 0.00308 0.00031
O15 -0.00034 -0.00019 0.00113
O16 0.00850 0.00450 0.00049
O17 0.00301 0.00138 0.01069
O18 -0.00001 -0.00749 -0.01350
O19 -0.00012 0.00022 -0.00030
O20 0.01052 0.00541 0.00036
O21 0.00125 0.00722 0.00596
O22 0.00129 0.00999 -0.00556
O23 -0.00100 -0.00162 -0.00076
O24 -0.06714 -0.06822 0.00083
O25 -0.00521 -0.00926 -0.00084
O26 -0.00759 -0.01128 -0.00213
O27 0.00104 -0.00020 -0.00065
O28 -0.00615 0.02240 0.00089
O29 0.00775 0.00032 -0.01044
O30 0.00713 0.00405 0.00676
O31 0.00102 -0.00080 0.00092
O32 -0.18438 -0.16875 -0.00344
O33 0.00259 -0.00285 -0.00021
O34 0.00113 -0.00112 -0.00019
O35 -0.00018 -0.00079 0.00008
O36 0.01459 0.01486 0.00253
Mg1 0.01838 -0.01152 0.01829
Mg2 0.02067 -0.01153 -0.01976
Mg3 0.01821 -0.00803 -0.00350
Mg4 -0.01123 0.00463 0.00290
Mg5 -0.01299 0.00633 -0.00422
Mg6 -0.02623 -0.03162 0.01687
Mg7 -0.00106 -0.00232 0.00369
Mg8 -0.00693 -0.02477 -0.02082
Mg9 -0.01843 0.02082 -0.01348
Ga1 0.00296 -0.00122 -0.00063
Ga2 -0.00098 -0.00026 0.00093
Ga3 0.00490 0.00927 0.00027
Ga4 -0.01482 -0.05007 0.03498
Ga5 0.00033 0.00183 -0.00149
Ga6 -0.00272 -0.00700 0.00120

B8 moved by 0.00560 0.00323 0.01354; energy -62475.900723
B1 -0.00094 -0.00141 0.00137
B2 0.00375 -0.00399 0.00262
B3 0.00005 0.00016 0.00015
B4 0.00426 0.00577 -0.00101
B5 -0.00181 0.00047 0.00134
B6 0.00190 0.01517 0.00134
B7 -0.00808 -0.00439 0.02673
B8 -0.24789 -0.12956 -0.23673
B9 0.00284 0.00059 0.00249
B10 -0.00583 -0.00862 -0.00224
B11 0.00364 0.00202 0.00090
B12 0.00772 0.00071 -0.00087
O1 -0.00273 0.00111 -0.00199
O2 -0.00108 0.00083 0.00224
O3 0.00021 0.00062 -0.00244
O4 0.02768 0.04839 0.07205
O5 0.00000 0.00211 -0.00004
O6 0.00092 -0.00047 0.00003
O7 0.00132 0.00106 -0.00160
O8 -0.00337 -0.00131 0.00004
O9 0.00428 0.00551 0.00049
O10 0.00709 -0.00338 -0.00467
O11 -0.00031 0.00073 -0.00180
O12 0.00033 0.00117 0.00158
O13 -0.00280 -0.00405 0.00110
O14 0.00000 -0.00092 -0.00023
O15 0.00048 -0.00119 -0.00280
O16 -0.00611 -0.00016 -0.00003
O17 -0.00323 -0.00917 -0.00915
O18 0.00468 0.00311 0.00411
O19 0.00064 0.00005 -0.00171
O20 -0.00540 -0.00453 0.00196
O21 0.00180 -0.00516 -0.00100
O22 -0.00098 -0.00152 0.00112
O23 0.00139 0.00048 -0.00264
O24 0.08664 -0.00250 0.07208
O25 0.00833 0.00315 -0.00218
O26 -0.00186 0.00383 -0.00520
O27 -0.00154 -0.00051 -0.00180
O28 0.00356 -0.00880 0.00158
O29 -0.00341 0.00244 0.00637
O30 -0.00415 -0.00224 -0.00267
O31 -0.00079 -0.00106 -0.00379
O32 0.11293 0.06369 0.08125
O33 0.00091 0.00090 -0.00029
O34 -0.00179 0.00039 -0.00010
O35 -0.00175 0.00040 -0.00252
O36 -0.00772 -0.00535 -0.00164
Mg1 -0.00236 -0.00644 -0.00388
Mg2 -0.00619 0.00739 -0.00010
Mg3 -0.01089 0.00052 -0.00419
Mg4 0.00316 0.00305 -0.00654
Mg5 0.01893 -0.00246 0.00307
Mg6 0.00284 0.00505 -0.00649
Mg7 0.00005 -0.00173 0.00264
Mg8 0.00652 0.01471 0.00817
Mg9 0.02075 -0.00503 0.00495
Ga1 -0.00476 0.00229 0.00526
Ga2 0.00023 -0.00018 0.00344
Ga3 -0.00311 -0.00277 0.01561
Ga4 -0.00625 0.01706 -0.02422
Ga5 0.00473 0.00160 0.00758
Ga6 0.00261 0.00240 0.00278

B8 moved by -0.00560 -0.00323 -0.01354; energy -62475.900749
B1 0.00078 0.00130 -0.00108
B2 -0.00420 0.00409 -0.00198
B3 0.00016 0.00000 -0.00038
B4 -0.00455 -0.00590 0.00073
B5 0.00175 -0.00049 -0.00112
B6 -0.00184 -0.01583 -0.00052
B7 0.00807 0.00434 -0.02649
B8 0.24108 0.12298 0.23588
B9 -0.00294 -0.00058 -0.00226
B10 0.00591 0.00843 0.00306
B11 -0.00345 -0.00203 -0.00095
B12 -0.00731 -0.00036 0.00066
O1 0.00279 -0.00100 0.00179
O2 0.00117 -0.00066 -0.00231
O3 -0.00037 -0.00064 0.00261
O4 -0.02764 -0.04592 -0.07135
O5 0.00024 -0.00200 -0.00018
O6 -0.00098 0.00040 0.00016
O7 -0.00112 -0.00090 0.00143
O8 0.00335 0.00112 0.00011
O9 -0.00398 -0.00600 -0.00095
O10 -0.00703 0.00328 0.00469
O11 0.00042 -0.00041 0.00202
O12 -0.00016 -0.00111 -0.00137
O13 0.00277 0.00420 -0.00132
O14 0.00007 0.00067 0.00024
O15 -0.00035 0.00143 0.00274
O16 0.00574 0.00022 0.00012
O17 0.00348 0.01007 0.00908
O18 -0.00466 -0.00301 -0.00386
O19 -0.00069 -0.00002 0.00186
O20 0.00542 0.00442 -0.00198
O21 -0.00161 0.00511 0.00063
O22 0.00106 0.00134 -0.00116
O23 -0.00144 -0.00071 0.00255
O24 -0.08551 0.00256 -0.07058
O25 -0.00882 -0.00353 0.00180
O26 0.00174 -0.00379 0.00520
O27 0.00144 0.00059 0.00163
O28 -0.00352 0.00891 -0.00144
O29 0.00325 -0.00204 -0.00653
O30 0.00411 0.00238 0.00269
O31 0.00081 0.00111 0.00367
O32 -0.10763 -0.05988 -0.08325
O33 -0.00046 -0.00101 -0.00025
O34 0.00166 -0.00037 0.00012
O35 0.00164 -0.00037 0.00279
O36 0.00770 0.00534 0.00169
Mg1 0.00218 0.00642 0.00373
Mg2 0.00616 -0.00745 0.00047
Mg3 0.01049 -0.00080 0.00393
Mg4 -0.00276 -0.00305 0.00647
Mg5 -0.01916 0.00257 -0.00254
Mg6 -0.00275 -0.00477 0.00636
Mg7 -0.00002 0.00174 -0.00293
Mg8 -0.00626 -0.01421 -0.00825
Mg9 -0.02063 0.00469 -0.00498
Ga1 0.00456 -0.00231 -0.00533
Ga2 -0.00031 0.00010 -0.00358
Ga3 0.00333 0.00274 -0.01638
Ga4 0.00616 -0.01712 0.02457
Ga5 -0.00463 -0.00171 -0.00750
Ga6 -0.00268 -0.00257 -0.00273

B9 moved by 0.01500 0.00000 0.00000; energy -62475.897479
B1 0.01548 0.00171 -0.00029
B2 -0.00714 0.00841 0.00948
B3 -0.00627 -0.00910 0.00940
B4 -0.00169 0.00093 -0.00030
B5 0.01792 -0.00277 0.00051
B6 0.00029 -0.01528 -0.00088
B7 0.00025 0.01085 -0.00060
B8 0.00090 0.00103 0.00248
B9 -0.76751 -0.06114 -0.01681
B10 0.01399 0.00298 -0.00681
B11 0.01317 -0.00425 -0.01058
B12 0.00001 -0.00065 -0.00136
O1 0.01576 -0.00121 -0.00088
O2 -0.00755 0.00121 -0.00046
O3 -0.00868 -0.00151 0.00009
O4 -0.00086 -0.00068 -0.00094
O5 0.00094 -0.00454 0.00017
O6 -0.00391 0.00535 -0.01077
O7 -0.01930 -0.00055 0.00452
O8 -0.00110 -0.00006 0.00006
O9 -0.00507 -0.00792 -0.01183
O10 0.00094 -0.00967 -0.00906
O11 -0.00962 0.00366 -0.00143
O12 0.00006 -0.00008 -0.00030
O13 0.00176 0.00300 0.00003
O14 0.01090 0.00010 -0.00269
O15 -0.01119 0.01392 0.00285
O16 -0.00025 0.00102 0.00177
O17 0.00207 0.01584 -0.01220
O18 -0.00150 -0.00466 0.00047
O19 0.00467 0.00530 -0.00052
O20 0.00137 0.00015 -0.00051
O21 -0.00226 0.00579 0.00141
O22 -0.00530 -0.00260 0.00894
O23 -0.00964 -0.00920 0.00127
O24 -0.00036 -0.00070 -0.00261
O25 -0.00900 -0.00202 -0.00148
O26 0.00072 -0.00165 -0.00148
O27 0.24565 -0.09348 0.01552
O28 0.00089 -0.00101 -0.00258
O29 -0.00937 0.00293 0.01029
O30 -0.00055 0.00712 0.00851
O31 0.09167 0.01659 -0.01228
O32 -0.00051 -0.00009 -0.00092
O33 -0.00257 -0.00560 0.00849
O34 0.00064 0.00476 -0.00030
O35 0.34976 0.15085 0.00583
O36 0.00076 0.00058 0.00198
Mg1 0.00452 0.00086 0.00072
Mg2 0.00182 0.00073 0.00044
Mg3 0.00211 0.00084 0.00381
Mg4 0.00105 -0.00086 0.00061
Mg5 -0.00762 0.00028 0.00120
Mg6 -0.00229 0.00140 -0.00038
Mg7 -0.00405 0.02902 -0.01675
Mg8 -0.00715 0.00034 0.00042
Mg9 -0.00056 -0.00290 -0.00135
Ga1 0.05799 0.01143 0.02672
Ga2 -0.00412 0.02096 -0.00071
Ga3 0.06408 -0.01259 0.03387
Ga4 0.00741 -0.00211 0.00080
Ga5 -0.00659 -0.02667 -0.00137
Ga6 -0.00593 -0.04435 -0.03131

B9 moved by -0.01500 0.00000 0.00000; energy -62475.897518
B1 -0.01565 -0.00168 0.00058
B2 0.00686 -0.00838 -0.00894
B3 0.00647 0.00927 -0.00957
B4 0.00142 -0.00107 -0.00001
B5 -0.01795 0.00278 -0.00027
B6 -0.00034 0.01507 0.00158
B7 0.00016 -0.01078 0.00056
B8 -0.00095 -0.00124 -0.00261
B9 0.75978 0.02018 0.01752
B10 -0.01407 -0.00330 0.00759
B11 -0.01301 0.00416 0.01053
B12 0.00036 0.00099 0.00111
O1 -0.01574 0.00132 0.00068
O2 0.00765 -0.00107 0.00027
O3 0.00847 0.00139 0.00005
O4 0.00087 0.00075 0.00103
O5 -0.00075 0.00471 -0.00034
O6 0.00382 -0.00541 0.01084
O7 0.01950 0.00061 -0.00473
O8 0.00105 -0.00004 0.00012
O9 0.00535 0.00765 0.01142
O10 -0.00107 0.00969 0.00903
O11 0.00975 -0.00337 0.00168
O12 0.00000 0.00017 0.00048
O13 -0.00182 -0.00303 -0.00006
O14 -0.01080 -0.00034 0.00267
O15 0.01128 -0.01360 -0.00295
O16 -0.00001 -0.00094 -0.00167
O17 -0.00189 -0.01521 0.01185
O18 0.00140 0.00468 -0.00041
O19 -0.00470 -0.00535 0.00064
O20 -0.00129 -0.00020 0.00054
O21 0.00258 -0.00597 -0.00174
O22 0.00538 0.00248 -0.00909
O23 0.00959 0.00901 -0.00137
O24 0.00020 0.00082 0.00266
O25 0.00872 0.00166 0.00110
O26 -0.00085 0.00158 0.00128
O27 -0.27038 0.11066 -0.01699
O28 -0.00086 0.00105 0.00274
O29 0.00918 -0.00252 -0.01031
O30 0.00066 -0.00684 -0.00853
O31 -0.09136 -0.01336 0.01226
O32 0.00062 0.00001 0.00078
O33 0.00299 0.00560 -0.00902
O34 -0.00072 -0.00472 0.00026
O35 -0.31783 -0.13073 -0.00488
O36 -0.00082 -0.00073 -0.00193
Mg1 -0.00455 -0.00075 -0.00057
Mg2 -0.00184 -0.00082 -0.00039
Mg3 -0.00240 -0.00095 -0.00379
Mg4 -0.00078 0.00075 -0.00040
Mg5 0.00766 -0.00031 -0.00101
Mg6 0.00217 -0.00126 0.00042
Mg7 0.00410 -0.02880 0.01639
Mg8 0.00727 -0.00003 -0.00027
Mg9 0.00046 0.00254 0.00159
Ga1 -0.05881 -0.01139 -0.02724
Ga2 0.00448 -0.02110 0.00049
Ga3 -0.06319 0.01256 -0.03373
Ga4 -0.00761 0.00229 -0.00094
Ga5 0.00613 0.02643 0.00144
Ga6 0.00575 0.04446 0.03149

B9 moved by 0.00750 0.01299 0.00000; energy -62475.897502
B1 0.00628 0.01690 0.00021
B2 0.00365 0.01439 0.00784
B3 -0.00783 0.00526 0.00053
B4 -0.00082 0.00139 -0.00203
B5 0.00904 0.01288 0.00001
B6 -0.00880 -0.00521 -0.00798
B7 0.01168 0.00666 0.00966
B8 0.00091 -0.00093 0.00191
B9 -0.43464 -0.63012 -0.01968
B10 0.01177 -0.00599 0.00163
B11 0.00315 -0.00987 -0.01072
B12 -0.00152 -0.00067 0.00058
O1 0.00427 -0.00568 -0.00912
O2 -0.00266 0.00259 0.00030
O3 -0.00626 -0.01633 -0.00198
O4 -0.00073 -0.00063 -0.00104
O5 -0.00252 -0.00838 0.00137
O6 0.00122 -0.00072 0.00122
O7 -0.00848 -0.00917 0.00237
O8 0.00011 -0.00027 -0.00022
O9 -0.00746 -0.00810 -0.01158
O10 -0.00632 0.00402 -0.00767
O11 -0.00019 -0.01257 0.00256
O12 0.00049 -0.00115 0.00027
O13 0.00364 -0.00591 0.00982
O14 0.00690 -0.00376 0.00663
O15 0.00246 0.01070 0.00452
O16 0.00059 0.00113 -0.00031
O17 0.00807 0.01634 -0.00394
O18 -0.00530 -0.00506 -0.00020
O19 0.00264 -0.00943 -0.00046
O20 0.00054 -0.00059 0.00161
O21 0.00347 -0.00037 0.00010
O22 -0.00424 -0.00030 0.00851
O23 -0.01227 -0.00192 -0.00123
O24 -0.00098 0.00051 -0.00234
O25 -0.00606 0.00061 -0.00153
O26 -0.00276 -0.00695 -0.01314
O27 0.03930 0.08017 0.01474
O28 -0.00013 -0.00066 0.00001
O29 -0.00199 0.00241 0.00047
O30 0.00761 0.01254 -0.00028
O31 0.05537 0.27857 0.00296
O32 -0.00034 0.00111 -0.00279
O33 -0.00999 0.00769 0.00894
O34 0.00328 -0.00302 -0.00084
O35 0.30161 0.21902 -0.00386
O36 0.00110 0.00023 0.00168
Mg1 0.00112 0.00470 0.00068
Mg2 0.00022 0.00169 0.00044
Mg3 0.00176 -0.00163 0.00214
Mg4 0.00110 0.00007 0.00051
Mg5 -0.00445 -0.00574 0.00113
Mg6 0.00039 0.00236 -0.00228
Mg7 0.01271 0.03600 -0.01866
Mg8 -0.00306 -0.00563 0.00018
Mg9 -0.00238 -0.00131 0.00196
Ga1 0.01732 -0.01654 -0.00141
Ga2 0.03785 0.03984 -0.03091
Ga3 0.04391 -0.02635 0.03210
Ga4 0.00596 0.00480 0.00059
Ga5 -0.04708 0.01877 0.02763
Ga6 -0.02217 0.00760 -0.00169

B9 moved by -0.00750 -0.01299 0.00000; energy -62475.897497
B1 -0.00634 -0.01706 0.00007
B2 -0.00388 -0.01435 -0.00720
B3 0.00793 -0.00519 -0.00066
B4 0.00054 -0.00152 0.00174
B5 -0.00906 -0.01288 0.00024
B6 0.00887 0.00508 0.00870
B7 -0.01142 -0.00655 -0.00982
B8 -0.00096 0.00074 -0.00204
B9 0.39922 0.65169 0.02051
B10 -0.01182 0.00576 -0.00096
B11 -0.00299 0.00977 0.01076
B12 0.00188 0.00100 -0.00083
O1 -0.00415 0.00579 0.00892
O2 0.00275 -0.00246 -0.00051
O3 0.00594 0.01626 0.00214
O4 0.00074 0.00070 0.00115
O5 0.00271 0.00854 -0.00155
O6 -0.00133 0.00073 -0.00125
O7 0.00868 0.00937 -0.00258
O8 -0.00016 0.00017 0.00039
O9 0.00770 0.00786 0.01116
O10 0.00629 -0.00419 0.00764
O11 0.00029 0.01290 -0.00233
O12 -0.00043 0.00124 -0.00009
O13 -0.00376 0.00594 -0.00994
O14 -0.00669 0.00353 -0.00666
O15 -0.00243 -0.01042 -0.00464
O16 -0.00084 -0.00104 0.00041
O17 -0.00797 -0.01581 0.00357
O18 0.00523 0.00506 0.00028
O19 -0.00262 0.00939 0.00057
O20 -0.00045 0.00054 -0.00158
O21 -0.00316 0.00018 -0.00043
O22 0.00431 0.00021 -0.00867
O23 0.01226 0.00164 0.00115
O24 0.00082 -0.00039 0.00239
O25 0.00577 -0.00099 0.00116
O26 0.00265 0.00695 0.01308
O27 -0.03700 -0.08172 -0.01476
O28 0.00017 0.00070 0.00013
O29 0.00172 -0.00198 -0.00037
O30 -0.00759 -0.01235 0.00028
O31 -0.05480 -0.31153 -0.00444
O32 0.00043 -0.00120 0.00266
O33 0.01051 -0.00790 -0.00944
O34 -0.00335 0.00307 0.00081
O35 -0.26978 -0.20534 0.00467
O36 -0.00118 -0.00037 -0.00163
Mg1 -0.00113 -0.00465 -0.00053
Mg2 -0.00025 -0.00176 -0.00040
Mg3 -0.00206 0.00154 -0.00209
Mg4 -0.00084 -0.00016 -0.00030
Mg5 0.00447 0.00571 -0.00095
Mg6 -0.00052 -0.00224 0.00231
Mg7 -0.01242 -0.03553 0.01804
Mg8 0.00318 0.00595 -0.00002
Mg9 0.00230 0.00096 -0.00175
Ga1 -0.01724 0.01687 0.00136
Ga2 -0.03819 -0.04052 0.03121
Ga3 -0.04346 0.02621 -0.03232
Ga4 -0.00611 -0.00471 -0.00074
Ga5 0.04724 -0.01919 -0.02773
Ga6 0.02182 -0.00806 0.00166

B9 moved by 0.00560 0.00323 0.01354; energy -62475.900508
B1 0.00545 0.00511 -0.00056
B2 0.00751 0.00903 0.00480
B3 0.00294 -0.00373 0.00277
B4 -0.00016 -0.00068 0.00122
B5 0.00709 0.00273 -0.00051
B6 -0.00353 -0.01487 -0.00174
B7 0.00234 0.01101 0.00287
B8 0.00124 0.00101 0.00287
B9 -0.31243 -0.18296 -0.22888
B10 -0.00100 0.00557 -0.00115
B11 -0.00089 -0.00718 -0.00521
B12 -0.00152 -0.00006 0.00148
O1 0.00210 -0.00728 -0.00303
O2 -0.00148 0.00124 -0.00004
O3 -0.00441 -0.00598 -0.00040
O4 -0.00057 -0.00037 -0.00221
O5 -0.00184 -0.00473 0.00106
O6 -0.00229 0.00042 -0.00057
O7 -0.00666 -0.00261 0.00172
O8 -0.00008 -0.00023 -0.00171
O9 -0.00510 -0.00292 -0.00425
O10 -0.00440 -0.00451 -0.00595
O11 -0.00303 -0.00136 0.00027
O12 0.00013 -0.00007 -0.00163
O13 0.00338 0.00078 0.00397
O14 0.00187 0.00321 -0.00189
O15 -0.00189 0.00657 0.00394
O16 0.00082 0.00023 -0.00217
O17 -0.00143 0.01352 -0.00517
O18 -0.00213 -0.00380 -0.00020
O19 0.00183 -0.00082 0.00188
O20 0.00040 0.00082 -0.00243
O21 -0.00041 0.00370 0.00107
O22 -0.00140 0.00065 0.00478
O23 -0.00599 -0.00332 0.00206
O24 -0.00106 -0.00060 -0.00382
O25 -0.00155 -0.00100 -0.00003
O26 0.00061 -0.00306 -0.00190
O27 0.08556 0.00485 0.07875
O28 -0.00010 0.00021 -0.00251
O29 -0.00291 -0.00108 0.00449
O30 0.00600 0.00424 0.00074
O31 0.02311 0.08372 0.06946
O32 -0.00062 -0.00038 -0.00276
O33 0.00419 0.00094 0.00331
O34 0.00008 0.00136 -0.00026
O35 0.17039 0.08383 0.06955
O36 0.00114 0.00007 -0.00090
Mg1 0.00132 0.00131 0.00210
Mg2 0.00052 0.00049 0.00217
Mg3 0.00211 -0.00086 0.00447
Mg4 0.00061 -0.00029 0.00246
Mg5 -0.00312 -0.00120 0.01439
Mg6 -0.00167 0.00022 0.00240
Mg7 -0.00334 0.01076 -0.01159
Mg8 -0.00260 -0.00121 0.01208
Mg9 -0.00075 0.00019 0.00314
Ga1 0.02838 -0.00508 0.00269
Ga2 0.00967 0.00524 -0.01621
Ga3 0.03794 -0.00442 0.01084
Ga4 0.00332 0.00068 0.00314
Ga5 -0.01558 0.00840 0.00295
Ga6 -0.01608 -0.00549 -0.01631

B9 moved by -0.00560 -0.00323 -0.01354; energy -62475.900517
B1 -0.00562 -0.00520 0.00083
B2 -0.00745 -0.00882 -0.00427
B3 -0.00284 0.00393 -0.00286
B4 -0.00014 0.00056 -0.00153
B5 -0.00715 -0.00270 0.00073
B6 0.00347 0.01434 0.00241
B7 -0.00201 -0.01120 -0.00294
B8 -0.00125 -0.00122 -0.00299
B9 0.30539 0.17973 0.23016
B10 0.00092 -0.00579 0.00177
B11 0.00103 0.00721 0.00534
B12 0.00187 0.00040 -0.00171
O1 -0.00219 0.00710 0.00285
O2 0.00160 -0.00113 -0.00023
O3 0.00419 0.00589 0.00058
O4 0.00056 0.00047 0.00228
O5 0.00195 0.00476 -0.00114
O6 0.00225 -0.00049 0.00060
O7 0.00688 0.00276 -0.00191
O8 0.00004 0.00011 0.00184
O9 0.00523 0.00264 0.00382
O10 0.00446 0.00457 0.00592
O11 0.00317 0.00166 -0.00003
O12 -0.00006 0.00016 0.00180
O13 -0.00338 -0.00074 -0.00399
O14 -0.00174 -0.00354 0.00179
O15 0.00210 -0.00639 -0.00403
O16 -0.00106 -0.00015 0.00225
O17 0.00138 -0.01271 0.00482
O18 0.00208 0.00391 0.00019
O19 -0.00186 0.00086 -0.00169
O20 -0.00030 -0.00087 0.00244
O21 0.00069 -0.00378 -0.00132
O22 0.00152 -0.00077 -0.00508
O23 0.00586 0.00303 -0.00219
O24 0.00089 0.00072 0.00385
O25 0.00127 0.00061 -0.00028
O26 -0.00080 0.00310 0.00176
O27 -0.08547 -0.00441 -0.07785
O28 0.00014 -0.00019 0.00266
O29 0.00268 0.00151 -0.00440
O30 -0.00604 -0.00405 -0.00089
O31 -0.02282 -0.08434 -0.06820
O32 0.00070 0.00030 0.00264
O33 -0.00358 -0.00099 -0.00371
O34 -0.00014 -0.00136 0.00016
O35 -0.16405 -0.08025 -0.07245
O36 -0.00122 -0.00022 0.00094
Mg1 -0.00136 -0.00125 -0.00190
Mg2 -0.00052 -0.00055 -0.00214
Mg3 -0.00245 0.00079 -0.00443
Mg4 -0.00037 0.00019 -0.00219
Mg5 0.00305 0.00113 -0.01386
Mg6 0.00157 -0.00011 -0.00232
Mg7 0.00338 -0.01090 0.01151
Mg8 0.00281 0.00156 -0.01218
Mg9 0.00068 -0.00055 -0.00289
Ga1 -0.02880 0.00521 -0.00235
Ga2 -0.00943 -0.00517 0.01560
Ga3 -0.03736 0.00436 -0.01171
Ga4 -0.00346 -0.00054 -0.00332
Ga5 0.01543 -0.00848 -0.00246
Ga6 0.01574 0.00527 0.01585

B10 moved by 0.01500 0.00000 0.00000; energy -62475.897221
B1 0.00137 -0.01343 -0.00141
B2 0.01613 -0.00535 0.00091
B3 -0.00130 0.00115 -0.00045
B4 -0.00452 -0.00804 0.00911
B5 -0.00900 0.00750 0.01030
B6 0.01648 0.00506 -0.00014
B7 -0.00020 -0.00114 -0.00172
B8 0.01096 -0.00424 -0.01011
B9 0.01401 0.00548 -0.00809
B10 -0.79966 0.02140 0.00372
B11 0.00121 0.00085 0.00240
B12 0.00032 0.00854 -0.00056
O1 -0.00684 -0.00607 0.00067
O2 -0.00013 -0.00070 -0.00223
O3 -0.00256 0.00544 0.00166
O4 -0.00465 -0.00237 0.00921
O5 0.00715 0.01067 -0.00222
O6 0.00164 0.00018 -0.00031
O7 0.00387 0.01258 -0.01213
O8 -0.00103 -0.00391 0.00066
O9 -0.01073 0.01449 0.00244
O10 0.00000 0.00121 0.00212
O11 0.00089 0.00281 0.00006
O12 0.00942 0.00031 -0.00283
O13 -0.01104 0.00288 -0.00222
O14 -0.00001 -0.00036 -0.00003
O15 -0.00488 -0.00782 -0.01225
O16 0.00017 -0.00693 -0.00676
O17 -0.01803 -0.00362 0.00248
O18 -0.00081 0.00019 0.00051
O19 0.00147 -0.00376 0.00004
O20 -0.00309 0.00317 -0.00795
O21 -0.00769 -0.00299 -0.00047
O22 -0.00078 -0.00068 -0.00076
O23 0.01726 -0.00044 0.00232
O24 -0.00647 0.00142 0.00032
O25 0.31656 0.12167 -0.00004
O26 0.00070 0.00074 0.00232
O27 -0.00069 -0.00569 0.00933
O28 0.00035 0.00425 -0.00027
O29 0.09169 0.01390 -0.01340
O30 -0.00079 0.00001 -0.00058
O31 -0.01126 0.00213 0.01170
O32 0.00003 0.00662 0.00797
O33 0.32455 -0.14071 0.00783
O34 0.00064 -0.00113 -0.00230
O35 -0.00833 -0.00216 -0.00125
O36 0.00014 -0.00121 -0.00138
Mg1 -0.00227 0.00125 -0.00073
Mg2 -0.00604 0.02833 -0.01598
Mg3 0.00056 -0.00112 0.00013
Mg4 0.00223 0.00090 0.00288
Mg5 0.03645 0.00670 0.01787
Mg6 0.00399 0.00103 0.00007
Mg7 0.00132 0.00052 -0.00014
Mg8 -0.00026 -0.00229 -0.00161
Mg9 -0.00657 0.00036 0.00031
Ga1 -0.01221 0.00149 0.00009
Ga2 -0.00043 -0.04957 -0.03189
Ga3 0.06290 -0.01331 0.03238
Ga4 -0.00655 -0.02526 -0.00049
Ga5 0.00804 -0.00231 0.00031
Ga6 -0.00366 0.02133 0.00046

B10 moved by -0.01500 0.00000 0.00000; energy -62475.897190
B1 -0.00145 0.01340 0.00175
B2 -0.01641 0.00536 -0.00036
B3 0.00150 -0.00097 0.00026
B4 0.00423 0.00790 -0.00945
B5 0.00895 -0.00750 -0.01004
B6 -0.01645 -0.00534 0.00089
B7 0.00049 0.00124 0.00162
B8 -0.01102 0.00406 0.01001
B9 -0.01404 -0.00556 0.00828
B10 0.80578 0.02069 -0.00241
B11 -0.00108 -0.00093 -0.00240
B12 -0.00007 -0.00818 0.00025
O1 0.00685 0.00610 -0.00077
O2 0.00023 0.00084 0.00202
O3 0.00237 -0.00547 -0.00148
O4 0.00468 0.00245 -0.00914
O5 -0.00699 -0.01041 0.00208
O6 -0.00172 -0.00025 0.00043
O7 -0.00373 -0.01253 0.01196
O8 0.00101 0.00382 -0.00050
O9 0.01104 -0.01486 -0.00291
O10 -0.00005 -0.00126 -0.00216
O11 -0.00080 -0.00245 0.00007
O12 -0.00936 -0.00024 0.00301
O13 0.01096 -0.00286 0.00210
O14 0.00010 0.00010 -0.00001
O15 0.00501 0.00804 0.01210
O16 -0.00035 0.00694 0.00685
O17 0.01802 0.00425 -0.00276
O18 0.00074 -0.00017 -0.00047
O19 -0.00152 0.00375 0.00011
O20 0.00318 -0.00319 0.00798
O21 0.00804 0.00292 0.00017
O22 0.00088 0.00056 0.00060
O23 -0.01732 0.00021 -0.00235
O24 0.00630 -0.00131 -0.00030
O25 -0.34951 -0.14128 -0.00047
O26 -0.00080 -0.00076 -0.00239
O27 0.00062 0.00573 -0.00941
O28 -0.00033 -0.00422 0.00042
O29 -0.09226 -0.01621 0.01321
O30 0.00083 0.00020 0.00053
O31 0.01128 -0.00202 -0.01186
O32 0.00000 -0.00677 -0.00812
O33 -0.29703 0.12075 -0.00848
O34 -0.00072 0.00114 0.00224
O35 0.00821 0.00223 0.00149
O36 -0.00019 0.00112 0.00155
Mg1 0.00224 -0.00118 0.00088
Mg2 0.00601 -0.02856 0.01612
Mg3 -0.00086 0.00101 -0.00009
Mg4 -0.00197 -0.00099 -0.00265
Mg5 -0.03596 -0.00676 -0.01724
Mg6 -0.00410 -0.00093 -0.00002
Mg7 -0.00129 -0.00047 -0.00012
Mg8 0.00042 0.00261 0.00167
Mg9 0.00649 -0.00069 -0.00016
Ga1 0.01211 -0.00158 -0.00004
Ga2 0.00058 0.04918 0.03149
Ga3 -0.06363 0.01310 -0.03337
Ga4 0.00678 0.02547 0.00036
Ga5 -0.00808 0.00211 -0.00021
Ga6 0.00319 -0.02138 -0.00044

B10 moved by 0.00750 0.01299 0.00000; energy -62475.897770
B1 -0.00897 -0.00457 -0.00908
B2 0.01037 0.01292 0.00075
B3 -0.00044 0.00143 -0.00187
B4 -0.00778 0.00452 -0.00008
B5 0.00201 0.01419 0.00829
B6 0.00601 0.01803 -0.00012
B7 -0.00152 -0.00060 0.00073
B8 0.00215 -0.00961 -0.01015
B9 0.00969 -0.00477 0.00217
B10 -0.38370 -0.61860 -0.01528
B11 0.00118 -0.00097 0.00220
B12 0.01082 0.00695 0.00847
O1 -0.01429 -0.00476 0.00022
O2 -0.00124 0.00065 -0.00273
O3 0.00318 -0.00031 0.00040
O4 -0.00394 -0.00020 0.00853
O5 0.00277 -0.00948 -0.00103
O6 0.00052 -0.00052 0.00152
O7 0.00816 0.01460 -0.00359
O8 -0.00510 -0.00506 -0.00013
O9 0.00209 0.01080 0.00433
O10 0.00086 0.00123 -0.00054
O11 0.00348 -0.00630 0.01031
O12 0.00611 -0.00348 0.00662
O13 -0.00037 -0.01358 0.00245
O14 0.00045 -0.00120 -0.00006
O15 -0.00716 -0.00807 -0.01154
O16 -0.00499 0.00215 -0.00895
O17 -0.01159 -0.01091 0.00254
O18 0.00009 -0.00025 -0.00029
O19 -0.00192 -0.00779 0.00146
O20 0.00176 -0.00002 0.00038
O21 -0.00583 -0.01658 -0.00212
O22 -0.00066 -0.00057 -0.00118
O23 0.00459 -0.00335 -0.00888
O24 -0.00211 0.00254 0.00074
O25 0.25968 0.19407 -0.00879
O26 0.00108 0.00019 0.00141
O27 -0.00692 0.00782 0.00809
O28 0.00318 -0.00262 -0.00071
O29 0.05460 0.29055 0.00610
O30 -0.00030 0.00120 -0.00305
O31 -0.00152 0.00107 -0.00028
O32 0.00752 0.01165 -0.00096
O33 0.03745 0.07867 0.01023
O34 -0.00023 -0.00069 -0.00008
O35 -0.00483 0.00088 -0.00103
O36 -0.00239 -0.00694 -0.01229
Mg1 0.00037 0.00227 -0.00210
Mg2 0.01205 0.03541 -0.01877
Mg3 0.00085 0.00010 0.00056
Mg4 0.00218 -0.00158 0.00229
Mg5 0.01370 -0.01083 0.00124
Mg6 0.00117 0.00460 0.00069
Mg7 0.00002 0.00133 0.00028
Mg8 -0.00224 -0.00088 0.00216
Mg9 -0.00317 -0.00592 0.00044
Ga1 -0.00661 -0.00870 0.00172
Ga2 -0.02141 0.01134 0.00006
Ga3 0.04400 -0.02517 0.02988
Ga4 -0.04625 0.01905 0.02722
Ga5 0.00561 0.00511 0.00096
Ga6 0.03773 0.03953 -0.02985

B10 moved by -0.00750 -0.01299 0.00000; energy -62475.897783
B1 0.00877 0.00447 0.00939
B2 -0.01066 -0.01287 -0.00019
B3 0.00064 -0.00126 0.00167
B4 0.00757 -0.00456 -0.00029
B5 -0.00208 -0.01419 -0.00814
B6 -0.00609 -0.01810 0.00087
B7 0.00181 0.00071 -0.00082
B8 -0.00222 0.00942 0.00998
B9 -0.00977 0.00460 -0.00185
B10 0.41819 0.59640 0.01434
B11 -0.00106 0.00088 -0.00219
B12 -0.01044 -0.00662 -0.00867
O1 0.01422 0.00486 -0.00034
O2 0.00134 -0.00050 0.00252
O3 -0.00336 0.00029 -0.00022
O4 0.00398 0.00025 -0.00844
O5 -0.00266 0.00966 0.00090
O6 -0.00060 0.00046 -0.00140
O7 -0.00795 -0.01446 0.00343
O8 0.00505 0.00497 0.00028
O9 -0.00171 -0.01114 -0.00478
O10 -0.00093 -0.00128 0.00049
O11 -0.00333 0.00659 -0.01008
O12 -0.00613 0.00353 -0.00643
O13 0.00031 0.01356 -0.00257
O14 -0.00036 0.00094 0.00002
O15 0.00732 0.00825 0.01141
O16 0.00472 -0.00199 0.00901
O17 0.01164 0.01139 -0.00282
O18 -0.00016 0.00027 0.00033
O19 0.00186 0.00779 -0.00128
O20 -0.00165 -0.00006 -0.00026
O21 0.00629 0.01646 0.00181
O22 0.00076 0.00046 0.00100
O23 -0.00478 0.00308 0.00881
O24 0.00195 -0.00241 -0.00070
O25 -0.29057 -0.20668 0.00837
O26 -0.00117 -0.00022 -0.00148
O27 0.00677 -0.00759 -0.00821
O28 -0.00315 0.00262 0.00084
O29 -0.05518 -0.25862 -0.00442
O30 0.00035 -0.00099 0.00299
O31 0.00163 -0.00099 0.00000
O32 -0.00740 -0.01172 0.00079
O33 -0.04012 -0.07677 -0.01062
O34 0.00015 0.00070 0.00004
O35 0.00472 -0.00078 0.00125
O36 0.00233 0.00678 0.01234
Mg1 -0.00040 -0.00219 0.00226
Mg2 -0.01232 -0.03591 0.01918
Mg3 -0.00114 -0.00022 -0.00051
Mg4 -0.00191 0.00146 -0.00207
Mg5 -0.01376 0.01054 -0.00095
Mg6 -0.00131 -0.00446 -0.00065
Mg7 0.00002 -0.00130 -0.00053
Mg8 0.00237 0.00120 -0.00207
Mg9 0.00310 0.00556 -0.00029
Ga1 0.00654 0.00861 -0.00166
Ga2 0.02166 -0.01105 -0.00024
Ga3 -0.04429 0.02506 -0.03058
Ga4 0.04587 -0.01863 -0.02718
Ga5 -0.00570 -0.00521 -0.00085
Ga6 -0.03751 -0.03904 0.02939

B10 moved by 0.00560 0.00323 0.01354; energy -62475.900558
B1 -0.00318 -0.01329 -0.00262
B2 0.00658 0.00242 0.00001
B3 -0.00036 -0.00084 0.00108
B4 0.00226 -0.00331 0.00194
B5 0.00581 0.00879 0.00500
B6 0.00517 0.00620 -0.00034
B7 -0.00163 0.00033 0.00137
B8 -0.00145 -0.00693 -0.00503
B9 -0.00060 0.00522 -0.00134
B10 -0.29261 -0.16725 -0.23276
B11 0.00193 0.00082 0.00295
B12 0.00224 0.01060 0.00224
O1 -0.00574 -0.00282 0.00193
O2 -0.00161 -0.00056 -0.00411
O3 -0.00057 0.00324 0.00126
O4 -0.00125 0.00062 0.00504
O5 0.00237 -0.00005 0.00085
O6 0.00073 0.00127 -0.00244
O7 0.00017 0.01103 -0.00503
O8 -0.00207 -0.00370 -0.00004
O9 -0.00169 0.00639 0.00331
O10 0.00126 -0.00017 -0.00228
O11 0.00313 0.00022 0.00455
O12 0.00153 0.00308 -0.00159
O13 -0.00281 -0.00262 -0.00008
O14 0.00031 -0.00019 -0.00162
O15 -0.00465 -0.00270 -0.00402
O16 -0.00366 -0.00511 -0.00704
O17 -0.00677 -0.00371 0.00104
O18 -0.00011 -0.00031 -0.00158
O19 -0.00140 -0.00435 0.00106
O20 -0.00199 0.00083 -0.00130
O21 -0.00374 -0.00647 -0.00093
O22 -0.00063 -0.00031 -0.00216
O23 0.00348 -0.00485 -0.00225
O24 -0.00094 0.00125 0.00009
O25 0.15503 0.07246 0.07104
O26 0.00126 0.00007 -0.00068
O27 0.00290 0.00047 0.00384
O28 0.00020 0.00120 -0.00010
O29 0.02278 0.08321 0.06990
O30 -0.00077 -0.00031 -0.00261
O31 -0.00357 -0.00126 0.00486
O32 0.00589 0.00365 0.00012
O33 0.08911 -0.00161 0.07596
O34 -0.00018 0.00033 -0.00228
O35 -0.00155 -0.00067 0.00014
O36 0.00068 -0.00305 -0.00163
Mg1 -0.00147 0.00016 0.00220
Mg2 -0.00389 0.01034 -0.01118
Mg3 0.00036 -0.00031 0.00232
Mg4 0.00242 -0.00069 0.00428
Mg5 0.01999 -0.00329 0.00226
Mg6 0.00129 0.00135 0.00182
Mg7 0.00042 0.00044 0.00148
Mg8 -0.00076 0.00054 0.00297
Mg9 -0.00256 -0.00163 0.01164
Ga1 -0.00499 -0.00174 0.01888
Ga2 -0.01421 -0.00418 -0.01249
Ga3 0.03578 -0.00468 0.01077
Ga4 -0.01530 0.00897 0.00332
Ga5 0.00338 0.00067 0.00265
Ga6 0.01028 0.00677 -0.01472

B10 moved by -0.00560 -0.00323 -0.01354; energy -62475.900537
B1 0.00308 0.01356 0.00300
B2 -0.00683 -0.00241 0.00057
B3 0.00058 0.00101 -0.00127
B4 -0.00247 0.00314 -0.00232
B5 -0.00615 -0.00899 -0.00473
B6 -0.00514 -0.00634 0.00110
B7 0.00194 -0.00024 -0.00150
B8 0.00139 0.00662 0.00478
B9 0.00057 -0.00539 0.00171
B10 0.30023 0.16849 0.23278
B11 -0.00185 -0.00088 -0.00295
B12 -0.00191 -0.00998 -0.00254
O1 0.00579 0.00295 -0.00204
O2 0.00172 0.00069 0.00393
O3 0.00043 -0.00335 -0.00116
O4 0.00126 -0.00054 -0.00482
O5 -0.00221 0.00015 -0.00104
O6 -0.00083 -0.00134 0.00257
O7 0.00015 -0.01114 0.00487
O8 0.00200 0.00351 0.00027
O9 0.00189 -0.00662 -0.00378
O10 -0.00134 0.00012 0.00226
O11 -0.00308 0.00006 -0.00443
O12 -0.00149 -0.00293 0.00183
O13 0.00271 0.00265 -0.00004
O14 -0.00023 -0.00006 0.00159
O15 0.00493 0.00293 0.00388
O16 0.00334 0.00504 0.00707
O17 0.00679 0.00422 -0.00137
O18 0.00003 0.00035 0.00166
O19 0.00141 0.00447 -0.00099
O20 0.00205 -0.00086 0.00138
O21 0.00409 0.00635 0.00060
O22 0.00076 0.00017 0.00202
O23 -0.00349 0.00483 0.00220
O24 0.00075 -0.00111 0.00001
O25 -0.16119 -0.07585 -0.06846
O26 -0.00136 -0.00009 0.00062
O27 -0.00314 -0.00037 -0.00408
O28 -0.00019 -0.00114 0.00031
O29 -0.02324 -0.08168 -0.07120
O30 0.00084 0.00051 0.00254
O31 0.00362 0.00134 -0.00513
O32 -0.00571 -0.00374 -0.00016
O33 -0.09010 0.00186 -0.07769
O34 0.00010 -0.00030 0.00223
O35 0.00144 0.00076 0.00002
O36 -0.00067 0.00284 0.00176
Mg1 0.00141 -0.00007 -0.00208
Mg2 0.00386 -0.01025 0.01103
Mg3 -0.00063 0.00019 -0.00232
Mg4 -0.00211 0.00055 -0.00405
Mg5 -0.01970 0.00316 -0.00218
Mg6 -0.00140 -0.00121 -0.00182
Mg7 -0.00041 -0.00041 -0.00171
Mg8 0.00089 -0.00022 -0.00291
Mg9 0.00241 0.00124 -0.01124
Ga1 0.00507 0.00172 -0.01930
Ga2 0.01443 0.00421 0.01275
Ga3 -0.03612 0.00452 -0.01082
Ga4 0.01519 -0.00887 -0.00385
Ga5 -0.00348 -0.00082 -0.00250
Ga6 -0.01061 -0.00703 0.01509

B11 moved by 0.01500 0.00000 0.00000; energy -62475.898136
B1 0.00025 0.01338 -0.00082
B2 -0.00019 -0.00171 -0.00128
B3 0.01685 0.00829 -0.00062
B4 0.00036 0.00006 0.00003
B5 -0.00979 -0.00580 0.00730
B6 -0.00117 0.00061 0.00055
B7 0.01712 -0.00806 0.00013
B8 0.01059 -0.00095 -0.00034
B9 0.01305 -0.00405 -0.00537
B10 0.00112 0.00046 0.00184
B11 -0.68078 0.03272 -0.00840
B12 -0.02328 -0.00140 0.00061
O1 -0.00009 0.00123 0.00164
O2 0.28870 -0.10213 -0.00751
O3 0.00141 -0.00279 0.00130
O4 -0.00178 0.00093 -0.00148
O5 -0.00022 0.00123 -0.00069
O6 -0.01663 -0.01738 0.00072
O7 0.00348 -0.01261 -0.01221
O8 0.00890 -0.00450 0.01066
O9 0.00048 0.00017 -0.00024
O10 -0.01945 0.00576 0.00208
O11 -0.00164 -0.00452 0.00114
O12 -0.00015 -0.00246 -0.00022
O13 -0.00042 -0.00028 -0.00021
O14 -0.00898 0.00489 -0.00029
O15 0.01591 0.00027 0.00268
O16 0.01337 0.00121 -0.00052
O17 0.00062 -0.00035 0.00141
O18 -0.00922 0.00550 -0.00009
O19 0.00174 0.00304 0.00012
O20 0.00049 0.00177 -0.00011
O21 0.00153 -0.00051 -0.00046
O22 0.09300 -0.03629 0.00255
O23 -0.00358 0.00787 -0.01176
O24 -0.00852 0.00488 0.00680
O25 -0.00001 -0.00010 -0.00173
O26 -0.01556 -0.00522 -0.00179
O27 -0.00745 0.00204 -0.00162
O28 -0.00349 0.00033 0.00074
O29 -0.00029 -0.00087 -0.00169
O30 0.22328 0.08982 0.01383
O31 -0.00914 -0.00185 0.00896
O32 -0.00783 -0.00281 -0.00526
O33 -0.00132 -0.00003 -0.00010
O34 0.00718 -0.01378 -0.00077
O35 -0.00218 0.00232 0.01066
O36 0.00459 0.00174 -0.01074
Mg1 -0.00320 0.01960 -0.00271
Mg2 -0.00031 0.00201 -0.00091
Mg3 0.02537 0.00667 -0.02134
Mg4 -0.00653 -0.02820 -0.01420
Mg5 -0.00066 -0.00103 -0.00190
Mg6 0.00175 -0.01008 0.00306
Mg7 0.00167 -0.01426 -0.00407
Mg8 0.03640 -0.00662 0.01640
Mg9 -0.00074 0.01826 0.01783
Ga1 0.05416 0.01277 0.03726
Ga2 0.00828 0.00142 0.00044
Ga3 -0.00996 -0.00154 -0.00061
Ga4 0.00315 0.00043 0.00419
Ga5 -0.00033 0.04098 -0.03319
Ga6 0.00015 -0.00050 0.00023

B11 moved by -0.01500 0.00000 0.00000; energy -62475.898197
B1 -0.00050 -0.01341 0.00106
B2 -0.00008 0.00173 0.00184
B3 -0.01661 -0.00809 0.00045
B4 -0.00064 -0.00017 -0.00036
B5 0.00966 0.00580 -0.00707
B6 0.00122 -0.00075 0.00020
B7 -0.01683 0.00805 -0.00024
B8 -0.01063 0.00066 0.00021
B9 -0.01314 0.00398 0.00568
B10 -0.00117 -0.00080 -0.00111
B11 0.66833 0.00291 0.01059
B12 0.02367 0.00176 -0.00050
O1 0.00010 -0.00112 -0.00178
O2 -0.25819 0.08682 0.00611
O3 -0.00154 0.00280 -0.00106
O4 0.00179 -0.00077 0.00151
O5 0.00041 -0.00108 0.00053
O6 0.01642 0.01719 -0.00062
O7 -0.00320 0.01267 0.01195
O8 -0.00883 0.00433 -0.01048
O9 -0.00021 -0.00044 -0.00021
O10 0.01956 -0.00571 -0.00214
O11 0.00180 0.00481 -0.00092
O12 0.00024 0.00254 0.00042
O13 0.00032 0.00031 0.00009
O14 0.00906 -0.00522 0.00025
O15 -0.01574 -0.00007 -0.00282
O16 -0.01359 -0.00117 0.00068
O17 -0.00052 0.00087 -0.00172
O18 0.00907 -0.00535 0.00014
O19 -0.00179 -0.00304 0.00002
O20 -0.00042 -0.00183 0.00015
O21 -0.00124 0.00032 0.00014
O22 -0.09199 0.03326 -0.00247
O23 0.00352 -0.00809 0.01166
O24 0.00833 -0.00473 -0.00675
O25 -0.00026 -0.00026 0.00136
O26 0.01539 0.00510 0.00173
O27 0.00731 -0.00193 0.00145
O28 0.00353 -0.00030 -0.00055
O29 0.00010 0.00131 0.00165
O30 -0.24244 -0.10623 -0.01515
O31 0.00913 0.00196 -0.00908
O32 0.00794 0.00275 0.00512
O33 0.00179 -0.00005 -0.00038
O34 -0.00724 0.01389 0.00071
O35 0.00200 -0.00230 -0.01052
O36 -0.00476 -0.00195 0.01076
Mg1 0.00287 -0.01946 0.00283
Mg2 0.00028 -0.00208 0.00095
Mg3 -0.02538 -0.00681 0.02108
Mg4 0.00682 0.02794 0.01430
Mg5 0.00069 0.00101 0.00218
Mg6 -0.00164 0.01020 -0.00297
Mg7 -0.00139 0.01430 0.00378
Mg8 -0.03672 0.00689 -0.01666
Mg9 0.00059 -0.01870 -0.01768
Ga1 -0.05360 -0.01290 -0.03680
Ga2 -0.00831 -0.00153 -0.00062
Ga3 0.01006 0.00141 0.00009
Ga4 -0.00334 -0.00030 -0.00434
Ga5 0.00021 -0.04131 0.03346
Ga6 -0.00022 0.00038 -0.00020

B11 moved by 0.00750 0.01299 0.00000; energy -62475.897874
B1 0.00828 0.01047 0.00635
B2 -0.00077 -0.00106 -0.00040
B3 0.00249 0.01810 -0.00007
B4 -0.00005 0.00041 -0.00031
B5 -0.01187 0.00669 0.00099
B6 0.00011 0.00143 -0.00117
B7 0.01464 0.00975 0.00043
B8 0.00481 0.00924 -0.00041
B9 0.00289 -0.00972 -0.00619
B10 0.00132 -0.00123 0.00192
B11 -0.30554 -0.64563 0.01986
B12 -0.01278 -0.02508 -0.00198
O1 0.00073 0.00116 0.00098
O2 0.06071 0.06951 0.00444
O3 -0.00137 -0.00735 -0.00638
O4 -0.00130 -0.00995 0.00557
O5 0.00022 -0.00010 0.00013
O6 -0.00983 -0.00386 -0.00122
O7 -0.00435 -0.00030 -0.01017
O8 0.00009 0.00799 0.01464
O9 0.00039 0.00032 -0.00125
O10 -0.00768 -0.00383 -0.00016
O11 -0.00468 -0.00531 0.00161
O12 -0.00212 -0.00321 -0.00026
O13 -0.00068 -0.00131 0.00017
O14 0.01236 -0.00132 -0.00109
O15 0.01273 -0.00303 0.01220
O16 0.00829 0.00659 -0.01209
O17 0.00003 -0.00004 0.00181
O18 -0.00383 -0.01213 -0.00019
O19 0.00294 -0.00411 -0.00059
O20 0.00213 -0.00153 0.00048
O21 0.00072 -0.00094 0.00163
O22 0.01594 0.33191 -0.02151
O23 0.00235 0.00062 -0.00174
O24 -0.00102 -0.00101 0.00137
O25 0.00009 0.00063 -0.00004
O26 -0.01489 -0.01445 -0.00235
O27 -0.00320 0.00284 -0.00055
O28 -0.00125 0.00114 0.00016
O29 -0.00107 0.00103 -0.00124
O30 0.19590 0.18015 0.00649
O31 -0.00835 -0.00011 0.01043
O32 -0.00725 -0.00394 -0.00692
O33 -0.00097 0.00036 0.00048
O34 0.00587 -0.02229 -0.00054
O35 0.00485 0.00951 0.00112
O36 0.00710 0.01127 0.00242
Mg1 0.02604 0.03130 -0.01693
Mg2 0.00105 0.00235 -0.00381
Mg3 0.01065 -0.00443 -0.00306
Mg4 -0.01832 0.00638 0.00278
Mg5 -0.00191 0.00064 0.00054
Mg6 -0.01854 0.01148 -0.01828
Mg7 -0.02125 0.01180 0.01985
Mg8 0.01897 -0.02027 0.01393
Mg9 0.00720 0.02465 0.02074
Ga1 0.01859 -0.00958 0.00447
Ga2 0.00291 0.00676 -0.00126
Ga3 -0.00449 -0.00896 -0.00142
Ga4 -0.00037 -0.00193 0.00142
Ga5 0.01567 0.05118 -0.03495
Ga6 0.00070 0.00035 -0.00095

B11 moved by -0.00750 -0.01299 0.00000; energy -62475.897825
B1 -0.00847 -0.01053 -0.00601
B2 0.00050 0.00108 0.00098
B3 -0.00230 -0.01798 -0.00011
B4 -0.00021 -0.00055 -0.00001
B5 0.01192 -0.00663 -0.00080
B6 -0.00006 -0.00156 0.00193
B7 -0.01447 -0.00959 -0.00053
B8 -0.00494 -0.00943 0.00028
B9 -0.00291 0.00973 0.00645
B10 -0.00136 0.00088 -0.00120
B11 0.34297 0.63537 -0.01525
B12 0.01318 0.02542 0.00210
O1 -0.00072 -0.00104 -0.00110
O2 -0.06289 -0.06859 -0.00460
O3 0.00122 0.00730 0.00652
O4 0.00134 0.01002 -0.00548
O5 -0.00003 0.00025 -0.00028
O6 0.00971 0.00388 0.00132
O7 0.00452 0.00054 0.00991
O8 -0.00015 -0.00799 -0.01445
O9 -0.00011 -0.00058 0.00080
O10 0.00781 0.00377 0.00010
O11 0.00482 0.00563 -0.00140
O12 0.00218 0.00331 0.00048
O13 0.00058 0.00133 -0.00031
O14 -0.01219 0.00103 0.00105
O15 -0.01271 0.00323 -0.01238
O16 -0.00865 -0.00657 0.01224
O17 0.00007 0.00054 -0.00212
O18 0.00374 0.01221 0.00026
O19 -0.00302 0.00410 0.00072
O20 -0.00207 0.00146 -0.00044
O21 -0.00043 0.00075 -0.00196
O22 -0.02199 -0.30342 0.01821
O23 -0.00239 -0.00095 0.00177
O24 0.00092 0.00109 -0.00139
O25 -0.00037 -0.00098 -0.00032
O26 0.01479 0.01421 0.00229
O27 0.00306 -0.00272 0.00040
O28 0.00129 -0.00108 0.00000
O29 0.00087 -0.00058 0.00120
O30 -0.22389 -0.19888 -0.00805
O31 0.00836 0.00015 -0.01055
O32 0.00740 0.00387 0.00679
O33 0.00144 -0.00043 -0.00094
O34 -0.00599 0.02248 0.00047
O35 -0.00502 -0.00946 -0.00091
O36 -0.00723 -0.01143 -0.00233
Mg1 -0.02590 -0.03081 0.01672
Mg2 -0.00108 -0.00243 0.00383
Mg3 -0.01106 0.00414 0.00314
Mg4 0.01881 -0.00631 -0.00260
Mg5 0.00195 -0.00066 -0.00026
Mg6 0.01839 -0.01121 0.01822
Mg7 0.02120 -0.01170 -0.01998
Mg8 -0.01898 0.02064 -0.01396
Mg9 -0.00745 -0.02523 -0.02077
Ga1 -0.01886 0.00914 -0.00461
Ga2 -0.00300 -0.00681 0.00106
Ga3 0.00456 0.00885 0.00089
Ga4 0.00017 0.00206 -0.00157
Ga5 -0.01606 -0.05183 0.03553
Ga6 -0.00075 -0.00050 0.00097

B11 moved by 0.00560 0.00323 0.01354; energy -62475.900697
B1 0.00146 0.01580 0.00169
B2 -0.00158 0.00049 0.00157
B3 0.00504 0.00630 -0.00130
B4 -0.00013 0.00037 0.00021
B5 0.00426 -0.00473 0.00271
B6 -0.00089 -0.00179 0.00174
B7 0.00813 -0.00023 -0.00096
B8 0.00381 0.00175 0.00078
B9 -0.00564 -0.00922 -0.00285
B10 0.00278 0.00073 0.00293
B11 -0.25378 -0.12854 -0.23691
B12 -0.00655 -0.00766 0.02710
O1 0.00111 0.00024 -0.00269
O2 0.08205 0.00137 0.07505
O3 0.00164 -0.00514 -0.00091
O4 -0.00110 -0.00111 0.00103
O5 0.00071 0.00004 -0.00194
O6 -0.00583 -0.00503 0.00233
O7 -0.00465 -0.00889 -0.00818
O8 0.00503 0.00422 0.00336
O9 0.00033 -0.00141 -0.00293
O10 -0.00613 0.00042 0.00021
O11 -0.00269 -0.00421 0.00129
O12 0.00001 -0.00090 -0.00010
O13 -0.00040 0.00074 -0.00214
O14 -0.00036 0.00118 0.00175
O15 0.00474 0.00653 0.00070
O16 0.00602 -0.00273 -0.00646
O17 0.00125 0.00159 -0.00187
O18 -0.00369 -0.00041 0.00025
O19 -0.00023 0.00247 0.00018
O20 0.00105 -0.00071 0.00001
O21 0.00034 0.00063 -0.00284
O22 0.02851 0.04253 0.07037
O23 -0.00298 0.00115 -0.00163
O24 -0.00151 0.00083 0.00241
O25 -0.00179 0.00019 -0.00299
O26 -0.00822 -0.00502 -0.00138
O27 -0.00021 0.00104 0.00000
O28 -0.00170 0.00020 -0.00006
O29 -0.00096 -0.00088 -0.00410
O30 0.11673 0.06726 0.08379
O31 -0.00361 0.00255 0.00649
O32 -0.00439 -0.00231 -0.00287
O33 -0.00108 -0.00044 -0.00180
O34 0.00339 -0.00945 0.00199
O35 0.00894 0.00371 -0.00133
O36 -0.00244 0.00415 -0.00524
Mg1 0.00221 0.00431 -0.00623
Mg2 0.00002 -0.00191 0.00324
Mg3 0.00210 0.00324 -0.00772
Mg4 -0.01179 -0.00008 -0.00570
Mg5 -0.00328 0.00164 0.00419
Mg6 -0.00223 -0.00627 -0.00364
Mg7 -0.00603 0.00729 -0.00099
Mg8 0.02128 -0.00450 0.00529
Mg9 0.00693 0.01440 0.00789
Ga1 0.02812 -0.00456 0.00268
Ga2 0.00272 0.00217 0.00282
Ga3 -0.00330 -0.00244 0.01568
Ga4 0.00457 0.00155 0.00771
Ga5 -0.00603 0.01767 -0.02561
Ga6 -0.00004 -0.00022 0.00384

B11 moved by -0.00560 -0.00323 -0.01354; energy -62475.900675
B1 -0.00168 -0.01539 -0.00145
B2 0.00132 -0.00044 -0.00099
B3 -0.00482 -0.00614 0.00108
B4 -0.00015 -0.00049 -0.00048
B5 -0.00411 0.00467 -0.00257
B6 0.00091 0.00167 -0.00098
B7 -0.00789 0.00032 0.00082
B8 -0.00394 -0.00203 -0.00086
B9 0.00545 0.00900 0.00299
B10 -0.00280 -0.00114 -0.00219
B11 0.25995 0.13594 0.23733
B12 0.00715 0.00828 -0.02771
O1 -0.00112 -0.00014 0.00257
O2 -0.08206 -0.00161 -0.07666
O3 -0.00171 0.00499 0.00112
O4 0.00113 0.00125 -0.00106
O5 -0.00052 0.00009 0.00178
O6 0.00582 0.00504 -0.00215
O7 0.00463 0.00873 0.00780
O8 -0.00517 -0.00443 -0.00338
O9 -0.00005 0.00112 0.00243
O10 0.00621 -0.00046 -0.00023
O11 0.00276 0.00438 -0.00097
O12 0.00008 0.00098 0.00023
O13 0.00032 -0.00074 0.00203
O14 0.00034 -0.00141 -0.00181
O15 -0.00464 -0.00606 -0.00082
O16 -0.00638 0.00287 0.00659
O17 -0.00114 -0.00107 0.00154
O18 0.00360 0.00053 -0.00019
O19 0.00012 -0.00241 0.00003
O20 -0.00099 0.00067 -0.00006
O21 -0.00005 -0.00082 0.00252
O22 -0.02841 -0.04528 -0.07105
O23 0.00286 -0.00140 0.00164
O24 0.00136 -0.00072 -0.00249
O25 0.00151 -0.00051 0.00258
O26 0.00807 0.00487 0.00130
O27 0.00009 -0.00089 -0.00006
O28 0.00179 -0.00017 0.00014
O29 0.00075 0.00134 0.00406
O30 -0.12242 -0.07145 -0.08182
O31 0.00356 -0.00244 -0.00647
O32 0.00458 0.00229 0.00266
O33 0.00153 0.00040 0.00136
O34 -0.00347 0.00941 -0.00205
O35 -0.00883 -0.00362 0.00157
O36 0.00238 -0.00436 0.00520
Mg1 -0.00247 -0.00438 0.00657
Mg2 -0.00004 0.00188 -0.00317
Mg3 -0.00250 -0.00346 0.00806
Mg4 0.01220 0.00012 0.00625
Mg5 0.00341 -0.00172 -0.00393
Mg6 0.00226 0.00648 0.00399
Mg7 0.00609 -0.00728 0.00040
Mg8 -0.02136 0.00481 -0.00497
Mg9 -0.00717 -0.01495 -0.00749
Ga1 -0.02783 0.00420 -0.00322
Ga2 -0.00275 -0.00221 -0.00306
Ga3 0.00327 0.00225 -0.01585
Ga4 -0.00490 -0.00144 -0.00784
Ga5 0.00587 -0.01760 0.02522
Ga6 0.00001 0.00009 -0.00390

B12 moved by 0.01500 0.00000 0.00000; energy -62475.897971
B1 0.00093 0.00097 0.00175
B2 0.01301 -0.00188 -0.00542
B3 0.01098 0.00028 -0.00039
B4 0.01588 -0.00719 -0.00038
B5 -0.00147 0.00042 0.00087
B6 -0.00740 -0.00685 0.00658
B7 0.00093 -0.00005 0.00017
B8 0.01720 0.00645 -0.00045
B9 -0.00021 -0.00189 -0.00123
B10 0.00021 0.01197 -0.00030
B11 -0.02341 -0.00150 0.00227
B12 -0.69921 -0.05439 -0.02357
O1 -0.00227 0.00201 0.01085
O2 0.00421 0.00294 -0.01293
O3 -0.00143 -0.00031 -0.00019
O4 0.00500 -0.01150 0.00114
O5 -0.00683 -0.00265 0.00608
O6 -0.00875 -0.00350 -0.00569
O7 0.00002 -0.00122 -0.00226
O8 0.28880 0.14781 0.01577
O9 -0.00667 0.00126 -0.00169
O10 -0.00383 0.00053 0.00053
O11 -0.00001 0.00011 -0.00170
O12 -0.01295 -0.00332 0.00015
O13 -0.00419 0.00728 -0.01098
O14 -0.00824 0.00432 0.00660
O15 0.00193 -0.00008 -0.00054
O16 0.09260 -0.02347 0.00196
O17 0.00138 0.00382 -0.00010
O18 0.00032 0.00169 -0.00019
O19 0.00070 -0.00060 0.00112
O20 -0.00822 0.00521 0.00031
O21 0.01109 0.00011 -0.00085
O22 0.01491 0.00023 -0.00272
O23 -0.00037 -0.00005 -0.00081
O24 -0.01043 0.00672 0.00024
O25 -0.00195 -0.00420 0.00045
O26 -0.00066 -0.00230 -0.00064
O27 0.00028 0.00027 -0.00039
O28 -0.02020 0.00518 0.00266
O29 0.00346 -0.01109 -0.01197
O30 0.00754 -0.00439 0.00971
O31 -0.00033 0.00112 -0.00071
O32 -0.01664 -0.01688 0.00097
O33 0.00163 -0.00239 0.00081
O34 -0.00133 0.00028 -0.00147
O35 -0.00009 0.00131 0.00134
O36 0.24427 -0.07792 -0.00253
Mg1 0.00038 0.02211 0.01859
Mg2 -0.00041 0.02391 -0.01980
Mg3 0.04106 -0.00703 0.01714
Mg4 0.00167 -0.01185 0.00314
Mg5 0.00110 -0.01456 -0.00433
Mg6 -0.00844 -0.02658 -0.01398
Mg7 -0.00095 -0.00058 -0.00146
Mg8 0.02519 0.00656 -0.02117
Mg9 -0.00240 0.01966 -0.00329
Ga1 0.00391 0.00029 0.00560
Ga2 0.00767 0.00096 0.00140
Ga3 0.00059 -0.00096 0.00085
Ga4 0.05135 0.01266 0.03546
Ga5 -0.00033 0.00303 -0.00078
Ga6 -0.01054 -0.00033 0.00032

B12 moved by -0.01500 0.00000 0.00000; energy -62475.897919
B1 -0.00109 -0.00105 -0.00147
B2 -0.01326 0.00192 0.00595
B3 -0.01080 -0.00004 0.00020
B4 -0.01617 0.00717 0.00008
B5 0.00141 -0.00041 -0.00064
B6 0.00752 0.00669 -0.00584
B7 -0.00065 0.00014 -0.00025
B8 -0.01729 -0.00668 0.00029
B9 0.00014 0.00183 0.00149
B10 -0.00018 -0.01236 0.00107
B11 0.02354 0.00139 -0.00265
B12 0.70891 0.01731 0.02037
O1 0.00234 -0.00186 -0.01091
O2 -0.00402 -0.00275 0.01274
O3 0.00126 0.00029 0.00037
O4 -0.00498 0.01150 -0.00105
O5 0.00701 0.00278 -0.00622
O6 0.00868 0.00341 0.00583
O7 0.00018 0.00137 0.00206
O8 -0.26732 -0.12860 -0.01322
O9 0.00695 -0.00152 0.00127
O10 0.00378 -0.00058 -0.00060
O11 0.00013 0.00018 0.00194
O12 0.01306 0.00346 0.00002
O13 0.00408 -0.00727 0.01085
O14 0.00836 -0.00460 -0.00665
O15 -0.00179 0.00030 0.00042
O16 -0.09362 0.02654 -0.00207
O17 -0.00128 -0.00328 -0.00019
O18 -0.00037 -0.00166 0.00022
O19 -0.00075 0.00061 -0.00097
O20 0.00839 -0.00539 -0.00028
O21 -0.01084 -0.00026 0.00053
O22 -0.01485 -0.00030 0.00249
O23 0.00030 -0.00020 0.00071
O24 0.01027 -0.00653 -0.00020
O25 0.00165 0.00384 -0.00080
O26 0.00055 0.00229 0.00057
O27 -0.00040 -0.00015 0.00025
O28 0.02004 -0.00524 -0.00250
O29 -0.00373 0.01161 0.01198
O30 -0.00760 0.00464 -0.00975
O31 0.00033 -0.00105 0.00057
O32 0.01686 0.01691 -0.00108
O33 -0.00119 0.00228 -0.00136
O34 0.00124 -0.00034 0.00150
O35 -0.00003 -0.00124 -0.00111
O36 -0.27395 0.09228 0.00328
Mg1 -0.00033 -0.02194 -0.01834
Mg2 0.00041 -0.02388 0.01972
Mg3 -0.04087 0.00696 -0.01675
Mg4 -0.00162 0.01176 -0.00295
Mg5 -0.00132 0.01453 0.00464
Mg6 0.00832 0.02685 0.01413
Mg7 0.00098 0.00062 0.00122
Mg8 -0.02535 -0.00622 0.02152
Mg9 0.00260 -0.02009 0.00355
Ga1 -0.00400 -0.00038 -0.00566
Ga2 -0.00772 -0.00099 -0.00159
Ga3 -0.00050 0.00083 -0.00134
Ga4 -0.05215 -0.01248 -0.03608
Ga5 0.00032 -0.00318 0.00085
Ga6 0.01045 0.00022 -0.00026

B12 moved by 0.00750 0.01299 0.00000; energy -62475.897406
B1 0.00133 -0.00053 0.00189
B2 0.00356 -0.00725 -0.00615
B3 0.00547 0.00962 -0.00023
B4 0.01297 0.01071 0.00007
B5 -0.00028 0.00150 -0.00092
B6 -0.00989 0.00510 0.00114
B7 0.00071 0.00018 0.00008
B8 0.00310 0.01658 -0.00067
B9 -0.00083 -0.00138 -0.00038
B10 0.00732 0.00851 0.00625
B11 -0.01305 -0.02522 -0.00020
B12 -0.40290 -0.66624 -0.00649
O1 0.00439 0.00881 0.00170
O2 0.00678 0.01273 -0.00090
O3 -0.00115 0.00000 0.00031
O4 0.00473 -0.02114 0.00057
O5 -0.00551 -0.00073 0.00736
O6 -0.00818 -0.00459 -0.00727
O7 -0.00078 0.00062 -0.00193
O8 0.27835 0.24773 0.01502
O9 -0.00276 0.00206 -0.00067
O10 -0.00167 0.00139 -0.00011
O11 0.00000 0.00036 0.00033
O12 -0.01238 -0.01404 -0.00013
O13 0.00161 0.00063 -0.00177
O14 -0.00107 -0.00133 0.00145
O15 0.00123 -0.00051 0.00149
O16 0.02870 0.29646 -0.01268
O17 0.00255 -0.00300 -0.00087
O18 0.00199 -0.00143 0.00028
O19 0.00006 -0.00044 0.00168
O20 -0.00250 -0.01249 0.00024
O21 0.00965 -0.00223 0.00960
O22 0.00963 0.00551 -0.01391
O23 -0.00064 -0.00111 -0.00047
O24 0.01061 0.00088 -0.00037
O25 -0.00458 -0.00440 0.00062
O26 -0.00271 -0.00293 -0.00062
O27 0.00019 0.00049 -0.00138
O28 -0.00786 -0.00453 0.00035
O29 -0.00371 0.00074 -0.00970
O30 0.00025 0.00651 0.01388
O31 -0.00005 -0.00003 0.00016
O32 -0.01002 -0.00357 -0.00085
O33 -0.00082 -0.00653 -0.00665
O34 -0.00141 -0.00910 0.00582
O35 0.00073 0.00130 0.00068
O36 0.06331 0.06927 0.00618
Mg1 0.00881 0.02914 0.02160
Mg2 0.01065 0.03177 -0.02279
Mg3 0.02297 -0.01998 0.01402
Mg4 -0.01909 0.00960 -0.01805
Mg5 -0.02125 0.01052 0.01939
Mg6 -0.02050 0.00785 0.00250
Mg7 -0.00214 0.00110 0.00104
Mg8 0.01093 -0.00412 -0.00368
Mg9 0.02647 0.03051 -0.01668
Ga1 0.00048 -0.00205 0.00314
Ga2 0.00244 0.00607 -0.00012
Ga3 0.00123 -0.00021 -0.00024
Ga4 0.01781 -0.00846 0.00366
Ga5 0.00175 0.00334 -0.00502
Ga6 -0.00499 -0.00800 -0.00068

B12 moved by -0.00750 -0.01299 0.00000; energy -62475.897464
B1 -0.00151 0.00046 -0.00160
B2 -0.00387 0.00722 0.00672
B3 -0.00520 -0.00947 0.00004
B4 -0.01313 -0.01090 -0.00037
B5 0.00022 -0.00150 0.00116
B6 0.00984 -0.00530 -0.00036
B7 -0.00045 -0.00006 -0.00016
B8 -0.00315 -0.01671 0.00051
B9 0.00077 0.00133 0.00063
B10 -0.00736 -0.00885 -0.00557
B11 0.01316 0.02513 -0.00018
B12 0.36307 0.67472 0.00044
O1 -0.00433 -0.00867 -0.00183
O2 -0.00663 -0.01257 0.00064
O3 0.00098 -0.00003 -0.00015
O4 -0.00465 0.02100 -0.00047
O5 0.00568 0.00092 -0.00750
O6 0.00807 0.00453 0.00740
O7 0.00099 -0.00047 0.00173
O8 -0.24612 -0.22644 -0.01180
O9 0.00304 -0.00234 0.00022
O10 0.00161 -0.00146 0.00006
O11 0.00013 -0.00006 -0.00010
O12 0.01239 0.01428 0.00030
O13 -0.00173 -0.00054 0.00152
O14 0.00110 0.00111 -0.00144
O15 -0.00108 0.00073 -0.00160
O16 -0.02365 -0.32528 0.01539
O17 -0.00243 0.00354 0.00058
O18 -0.00204 0.00146 -0.00025
O19 -0.00012 0.00047 -0.00154
O20 0.00261 0.01237 -0.00023
O21 -0.00925 0.00208 -0.00986
O22 -0.00942 -0.00556 0.01369
O23 0.00058 0.00086 0.00037
O24 -0.01084 -0.00073 0.00042
O25 0.00430 0.00403 -0.00095
O26 0.00262 0.00291 0.00053
O27 -0.00031 -0.00038 0.00124
O28 0.00770 0.00458 -0.00018
O29 0.00354 -0.00039 0.00970
O30 -0.00022 -0.00639 -0.01394
O31 0.00005 0.00011 -0.00030
O32 0.01017 0.00340 0.00074
O33 0.00128 0.00647 0.00620
O34 0.00130 0.00913 -0.00585
O35 -0.00084 -0.00124 -0.00047
O36 -0.06145 -0.07013 -0.00616
Mg1 -0.00865 -0.02881 -0.02114
Mg2 -0.01046 -0.03152 0.02247
Mg3 -0.02310 0.01981 -0.01388
Mg4 0.01939 -0.00982 0.01837
Mg5 0.02135 -0.01059 -0.01922
Mg6 0.02016 -0.00788 -0.00241
Mg7 0.00215 -0.00106 -0.00128
Mg8 -0.01069 0.00460 0.00371
Mg9 -0.02674 -0.03129 0.01724
Ga1 -0.00055 0.00195 -0.00319
Ga2 -0.00243 -0.00616 -0.00006
Ga3 -0.00116 0.00010 -0.00024
Ga4 -0.01781 0.00892 -0.00371
Ga5 -0.00178 -0.00347 0.00513
Ga6 0.00494 0.00785 0.00076

B12 moved by 0.00560 0.00323 0.01354; energy -62475.900434
B1 0.00224 0.00111 0.00274
B2 -0.00456 -0.00726 -0.00287
B3 0.00445 0.00249 0.00075
B4 0.00761 0.00047 -0.00109
B5 -0.00090 -0.00201 0.00189
B6 0.00516 -0.00590 0.00222
B7 0.00052 0.00033 0.00034
B8 0.00541 0.00575 -0.00123
B9 -0.00139 0.00054 0.00139
B10 0.00151 0.01393 0.00204
B11 -0.00866 -0.00923 0.02857
B12 -0.29349 -0.17176 -0.25068
O1 0.00813 0.00342 -0.00093
O2 -0.00204 0.00477 -0.00621
O3 -0.00109 -0.00072 -0.00179
O4 0.00264 -0.00889 0.00261
O5 -0.00146 0.00202 0.00361
O6 -0.00507 -0.00274 -0.00312
O7 -0.00069 -0.00111 -0.00434
O8 0.15459 0.10399 0.08083
O9 -0.00007 0.00049 -0.00017
O10 -0.00205 0.00033 -0.00015
O11 -0.00143 0.00059 -0.00280
O12 -0.00672 -0.00428 0.00011
O13 -0.00345 0.00115 -0.00153
O14 -0.00162 0.00064 0.00251
O15 0.00012 0.00094 -0.00301
O16 0.02954 0.05368 0.07323
O17 -0.00022 0.00311 -0.00007
O18 0.00086 -0.00068 -0.00003
O19 0.00120 0.00129 -0.00183
O20 -0.00312 -0.00079 0.00023
O21 0.00088 0.00584 -0.00267
O22 0.00711 -0.00259 -0.00709
O23 -0.00048 0.00086 -0.00250
O24 -0.00111 0.00239 0.00207
O25 -0.00307 -0.00418 0.00027
O26 -0.00049 -0.00084 -0.00057
O27 0.00017 -0.00124 -0.00278
O28 -0.00684 0.00007 0.00034
O29 -0.00428 -0.00752 -0.00812
O30 0.00493 0.00499 0.00297
O31 0.00082 -0.00010 -0.00218
O32 -0.00628 -0.00513 0.00199
O33 0.00173 -0.00449 -0.00125
O34 -0.00109 -0.00122 0.00111
O35 0.00099 0.00034 -0.00255
O36 0.08166 0.00246 0.07985
Mg1 0.00773 0.01777 0.00930
Mg2 -0.00368 0.00855 -0.01481
Mg3 0.02428 -0.00541 0.00609
Mg4 -0.00258 -0.00748 -0.00368
Mg5 -0.00614 0.00687 -0.00046
Mg6 -0.01309 0.00036 -0.00612
Mg7 -0.00347 0.00185 0.00411
Mg8 0.00288 0.00323 -0.00787
Mg9 0.00278 0.00509 -0.00627
Ga1 0.00508 0.00133 0.00821
Ga2 0.00223 0.00151 0.00360
Ga3 0.00019 -0.00048 0.00407
Ga4 0.02690 -0.00398 0.00278
Ga5 0.00012 -0.00294 0.00491
Ga6 -0.00379 -0.00160 0.01596

B12 moved by -0.00560 -0.00323 -0.01354; energy -62475.900457
B1 -0.00243 -0.00112 -0.00247
B2 0.00440 0.00742 0.00355
B3 -0.00418 -0.00226 -0.00099
B4 -0.00786 -0.00059 0.00082
B5 0.00086 0.00200 -0.00166
B6 -0.00532 0.00585 -0.00138
B7 -0.00023 -0.00022 -0.00048
B8 -0.00548 -0.00593 0.00112
B9 0.00132 -0.00062 -0.00114
B10 -0.00151 -0.01472 -0.00128
B11 0.00854 0.00884 -0.02819
B12 0.28658 0.16363 0.25037
O1 -0.00833 -0.00334 0.00076
O2 0.00210 -0.00458 0.00609
O3 0.00095 0.00065 0.00193
O4 -0.00262 0.00901 -0.00249
O5 0.00166 -0.00190 -0.00388
O6 0.00491 0.00262 0.00331
O7 0.00091 0.00125 0.00414
O8 -0.14725 -0.09852 -0.08303
O9 0.00033 -0.00078 -0.00035
O10 0.00195 -0.00039 0.00018
O11 0.00156 -0.00033 0.00310
O12 0.00683 0.00447 0.00010
O13 0.00342 -0.00112 0.00130
O14 0.00169 -0.00088 -0.00243
O15 0.00003 -0.00071 0.00291
O16 -0.02973 -0.05129 -0.07242
O17 0.00037 -0.00264 -0.00030
O18 -0.00090 0.00068 0.00014
O19 -0.00126 -0.00127 0.00200
O20 0.00325 0.00064 -0.00022
O21 -0.00052 -0.00623 0.00237
O22 -0.00692 0.00242 0.00690
O23 0.00039 -0.00109 0.00238
O24 0.00105 -0.00230 -0.00200
O25 0.00286 0.00395 -0.00070
O26 0.00038 0.00082 0.00059
O27 -0.00030 0.00137 0.00268
O28 0.00674 -0.00004 -0.00021
O29 0.00430 0.00822 0.00827
O30 -0.00482 -0.00469 -0.00282
O31 -0.00082 0.00019 0.00206
O32 0.00632 0.00497 -0.00219
O33 -0.00134 0.00452 0.00073
O34 0.00098 0.00120 -0.00101
O35 -0.00110 -0.00026 0.00276
O36 -0.08201 -0.00212 -0.07848
Mg1 -0.00761 -0.01750 -0.00935
Mg2 0.00371 -0.00875 0.01514
Mg3 -0.02439 0.00531 -0.00633
Mg4 0.00271 0.00730 0.00362
Mg5 0.00616 -0.00688 0.00106
Mg6 0.01285 -0.00036 0.00584
Mg7 0.00340 -0.00175 -0.00433
Mg8 -0.00263 -0.00284 0.00765
Mg9 -0.00266 -0.00530 0.00634
Ga1 -0.00503 -0.00140 -0.00828
Ga2 -0.00227 -0.00160 -0.00374
Ga3 -0.00014 0.00036 -0.00449
Ga4 -0.02747 0.00435 -0.00246
Ga5 -0.00015 0.00275 -0.00489
Ga6 0.00385 0.00152 -0.01626

O1 moved by 0.01500 0.00000 0.00000; energy -62475.899111
B1 -0.00823 -0.00038 0.00201
B2 0.33153 0.14001 0.00887
B3 0.00020 0.00008 -0.00200
B4 -0.00177 -0.00527 -0.00220
B5 0.00140 0.00624 0.00258
B6 -0.01538 0.00519 0.00022
B7 0.00006 -0.00096 -0.00019
B8 -0.00259 0.00456 -0.00317
B9 0.01564 -0.00431 -0.00306
B10 -0.00690 -0.01258 -0.00020
B11 -0.00002 0.00085 0.00106
B12 -0.00219 0.00653 0.00837
O1 -0.55309 -0.17229 -0.04151
O2 -0.00062 -0.00014 -0.00096
O3 0.00369 -0.00051 -0.00477
O4 0.00035 -0.00291 0.00002
O5 0.01884 0.06356 -0.00643
O6 0.00039 -0.00044 0.00174
O7 0.00503 -0.00115 -0.00308
O8 -0.00432 -0.00412 -0.00389
O9 0.11414 -0.00444 0.00744
O10 -0.00018 0.00155 0.00241
O11 0.00472 0.00003 0.00211
O12 -0.00045 0.00221 0.00230
O13 0.00997 0.00361 -0.00012
O14 -0.00036 0.00004 0.00145
O15 0.00071 -0.00229 -0.00012
O16 0.00281 0.00193 -0.01034
O17 0.00209 -0.01224 -0.00061
O18 -0.00040 -0.00011 0.00076
O19 -0.00544 -0.01014 0.00682
O20 0.00051 0.00199 -0.00002
O21 0.01904 -0.02301 -0.00232
O22 0.00017 -0.00061 -0.00089
O23 -0.00154 0.00127 -0.00301
O24 0.00031 -0.00284 0.00598
O25 0.00701 0.00242 0.00023
O26 0.00039 0.00023 0.00055
O27 0.00380 0.01227 0.01734
O28 0.00093 0.00318 0.00491
O29 0.03529 0.00602 -0.00716
O30 0.00061 -0.00040 -0.00097
O31 -0.00213 0.00234 0.00004
O32 0.00401 -0.00152 0.00393
O33 0.00711 0.01568 0.00133
O34 0.00019 0.00032 0.00051
O35 -0.00729 -0.00624 -0.00955
O36 0.00277 -0.00154 -0.00145
Mg1 0.00002 0.00125 -0.00029
Mg2 0.00939 0.00011 -0.00177
Mg3 0.00241 -0.00096 -0.00390
Mg4 0.00270 -0.00079 -0.00012
Mg5 0.01504 0.00088 0.00067
Mg6 -0.00019 0.00124 -0.00021
Mg7 0.00303 -0.00083 0.00177
Mg8 -0.00129 -0.00024 -0.00177
Mg9 -0.00282 -0.00152 0.00028
Ga1 -0.00675 -0.00185 -0.00272
Ga2 -0.01003 -0.01498 0.00893
Ga3 -0.00444 0.01948 0.01217
Ga4 -0.02758 -0.00357 -0.00874
Ga5 -0.00087 0.00072 -0.00093
Ga6 0.04062 -0.01064 0.02155

O1 moved by -0.01500 0.00000 0.00000; energy -62475.899249
B1 0.00802 0.00026 -0.00165
B2 -0.30184 -0.12041 -0.00822
B3 -0.00001 0.00008 0.00180
B4 0.00146 0.00507 0.00187
B5 -0.00142 -0.00610 -0.00229
B6 0.01535 -0.00545 0.00053
B7 0.00023 0.00108 0.00009
B8 0.00268 -0.00472 0.00297
B9 -0.01586 0.00416 0.00319
B10 0.00678 0.01243 0.00094
B11 0.00017 -0.00094 -0.00106
B12 0.00242 -0.00620 -0.00873
O1 0.52553 0.14970 0.04561
O2 0.00071 0.00028 0.00074
O3 -0.00387 0.00050 0.00490
O4 -0.00036 0.00298 0.00010
O5 -0.01904 -0.06289 0.00634
O6 -0.00047 0.00039 -0.00163
O7 -0.00479 0.00128 0.00279
O8 0.00437 0.00395 0.00395
O9 -0.11032 0.00410 -0.00769
O10 0.00012 -0.00162 -0.00246
O11 -0.00452 0.00028 -0.00186
O12 0.00050 -0.00211 -0.00209
O13 -0.01001 -0.00346 -0.00004
O14 0.00046 -0.00029 -0.00148
O15 -0.00057 0.00248 -0.00001
O16 -0.00298 -0.00190 0.01050
O17 -0.00208 0.01290 0.00031
O18 0.00032 0.00013 -0.00072
O19 0.00542 0.00996 -0.00656
O20 -0.00040 -0.00200 0.00003
O21 -0.01882 0.02323 0.00205
O22 -0.00008 0.00049 0.00071
O23 0.00143 -0.00154 0.00288
O24 -0.00063 0.00299 -0.00599
O25 -0.00729 -0.00287 -0.00059
O26 -0.00048 -0.00025 -0.00059
O27 -0.00387 -0.01231 -0.01770
O28 -0.00091 -0.00309 -0.00470
O29 -0.03617 -0.00579 0.00722
O30 -0.00057 0.00062 0.00094
O31 0.00217 -0.00223 -0.00018
O32 -0.00393 0.00136 -0.00393
O33 -0.00658 -0.01592 -0.00180
O34 -0.00026 -0.00030 -0.00055
O35 0.00701 0.00639 0.00994
O36 -0.00279 0.00140 0.00153
Mg1 -0.00004 -0.00115 0.00044
Mg2 -0.00939 -0.00009 0.00177
Mg3 -0.00265 0.00086 0.00396
Mg4 -0.00244 0.00068 0.00036
Mg5 -0.01502 -0.00070 -0.00057
Mg6 0.00006 -0.00112 0.00025
Mg7 -0.00296 0.00090 -0.00203
Mg8 0.00142 0.00054 0.00181
Mg9 0.00271 0.00117 -0.00007
Ga1 0.00665 0.00177 0.00268
Ga2 0.00997 0.01485 -0.00908
Ga3 0.00473 -0.01939 -0.01246
Ga4 0.02726 0.00351 0.00837
Ga5 0.00082 -0.00089 0.00103
Ga6 -0.04534 0.01297 -0.02590

O1 moved by 0.00750 0.01299 0.00000; energy -62475.899258
B1 -0.00639 0.00221 0.00073
B2 0.28963 0.21189 -0.00353
B3 0.00013 0.00094 -0.00075
B4 -0.00422 -0.00515 -0.00355
B5 0.00253 -0.00485 0.00270
B6 -0.00366 -0.00865 0.00081
B7 -0.00009 -0.00143 0.00071
B8 0.00258 0.00007 -0.00171
B9 0.00672 -0.00728 -0.00660
B10 -0.00865 -0.00827 -0.00009
B11 0.00104 0.00091 0.00017
B12 0.00066 0.01109 0.00489
O1 -0.42534 -0.37028 0.02638
O2 -0.00074 -0.00029 -0.00131
O3 0.00459 -0.00286 -0.00517
O4 -0.00105 0.00070 0.00012
O5 0.06596 0.09687 -0.00974
O6 0.00049 -0.00080 0.00175
O7 0.00307 -0.00171 -0.00156
O8 -0.00475 -0.00319 0.00389
O9 0.04986 -0.02016 0.00286
O10 0.00008 0.00134 0.00102
O11 0.00226 -0.00044 0.00062
O12 0.00063 0.00280 0.00308
O13 0.00828 0.00336 0.00062
O14 0.00005 -0.00062 0.00075
O15 -0.00255 0.00210 0.00024
O16 0.00427 -0.00106 -0.01101
O17 -0.00554 0.01164 0.00032
O18 0.00009 0.00048 -0.00097
O19 -0.00352 0.00316 -0.00770
O20 0.00178 0.00348 -0.00112
O21 -0.00805 0.00370 -0.00060
O22 -0.00047 -0.00078 0.00024
O23 0.00063 0.00515 -0.00383
O24 -0.00442 -0.00017 -0.00161
O25 0.00522 0.00348 0.00026
O26 0.00016 0.00062 0.00010
O27 0.00654 0.00886 0.01628
O28 0.00178 0.00112 0.00434
O29 0.02480 0.00221 -0.00452
O30 0.00011 0.00009 -0.00067
O31 -0.00071 0.00406 0.00021
O32 0.00139 -0.00110 0.00203
O33 0.01268 0.02138 0.00288
O34 -0.00013 0.00037 -0.00073
O35 -0.00896 -0.00121 0.00582
O36 0.00140 -0.00236 -0.00044
Mg1 0.00027 0.00009 -0.00066
Mg2 0.00920 -0.00848 -0.00715
Mg3 0.00100 0.00178 -0.00224
Mg4 0.00136 -0.00120 0.00236
Mg5 0.00977 0.03410 -0.01642
Mg6 0.00021 0.00005 0.00014
Mg7 0.00098 0.00313 0.00241
Mg8 -0.00092 0.00049 -0.00134
Mg9 -0.00222 -0.00217 0.00091
Ga1 -0.00646 -0.00328 -0.00156
Ga2 -0.01696 -0.01984 0.01338
Ga3 0.00528 0.00928 0.00455
Ga4 -0.01686 0.00201 -0.00439
Ga5 0.00101 -0.00141 0.00025
Ga6 0.00420 0.02401 -0.00693

O1 moved by -0.00750 -0.01299 0.00000; energy -62475.899388
B1 0.00612 -0.00229 -0.00043
B2 -0.25919 -0.19880 0.00444
B3 0.00006 -0.00078 0.00054
B4 0.00390 0.00501 0.00315
B5 -0.00249 0.00507 -0.00239
B6 0.00344 0.00853 -0.00005
B7 0.00038 0.00154 -0.00080
B8 -0.00259 -0.00026 0.00154
B9 -0.00684 0.00715 0.00699
B10 0.00874 0.00777 0.00082
B11 -0.00089 -0.00100 -0.00017
B12 -0.00039 -0.01082 -0.00505
O1 0.39264 0.35894 -0.02957
O2 0.00083 0.00044 0.00109
O3 -0.00469 0.00278 0.00526
O4 0.00105 -0.00064 -0.00001
O5 -0.06360 -0.09363 0.00945
O6 -0.00057 0.00074 -0.00163
O7 -0.00283 0.00185 0.00132
O8 0.00469 0.00300 -0.00386
O9 -0.04932 0.01936 -0.00342
O10 -0.00014 -0.00140 -0.00106
O11 -0.00206 0.00076 -0.00037
O12 -0.00059 -0.00270 -0.00281
O13 -0.00817 -0.00334 -0.00072
O14 0.00004 0.00037 -0.00077
O15 0.00269 -0.00193 -0.00036
O16 -0.00453 0.00120 0.01119
O17 0.00578 -0.01126 -0.00062
O18 -0.00017 -0.00047 0.00101
O19 0.00336 -0.00347 0.00799
O20 -0.00167 -0.00353 0.00118
O21 0.00859 -0.00419 0.00022
O22 0.00057 0.00066 -0.00043
O23 -0.00080 -0.00540 0.00362
O24 0.00419 0.00032 0.00161
O25 -0.00556 -0.00382 -0.00063
O26 -0.00025 -0.00063 -0.00015
O27 -0.00671 -0.00868 -0.01657
O28 -0.00172 -0.00111 -0.00415
O29 -0.02522 -0.00161 0.00449
O30 -0.00008 0.00012 0.00063
O31 0.00074 -0.00394 -0.00037
O32 -0.00129 0.00100 -0.00213
O33 -0.01246 -0.02160 -0.00334
O34 0.00005 -0.00035 0.00071
O35 0.00883 0.00145 -0.00550
O36 -0.00144 0.00221 0.00047
Mg1 -0.00029 0.00002 0.00081
Mg2 -0.00902 0.00846 0.00712
Mg3 -0.00125 -0.00190 0.00227
Mg4 -0.00109 0.00109 -0.00215
Mg5 -0.00982 -0.03747 0.01919
Mg6 -0.00034 0.00009 -0.00010
Mg7 -0.00089 -0.00308 -0.00268
Mg8 0.00104 -0.00018 0.00140
Mg9 0.00213 0.00180 -0.00070
Ga1 0.00635 0.00316 0.00151
Ga2 0.01668 0.01968 -0.01329
Ga3 -0.00510 -0.00933 -0.00492
Ga4 0.01655 -0.00186 0.00421
Ga5 -0.00108 0.00127 -0.00017
Ga6 -0.00426 -0.02439 0.00706

O1 moved by 0.00560 0.00323 0.01354; energy -62475.901351
B1 -0.00475 -0.00006 0.00136
B2 0.15042 0.07466 0.07180
B3 -0.00091 0.00063 -0.00314
B4 -0.00083 -0.00220 -0.00123
B5 0.00136 0.01278 0.00363
B6 -0.00686 0.00047 0.00046
B7 -0.00019 -0.00128 -0.00172
B8 -0.00725 0.00400 -0.00083
B9 0.00480 -0.01182 -0.00285
B10 -0.00323 -0.00536 0.00183
B11 0.00183 0.00061 -0.00300
B12 0.00958 0.00067 -0.00072
O1 -0.27498 -0.08113 -0.14255
O2 -0.00008 0.00005 0.00270
O3 0.00184 -0.00112 -0.00371
O4 0.00094 -0.00181 0.00007
O5 0.02217 0.04028 -0.02628
O6 0.00152 -0.00049 0.00370
O7 0.00266 -0.00105 -0.00184
O8 -0.00532 0.00592 0.01198
O9 0.05221 -0.00780 -0.01604
O10 0.00007 0.00199 0.00431
O11 0.00337 -0.00012 0.00114
O12 0.00045 0.00148 0.00160
O13 0.00510 0.00248 -0.00121
O14 -0.00008 -0.00024 0.00349
O15 0.00135 -0.00269 -0.00049
O16 -0.00542 -0.00234 0.00506
O17 0.00059 -0.00215 -0.00398
O18 -0.00031 -0.00040 0.00285
O19 -0.00295 -0.02193 0.01429
O20 0.00006 -0.00062 0.00082
O21 0.00491 -0.00738 -0.00644
O22 -0.00140 -0.00054 0.00317
O23 -0.00283 -0.00088 -0.00256
O24 0.00740 -0.00557 0.00920
O25 0.00310 0.00116 -0.00119
O26 0.00023 0.00062 0.00186
O27 0.01055 0.01420 0.02042
O28 0.00100 0.00155 0.00236
O29 0.01632 0.00232 -0.00803
O30 -0.00066 0.00022 0.00334
O31 -0.00045 0.00614 -0.00072
O32 0.00336 0.00014 0.00132
O33 0.00464 0.00865 -0.00270
O34 0.00041 -0.00061 0.00264
O35 -0.01260 0.00908 0.01397
O36 -0.00277 0.00044 -0.00089
Mg1 -0.00086 -0.00163 -0.00397
Mg2 0.00421 -0.00639 0.00172
Mg3 -0.00265 -0.00138 -0.00822
Mg4 0.00105 0.00167 -0.00486
Mg5 0.00572 -0.00814 0.01837
Mg6 0.00099 0.00041 -0.00258
Mg7 0.00460 0.00153 -0.00487
Mg8 -0.00005 -0.00030 -0.00400
Mg9 0.00038 0.00041 -0.00259
Ga1 -0.00875 -0.00233 -0.00688
Ga2 -0.00711 -0.00987 0.01023
Ga3 0.00431 0.00798 0.01278
Ga4 -0.01208 -0.00082 -0.00098
Ga5 -0.00077 -0.00079 -0.00406
Ga6 0.03265 -0.01134 0.04260

O1 moved by -0.00560 -0.00323 -0.01354; energy -62475.901324
B1 0.00458 -0.00005 -0.00109
B2 -0.14573 -0.07193 -0.07382
B3 0.00111 -0.00048 0.00297
B4 0.00055 0.00207 0.00095
B5 -0.00139 -0.01281 -0.00343
B6 0.00685 -0.00065 0.00029
B7 0.00046 0.00141 0.00161
B8 0.00711 -0.00419 0.00074
B9 -0.00500 0.01185 0.00309
B10 0.00320 0.00502 -0.00113
B11 -0.00169 -0.00069 0.00301
B12 -0.00917 -0.00029 0.00053
O1 0.27506 0.07653 0.14975
O2 0.00017 0.00009 -0.00290
O3 -0.00201 0.00110 0.00391
O4 -0.00091 0.00187 0.00001
O5 -0.02211 -0.04015 0.02569
O6 -0.00161 0.00045 -0.00361
O7 -0.00246 0.00121 0.00165
O8 0.00515 -0.00588 -0.01159
O9 -0.05195 0.00733 0.01495
O10 -0.00012 -0.00207 -0.00438
O11 -0.00321 0.00041 -0.00086
O12 -0.00038 -0.00140 -0.00143
O13 -0.00521 -0.00246 0.00108
O14 0.00017 -0.00001 -0.00356
O15 -0.00123 0.00292 0.00040
O16 0.00512 0.00240 -0.00497
O17 -0.00051 0.00277 0.00369
O18 0.00025 0.00041 -0.00280
O19 0.00294 0.02226 -0.01439
O20 0.00001 0.00057 -0.00082
O21 -0.00452 0.00719 0.00616
O22 0.00149 0.00043 -0.00334
O23 0.00276 0.00063 0.00249
O24 -0.00743 0.00556 -0.00900
O25 -0.00339 -0.00152 0.00084
O26 -0.00031 -0.00064 -0.00191
O27 -0.01099 -0.01448 -0.02117
O28 -0.00095 -0.00151 -0.00226
O29 -0.01667 -0.00189 0.00810
O30 0.00069 -0.00003 -0.00340
O31 0.00047 -0.00612 0.00061
O32 -0.00323 -0.00021 -0.00149
O33 -0.00419 -0.00879 0.00228
O34 -0.00049 0.00064 -0.00269
O35 0.01282 -0.00920 -0.01404
O36 0.00267 -0.00059 0.00090
Mg1 0.00081 0.00169 0.00412
Mg2 -0.00425 0.00633 -0.00162
Mg3 0.00233 0.00125 0.00821
Mg4 -0.00076 -0.00175 0.00510
Mg5 -0.00586 0.00797 -0.01818
Mg6 -0.00110 -0.00027 0.00265
Mg7 -0.00460 -0.00150 0.00463
Mg8 0.00018 0.00061 0.00410
Mg9 -0.00046 -0.00076 0.00284
Ga1 0.00878 0.00226 0.00685
Ga2 0.00709 0.00987 -0.01057
Ga3 -0.00415 -0.00814 -0.01340
Ga4 0.01196 0.00096 0.00095
Ga5 0.00074 0.00066 0.00415
Ga6 -0.03742 0.01373 -0.04555

O2 moved by 0.01500 0.00000 0.00000; energy -62475.899596
B1 -0.00013 -0.00324 0.00170
B2 0.00071 0.00110 0.00108
B3 -0.01423 -0.00878 -0.00070
B4 -0.00069 -0.00235 0.00004
B5 0.01627 0.00142 -0.00112
B6 -0.00051 0.00006 0.00040
B7 -0.00821 0.02151 -0.00076
B8 -0.00806 0.00391 0.00108
B9 -0.00760 0.00121 0.00123
B10 -0.00020 -0.00156 -0.00108
B11 0.25873 -0.07887 -0.00086
B12 0.00419 0.00556 -0.00536
O1 -0.00066 -0.00046 0.00021
O2 -0.47933 0.11826 -0.01215
O3 -0.00016 -0.00089 -0.00173
O4 0.00141 -0.00417 0.00136
O5 -0.00021 -0.00137 0.00112
O6 0.02300 0.03134 -0.00146
O7 -0.00582 0.00515 0.00424
O8 -0.00762 -0.00067 -0.00011
O9 -0.00003 -0.00024 -0.00075
O10 0.04971 -0.01520 -0.00351
O11 0.00056 0.00207 0.00059
O12 -0.00032 0.00174 -0.00058
O13 0.00068 0.00001 0.00017
O14 0.00964 -0.00167 -0.00032
O15 -0.00518 0.00590 -0.01079
O16 -0.00140 0.00209 0.01134
O17 0.00027 -0.00004 -0.00132
O18 0.00475 -0.01573 -0.00066
O19 -0.00258 -0.00146 0.00030
O20 -0.00022 0.00020 0.00012
O21 0.00005 0.00019 0.00001
O22 0.02525 -0.06330 0.00230
O23 0.00132 -0.01117 0.01627
O24 0.00596 -0.00563 -0.00856
O25 -0.00077 -0.00004 0.00031
O26 0.01033 -0.00321 0.00030
O27 0.00416 0.00045 0.00252
O28 0.00261 0.00156 -0.00199
O29 0.00011 0.00103 0.00139
O30 0.10183 0.01549 0.00223
O31 0.00525 0.00053 -0.00255
O32 0.00550 0.00102 0.00037
O33 0.00082 0.00099 0.00123
O34 0.00119 0.01492 -0.00009
O35 0.00263 -0.00007 -0.00393
O36 0.00163 -0.00089 0.00541
Mg1 0.01070 0.00114 -0.00161
Mg2 0.00080 0.00061 -0.00074
Mg3 0.00604 -0.00543 0.00806
Mg4 0.01720 0.00191 0.00126
Mg5 0.00277 -0.00059 -0.00003
Mg6 -0.00533 0.00806 -0.00485
Mg7 -0.00539 0.00821 0.00567
Mg8 -0.01765 0.00143 -0.00328
Mg9 -0.00372 -0.00987 -0.00649
Ga1 0.01267 -0.00588 -0.00412
Ga2 -0.00630 0.00116 -0.00311
Ga3 0.00305 0.00270 0.00306
Ga4 -0.00369 -0.00053 -0.00147
Ga5 -0.00613 -0.01830 0.01252
Ga6 0.00038 -0.00131 -0.00187

O2 moved by -0.01500 0.00000 0.00000; energy -62475.899454
B1 -0.00005 0.00331 -0.00148
B2 -0.00098 -0.00109 -0.00053
B3 0.01448 0.00890 0.00050
B4 0.00040 0.00218 -0.00034
B5 -0.01632 -0.00150 0.00147
B6 0.00053 -0.00019 0.00035
B7 0.00864 -0.02122 0.00064
B8 0.00810 -0.00412 -0.00119
B9 0.00759 -0.00132 -0.00104
B10 0.00016 0.00121 0.00180
B11 -0.28818 0.09413 0.00195
B12 -0.00404 -0.00517 0.00519
O1 0.00067 0.00058 -0.00031
O2 0.50748 -0.13557 0.00923
O3 0.00003 0.00084 0.00194
O4 -0.00141 0.00425 -0.00130
O5 0.00039 0.00153 -0.00128
O6 -0.02296 -0.03093 0.00151
O7 0.00603 -0.00523 -0.00461
O8 0.00768 0.00039 0.00056
O9 0.00030 -0.00002 0.00029
O10 -0.04848 0.01478 0.00337
O11 -0.00044 -0.00180 -0.00033
O12 0.00039 -0.00166 0.00075
O13 -0.00077 0.00001 -0.00030
O14 -0.00959 0.00147 0.00027
O15 0.00549 -0.00568 0.01063
O16 0.00136 -0.00204 -0.01115
O17 -0.00016 0.00055 0.00102
O18 -0.00494 0.01571 0.00070
O19 0.00253 0.00150 -0.00015
O20 0.00031 -0.00021 -0.00008
O21 0.00026 -0.00037 -0.00033
O22 -0.02505 0.06421 -0.00251
O23 -0.00149 0.01088 -0.01631
O24 -0.00623 0.00577 0.00860
O25 0.00049 -0.00031 -0.00069
O26 -0.01046 0.00306 -0.00036
O27 -0.00435 -0.00033 -0.00266
O28 -0.00257 -0.00150 0.00211
O29 -0.00030 -0.00059 -0.00142
O30 -0.10528 -0.01585 -0.00231
O31 -0.00530 -0.00048 0.00253
O32 -0.00544 -0.00112 -0.00059
O33 -0.00036 -0.00105 -0.00169
O34 -0.00117 -0.01486 0.00004
O35 -0.00274 0.00015 0.00420
O36 -0.00162 0.00072 -0.00545
Mg1 -0.01081 -0.00096 0.00182
Mg2 -0.00081 -0.00065 0.00076
Mg3 -0.00528 0.00574 -0.00902
Mg4 -0.01695 -0.00181 -0.00085
Mg5 -0.00272 0.00054 0.00027
Mg6 0.00526 -0.00797 0.00496
Mg7 0.00547 -0.00824 -0.00597
Mg8 0.01787 -0.00122 0.00348
Mg9 0.00355 0.00963 0.00687
Ga1 -0.01046 0.00682 0.00644
Ga2 0.00633 -0.00123 0.00291
Ga3 -0.00303 -0.00280 -0.00352
Ga4 0.00348 0.00065 0.00137
Ga5 0.00597 0.01844 -0.01267
Ga6 -0.00045 0.00116 0.00185

O2 moved by 0.00750 0.01299 0.00000; energy -62475.901502
B1 -0.00131 -0.00869 0.00002
B2 0.00076 0.00040 0.00060
B3 -0.01188 -0.01568 -0.00112
B4 -0.00245 -0.00283 0.00057
B5 0.00764 -0.00321 0.00365
B6 -0.00047 -0.00095 0.00062
B7 0.00174 0.00869 0.00001
B8 0.00018 -0.00148 0.00027
B9 -0.00287 0.00256 0.00096
B10 -0.00077 0.00009 -0.00091
B11 0.05606 0.07255 0.00677
B12 0.00469 0.01405 -0.00201
O1 -0.00051 -0.00046 0.00018
O2 -0.13883 -0.18510 -0.03758
O3 -0.00171 0.00306 0.00035
O4 -0.00043 0.00167 -0.00023
O5 -0.00014 0.00007 -0.00015
O6 0.03606 0.03755 -0.00026
O7 -0.00301 0.00937 0.01330
O8 -0.00638 -0.00133 -0.01007
O9 -0.00052 -0.00006 0.00066
O10 0.01422 -0.00951 -0.00165
O11 0.00241 0.00369 0.00023
O12 0.00116 0.00233 -0.00085
O13 0.00048 0.00054 0.00022
O14 0.00299 0.00171 -0.00006
O15 0.00108 0.00310 -0.01261
O16 0.00370 -0.00320 0.01415
O17 0.00031 0.00036 -0.00068
O18 -0.00605 0.00318 -0.00025
O19 -0.00111 0.00160 -0.00030
O20 0.00084 0.00271 0.00102
O21 0.00002 0.00060 -0.00095
O22 -0.04235 0.01847 -0.00403
O23 -0.00304 -0.00355 0.00085
O24 -0.00232 -0.00073 0.00045
O25 -0.00034 -0.00085 0.00008
O26 0.00316 0.00086 -0.00002
O27 0.00263 -0.00056 0.00171
O28 0.00184 0.00077 -0.00169
O29 0.00059 0.00003 0.00173
O30 0.06504 -0.00890 0.00118
O31 0.00234 -0.00027 -0.00168
O32 0.00163 0.00022 0.00067
O33 0.00065 0.00010 0.00031
O34 0.00645 0.02197 -0.00066
O35 -0.00004 -0.00164 -0.00051
O36 -0.00024 -0.00312 0.00042
Mg1 0.00194 -0.00998 0.00496
Mg2 0.00014 -0.00104 0.00097
Mg3 0.00370 0.01111 0.00159
Mg4 0.00773 0.03496 0.01596
Mg5 0.00141 -0.00077 -0.00196
Mg6 0.00182 -0.00199 0.00259
Mg7 0.00213 -0.00170 -0.00192
Mg8 -0.00676 0.00425 -0.00182
Mg9 -0.00461 -0.00613 -0.00403
Ga1 0.00862 0.01869 0.00588
Ga2 -0.00080 -0.00176 -0.00076
Ga3 0.00293 0.00576 -0.00027
Ga4 -0.00144 0.00060 -0.00101
Ga5 -0.00753 -0.01071 0.00815
Ga6 -0.00113 -0.00147 -0.00110

O2 moved by -0.00750 -0.01299 0.00000; energy -62475.901499
B1 0.00117 0.00863 0.00027
B2 -0.00103 -0.00038 -0.00003
B3 0.01190 0.01589 0.00091
B4 0.00217 0.00270 -0.00085
B5 -0.00767 0.00318 -0.00343
B6 0.00051 0.00081 0.00013
B7 -0.00147 -0.00847 -0.00011
B8 -0.00025 0.00131 -0.00040
B9 0.00275 -0.00261 -0.00071
B10 0.00073 -0.00044 0.00163
B11 -0.05374 -0.07352 -0.00673
B12 -0.00435 -0.01377 0.00169
O1 0.00052 0.00058 -0.00031
O2 0.13462 0.18777 0.03833
O3 0.00153 -0.00309 -0.00021
O4 0.00045 -0.00163 0.00034
O5 0.00033 0.00008 -0.00001
O6 -0.03513 -0.03650 0.00034
O7 0.00312 -0.00920 -0.01336
O8 0.00627 0.00117 0.01027
O9 0.00079 -0.00020 -0.00112
O10 -0.01399 0.00934 0.00158
O11 -0.00230 -0.00339 0.00004
O12 -0.00111 -0.00223 0.00100
O13 -0.00057 -0.00052 -0.00035
O14 -0.00274 -0.00199 0.00001
O15 -0.00098 -0.00283 0.01261
O16 -0.00398 0.00334 -0.01416
O17 -0.00021 0.00016 0.00037
O18 0.00600 -0.00321 0.00030
O19 0.00106 -0.00157 0.00045
O20 -0.00075 -0.00277 -0.00102
O21 0.00028 -0.00078 0.00064
O22 0.04221 -0.01892 0.00377
O23 0.00295 0.00329 -0.00092
O24 0.00217 0.00083 -0.00042
O25 0.00006 0.00049 -0.00044
O26 -0.00326 -0.00088 -0.00003
O27 -0.00274 0.00065 -0.00184
O28 -0.00178 -0.00074 0.00181
O29 -0.00080 0.00042 -0.00175
O30 -0.06591 0.00954 -0.00116
O31 -0.00232 0.00033 0.00155
O32 -0.00151 -0.00031 -0.00080
O33 -0.00018 -0.00017 -0.00079
O34 -0.00665 -0.02213 0.00061
O35 -0.00005 0.00171 0.00070
O36 0.00019 0.00298 -0.00035
Mg1 -0.00181 0.01002 -0.00479
Mg2 -0.00015 0.00099 -0.00096
Mg3 -0.00347 -0.01114 -0.00210
Mg4 -0.00695 -0.03780 -0.01765
Mg5 -0.00138 0.00073 0.00224
Mg6 -0.00204 0.00218 -0.00260
Mg7 -0.00220 0.00180 0.00174
Mg8 0.00679 -0.00391 0.00189
Mg9 0.00456 0.00572 0.00427
Ga1 -0.00734 -0.01866 -0.00452
Ga2 0.00076 0.00170 0.00058
Ga3 -0.00284 -0.00588 -0.00016
Ga4 0.00122 -0.00047 0.00087
Ga5 0.00753 0.01046 -0.00807
Ga6 0.00106 0.00133 0.00108

O2 moved by 0.00560 0.00323 0.01354; energy -62475.901618
B1 -0.00145 -0.01507 0.00248
B2 0.00219 0.00174 -0.00128
B3 -0.00831 -0.00712 -0.00078
B4 -0.00145 -0.00178 -0.00025
B5 0.00737 0.00853 -0.00088
B6 -0.00005 0.00024 -0.00127
B7 -0.00043 0.00870 0.00224
B8 0.00471 -0.00177 0.00035
B9 -0.00296 0.00154 0.00071
B10 -0.00217 -0.00207 -0.00316
B11 0.07625 0.00492 0.07845
B12 -0.00923 0.01077 -0.00468
O1 -0.00105 -0.00101 0.00337
O2 -0.16944 -0.04835 -0.15670
O3 -0.00244 0.00356 -0.00043
O4 -0.00064 -0.00010 -0.00002
O5 -0.00114 -0.00206 0.00362
O6 0.01604 0.01947 -0.00887
O7 -0.00359 0.02241 0.02041
O8 0.00135 -0.01162 0.01390
O9 -0.00099 0.00050 0.00279
O10 0.01577 -0.00739 -0.00957
O11 0.00274 0.00384 -0.00023
O12 -0.00026 0.00078 -0.00059
O13 0.00066 -0.00034 0.00211
O14 0.00413 -0.00026 -0.00147
O15 -0.00867 -0.00542 0.00670
O16 0.01132 0.00296 0.02265
O17 -0.00085 0.00033 0.00211
O18 -0.00147 -0.00314 -0.00408
O19 -0.00154 -0.00475 0.00008
O20 0.00048 0.00284 0.00082
O21 0.00068 -0.00047 0.00331
O22 -0.00243 -0.01259 -0.02314
O23 0.00730 -0.01337 0.01761
O24 -0.00806 0.00358 0.00376
O25 0.00068 -0.00028 0.00341
O26 0.00336 -0.00080 -0.00145
O27 0.00312 0.00045 0.00139
O28 0.00025 0.00017 -0.00015
O29 0.00103 0.00111 0.00440
O30 0.04658 0.00274 -0.02058
O31 0.00240 0.00042 -0.00196
O32 0.00044 -0.00022 0.00020
O33 0.00156 0.00168 0.00342
O34 0.00281 0.01070 -0.00400
O35 -0.00071 -0.00013 -0.00139
O36 0.00581 -0.00337 0.00104
Mg1 0.00358 0.00288 0.00570
Mg2 0.00122 0.00317 -0.00561
Mg3 0.01197 0.00494 0.00922
Mg4 0.00624 0.02176 0.02673
Mg5 0.00209 -0.00308 -0.00672
Mg6 -0.00137 0.00148 0.00184
Mg7 -0.00072 0.00236 0.00459
Mg8 -0.00690 0.00145 0.00083
Mg9 -0.00619 -0.00643 0.00047
Ga1 0.00272 0.00624 0.02488
Ga2 -0.00666 0.00052 -0.00776
Ga3 0.00645 0.00113 -0.00856
Ga4 -0.00254 -0.00022 -0.00649
Ga5 0.00127 -0.00686 0.01237
Ga6 -0.00081 0.00016 -0.00597

O2 moved by -0.00560 -0.00323 -0.01354; energy -62475.901650
B1 0.00124 0.01482 -0.00212
B2 -0.00246 -0.00171 0.00185
B3 0.00849 0.00727 0.00058
B4 0.00117 0.00166 -0.00008
B5 -0.00729 -0.00847 0.00116
B6 0.00010 -0.00039 0.00201
B7 0.00072 -0.00856 -0.00232
B8 -0.00478 0.00159 -0.00050
B9 0.00288 -0.00160 -0.00044
B10 0.00213 0.00173 0.00387
B11 -0.07467 -0.00500 -0.07707
B12 0.00964 -0.01058 0.00439
O1 0.00107 0.00112 -0.00351
O2 0.16330 0.04933 0.15217
O3 0.00225 -0.00354 0.00056
O4 0.00066 0.00016 0.00016
O5 0.00133 0.00219 -0.00376
O6 -0.01608 -0.01935 0.00875
O7 0.00367 -0.02172 -0.02003
O8 -0.00138 0.01176 -0.01391
O9 0.00125 -0.00076 -0.00322
O10 -0.01571 0.00726 0.00941
O11 -0.00257 -0.00349 0.00044
O12 0.00032 -0.00070 0.00081
O13 -0.00075 0.00036 -0.00223
O14 -0.00397 -0.00002 0.00143
O15 0.00867 0.00554 -0.00677
O16 -0.01191 -0.00305 -0.02320
O17 0.00095 0.00019 -0.00242
O18 0.00137 0.00314 0.00412
O19 0.00147 0.00473 0.00003
O20 -0.00039 -0.00292 -0.00076
O21 -0.00039 0.00029 -0.00363
O22 0.00304 0.01201 0.02298
O23 -0.00717 0.01277 -0.01729
O24 0.00795 -0.00349 -0.00372
O25 -0.00096 -0.00009 -0.00375
O26 -0.00345 0.00080 0.00139
O27 -0.00327 -0.00036 -0.00158
O28 -0.00021 -0.00014 0.00032
O29 -0.00123 -0.00066 -0.00442
O30 -0.04647 -0.00258 0.02107
O31 -0.00238 -0.00034 0.00180
O32 -0.00033 0.00014 -0.00030
O33 -0.00108 -0.00175 -0.00389
O34 -0.00288 -0.01062 0.00398
O35 0.00058 0.00020 0.00156
O36 -0.00591 0.00325 -0.00093
Mg1 -0.00355 -0.00273 -0.00565
Mg2 -0.00124 -0.00325 0.00561
Mg3 -0.01202 -0.00500 -0.00940
Mg4 -0.00561 -0.02403 -0.02742
Mg5 -0.00210 0.00308 0.00700
Mg6 0.00121 -0.00130 -0.00191
Mg7 0.00072 -0.00227 -0.00470
Mg8 0.00698 -0.00112 -0.00083
Mg9 0.00615 0.00606 -0.00035
Ga1 0.00100 -0.00475 -0.02123
Ga2 0.00654 -0.00058 0.00754
Ga3 -0.00629 -0.00121 0.00807
Ga4 0.00234 0.00034 0.00629
Ga5 -0.00134 0.00664 -0.01211
Ga6 0.00073 -0.00030 0.00599

O3 moved by 0.01500 0.00000 0.00000; energy -62475.899102
B1 0.34802 -0.15972 -0.00418
B2 -0.00261 -0.01291 0.00724
B3 -0.00653 0.00195 0.00316
B4 0.00040 0.00064 0.00090
B5 -0.01163 0.00436 0.00019
B6 -0.00160 -0.00446 -0.00213
B7 0.01087 0.00526 -0.00526
B8 0.00140 -0.00036 -0.00028
B9 -0.00866 -0.00202 -0.00059
B10 -0.00251 0.00506 -0.00042
B11 0.00157 -0.00240 0.00182
B12 -0.00115 -0.00029 -0.00059
O1 0.00382 0.00324 -0.00023
O2 -0.00006 -0.00174 -0.00225
O3 -0.55416 0.20007 -0.01213
O4 -0.00071 0.00025 0.00090
O5 0.01130 0.00050 -0.02041
O6 0.00185 -0.00109 -0.00417
O7 0.00909 -0.05489 -0.00376
O8 0.00091 0.00029 -0.00073
O9 -0.00588 0.00599 -0.00494
O10 -0.00147 -0.00236 0.00043
O11 0.11401 -0.00381 0.00280
O12 0.00000 -0.00065 -0.00171
O13 0.00018 0.00368 0.00750
O14 0.00419 -0.00014 0.00113
O15 0.00682 -0.00135 0.00035
O16 0.00041 0.00026 -0.00026
O17 0.00020 0.00329 -0.00043
O18 0.00134 -0.00485 0.01193
O19 0.02394 -0.00078 -0.00229
O20 0.00040 0.00013 0.00051
O21 0.00408 0.00183 0.00364
O22 -0.00218 0.00382 0.00151
O23 0.01418 -0.01973 0.00459
O24 -0.00027 -0.00014 0.00060
O25 0.00062 -0.00315 0.00184
O26 -0.00558 0.00294 -0.00504
O27 0.00626 -0.00403 -0.00008
O28 -0.00071 -0.00025 -0.00083
O29 -0.00038 -0.00312 0.00418
O30 0.00015 0.00156 -0.00012
O31 -0.00182 0.01069 0.00113
O32 -0.00099 0.00010 -0.00053
O33 0.00089 -0.00266 -0.00086
O34 0.00364 0.00049 -0.00420
O35 0.00641 0.01083 -0.00040
O36 0.00039 0.00005 0.00107
Mg1 0.00213 0.00014 0.00229
Mg2 -0.00388 0.00246 0.00129
Mg3 -0.00043 0.00093 0.00165
Mg4 -0.00298 0.00077 -0.00047
Mg5 -0.00027 -0.00118 0.00027
Mg6 -0.00046 -0.00166 -0.00217
Mg7 0.03395 0.00892 0.01620
Mg8 0.00029 -0.00017 0.00008
Mg9 0.00013 -0.00049 0.00125
Ga1 -0.00737 0.01521 0.00427
Ga2 0.02247 0.00928 0.00567
Ga3 0.01007 -0.00018 -0.00512
Ga4 0.00477 0.00129 -0.00304
Ga5 -0.00342 -0.02016 0.01135
Ga6 -0.02345 0.00445 -0.01220

O3 moved by -0.01500 0.00000 0.00000; energy -62475.899241
B1 -0.32062 0.13839 0.00321
B2 0.00224 0.01289 -0.00680
B3 0.00669 -0.00174 -0.00326
B4 -0.00069 -0.00076 -0.00118
B5 0.01151 -0.00454 0.00004
B6 0.00186 0.00434 0.00279
B7 -0.01069 -0.00508 0.00506
B8 -0.00147 0.00015 0.00015
B9 0.00848 0.00218 0.00085
B10 0.00242 -0.00535 0.00113
B11 -0.00139 0.00228 -0.00178
B12 0.00154 0.00061 0.00033
O1 -0.00375 -0.00311 0.00014
O2 0.00013 0.00189 0.00201
O3 0.52668 -0.17650 0.01621
O4 0.00073 -0.00017 -0.00079
O5 -0.01105 -0.00023 0.02046
O6 -0.00194 0.00100 0.00424
O7 -0.00919 0.05449 0.00366
O8 -0.00097 -0.00038 0.00090
O9 0.00626 -0.00616 0.00439
O10 0.00144 0.00227 -0.00048
O11 -0.11006 0.00386 -0.00260
O12 0.00006 0.00074 0.00189
O13 -0.00057 -0.00368 -0.00779
O14 -0.00408 -0.00014 -0.00121
O15 -0.00668 0.00164 -0.00045
O16 -0.00067 -0.00018 0.00035
O17 -0.00015 -0.00279 0.00014
O18 -0.00136 0.00489 -0.01197
O19 -0.02425 0.00092 0.00242
O20 -0.00032 -0.00019 -0.00051
O21 -0.00384 -0.00193 -0.00383
O22 0.00227 -0.00388 -0.00165
O23 -0.01425 0.01975 -0.00470
O24 0.00012 0.00026 -0.00056
O25 -0.00089 0.00278 -0.00217
O26 0.00537 -0.00299 0.00512
O27 -0.00629 0.00400 -0.00008
O28 0.00076 0.00027 0.00095
O29 0.00015 0.00353 -0.00414
O30 -0.00014 -0.00136 0.00007
O31 0.00162 -0.01093 -0.00117
O32 0.00109 -0.00019 0.00040
O33 -0.00038 0.00254 0.00038
O34 -0.00371 -0.00045 0.00406
O35 -0.00657 -0.01093 0.00059
O36 -0.00049 -0.00019 -0.00104
Mg1 -0.00214 -0.00010 -0.00215
Mg2 0.00384 -0.00252 -0.00126
Mg3 0.00012 -0.00104 -0.00160
Mg4 0.00323 -0.00087 0.00071
Mg5 0.00029 0.00117 0.00001
Mg6 0.00033 0.00179 0.00223
Mg7 -0.03678 -0.01052 -0.01891
Mg8 -0.00016 0.00050 0.00001
Mg9 -0.00018 0.00014 -0.00102
Ga1 0.00725 -0.01521 -0.00429
Ga2 -0.02272 -0.00928 -0.00586
Ga3 -0.00989 0.00002 0.00457
Ga4 -0.00492 -0.00125 0.00294
Ga5 0.00362 0.01975 -0.01115
Ga6 0.02320 -0.00443 0.01191

O3 moved by 0.00750 0.01299 0.00000; energy -62475.901511
B1 0.03961 0.07727 0.01253
B2 -0.00594 0.00586 0.00460
B3 -0.00103 0.00276 0.00136
B4 0.00041 0.00026 -0.00123
B5 0.00196 0.00431 0.00008
B6 -0.00701 -0.00589 0.00042
B7 0.00600 -0.00021 0.00384
B8 0.00046 -0.00090 0.00068
B9 -0.00550 -0.01669 -0.00170
B10 0.00349 -0.00062 0.00191
B11 -0.00163 -0.00713 -0.00155
B12 -0.00075 0.00010 -0.00094
O1 0.00146 -0.00092 -0.00042
O2 -0.00074 0.00268 0.00172
O3 -0.10439 -0.20349 -0.06234
O4 -0.00023 -0.00002 0.00021
O5 -0.00227 -0.00523 0.00103
O6 -0.00149 -0.00203 0.00076
O7 -0.04545 0.04635 0.00436
O8 0.00000 -0.00009 0.00134
O9 0.00140 0.00234 -0.01346
O10 -0.00150 0.00081 -0.00098
O11 0.05223 -0.02216 0.00042
O12 -0.00011 -0.00024 0.00011
O13 0.01014 0.00200 0.01451
O14 0.00200 -0.00059 0.00110
O15 0.00122 0.00176 0.00024
O16 0.00021 0.00029 0.00032
O17 0.00206 0.00472 -0.00054
O18 -0.00212 -0.00309 0.00066
O19 0.00789 -0.00244 -0.00137
O20 0.00000 0.00019 0.00107
O21 0.00372 -0.00008 0.00045
O22 0.00024 0.00566 0.00716
O23 -0.00816 0.00681 -0.00254
O24 -0.00008 0.00054 -0.00030
O25 -0.00177 0.00132 -0.00202
O26 0.00112 0.00121 -0.00877
O27 -0.00140 0.00157 -0.00042
O28 -0.00049 -0.00069 0.00077
O29 -0.00159 -0.00160 -0.00003
O30 0.00282 0.00364 -0.00083
O31 0.01197 0.03700 -0.00366
O32 -0.00046 0.00044 -0.00135
O33 -0.00164 0.00139 0.00048
O34 0.00140 -0.00075 -0.00127
O35 0.01622 0.01859 -0.00053
O36 0.00113 -0.00034 0.00189
Mg1 0.00161 0.00262 -0.00147
Mg2 -0.00049 -0.00069 -0.00065
Mg3 0.00068 0.00000 -0.00041
Mg4 -0.00026 -0.00093 -0.00039
Mg5 -0.00046 -0.00158 -0.00045
Mg6 -0.00104 0.00092 -0.00235
Mg7 0.02639 0.02224 0.01747
Mg8 -0.00059 -0.00086 -0.00025
Mg9 -0.00085 -0.00088 0.00084
Ga1 0.00992 -0.00694 -0.00506
Ga2 0.00983 0.03971 0.02440
Ga3 -0.00388 -0.01273 0.00717
Ga4 0.00364 0.00626 -0.00094
Ga5 -0.01062 -0.00550 0.00822
Ga6 -0.00725 0.00368 -0.00399

O3 moved by -0.00750 -0.01299 0.00000; energy -62475.901514
B1 -0.04320 -0.07540 -0.01205
B2 0.00563 -0.00583 -0.00406
B3 0.00128 -0.00261 -0.00156
B4 -0.00068 -0.00039 0.00092
B5 -0.00194 -0.00430 0.00015
B6 0.00703 0.00578 0.00034
B7 -0.00575 0.00035 -0.00389
B8 -0.00053 0.00069 -0.00082
B9 0.00558 0.01653 0.00193
B10 -0.00349 0.00024 -0.00118
B11 0.00173 0.00706 0.00154
B12 0.00112 0.00023 0.00070
O1 -0.00144 0.00104 0.00030
O2 0.00085 -0.00252 -0.00191
O3 0.10999 0.19982 0.06168
O4 0.00025 0.00010 -0.00011
O5 0.00244 0.00536 -0.00112
O6 0.00139 0.00199 -0.00063
O7 0.04632 -0.04638 -0.00452
O8 -0.00005 0.00000 -0.00116
O9 -0.00105 -0.00264 0.01315
O10 0.00145 -0.00088 0.00092
O11 -0.05194 0.02195 -0.00031
O12 0.00017 0.00033 0.00008
O13 -0.01012 -0.00203 -0.01443
O14 -0.00194 0.00035 -0.00116
O15 -0.00107 -0.00156 -0.00036
O16 -0.00047 -0.00020 -0.00023
O17 -0.00194 -0.00421 0.00026
O18 0.00206 0.00309 -0.00062
O19 -0.00801 0.00245 0.00151
O20 0.00008 -0.00025 -0.00103
O21 -0.00343 -0.00013 -0.00082
O22 -0.00012 -0.00581 -0.00740
O23 0.00796 -0.00693 0.00241
O24 -0.00008 -0.00043 0.00035
O25 0.00148 -0.00166 0.00164
O26 -0.00116 -0.00128 0.00863
O27 0.00121 -0.00139 0.00028
O28 0.00053 0.00072 -0.00062
O29 0.00138 0.00207 -0.00002
O30 -0.00277 -0.00345 0.00076
O31 -0.01161 -0.03600 0.00342
O32 0.00057 -0.00053 0.00122
O33 0.00208 -0.00148 -0.00095
O34 -0.00151 0.00077 0.00126
O35 -0.01655 -0.01880 0.00076
O36 -0.00121 0.00019 -0.00186
Mg1 -0.00166 -0.00255 0.00158
Mg2 0.00047 0.00061 0.00068
Mg3 -0.00098 -0.00013 0.00043
Mg4 0.00054 0.00083 0.00061
Mg5 0.00049 0.00155 0.00071
Mg6 0.00092 -0.00079 0.00240
Mg7 -0.02873 -0.02282 -0.01959
Mg8 0.00073 0.00117 0.00034
Mg9 0.00077 0.00054 -0.00062
Ga1 -0.00986 0.00673 0.00497
Ga2 -0.01096 -0.03731 -0.02214
Ga3 0.00380 0.01259 -0.00763
Ga4 -0.00385 -0.00611 0.00085
Ga5 0.01050 0.00559 -0.00813
Ga6 0.00734 -0.00390 0.00406

O3 moved by 0.00560 0.00323 0.01354; energy -62475.901583
B1 0.09361 -0.00853 0.07222
B2 0.00506 0.00675 0.00236
B3 -0.00243 0.00148 0.00122
B4 0.00028 -0.00179 -0.00274
B5 -0.00252 0.00275 0.00217
B6 -0.01232 -0.00829 0.00239
B7 0.00359 0.01179 -0.00477
B8 0.00043 0.00149 -0.00290
B9 -0.00353 -0.00682 -0.00049
B10 0.00166 0.00052 0.00131
B11 0.00106 -0.00966 0.00033
B12 -0.00064 0.00043 -0.00228
O1 -0.00306 -0.00232 -0.00153
O2 -0.00180 0.00151 -0.00026
O3 -0.16986 -0.06225 -0.15674
O4 -0.00039 -0.00032 0.00344
O5 -0.01185 -0.00034 0.01107
O6 -0.00044 -0.00073 -0.00061
O7 -0.01420 0.00904 -0.01811
O8 -0.00057 0.00003 0.00322
O9 -0.00364 -0.00948 0.00879
O10 -0.00027 -0.00438 -0.00040
O11 0.03706 -0.00451 -0.02142
O12 -0.00099 0.00106 0.00224
O13 0.01923 0.00873 0.02129
O14 0.00341 0.00031 0.00174
O15 0.00191 0.00009 -0.00127
O16 0.00001 -0.00027 0.00161
O17 0.00226 0.00491 -0.00137
O18 0.00578 -0.00733 0.01438
O19 0.00863 -0.00093 -0.00475
O20 0.00086 0.00116 0.00310
O21 0.00521 -0.00086 -0.00070
O22 -0.00036 0.01145 0.00945
O23 0.00060 -0.00233 -0.00453
O24 -0.00035 -0.00091 0.00359
O25 -0.00045 -0.00015 -0.00128
O26 -0.00810 -0.00603 0.00810
O27 0.00000 -0.00040 -0.00163
O28 -0.00046 0.00023 0.00356
O29 0.00004 -0.00169 -0.00019
O30 0.00121 0.00268 -0.00068
O31 0.00465 0.01423 -0.00718
O32 0.00006 -0.00153 0.00288
O33 -0.00062 0.00118 -0.00049
O34 0.00070 0.00032 -0.00134
O35 0.00672 0.00946 -0.00388
O36 0.00176 -0.00029 0.00390
Mg1 0.00369 -0.00129 -0.00604
Mg2 0.00156 -0.00228 -0.00353
Mg3 0.00038 0.00095 -0.00300
Mg4 -0.00289 0.00067 -0.00314
Mg5 0.00028 -0.00083 -0.00243
Mg6 -0.00218 -0.00154 -0.00650
Mg7 0.02868 0.01565 0.03031
Mg8 -0.00057 0.00060 -0.00282
Mg9 0.00165 -0.00014 -0.00311
Ga1 0.00170 0.00122 0.00156
Ga2 0.00785 0.03302 0.04407
Ga3 -0.00102 -0.00037 0.00881
Ga4 -0.00228 0.00659 -0.01029
Ga5 0.00153 -0.00351 0.01093
Ga6 -0.00527 0.00178 0.00230

O3 moved by -0.00560 -0.00323 -0.01354; energy -62475.901561
B1 -0.09659 0.00951 -0.07343
B2 -0.00536 -0.00669 -0.00175
B3 0.00269 -0.00132 -0.00143
B4 -0.00054 0.00166 0.00242
B5 0.00246 -0.00278 -0.00194
B6 0.01220 0.00807 -0.00155
B7 -0.00341 -0.01182 0.00470
B8 -0.00051 -0.00171 0.00277
B9 0.00347 0.00680 0.00074
B10 -0.00168 -0.00086 -0.00056
B11 -0.00097 0.00971 -0.00038
B12 0.00100 -0.00008 0.00205
O1 0.00306 0.00242 0.00138
O2 0.00195 -0.00137 0.00011
O3 0.17781 0.05903 0.15875
O4 0.00041 0.00040 -0.00336
O5 0.01184 0.00052 -0.01107
O6 0.00034 0.00065 0.00078
O7 0.01405 -0.00835 0.01818
O8 0.00052 -0.00013 -0.00306
O9 0.00384 0.00904 -0.00914
O10 0.00021 0.00437 0.00039
O11 -0.03710 0.00480 0.02109
O12 0.00105 -0.00097 -0.00204
O13 -0.01881 -0.00845 -0.02075
O14 -0.00337 -0.00057 -0.00178
O15 -0.00176 0.00013 0.00116
O16 -0.00027 0.00035 -0.00152
O17 -0.00213 -0.00434 0.00103
O18 -0.00601 0.00752 -0.01466
O19 -0.00872 0.00094 0.00492
O20 -0.00080 -0.00122 -0.00307
O21 -0.00486 0.00064 0.00032
O22 0.00045 -0.01183 -0.00982
O23 -0.00066 0.00213 0.00446
O24 0.00019 0.00104 -0.00356
O25 0.00017 -0.00019 0.00089
O26 0.00815 0.00611 -0.00823
O27 -0.00017 0.00053 0.00150
O28 0.00049 -0.00020 -0.00340
O29 -0.00023 0.00213 0.00011
O30 -0.00118 -0.00252 0.00065
O31 -0.00463 -0.01419 0.00697
O32 0.00006 0.00145 -0.00303
O33 0.00108 -0.00128 -0.00003
O34 -0.00080 -0.00030 0.00133
O35 -0.00684 -0.00943 0.00414
O36 -0.00184 0.00013 -0.00387
Mg1 -0.00379 0.00136 0.00622
Mg2 -0.00158 0.00218 0.00358
Mg3 -0.00068 -0.00108 0.00301
Mg4 0.00320 -0.00079 0.00336
Mg5 -0.00023 0.00079 0.00273
Mg6 0.00208 0.00169 0.00658
Mg7 -0.03260 -0.01744 -0.03291
Mg8 0.00072 -0.00028 0.00288
Mg9 -0.00174 -0.00020 0.00334
Ga1 -0.00166 -0.00140 -0.00179
Ga2 -0.00880 -0.02968 -0.04233
Ga3 0.00101 0.00018 -0.00914
Ga4 0.00209 -0.00637 0.01015
Ga5 -0.00153 0.00347 -0.01099
Ga6 0.00531 -0.00194 -0.00215

O4 moved by 0.01500 0.00000 0.00000; energy -62475.901441
B1 0.00058 -0.00035 -0.00029
B2 0.00089 0.00283 -0.00083
B3 -0.00352 0.00074 -0.00098
B4 -0.01868 0.00007 0.00072
B5 -0.00028 0.00063 0.00111
B6 0.00012 -0.00622 -0.00206
B7 0.01525 0.00226 0.00142
B8 0.09455 -0.03409 -0.00047
B9 -0.00089 -0.00037 -0.00006
B10 -0.00466 -0.00206 0.00135
B11 -0.00171 -0.00052 -0.00038
B12 0.00521 0.00273 0.00012
O1 0.00037 -0.00137 0.00115
O2 0.00146 -0.00125 -0.00109
O3 -0.00080 0.00012 -0.00009
O4 -0.23765 0.05088 0.02912
O5 0.00078 -0.00188 -0.00169
O6 0.00156 -0.00154 0.00195
O7 -0.00012 0.00041 -0.00074
O8 -0.00008 -0.01425 0.00020
O9 -0.00205 -0.00079 -0.00022
O10 -0.00310 -0.00126 -0.00089
O11 0.00028 0.00011 0.00075
O12 0.04590 -0.01222 -0.00040
O13 0.00106 0.00153 0.00011
O14 0.00268 0.00053 -0.00108
O15 -0.00027 0.00007 0.00012
O16 0.00249 -0.00166 0.00012
O17 0.00125 0.00138 0.00880
O18 -0.00130 -0.00494 -0.01529
O19 0.00030 -0.00013 -0.00035
O20 0.02184 0.00616 0.00033
O21 -0.00200 0.00139 -0.00004
O22 -0.00164 0.00095 -0.00007
O23 0.00010 -0.00079 -0.00160
O24 0.02271 -0.06578 -0.00199
O25 0.00190 0.00315 -0.00816
O26 -0.00206 0.00555 0.01307
O27 0.00049 0.00000 -0.00031
O28 0.00200 -0.00053 0.00002
O29 0.00126 0.00200 -0.00067
O30 0.00150 0.00144 0.00036
O31 0.00023 0.00096 0.00119
O32 -0.00113 0.05169 -0.00389
O33 0.00286 -0.00037 -0.00063
O34 0.00247 -0.00002 0.00067
O35 0.00019 -0.00011 0.00064
O36 0.00177 0.00629 0.00083
Mg1 0.01596 -0.00073 0.00370
Mg2 0.01554 -0.00108 -0.00371
Mg3 0.00002 0.00848 0.00244
Mg4 -0.00824 0.00079 0.00495
Mg5 -0.00781 0.00071 -0.00528
Mg6 0.04480 0.01787 -0.01970
Mg7 0.00017 -0.00170 0.00177
Mg8 -0.00012 -0.00270 -0.00253
Mg9 -0.01114 -0.00810 -0.00518
Ga1 -0.00013 0.00162 0.00070
Ga2 -0.00125 0.00031 0.00079
Ga3 0.00499 0.00082 -0.00055
Ga4 -0.00103 -0.00564 0.00485
Ga5 -0.00234 -0.00118 -0.00236
Ga6 -0.00144 -0.00086 0.00009

O4 moved by -0.01500 0.00000 0.00000; energy -62475.901440
B1 -0.00076 0.00027 0.00057
B2 -0.00118 -0.00276 0.00140
B3 0.00372 -0.00057 0.00075
B4 0.01839 -0.00005 -0.00101
B5 0.00023 -0.00063 -0.00088
B6 -0.00009 0.00604 0.00283
B7 -0.01497 -0.00215 -0.00144
B8 -0.09365 0.03132 0.00044
B9 0.00083 0.00033 0.00032
B10 0.00466 0.00170 -0.00062
B11 0.00186 0.00047 0.00038
B12 -0.00477 -0.00234 -0.00037
O1 -0.00035 0.00147 -0.00128
O2 -0.00135 0.00138 0.00089
O3 0.00064 -0.00015 0.00026
O4 0.23782 -0.04531 -0.03126
O5 -0.00058 0.00202 0.00150
O6 -0.00164 0.00146 -0.00180
O7 0.00033 -0.00026 0.00054
O8 0.00007 0.01394 -0.00004
O9 0.00234 0.00050 -0.00022
O10 0.00305 0.00120 0.00081
O11 -0.00015 0.00019 -0.00051
O12 -0.04467 0.01196 0.00058
O13 -0.00115 -0.00151 -0.00025
O14 -0.00259 -0.00080 0.00106
O15 0.00041 0.00015 -0.00024
O16 -0.00275 0.00174 -0.00003
O17 -0.00113 -0.00081 -0.00917
O18 0.00129 0.00501 0.01544
O19 -0.00035 0.00015 0.00049
O20 -0.02197 -0.00624 -0.00029
O21 0.00228 -0.00156 -0.00028
O22 0.00173 -0.00110 -0.00006
O23 -0.00017 0.00055 0.00150
O24 -0.02289 0.06696 0.00198
O25 -0.00223 -0.00349 0.00777
O26 0.00189 -0.00552 -0.01307
O27 -0.00061 0.00011 0.00018
O28 -0.00191 0.00042 0.00011
O29 -0.00148 -0.00156 0.00067
O30 -0.00149 -0.00125 -0.00043
O31 -0.00023 -0.00089 -0.00132
O32 0.00088 -0.05167 0.00377
O33 -0.00241 0.00031 0.00013
O34 -0.00255 0.00006 -0.00068
O35 -0.00030 0.00017 -0.00042
O36 -0.00189 -0.00650 -0.00081
Mg1 -0.01556 0.00013 -0.00269
Mg2 -0.01508 0.00031 0.00287
Mg3 -0.00034 -0.00848 -0.00239
Mg4 0.00847 -0.00096 -0.00474
Mg5 0.00779 -0.00080 0.00556
Mg6 -0.04745 -0.02004 0.02182
Mg7 -0.00015 0.00173 -0.00201
Mg8 0.00026 0.00311 0.00265
Mg9 0.01105 0.00756 0.00538
Ga1 0.00005 -0.00169 -0.00077
Ga2 0.00121 -0.00039 -0.00097
Ga3 -0.00491 -0.00093 0.00004
Ga4 0.00083 0.00593 -0.00506
Ga5 0.00234 0.00103 0.00246
Ga6 0.00139 0.00073 -0.00010

O4 moved by 0.00750 0.01299 0.00000; energy -62475.899649
B1 -0.00011 -0.00028 0.00090
B2 0.00400 -0.00364 0.00085
B3 -0.00150 0.00146 -0.00032
B4 -0.00617 -0.00789 -0.00018
B5 0.00077 0.00102 0.00032
B6 -0.00650 0.00158 -0.00482
B7 0.00777 0.00589 -0.00336
B8 0.01194 0.32217 -0.02064
B9 -0.00108 -0.00050 -0.00004
B10 -0.00441 -0.00007 0.00206
B11 -0.00010 -0.01069 0.00086
B12 -0.00736 -0.01385 -0.00081
O1 -0.00237 0.00150 -0.00069
O2 -0.00288 0.00317 -0.00010
O3 -0.00026 -0.00010 -0.00039
O4 -0.07219 -0.51239 0.05120
O5 -0.00137 0.00139 0.00046
O6 -0.00111 0.00035 -0.00032
O7 -0.00004 0.00047 -0.00180
O8 -0.01072 0.03066 0.00002
O9 -0.00358 0.00134 -0.00498
O10 -0.00223 -0.00080 0.00467
O11 0.00098 0.00041 0.00111
O12 0.01080 -0.00647 0.00041
O13 0.00263 0.00100 0.00033
O14 0.00304 0.00037 -0.00111
O15 -0.00034 -0.00038 0.00006
O16 0.00089 0.00738 0.00012
O17 0.00062 -0.00472 0.00323
O18 -0.00133 -0.00919 -0.00558
O19 -0.00048 -0.00015 0.00034
O20 0.01107 0.00049 0.00039
O21 0.00219 0.00443 0.00845
O22 0.00003 0.01139 -0.00963
O23 -0.00055 -0.00096 -0.00080
O24 -0.04307 0.02126 0.00254
O25 0.00238 -0.00080 -0.00653
O26 0.00113 -0.00132 0.00979
O27 0.00036 0.00027 -0.00050
O28 -0.00069 0.00948 0.00055
O29 0.00344 0.00271 -0.00311
O30 0.00394 0.00452 0.00152
O31 0.00043 0.00048 0.00083
O32 0.04121 0.10488 -0.00714
O33 0.00226 -0.00125 -0.00021
O34 0.00128 -0.00102 -0.00001
O35 0.00033 0.00013 -0.00065
O36 0.01333 0.01806 0.00249
Mg1 0.01403 0.01005 0.00542
Mg2 0.01120 0.01053 -0.00597
Mg3 0.00704 -0.00858 -0.00235
Mg4 0.00286 0.00396 -0.00288
Mg5 0.00294 0.00419 0.00242
Mg6 0.03152 0.02865 -0.01843
Mg7 -0.00104 0.00081 0.00279
Mg8 -0.00429 -0.00993 -0.00730
Mg9 -0.01401 0.00159 -0.00686
Ga1 0.00184 -0.00111 0.00018
Ga2 -0.00081 0.00089 0.00001
Ga3 0.00308 0.00254 0.00316
Ga4 -0.00763 -0.01965 0.01257
Ga5 -0.00262 -0.00070 -0.00171
Ga6 -0.00043 -0.00502 -0.00085

O4 moved by -0.00750 -0.01299 0.00000; energy -62475.899741
B1 -0.00007 0.00019 -0.00060
B2 -0.00425 0.00361 -0.00027
B3 0.00174 -0.00132 0.00014
B4 0.00604 0.00759 -0.00014
B5 -0.00084 -0.00101 -0.00008
B6 0.00652 -0.00183 0.00564
B7 -0.00749 -0.00561 0.00326
B8 -0.01854 -0.29512 0.01817
B9 0.00102 0.00047 0.00029
B10 0.00443 -0.00016 -0.00130
B11 0.00021 0.01063 -0.00086
B12 0.00757 0.01425 0.00057
O1 0.00238 -0.00137 0.00054
O2 0.00301 -0.00303 -0.00009
O3 0.00009 0.00009 0.00055
O4 0.08188 0.48531 -0.05109
O5 0.00154 -0.00119 -0.00061
O6 0.00101 -0.00039 0.00042
O7 0.00026 -0.00032 0.00160
O8 0.01104 -0.03111 0.00014
O9 0.00379 -0.00161 0.00446
O10 0.00216 0.00067 -0.00468
O11 -0.00086 -0.00010 -0.00089
O12 -0.01111 0.00660 -0.00021
O13 -0.00272 -0.00094 -0.00050
O14 -0.00299 -0.00060 0.00110
O15 0.00049 0.00059 -0.00016
O16 -0.00110 -0.00734 -0.00001
O17 -0.00045 0.00527 -0.00346
O18 0.00137 0.00914 0.00543
O19 0.00044 0.00017 -0.00021
O20 -0.01114 -0.00050 -0.00035
O21 -0.00187 -0.00462 -0.00886
O22 0.00009 -0.01157 0.00961
O23 0.00049 0.00070 0.00070
O24 0.04253 -0.02159 -0.00251
O25 -0.00274 0.00033 0.00622
O26 -0.00129 0.00117 -0.00995
O27 -0.00048 -0.00017 0.00035
O28 0.00063 -0.00926 -0.00037
O29 -0.00359 -0.00232 0.00299
O30 -0.00389 -0.00435 -0.00152
O31 -0.00043 -0.00043 -0.00097
O32 -0.03984 -0.10146 0.00676
O33 -0.00181 0.00115 -0.00027
O34 -0.00139 0.00104 -0.00004
O35 -0.00046 -0.00008 0.00086
O36 -0.01338 -0.01837 -0.00243
Mg1 -0.01413 -0.01017 -0.00518
Mg2 -0.01123 -0.01074 0.00591
Mg3 -0.00730 0.00844 0.00237
Mg4 -0.00263 -0.00403 0.00307
Mg5 -0.00293 -0.00418 -0.00213
Mg6 -0.03551 -0.03066 0.02106
Mg7 0.00106 -0.00081 -0.00303
Mg8 0.00446 0.01019 0.00724
Mg9 0.01390 -0.00175 0.00702
Ga1 -0.00192 0.00102 -0.00024
Ga2 0.00078 -0.00097 -0.00018
Ga3 -0.00300 -0.00260 -0.00364
Ga4 0.00747 0.01959 -0.01244
Ga5 0.00264 0.00059 0.00184
Ga6 0.00035 0.00486 0.00089

O4 moved by 0.00560 0.00323 0.01354; energy -62475.902165
B1 -0.00103 0.00112 -0.00148
B2 0.00046 -0.00038 -0.00010
B3 -0.00081 0.00059 -0.00039
B4 -0.00606 -0.00161 0.00013
B5 0.00206 -0.00030 -0.00228
B6 -0.00770 -0.00792 -0.00399
B7 0.00408 -0.01118 -0.00341
B8 0.02733 0.05070 0.07026
B9 -0.00139 -0.00087 -0.00168
B10 0.00599 0.00343 0.00155
B11 -0.00178 0.00373 0.00017
B12 0.00053 -0.00273 0.00191
O1 -0.00052 0.00015 0.00013
O2 0.00088 -0.00048 -0.00072
O3 0.00045 -0.00028 0.00308
O4 -0.05237 -0.07176 -0.11778
O5 -0.00114 0.00061 0.00080
O6 0.00096 -0.00094 0.00088
O7 -0.00023 -0.00103 0.00194
O8 -0.00294 0.00347 -0.00611
O9 -0.00100 -0.00121 -0.00152
O10 -0.00168 0.00496 -0.00051
O11 0.00190 -0.00068 0.00391
O12 0.01397 -0.00463 -0.00632
O13 0.00402 0.00264 -0.00004
O14 -0.00025 -0.00075 -0.00059
O15 -0.00033 0.00101 0.00313
O16 0.00064 0.00152 -0.00118
O17 0.00749 -0.00053 0.01439
O18 -0.01084 0.00562 0.01398
O19 -0.00155 -0.00003 0.00290
O20 0.00833 0.00167 -0.00328
O21 0.00134 0.00819 0.00910
O22 -0.00037 -0.00703 0.00259
O23 -0.00097 0.00009 0.00278
O24 -0.00308 -0.01407 -0.02316
O25 -0.00848 -0.00588 0.00764
O26 0.01053 0.01040 0.02403
O27 0.00047 0.00058 0.00147
O28 0.00068 0.00160 -0.00110
O29 0.00014 -0.00093 -0.00103
O30 0.00141 0.00086 -0.00012
O31 0.00011 0.00214 0.00464
O32 0.00654 0.03211 -0.02552
O33 -0.00113 0.00031 -0.00004
O34 0.00169 -0.00061 -0.00008
O35 0.00067 -0.00084 0.00274
O36 0.00322 0.00587 -0.00247
Mg1 0.00807 0.00129 0.01950
Mg2 0.00497 0.00178 0.01270
Mg3 0.00140 0.00028 0.00254
Mg4 0.00199 -0.00143 0.00488
Mg5 -0.00416 0.00357 0.00179
Mg6 0.00334 0.00112 0.01591
Mg7 0.00154 0.00243 -0.00466
Mg8 -0.00079 -0.00249 0.00140
Mg9 -0.00945 -0.00475 0.00280
Ga1 0.00099 -0.00070 -0.00436
Ga2 -0.00074 -0.00062 -0.00503
Ga3 0.00162 0.00537 -0.00902
Ga4 -0.00245 -0.00591 0.00720
Ga5 -0.00693 -0.00233 -0.00918
Ga6 0.00041 -0.00430 -0.00577

O4 moved by -0.00560 -0.00323 -0.01354; energy -62475.902163
B1 0.00087 -0.00117 0.00175
B2 -0.00074 0.00043 0.00064
B3 0.00099 -0.00040 0.00022
B4 0.00579 0.00147 -0.00047
B5 -0.00213 0.00030 0.00251
B6 0.00782 0.00783 0.00475
B7 -0.00366 0.01120 0.00332
B8 -0.02711 -0.05433 -0.07096
B9 0.00134 0.00079 0.00195
B10 -0.00605 -0.00379 -0.00085
B11 0.00188 -0.00379 -0.00015
B12 -0.00021 0.00306 -0.00217
O1 0.00056 -0.00004 -0.00022
O2 -0.00076 0.00061 0.00048
O3 -0.00063 0.00025 -0.00290
O4 0.04988 0.07720 0.11768
O5 0.00134 -0.00047 -0.00095
O6 -0.00103 0.00087 -0.00078
O7 0.00044 0.00117 -0.00215
O8 0.00290 -0.00348 0.00629
O9 0.00127 0.00094 0.00112
O10 0.00160 -0.00498 0.00040
O11 -0.00177 0.00095 -0.00366
O12 -0.01393 0.00471 0.00641
O13 -0.00415 -0.00265 -0.00006
O14 0.00035 0.00048 0.00051
O15 0.00048 -0.00079 -0.00326
O16 -0.00086 -0.00143 0.00127
O17 -0.00760 0.00113 -0.01505
O18 0.01046 -0.00553 -0.01369
O19 0.00150 0.00004 -0.00276
O20 -0.00826 -0.00169 0.00335
O21 -0.00106 -0.00854 -0.00960
O22 0.00046 0.00684 -0.00274
O23 0.00091 -0.00033 -0.00288
O24 0.00323 0.01356 0.02328
O25 0.00830 0.00558 -0.00805
O26 -0.01027 -0.01012 -0.02331
O27 -0.00059 -0.00046 -0.00161
O28 -0.00064 -0.00162 0.00126
O29 -0.00034 0.00137 0.00104
O30 -0.00136 -0.00063 0.00002
O31 -0.00013 -0.00203 -0.00474
O32 -0.00656 -0.03234 0.02502
O33 0.00159 -0.00037 -0.00041
O34 -0.00174 0.00061 0.00000
O35 -0.00079 0.00092 -0.00253
O36 -0.00332 -0.00607 0.00253
Mg1 -0.00697 -0.00232 -0.01796
Mg2 -0.00431 -0.00235 -0.01335
Mg3 -0.00170 -0.00031 -0.00240
Mg4 -0.00178 0.00130 -0.00454
Mg5 0.00416 -0.00365 -0.00163
Mg6 -0.00305 -0.00080 -0.01604
Mg7 -0.00150 -0.00237 0.00443
Mg8 0.00094 0.00283 -0.00123
Mg9 0.00932 0.00431 -0.00246
Ga1 -0.00107 0.00061 0.00433
Ga2 0.00072 0.00055 0.00481
Ga3 -0.00157 -0.00554 0.00857
Ga4 0.00228 0.00611 -0.00749
Ga5 0.00679 0.00216 0.00925
Ga6 -0.00050 0.00423 0.00576

O5 moved by 0.01500 0.00000 0.00000; energy -62475.901369
B1 -0.01060 0.00476 0.00002
B2 0.08854 0.01001 -0.01143
B3 -0.00032 -0.00078 -0.00098
B4 0.00271 -0.00475 -0.00400
B5 0.00164 0.00904 -0.00371
B6 -0.01723 -0.00285 0.00193
B7 0.00086 -0.00033 0.00110
B8 0.00117 0.00227 -0.00126
B9 0.00080 -0.00355 -0.00148
B10 0.00708 -0.00115 0.00020
B11 -0.00024 0.00029 0.00073
B12 -0.00674 -0.00228 0.00160
O1 0.01904 0.06352 0.00135
O2 -0.00025 -0.00003 -0.00132
O3 0.01111 -0.00926 -0.01560
O4 0.00068 -0.00202 -0.00110
O5 -0.24759 -0.03439 0.07510
O6 -0.00009 0.00013 -0.00023
O7 0.00227 -0.00396 -0.00072
O8 0.00489 0.00263 -0.00710
O9 0.00542 -0.05411 -0.00063
O10 -0.00039 0.00010 0.00019
O11 0.00564 0.00081 0.00055
O12 -0.00364 0.00003 -0.00078
O13 0.03684 0.00755 0.00286
O14 0.00015 0.00050 0.00122
O15 0.00089 -0.00193 0.00010
O16 0.00136 0.00228 -0.00130
O17 0.00185 0.00074 -0.00043
O18 -0.00080 -0.00003 -0.00056
O19 0.00432 -0.00117 0.01379
O20 -0.00011 0.00144 0.00111
O21 0.02481 -0.00523 0.00038
O22 0.00034 -0.00078 -0.00169
O23 -0.00438 -0.00089 -0.00111
O24 -0.00166 0.00019 -0.00006
O25 0.00113 -0.00863 0.00131
O26 0.00017 0.00023 -0.00118
O27 0.00097 0.00233 0.00175
O28 0.00125 -0.00071 0.00866
O29 0.00186 0.00108 -0.00036
O30 0.00048 0.00011 -0.00022
O31 0.00092 0.00242 -0.00133
O32 0.00020 -0.00152 0.00102
O33 -0.00062 0.01250 0.00124
O34 0.00059 0.00015 0.00033
O35 -0.00240 0.00074 0.00061
O36 0.00418 -0.00058 0.00083
Mg1 0.00022 0.00138 0.00250
Mg2 0.03352 -0.01203 -0.01810
Mg3 0.00296 -0.00037 0.00171
Mg4 0.00061 -0.00071 0.00034
Mg5 -0.00059 -0.00720 0.00258
Mg6 -0.00129 0.00021 0.00022
Mg7 0.00457 0.00005 0.00021
Mg8 -0.00096 0.00047 -0.00067
Mg9 -0.00088 -0.00018 0.00052
Ga1 -0.00155 0.00033 0.00095
Ga2 0.05411 0.02256 -0.03786
Ga3 0.00018 0.00736 0.00384
Ga4 -0.00954 0.00673 -0.00790
Ga5 -0.00277 -0.00071 0.00095
Ga6 -0.01567 -0.00287 -0.00875

O5 moved by -0.01500 0.00000 0.00000; energy -62475.901371
B1 0.01042 -0.00480 0.00025
B2 -0.08859 -0.00630 0.01198
B3 0.00051 0.00096 0.00079
B4 -0.00298 0.00465 0.00365
B5 -0.00169 -0.00898 0.00396
B6 0.01724 0.00251 -0.00116
B7 -0.00058 0.00043 -0.00119
B8 -0.00122 -0.00253 0.00114
B9 -0.00089 0.00346 0.00174
B10 -0.00707 0.00074 0.00052
B11 0.00038 -0.00037 -0.00073
B12 0.00710 0.00265 -0.00184
O1 -0.01885 -0.06418 -0.00158
O2 0.00035 0.00017 0.00112
O3 -0.01123 0.00908 0.01551
O4 -0.00067 0.00213 0.00122
O5 0.24675 0.02729 -0.07372
O6 0.00001 -0.00020 0.00035
O7 -0.00208 0.00410 0.00054
O8 -0.00496 -0.00276 0.00734
O9 -0.00549 0.05349 0.00031
O10 0.00034 -0.00016 -0.00024
O11 -0.00550 -0.00053 -0.00034
O12 0.00370 0.00004 0.00098
O13 -0.03597 -0.00739 -0.00290
O14 -0.00006 -0.00076 -0.00126
O15 -0.00074 0.00214 -0.00022
O16 -0.00161 -0.00221 0.00138
O17 -0.00173 -0.00012 0.00012
O18 0.00073 0.00005 0.00061
O19 -0.00436 0.00109 -0.01379
O20 0.00019 -0.00150 -0.00106
O21 -0.02486 0.00508 -0.00072
O22 -0.00024 0.00065 0.00152
O23 0.00426 0.00067 0.00095
O24 0.00150 -0.00005 0.00009
O25 -0.00144 0.00833 -0.00167
O26 -0.00026 -0.00024 0.00112
O27 -0.00108 -0.00220 -0.00188
O28 -0.00123 0.00067 -0.00843
O29 -0.00207 -0.00064 0.00033
O30 -0.00045 0.00009 0.00017
O31 -0.00093 -0.00234 0.00120
O32 -0.00011 0.00145 -0.00118
O33 0.00115 -0.01234 -0.00168
O34 -0.00068 -0.00013 -0.00038
O35 0.00229 -0.00065 -0.00037
O36 -0.00426 0.00041 -0.00077
Mg1 -0.00027 -0.00131 -0.00236
Mg2 -0.03535 0.01372 0.02007
Mg3 -0.00327 0.00026 -0.00165
Mg4 -0.00034 0.00061 -0.00011
Mg5 0.00060 0.00706 -0.00228
Mg6 0.00118 -0.00008 -0.00018
Mg7 -0.00453 0.00000 -0.00049
Mg8 0.00109 -0.00016 0.00075
Mg9 0.00080 -0.00018 -0.00029
Ga1 0.00147 -0.00044 -0.00101
Ga2 -0.05198 -0.01981 0.03443
Ga3 -0.00009 -0.00765 -0.00437
Ga4 0.00949 -0.00641 0.00776
Ga5 0.00273 0.00056 -0.00084
Ga6 0.01545 0.00287 0.00873

O5 moved by 0.00750 0.01299 0.00000; energy -62475.898987
B1 -0.00517 0.00343 -0.00208
B2 0.05685 0.33580 -0.00635
B3 -0.00077 0.00057 -0.00126
B4 -0.00658 0.00242 -0.00893
B5 0.01067 0.01191 0.00269
B6 -0.01113 -0.00806 0.00152
B7 0.00016 0.00004 0.00181
B8 0.00271 -0.00382 0.00158
B9 -0.00363 -0.00789 -0.00206
B10 0.01276 -0.01548 -0.00004
B11 0.00091 -0.00064 0.00011
B12 -0.00564 -0.00060 0.00342
O1 0.06324 0.09403 0.00142
O2 -0.00136 0.00075 -0.00241
O3 0.00572 -0.01004 -0.00687
O4 -0.00133 0.00125 0.00015
O5 -0.15267 -0.55888 0.04951
O6 -0.00008 -0.00077 0.00090
O7 -0.00124 -0.00049 0.00224
O8 0.00301 -0.00092 -0.00589
O9 -0.04442 0.04347 0.00311
O10 0.00053 0.00025 -0.00156
O11 0.00270 -0.00029 0.00033
O12 -0.00045 0.00287 0.01128
O13 0.02695 0.00053 0.00354
O14 0.00050 -0.00037 0.00079
O15 -0.00271 -0.00089 -0.00021
O16 0.00226 0.00306 -0.00280
O17 0.00179 0.00724 -0.00029
O18 -0.00036 -0.00027 -0.00127
O19 0.00128 -0.00925 0.00957
O20 0.00250 0.00108 0.00157
O21 0.01291 -0.00587 -0.00038
O22 -0.00001 -0.00041 -0.00085
O23 -0.00841 0.00819 -0.01654
O24 -0.00152 0.00217 -0.00374
O25 -0.01205 0.01275 -0.00172
O26 -0.00020 0.00034 -0.00053
O27 0.00388 0.00467 0.00338
O28 0.00111 -0.00666 0.00282
O29 -0.00035 0.00896 0.00023
O30 0.00002 0.00061 -0.00047
O31 0.00259 0.00371 -0.00214
O32 -0.00182 0.00126 -0.00272
O33 0.00787 0.04055 0.00351
O34 0.00069 0.00018 0.00105
O35 0.00101 0.00317 0.00489
O36 0.00286 -0.00097 0.00073
Mg1 0.00188 0.00191 0.00031
Mg2 0.00735 0.01352 -0.00082
Mg3 0.00170 0.00126 0.00402
Mg4 -0.00019 -0.00138 0.00154
Mg5 -0.00685 -0.01555 0.00487
Mg6 -0.00112 0.00060 0.00019
Mg7 0.00256 0.00206 -0.00221
Mg8 -0.00067 0.00062 0.00043
Mg9 -0.00001 -0.00315 -0.00033
Ga1 -0.00213 -0.00638 0.00265
Ga2 0.03900 0.03971 -0.03342
Ga3 0.00790 -0.01431 -0.00747
Ga4 0.00923 0.01238 0.00297
Ga5 -0.00117 -0.00021 0.00078
Ga6 -0.02303 0.00620 -0.01464

O5 moved by -0.00750 -0.01299 0.00000; energy -62475.898836
B1 0.00510 -0.00361 0.00242
B2 -0.05608 -0.37335 0.00683
B3 0.00096 -0.00041 0.00107
B4 0.00638 -0.00245 0.00853
B5 -0.01074 -0.01175 -0.00258
B6 0.01112 0.00801 -0.00077
B7 0.00011 0.00009 -0.00191
B8 -0.00280 0.00367 -0.00173
B9 0.00354 0.00791 0.00241
B10 -0.01257 0.01514 0.00077
B11 -0.00078 0.00054 -0.00010
B12 0.00598 0.00081 -0.00375
O1 -0.06524 -0.09709 -0.00158
O2 0.00145 -0.00059 0.00220
O3 -0.00608 0.01008 0.00716
O4 0.00137 -0.00121 -0.00006
O5 0.14772 0.59594 -0.04458
O6 0.00000 0.00072 -0.00080
O7 0.00144 0.00068 -0.00248
O8 -0.00296 0.00093 0.00602
O9 0.04532 -0.04368 -0.00352
O10 -0.00058 -0.00032 0.00150
O11 -0.00259 0.00060 -0.00011
O12 0.00042 -0.00283 -0.01104
O13 -0.02669 -0.00064 -0.00361
O14 -0.00042 0.00012 -0.00084
O15 0.00287 0.00107 0.00008
O16 -0.00254 -0.00295 0.00298
O17 -0.00164 -0.00678 -0.00002
O18 0.00029 0.00028 0.00133
O19 -0.00119 0.00936 -0.00928
O20 -0.00244 -0.00118 -0.00151
O21 -0.01247 0.00572 0.00006
O22 0.00011 0.00030 0.00067
O23 0.00820 -0.00843 0.01626
O24 0.00139 -0.00206 0.00383
O25 0.01162 -0.01310 0.00136
O26 0.00011 -0.00037 0.00048
O27 -0.00405 -0.00459 -0.00363
O28 -0.00120 0.00669 -0.00279
O29 0.00007 -0.00847 -0.00025
O30 0.00001 -0.00040 0.00042
O31 -0.00262 -0.00371 0.00202
O32 0.00193 -0.00136 0.00262
O33 -0.00722 -0.03967 -0.00392
O34 -0.00076 -0.00017 -0.00108
O35 -0.00109 -0.00311 -0.00472
O36 -0.00294 0.00084 -0.00067
Mg1 -0.00192 -0.00184 -0.00014
Mg2 -0.00715 -0.01372 0.00065
Mg3 -0.00201 -0.00144 -0.00396
Mg4 0.00047 0.00129 -0.00135
Mg5 0.00682 0.01564 -0.00472
Mg6 0.00100 -0.00045 -0.00015
Mg7 -0.00253 -0.00207 0.00195
Mg8 0.00081 -0.00033 -0.00034
Mg9 -0.00006 0.00283 0.00055
Ga1 0.00209 0.00630 -0.00267
Ga2 -0.03431 -0.03677 0.02840
Ga3 -0.00786 0.01425 0.00703
Ga4 -0.00935 -0.01235 -0.00318
Ga5 0.00112 0.00010 -0.00068
Ga6 0.02310 -0.00666 0.01484

O5 moved by 0.00560 0.00323 0.01354; energy -62475.902134
B1 0.00718 -0.00484 0.00202
B2 0.02866 0.09629 0.06835
B3 -0.00085 -0.00125 -0.00381
B4 -0.00969 -0.00663 -0.00804
B5 -0.00452 0.00970 -0.00102
B6 -0.00537 -0.00227 0.00103
B7 0.00114 0.00070 -0.00176
B8 0.00104 -0.00119 0.00028
B9 -0.00049 -0.00148 -0.00017
B10 0.00296 -0.00410 0.00194
B11 -0.00035 0.00043 -0.00156
B12 0.00257 0.00393 0.00158
O1 0.01494 0.03302 -0.02116
O2 0.00070 -0.00048 0.00243
O3 -0.01417 0.00693 0.01028
O4 -0.00160 0.00122 0.00091
O5 -0.03153 -0.14173 -0.11456
O6 -0.00006 -0.00053 0.00347
O7 -0.00061 0.00268 -0.00059
O8 -0.00592 -0.00413 0.00392
O9 -0.00924 -0.00644 -0.02107
O10 -0.00080 -0.00098 0.00244
O11 -0.00152 -0.00003 -0.00030
O12 0.00041 0.00856 0.01457
O13 0.01337 0.00262 -0.00461
O14 0.00065 0.00112 0.00367
O15 0.00326 -0.00292 -0.00071
O16 0.00035 -0.00071 -0.00069
O17 0.00095 0.00174 -0.00147
O18 -0.00028 -0.00004 0.00257
O19 0.01345 -0.00026 0.01844
O20 0.00394 0.00300 0.00088
O21 0.00702 -0.00295 -0.00389
O22 -0.00018 0.00009 0.00221
O23 0.00052 -0.00921 0.00748
O24 -0.00070 0.00009 -0.00057
O25 -0.00237 0.00149 -0.00384
O26 -0.00096 0.00019 0.00233
O27 0.00046 0.00135 0.00053
O28 0.01048 -0.00502 0.01516
O29 0.00078 0.00199 -0.00136
O30 0.00043 -0.00004 0.00150
O31 -0.00006 0.00015 -0.00048
O32 -0.00034 -0.00074 -0.00047
O33 0.00232 0.01045 -0.00484
O34 0.00093 0.00069 0.00414
O35 -0.00036 0.00120 0.00005
O36 0.00062 -0.00077 -0.00009
Mg1 0.00253 -0.00004 -0.00476
Mg2 -0.00546 0.00912 0.01793
Mg3 0.00161 0.00379 -0.00511
Mg4 -0.00048 -0.00084 -0.00276
Mg5 -0.00148 -0.00503 0.00374
Mg6 -0.00111 -0.00049 -0.00247
Mg7 0.00054 -0.00304 -0.00631
Mg8 -0.00166 0.00202 -0.00379
Mg9 0.00019 -0.00320 -0.00284
Ga1 0.00095 0.00361 -0.00485
Ga2 -0.00697 -0.00236 0.02734
Ga3 0.00121 -0.00026 0.00431
Ga4 -0.00529 0.00805 0.00526
Ga5 -0.00095 0.00069 -0.00348
Ga6 -0.01074 -0.00294 0.00257

O5 moved by -0.00560 -0.00323 -0.01354; energy -62475.902147
B1 -0.00736 0.00479 -0.00178
B2 -0.02827 -0.09512 -0.06595
B3 0.00106 0.00143 0.00362
B4 0.00931 0.00642 0.00763
B5 0.00445 -0.00976 0.00115
B6 0.00541 0.00214 -0.00029
B7 -0.00087 -0.00059 0.00166
B8 -0.00109 0.00097 -0.00038
B9 0.00041 0.00142 0.00040
B10 -0.00299 0.00376 -0.00121
B11 0.00049 -0.00051 0.00155
B12 -0.00219 -0.00358 -0.00180
O1 -0.01492 -0.03293 0.02139
O2 -0.00061 0.00063 -0.00263
O3 0.01422 -0.00704 -0.01027
O4 0.00161 -0.00114 -0.00083
O5 0.03199 0.14004 0.11203
O6 -0.00003 0.00046 -0.00332
O7 0.00081 -0.00254 0.00042
O8 0.00580 0.00400 -0.00372
O9 0.00929 0.00676 0.02068
O10 0.00075 0.00092 -0.00248
O11 0.00165 0.00032 0.00057
O12 -0.00039 -0.00824 -0.01403
O13 -0.01339 -0.00263 0.00439
O14 -0.00054 -0.00137 -0.00370
O15 -0.00313 0.00318 0.00063
O16 -0.00061 0.00080 0.00077
O17 -0.00084 -0.00119 0.00117
O18 0.00023 0.00007 -0.00253
O19 -0.01398 0.00020 -0.01892
O20 -0.00382 -0.00303 -0.00087
O21 -0.00671 0.00276 0.00359
O22 0.00028 -0.00022 -0.00238
O23 -0.00062 0.00912 -0.00771
O24 0.00055 0.00002 0.00059
O25 0.00207 -0.00186 0.00347
O26 0.00086 -0.00020 -0.00237
O27 -0.00056 -0.00124 -0.00063
O28 -0.01013 0.00487 -0.01454
O29 -0.00098 -0.00157 0.00133
O30 -0.00040 0.00024 -0.00154
O31 0.00006 -0.00007 0.00037
O32 0.00044 0.00064 0.00030
O33 -0.00184 -0.01046 0.00432
O34 -0.00102 -0.00065 -0.00418
O35 0.00025 -0.00113 0.00021
O36 -0.00068 0.00062 0.00009
Mg1 -0.00253 0.00012 0.00488
Mg2 0.00498 -0.00901 -0.01780
Mg3 -0.00187 -0.00387 0.00511
Mg4 0.00074 0.00072 0.00299
Mg5 0.00149 0.00495 -0.00337
Mg6 0.00097 0.00062 0.00253
Mg7 -0.00054 0.00311 0.00607
Mg8 0.00176 -0.00168 0.00385
Mg9 -0.00026 0.00281 0.00307
Ga1 -0.00103 -0.00373 0.00476
Ga2 0.00676 0.00225 -0.02706
Ga3 -0.00112 0.00004 -0.00493
Ga4 0.00511 -0.00783 -0.00522
Ga5 0.00093 -0.00085 0.00354
Ga6 0.01062 0.00284 -0.00273

O6 moved by 0.01500 0.00000 0.00000; energy -62475.899843
B1 0.00011 0.00955 0.00471
B2 -0.00071 0.00006 -0.00023
B3 0.24997 0.11322 0.00883
B4 0.00760 -0.00284 0.00370
B5 -0.00135 -0.00499 -0.00017
B6 -0.00092 0.00037 0.00063
B7 -0.00691 0.00136 -0.00029
B8 0.00053 0.00158 0.00034
B9 -0.00382 0.00366 -0.00170
B10 0.00165 -0.00049 0.00061
B11 -0.01650 -0.00168 0.00079
B12 -0.00853 -0.00417 -0.00101
O1 0.00043 0.00042 0.00140
O2 0.02298 0.02763 0.00157
O3 0.00183 -0.00277 -0.00046
O4 0.00161 -0.00209 0.00100
O5 0.00005 0.00006 -0.00007
O6 -0.45387 -0.15784 -0.03181
O7 0.00842 -0.00015 -0.01479
O8 0.00840 0.00470 0.00895
O9 0.00100 -0.00102 -0.00165
O10 -0.00137 -0.01426 0.00121
O11 -0.00520 -0.00384 -0.00169
O12 -0.00768 -0.00206 0.00295
O13 0.00041 -0.00010 -0.00114
O14 0.10973 0.01711 -0.00507
O15 0.00086 0.00314 0.00089
O16 0.00149 0.00385 0.00019
O17 0.00049 0.00011 0.00007
O18 0.00618 0.00418 0.00027
O19 -0.00002 0.00325 0.00364
O20 -0.00194 0.00190 -0.00520
O21 0.00048 -0.00031 0.00050
O22 0.02172 -0.00043 0.00046
O23 -0.00008 0.00187 -0.00090
O24 -0.00065 0.00117 0.00020
O25 -0.00078 0.00044 -0.00111
O26 0.00332 -0.00805 -0.00058
O27 0.00173 -0.00421 0.00852
O28 -0.00069 -0.00170 -0.00816
O29 -0.00085 0.00017 -0.00035
O30 0.00724 0.00406 -0.00039
O31 0.00039 -0.00231 -0.00036
O32 -0.00023 -0.00158 -0.00029
O33 -0.00080 -0.00004 0.00027
O34 -0.00306 0.04521 -0.00078
O35 0.00407 -0.00067 0.00233
O36 0.00570 -0.00146 -0.00157
Mg1 0.03411 -0.00839 0.01512
Mg2 0.00051 0.00125 -0.00195
Mg3 0.01529 -0.00625 -0.00622
Mg4 -0.00287 -0.01093 0.00157
Mg5 -0.00003 -0.00155 0.00029
Mg6 -0.01259 -0.00136 0.00763
Mg7 -0.01257 -0.00174 -0.00797
Mg8 -0.00514 0.01375 0.00685
Mg9 0.00370 -0.00131 0.00272
Ga1 0.02331 -0.00962 0.01064
Ga2 0.00061 0.00125 0.00061
Ga3 -0.00511 -0.00318 0.00188
Ga4 -0.00178 0.00216 0.00241
Ga5 0.00749 -0.00265 -0.00450
Ga6 0.00265 -0.00145 -0.00341

O6 moved by -0.01500 0.00000 0.00000; energy -62475.899934
B1 -0.00034 -0.00960 -0.00448
B2 0.00043 -0.00004 0.00079
B3 -0.23093 -0.09629 -0.00815
B4 -0.00775 0.00278 -0.00394
B5 0.00125 0.00495 0.00039
B6 0.00098 -0.00051 0.00013
B7 0.00710 -0.00152 0.00020
B8 -0.00059 -0.00183 -0.00049
B9 0.00390 -0.00375 0.00190
B10 -0.00171 0.00015 0.00012
B11 0.01655 0.00179 -0.00080
B12 0.00890 0.00453 0.00076
O1 -0.00043 -0.00031 -0.00154
O2 -0.02297 -0.02803 -0.00174
O3 -0.00196 0.00274 0.00065
O4 -0.00159 0.00221 -0.00092
O5 0.00015 0.00010 -0.00009
O6 0.43583 0.13882 0.03318
O7 -0.00819 0.00023 0.01471
O8 -0.00847 -0.00483 -0.00889
O9 -0.00073 0.00075 0.00120
O10 0.00109 0.01459 -0.00120
O11 0.00537 0.00405 0.00186
O12 0.00770 0.00204 -0.00263
O13 -0.00052 0.00011 0.00100
O14 -0.10590 -0.01671 0.00488
O15 -0.00071 -0.00291 -0.00098
O16 -0.00174 -0.00378 -0.00010
O17 -0.00040 0.00040 -0.00038
O18 -0.00615 -0.00399 -0.00021
O19 -0.00004 -0.00321 -0.00346
O20 0.00196 -0.00196 0.00515
O21 -0.00020 0.00013 -0.00083
O22 -0.02181 0.00018 -0.00065
O23 0.00005 -0.00208 0.00079
O24 0.00050 -0.00102 -0.00013
O25 0.00051 -0.00079 0.00075
O26 -0.00348 0.00819 0.00053
O27 -0.00209 0.00432 -0.00876
O28 0.00061 0.00171 0.00836
O29 0.00066 0.00026 0.00030
O30 -0.00720 -0.00390 0.00035
O31 -0.00042 0.00240 0.00023
O32 0.00032 0.00150 0.00016
O33 0.00127 -0.00003 -0.00075
O34 0.00252 -0.04488 0.00082
O35 -0.00423 0.00070 -0.00205
O36 -0.00578 0.00128 0.00154
Mg1 -0.03704 0.01030 -0.01722
Mg2 -0.00056 -0.00133 0.00199
Mg3 -0.01576 0.00609 0.00614
Mg4 0.00311 0.01075 -0.00134
Mg5 0.00006 0.00152 0.00000
Mg6 0.01239 0.00142 -0.00744
Mg7 0.01250 0.00171 0.00756
Mg8 0.00540 -0.01325 -0.00671
Mg9 -0.00375 0.00098 -0.00246
Ga1 -0.02365 0.00930 -0.01049
Ga2 -0.00065 -0.00134 -0.00078
Ga3 0.00518 0.00304 -0.00234
Ga4 0.00162 -0.00204 -0.00254
Ga5 -0.00744 0.00252 0.00451
Ga6 -0.00270 0.00137 0.00344

O6 moved by 0.00750 0.01299 0.00000; energy -62475.899494
B1 0.00654 0.01428 0.00138
B2 -0.00050 0.00118 -0.00057
B3 0.21832 0.19717 0.00303
B4 -0.00199 0.00702 0.00539
B5 -0.00507 -0.00615 -0.00108
B6 -0.00030 -0.00045 0.00036
B7 0.00045 -0.01685 0.00057
B8 0.00216 -0.00198 -0.00041
B9 0.00276 -0.00162 -0.00148
B10 0.00100 -0.00093 0.00180
B11 -0.02312 0.00375 0.00061
B12 -0.00718 -0.00489 -0.00121
O1 -0.00014 -0.00032 0.00050
O2 0.03802 0.03497 0.00304
O3 -0.00003 -0.00288 -0.00012
O4 -0.00047 0.00007 -0.00007
O5 0.00022 -0.00076 -0.00040
O6 -0.36525 -0.36879 0.00566
O7 0.00969 -0.00419 -0.01558
O8 0.00797 0.00245 0.00854
O9 0.00087 -0.00113 -0.00141
O10 -0.01545 0.03522 0.00138
O11 -0.00726 -0.00181 0.01028
O12 -0.00313 0.00011 -0.01216
O13 -0.00036 -0.00016 -0.00017
O14 0.06953 -0.01103 -0.00167
O15 0.00235 0.00508 0.00260
O16 0.00196 0.00569 -0.00042
O17 0.00026 0.00077 -0.00026
O18 0.00605 0.00749 0.00035
O19 0.00147 0.00238 0.00427
O20 0.00106 0.00011 -0.00527
O21 0.00053 -0.00004 0.00105
O22 0.01608 -0.00384 0.00069
O23 0.00180 0.00384 -0.00265
O24 -0.00069 0.00338 0.00209
O25 -0.00068 0.00086 -0.00160
O26 -0.01249 0.00855 -0.00009
O27 -0.00740 -0.00247 -0.00447
O28 -0.00302 -0.00612 0.00085
O29 -0.00050 -0.00029 -0.00047
O30 0.00798 0.00729 -0.00037
O31 -0.00142 0.00137 -0.00052
O32 -0.00150 0.00037 0.00041
O33 -0.00022 0.00048 -0.00153
O34 0.03833 0.09893 -0.00164
O35 0.00073 -0.00049 0.00201
O36 0.00398 -0.00102 -0.00131
Mg1 0.00693 0.01570 -0.00090
Mg2 0.00198 0.00208 0.00021
Mg3 0.00770 0.00295 -0.00762
Mg4 -0.00989 -0.01491 0.00349
Mg5 -0.00081 -0.00222 0.00104
Mg6 -0.00991 -0.00063 0.00487
Mg7 -0.00992 -0.00069 -0.00598
Mg8 0.00477 0.01016 0.00196
Mg9 0.00662 -0.00833 0.00694
Ga1 0.01127 0.00541 0.00691
Ga2 0.00115 -0.00035 0.00174
Ga3 -0.00397 -0.00477 0.00244
Ga4 -0.00015 0.00151 0.00091
Ga5 0.01313 -0.01442 -0.01275
Ga6 -0.00080 0.00392 -0.00325

O6 moved by -0.00750 -0.01299 0.00000; energy -62475.899633
B1 -0.00678 -0.01431 -0.00099
B2 0.00021 -0.00116 0.00113
B3 -0.19067 -0.17933 -0.00191
B4 0.00191 -0.00703 -0.00563
B5 0.00494 0.00614 0.00125
B6 0.00036 0.00032 0.00039
B7 -0.00024 0.01693 -0.00068
B8 -0.00225 0.00181 0.00029
B9 -0.00270 0.00150 0.00167
B10 -0.00105 0.00059 -0.00108
B11 0.02334 -0.00406 -0.00062
B12 0.00751 0.00512 0.00099
O1 0.00015 0.00043 -0.00063
O2 -0.03890 -0.03578 -0.00332
O3 -0.00011 0.00284 0.00030
O4 0.00052 -0.00002 0.00017
O5 -0.00002 0.00091 0.00026
O6 0.33664 0.35354 -0.00838
O7 -0.00947 0.00443 0.01541
O8 -0.00796 -0.00246 -0.00838
O9 -0.00059 0.00087 0.00097
O10 0.01574 -0.03560 -0.00148
O11 0.00731 0.00197 -0.01007
O12 0.00304 -0.00022 0.01245
O13 0.00024 0.00016 0.00004
O14 -0.06860 0.01015 0.00160
O15 -0.00219 -0.00480 -0.00260
O16 -0.00222 -0.00554 0.00043
O17 -0.00016 -0.00026 -0.00004
O18 -0.00605 -0.00746 -0.00031
O19 -0.00152 -0.00239 -0.00407
O20 -0.00105 -0.00023 0.00522
O21 -0.00025 -0.00014 -0.00137
O22 -0.01597 0.00384 -0.00087
O23 -0.00183 -0.00403 0.00256
O24 0.00056 -0.00327 -0.00207
O25 0.00041 -0.00121 0.00125
O26 0.01239 -0.00868 0.00003
O27 0.00707 0.00268 0.00418
O28 0.00287 0.00619 -0.00047
O29 0.00030 0.00073 0.00043
O30 -0.00804 -0.00699 0.00031
O31 0.00139 -0.00128 0.00041
O32 0.00160 -0.00045 -0.00057
O33 0.00069 -0.00055 0.00106
O34 -0.03716 -0.09563 0.00159
O35 -0.00088 0.00055 -0.00175
O36 -0.00406 0.00088 0.00130
Mg1 -0.00677 -0.01572 0.00124
Mg2 -0.00203 -0.00215 -0.00022
Mg3 -0.00817 -0.00424 0.00658
Mg4 0.01003 0.01479 -0.00315
Mg5 0.00083 0.00220 -0.00074
Mg6 0.00972 0.00075 -0.00476
Mg7 0.00986 0.00072 0.00568
Mg8 -0.00451 -0.00984 -0.00182
Mg9 -0.00656 0.00801 -0.00656
Ga1 -0.01161 -0.00796 -0.00461
Ga2 -0.00121 0.00029 -0.00195
Ga3 0.00403 0.00459 -0.00292
Ga4 0.00001 -0.00143 -0.00107
Ga5 -0.01286 0.01424 0.01260
Ga6 0.00077 -0.00400 0.00325

O6 moved by 0.00560 0.00323 0.01354; energy -62475.901443
B1 0.00858 0.00026 -0.00007
B2 -0.00095 -0.00166 -0.00181
B3 0.12354 0.07695 0.07866
B4 0.01325 0.00480 -0.00077
B5 -0.00089 -0.00277 -0.00013
B6 0.00054 -0.00005 -0.00128
B7 -0.00141 -0.00170 -0.00028
B8 0.00076 0.00062 -0.00035
B9 -0.01010 0.00745 0.00111
B10 0.00032 0.00128 -0.00199
B11 -0.00923 -0.00116 0.00274
B12 -0.00896 -0.00676 -0.00059
O1 0.00160 0.00094 0.00325
O2 0.01398 0.01619 -0.00719
O3 -0.00340 0.00150 0.00006
O4 0.00197 -0.00184 0.00072
O5 -0.00014 0.00091 0.00308
O6 -0.22813 -0.10365 -0.14341
O7 -0.00697 -0.00272 0.00513
O8 0.01277 0.00686 0.00993
O9 0.00040 0.00136 0.00290
O10 -0.00283 0.00288 -0.00781
O11 -0.00583 0.00865 0.01436
O12 -0.00566 -0.01257 0.01645
O13 -0.00123 -0.00094 0.00365
O14 0.04233 0.00047 -0.02526
O15 0.00087 0.00155 -0.00004
O16 0.00116 0.00387 -0.00061
O17 -0.00022 -0.00015 0.00167
O18 0.00239 0.00219 -0.00126
O19 0.00120 0.00236 0.00161
O20 -0.00494 -0.00210 -0.00387
O21 0.00090 0.00061 0.00305
O22 0.00992 -0.00008 -0.00355
O23 0.00010 -0.00008 -0.00059
O24 -0.00055 0.00222 0.00087
O25 0.00025 -0.00127 0.00238
O26 -0.00150 -0.00138 -0.00392
O27 0.01533 -0.00957 0.01684
O28 -0.01191 0.00177 0.01276
O29 -0.00115 -0.00022 0.00319
O30 0.00356 0.00299 -0.00169
O31 0.00072 -0.00301 -0.00070
O32 -0.00054 0.00018 0.00002
O33 -0.00037 -0.00103 0.00308
O34 0.00775 0.03190 -0.02261
O35 0.00463 -0.00011 0.00101
O36 0.00306 -0.00013 -0.00070
Mg1 0.02152 -0.00448 0.02628
Mg2 -0.00237 0.00114 -0.00677
Mg3 0.00439 -0.01008 0.00351
Mg4 -0.00287 -0.00566 0.00366
Mg5 0.00008 -0.00023 -0.00327
Mg6 -0.00563 -0.00027 0.00550
Mg7 -0.00493 -0.00098 0.00014
Mg8 0.00401 0.00332 0.00668
Mg9 0.00253 0.00240 0.00574
Ga1 0.01252 0.00183 0.02687
Ga2 0.00132 0.00046 -0.00467
Ga3 0.00060 0.00157 -0.00568
Ga4 0.00330 -0.00295 -0.00795
Ga5 0.00325 -0.00861 0.00261
Ga6 -0.00264 -0.00328 -0.01075

O6 moved by -0.00560 -0.00323 -0.01354; energy -62475.901426
B1 -0.00873 -0.00028 0.00043
B2 0.00066 0.00168 0.00239
B3 -0.11857 -0.07344 -0.08098
B4 -0.01360 -0.00496 0.00047
B5 0.00083 0.00276 0.00039
B6 -0.00049 -0.00011 0.00203
B7 0.00163 0.00173 0.00019
B8 -0.00083 -0.00083 0.00020
B9 0.00997 -0.00745 -0.00081
B10 -0.00035 -0.00162 0.00272
B11 0.00934 0.00111 -0.00274
B12 0.00943 0.00718 0.00031
O1 -0.00158 -0.00083 -0.00339
O2 -0.01390 -0.01618 0.00714
O3 0.00323 -0.00154 0.00008
O4 -0.00197 0.00194 -0.00060
O5 0.00034 -0.00075 -0.00327
O6 0.22611 0.10115 0.14860
O7 0.00716 0.00284 -0.00538
O8 -0.01307 -0.00707 -0.00996
O9 -0.00013 -0.00164 -0.00336
O10 0.00273 -0.00265 0.00779
O11 0.00583 -0.00813 -0.01383
O12 0.00575 0.01294 -0.01657
O13 0.00113 0.00097 -0.00380
O14 -0.04226 -0.00089 0.02472
O15 -0.00073 -0.00133 -0.00010
O16 -0.00143 -0.00383 0.00073
O17 0.00032 0.00067 -0.00198
O18 -0.00245 -0.00216 0.00132
O19 -0.00125 -0.00233 -0.00150
O20 0.00505 0.00206 0.00394
O21 -0.00061 -0.00078 -0.00339
O22 -0.00985 -0.00004 0.00343
O23 -0.00017 -0.00014 0.00047
O24 0.00040 -0.00213 -0.00080
O25 -0.00054 0.00092 -0.00276
O26 0.00145 0.00134 0.00389
O27 -0.01516 0.00946 -0.01658
O28 0.01214 -0.00179 -0.01280
O29 0.00095 0.00066 -0.00322
O30 -0.00351 -0.00279 0.00164
O31 -0.00070 0.00305 0.00053
O32 0.00065 -0.00028 -0.00012
O33 0.00084 0.00095 -0.00356
O34 -0.00813 -0.03197 0.02224
O35 -0.00472 0.00018 -0.00082
O36 -0.00317 -0.00002 0.00075
Mg1 -0.02367 0.00584 -0.02727
Mg2 0.00236 -0.00124 0.00684
Mg3 -0.00493 0.00856 -0.00507
Mg4 0.00316 0.00558 -0.00354
Mg5 -0.00006 0.00021 0.00355
Mg6 0.00554 0.00039 -0.00554
Mg7 0.00496 0.00102 -0.00032
Mg8 -0.00383 -0.00301 -0.00670
Mg9 -0.00260 -0.00275 -0.00560
Ga1 -0.01279 -0.00273 -0.02649
Ga2 -0.00135 -0.00053 0.00453
Ga3 -0.00054 -0.00168 0.00526
Ga4 -0.00351 0.00310 0.00784
Ga5 -0.00329 0.00849 -0.00239
Ga6 0.00257 0.00312 0.01075

O7 moved by 0.01500 0.00000 0.00000; energy -62475.901501
B1 0.08943 0.00282 -0.01525
B2 -0.00881 0.00274 0.00046
B3 -0.00876 -0.00443 0.00047
B4 -0.00086 0.00060 0.00106
B5 0.00763 -0.00068 -0.00009
B6 0.00167 -0.00284 -0.00084
B7 0.00100 0.00290 -0.00130
B8 0.00021 -0.00026 0.00122
B9 -0.01943 0.00137 0.00034
B10 0.00378 0.00692 -0.00292
B11 0.00341 -0.00710 -0.00481
B12 0.00011 -0.00081 -0.00074
O1 0.00492 0.00064 0.00062
O2 -0.00589 -0.00005 -0.00168
O3 0.00921 -0.05807 -0.00549
O4 -0.00022 0.00000 -0.00021
O5 0.00228 -0.00271 -0.00112
O6 0.00830 0.00631 -0.01281
O7 -0.23009 0.01892 0.05832
O8 -0.00056 0.00016 -0.00028
O9 0.00679 -0.00689 -0.01226
O10 0.00081 -0.00244 -0.00128
O11 0.01356 0.05894 -0.00180
O12 -0.00006 0.00028 -0.00180
O13 -0.00248 0.00019 -0.00090
O14 0.00505 -0.00061 -0.00022
O15 0.00155 0.01216 0.00302
O16 0.00007 0.00039 -0.00006
O17 0.00081 0.00263 -0.00134
O18 0.00027 -0.00155 0.00076
O19 0.00071 0.00071 0.00053
O20 0.00049 -0.00011 -0.00064
O21 0.00016 0.00193 0.00139
O22 0.00237 0.00006 0.00994
O23 0.00083 -0.01047 0.00257
O24 0.00025 0.00006 -0.00124
O25 -0.00665 0.00041 -0.00277
O26 -0.00200 -0.00002 -0.00024
O27 0.03243 -0.00771 0.00305
O28 0.00059 -0.00115 -0.00230
O29 0.00119 0.00034 0.01190
O30 -0.00035 0.00186 0.00088
O31 0.00079 -0.00022 0.00099
O32 -0.00064 -0.00003 -0.00104
O33 -0.00057 -0.00150 0.00053
O34 0.00149 0.00325 -0.00130
O35 0.03483 0.00835 0.00176
O36 0.00015 0.00061 0.00103
Mg1 0.00406 -0.00031 0.00134
Mg2 -0.00064 -0.00031 0.00121
Mg3 0.00013 0.00169 0.00317
Mg4 -0.00088 0.00003 0.00107
Mg5 -0.00153 -0.00020 0.00105
Mg6 -0.00159 0.00057 -0.00028
Mg7 -0.00853 0.00396 -0.00528
Mg8 -0.00151 0.00064 0.00085
Mg9 0.00065 -0.00103 0.00077
Ga1 0.05233 -0.01721 -0.02826
Ga2 -0.00187 0.00979 0.00354
Ga3 0.01331 -0.00922 -0.00065
Ga4 0.00621 0.00014 0.00231
Ga5 -0.00044 -0.01037 0.00318
Ga6 -0.00943 -0.00408 -0.00822

O7 moved by -0.01500 0.00000 0.00000; energy -62475.901505
B1 -0.08986 -0.00581 0.01554
B2 0.00852 -0.00278 0.00013
B3 0.00894 0.00454 -0.00068
B4 0.00058 -0.00073 -0.00136
B5 -0.00769 0.00076 0.00032
B6 -0.00161 0.00275 0.00159
B7 -0.00074 -0.00274 0.00118
B8 -0.00028 0.00006 -0.00136
B9 0.01936 -0.00121 -0.00008
B10 -0.00381 -0.00730 0.00359
B11 -0.00327 0.00699 0.00487
B12 0.00027 0.00114 0.00049
O1 -0.00490 -0.00050 -0.00072
O2 0.00596 0.00019 0.00140
O3 -0.00907 0.05843 0.00556
O4 0.00024 0.00008 0.00031
O5 -0.00206 0.00289 0.00091
O6 -0.00831 -0.00623 0.01270
O7 0.22887 -0.01286 -0.05696
O8 0.00051 -0.00025 0.00045
O9 -0.00655 0.00675 0.01200
O10 -0.00087 0.00237 0.00124
O11 -0.01364 -0.05805 0.00211
O12 0.00012 -0.00019 0.00198
O13 0.00236 -0.00020 0.00074
O14 -0.00494 0.00037 0.00016
O15 -0.00144 -0.01207 -0.00315
O16 -0.00033 -0.00031 0.00015
O17 -0.00069 -0.00214 0.00103
O18 -0.00032 0.00156 -0.00069
O19 -0.00077 -0.00069 -0.00039
O20 -0.00041 0.00005 0.00067
O21 0.00011 -0.00213 -0.00173
O22 -0.00226 -0.00010 -0.01022
O23 -0.00085 0.01007 -0.00264
O24 -0.00041 0.00005 0.00130
O25 0.00638 -0.00076 0.00244
O26 0.00192 -0.00002 0.00021
O27 -0.03186 0.00775 -0.00312
O28 -0.00055 0.00119 0.00244
O29 -0.00143 0.00019 -0.01181
O30 0.00039 -0.00166 -0.00095
O31 -0.00080 0.00016 -0.00112
O32 0.00075 -0.00006 0.00091
O33 0.00102 0.00143 -0.00098
O34 -0.00160 -0.00321 0.00128
O35 -0.03570 -0.00843 -0.00156
O36 -0.00024 -0.00076 -0.00100
Mg1 -0.00409 0.00037 -0.00123
Mg2 0.00062 0.00024 -0.00118
Mg3 -0.00043 -0.00181 -0.00312
Mg4 0.00115 -0.00012 -0.00085
Mg5 0.00156 0.00018 -0.00079
Mg6 0.00147 -0.00044 0.00033
Mg7 0.00849 -0.00405 0.00504
Mg8 0.00164 -0.00032 -0.00076
Mg9 -0.00072 0.00068 -0.00055
Ga1 -0.04964 0.01420 0.02518
Ga2 0.00181 -0.00964 -0.00365
Ga3 -0.01438 0.00794 0.00166
Ga4 -0.00643 -0.00002 -0.00240
Ga5 0.00043 0.01042 -0.00314
Ga6 0.00949 0.00379 0.00822

O7 moved by 0.00750 0.01299 0.00000; energy -62475.899591
B1 0.05046 0.30655 -0.00182
B2 -0.00218 0.00336 -0.00214
B3 -0.00552 -0.00030 0.00281
B4 0.00023 -0.00041 0.00007
B5 0.00210 -0.01259 0.00058
B6 -0.00202 -0.00736 -0.00164
B7 0.00418 -0.00396 0.00151
B8 0.00000 -0.00018 0.00155
B9 -0.01016 -0.00846 0.00001
B10 0.01275 0.01157 0.00297
B11 -0.00927 0.00231 -0.00768
B12 -0.00098 0.00087 -0.00139
O1 0.00140 -0.00084 -0.00010
O2 0.00167 0.00673 0.01681
O3 -0.04323 0.04468 0.00764
O4 0.00018 0.00025 -0.00131
O5 -0.00231 0.00010 0.00304
O6 0.00386 -0.00123 -0.00784
O7 -0.09916 -0.50743 0.00269
O8 -0.00007 -0.00072 0.00119
O9 0.00254 -0.00696 -0.00422
O10 -0.00193 0.00103 0.00041
O11 0.05698 0.09603 -0.00480
O12 -0.00068 0.00066 -0.00170
O13 0.00125 0.00187 0.00429
O14 0.00301 -0.00120 0.00001
O15 0.01327 0.03023 0.00588
O16 0.00077 0.00023 0.00148
O17 0.00245 0.00445 -0.00187
O18 -0.00220 0.00106 -0.00164
O19 0.00197 0.00846 -0.00066
O20 0.00011 0.00037 -0.00037
O21 0.00272 0.00366 0.00329
O22 0.00225 -0.00636 0.00412
O23 -0.01018 0.02014 -0.00362
O24 -0.00051 0.00048 0.00004
O25 -0.00984 0.00721 -0.01935
O26 -0.00251 0.00247 -0.00450
O27 0.01110 -0.00563 0.00050
O28 0.00003 -0.00065 -0.00039
O29 0.00072 -0.00748 0.00871
O30 0.00343 0.00181 0.00115
O31 0.00103 0.00959 -0.00002
O32 -0.00023 -0.00050 -0.00116
O33 -0.00398 -0.00039 -0.00032
O34 0.00321 0.00297 -0.00395
O35 0.02312 0.00373 0.00135
O36 0.00078 -0.00036 0.00112
Mg1 0.00223 0.00179 0.00337
Mg2 -0.00077 -0.00410 0.00155
Mg3 0.00228 0.00221 -0.00056
Mg4 -0.00015 -0.00402 -0.00064
Mg5 -0.00030 -0.00007 0.00046
Mg6 -0.00120 0.00062 0.00006
Mg7 0.00443 0.00657 0.00224
Mg8 -0.00096 0.00083 0.00009
Mg9 -0.00039 -0.00171 0.00174
Ga1 0.01365 0.02164 -0.00322
Ga2 0.00899 -0.01600 -0.00703
Ga3 -0.00427 0.00912 0.00541
Ga4 0.00267 0.00299 -0.00288
Ga5 -0.00960 -0.02461 0.00958
Ga6 -0.01719 0.00485 -0.01100

O7 moved by -0.00750 -0.01299 0.00000; energy -62475.899719
B1 -0.05247 -0.27523 0.00329
B2 0.00188 -0.00329 0.00266
B3 0.00583 0.00067 -0.00291
B4 -0.00049 0.00029 -0.00040
B5 -0.00241 0.01261 -0.00035
B6 0.00210 0.00716 0.00232
B7 -0.00386 0.00399 -0.00159
B8 -0.00006 -0.00004 -0.00169
B9 0.01024 0.00821 0.00025
B10 -0.01279 -0.01204 -0.00211
B11 0.00929 -0.00244 0.00782
B12 0.00135 -0.00053 0.00113
O1 -0.00140 0.00093 -0.00003
O2 -0.00139 -0.00652 -0.01708
O3 0.04236 -0.04450 -0.00752
O4 -0.00017 -0.00017 0.00141
O5 0.00249 0.00004 -0.00316
O6 -0.00412 0.00094 0.00811
O7 0.10260 0.47529 -0.00630
O8 0.00002 0.00062 -0.00099
O9 -0.00220 0.00666 0.00374
O10 0.00185 -0.00103 -0.00044
O11 -0.05502 -0.09266 0.00494
O12 0.00074 -0.00059 0.00191
O13 -0.00136 -0.00187 -0.00437
O14 -0.00296 0.00091 -0.00006
O15 -0.01328 -0.03069 -0.00609
O16 -0.00103 -0.00013 -0.00138
O17 -0.00233 -0.00388 0.00155
O18 0.00211 -0.00103 0.00166
O19 -0.00194 -0.00848 0.00080
O20 -0.00003 -0.00043 0.00040
O21 -0.00240 -0.00382 -0.00352
O22 -0.00204 0.00628 -0.00422
O23 0.01032 -0.02040 0.00349
O24 0.00035 -0.00035 0.00002
O25 0.00974 -0.00758 0.01923
O26 0.00238 -0.00247 0.00439
O27 -0.01155 0.00575 -0.00071
O28 0.00001 0.00068 0.00056
O29 -0.00100 0.00783 -0.00886
O30 -0.00335 -0.00155 -0.00125
O31 -0.00111 -0.00938 -0.00010
O32 0.00035 0.00043 0.00102
O33 0.00445 0.00034 -0.00017
O34 -0.00325 -0.00304 0.00376
O35 -0.02359 -0.00356 -0.00118
O36 -0.00086 0.00020 -0.00107
Mg1 -0.00229 -0.00165 -0.00326
Mg2 0.00073 0.00401 -0.00154
Mg3 -0.00257 -0.00235 0.00054
Mg4 0.00042 0.00388 0.00086
Mg5 0.00034 0.00003 -0.00020
Mg6 0.00108 -0.00047 -0.00003
Mg7 -0.00440 -0.00645 -0.00242
Mg8 0.00111 -0.00053 -0.00002
Mg9 0.00030 0.00135 -0.00149
Ga1 -0.01380 -0.02181 0.00325
Ga2 -0.00896 0.01581 0.00680
Ga3 0.00234 -0.01068 -0.00384
Ga4 -0.00289 -0.00281 0.00272
Ga5 0.00964 0.02425 -0.00923
Ga6 0.01700 -0.00471 0.01089

O7 moved by 0.00560 0.00323 0.01354; energy -62475.902097
B1 0.02174 0.08139 0.06534
B2 0.00584 -0.00348 0.00131
B3 0.00521 0.00568 0.00245
B4 -0.00006 -0.00025 -0.00191
B5 0.00017 -0.00347 0.00229
B6 -0.00034 -0.00124 -0.00009
B7 0.00182 -0.00156 0.00059
B8 0.00182 0.00072 -0.00180
B9 -0.00322 -0.00163 0.00020
B10 -0.00677 0.00718 -0.00086
B11 -0.01225 -0.00533 -0.00557
B12 -0.00207 -0.00068 -0.00384
O1 -0.00107 0.00001 -0.00058
O2 0.00295 0.01309 0.01927
O3 -0.01169 0.00285 -0.01786
O4 -0.00059 -0.00135 0.00227
O5 -0.00051 0.00218 -0.00053
O6 -0.01023 -0.00717 0.00764
O7 -0.03025 -0.14267 -0.11953
O8 0.00045 -0.00014 0.00382
O9 -0.00884 0.00509 0.00756
O10 -0.00194 0.00144 0.00025
O11 0.01354 0.03384 -0.02078
O12 0.00012 -0.00067 0.00263
O13 -0.00018 0.00116 0.00038
O14 -0.00086 -0.00083 -0.00028
O15 0.00358 0.00858 -0.00329
O16 0.00138 0.00049 0.00429
O17 -0.00049 0.00052 -0.00039
O18 -0.00092 -0.00030 -0.00038
O19 0.00093 0.00245 -0.00146
O20 0.00040 0.00012 0.00152
O21 0.00071 0.00109 0.00047
O22 0.01009 -0.00384 0.01501
O23 -0.00301 0.00525 -0.00552
O24 -0.00160 0.00051 0.00245
O25 0.00175 -0.01025 0.00997
O26 -0.00094 0.00034 -0.00166
O27 0.00505 -0.00264 -0.00431
O28 -0.00063 0.00079 0.00278
O29 0.01137 0.00162 0.01981
O30 0.00488 0.00358 -0.00025
O31 0.00058 0.00222 -0.00137
O32 -0.00059 -0.00043 0.00288
O33 0.00367 -0.00284 -0.00135
O34 0.00096 -0.00149 -0.00212
O35 0.00772 0.00198 -0.00436
O36 0.00161 0.00117 0.00421
Mg1 0.00102 0.00435 -0.00476
Mg2 0.00040 0.00253 -0.00350
Mg3 0.00292 -0.00031 -0.00540
Mg4 0.00049 -0.00410 -0.00310
Mg5 -0.00057 0.00018 -0.00248
Mg6 -0.00174 0.00193 -0.00378
Mg7 -0.00266 0.00455 0.00431
Mg8 -0.00084 -0.00070 -0.00253
Mg9 -0.00106 -0.00074 -0.00251
Ga1 -0.00396 0.01060 0.02484
Ga2 0.00177 -0.00143 0.00315
Ga3 0.00572 0.00625 0.01618
Ga4 0.00129 -0.00488 -0.00973
Ga5 -0.00285 -0.00848 0.00737
Ga6 -0.00919 -0.00285 0.00257

O7 moved by -0.00560 -0.00323 -0.01354; energy -62475.902089
B1 -0.02261 -0.08175 -0.06638
B2 -0.00609 0.00345 -0.00070
B3 -0.00502 -0.00553 -0.00268
B4 -0.00021 0.00012 0.00161
B5 -0.00026 0.00349 -0.00206
B6 0.00040 0.00111 0.00086
B7 -0.00156 0.00168 -0.00072
B8 -0.00188 -0.00092 0.00166
B9 0.00316 0.00154 0.00006
B10 0.00673 -0.00746 0.00166
B11 0.01251 0.00533 0.00565
B12 0.00245 0.00101 0.00360
O1 0.00109 0.00011 0.00042
O2 -0.00285 -0.01333 -0.02000
O3 0.01174 -0.00345 0.01778
O4 0.00060 0.00144 -0.00217
O5 0.00073 -0.00201 0.00031
O6 0.01027 0.00718 -0.00759
O7 0.03022 0.14421 0.12118
O8 -0.00049 0.00005 -0.00367
O9 0.00894 -0.00528 -0.00788
O10 0.00189 -0.00149 -0.00025
O11 -0.01347 -0.03356 0.02070
O12 -0.00005 0.00075 -0.00244
O13 0.00006 -0.00113 -0.00057
O14 0.00094 0.00058 0.00026
O15 -0.00346 -0.00844 0.00323
O16 -0.00164 -0.00042 -0.00420
O17 0.00060 0.00000 0.00006
O18 0.00087 0.00033 0.00046
O19 -0.00098 -0.00243 0.00160
O20 -0.00032 -0.00018 -0.00149
O21 -0.00043 -0.00127 -0.00083
O22 -0.01031 0.00387 -0.01568
O23 0.00298 -0.00551 0.00546
O24 0.00145 -0.00041 -0.00241
O25 -0.00201 0.00970 -0.01018
O26 0.00085 -0.00036 0.00164
O27 -0.00519 0.00277 0.00414
O28 0.00067 -0.00075 -0.00264
O29 -0.01117 -0.00110 -0.01920
O30 -0.00490 -0.00342 0.00023
O31 -0.00060 -0.00219 0.00125
O32 0.00069 0.00034 -0.00301
O33 -0.00318 0.00273 0.00084
O34 -0.00105 0.00151 0.00210
O35 -0.00786 -0.00188 0.00462
O36 -0.00171 -0.00131 -0.00420
Mg1 -0.00110 -0.00432 0.00492
Mg2 -0.00042 -0.00259 0.00356
Mg3 -0.00326 0.00018 0.00545
Mg4 -0.00023 0.00405 0.00332
Mg5 0.00058 -0.00019 0.00278
Mg6 0.00166 -0.00183 0.00385
Mg7 0.00267 -0.00455 -0.00467
Mg8 0.00100 0.00102 0.00260
Mg9 0.00099 0.00041 0.00272
Ga1 0.00451 -0.01101 -0.02495
Ga2 -0.00182 0.00148 -0.00317
Ga3 -0.00561 -0.00640 -0.01666
Ga4 -0.00144 0.00495 0.00959
Ga5 0.00285 0.00842 -0.00741
Ga6 0.00913 0.00268 -0.00243

O8 moved by 0.01500 0.00000 0.00000; energy -62475.899659
B1 -0.00043 -0.00021 -0.00054
B2 -0.00171 0.00654 0.00562
B3 -0.00840 -0.00453 -0.00067
B4 -0.01607 -0.00112 0.00050
B5 0.00129 -0.00022 -0.00011
B6 -0.00249 0.00398 -0.00132
B7 0.00031 0.00231 0.00022
B8 -0.00985 0.00146 -0.00007
B9 -0.00112 0.00075 0.00032
B10 -0.00103 -0.00542 -0.00021
B11 0.00887 -0.00508 0.00318
B12 0.26781 0.13257 0.01725
O1 -0.00437 -0.00286 -0.00332
O2 -0.00761 -0.00276 0.00518
O3 0.00086 -0.00053 -0.00080
O4 0.00000 -0.01264 -0.00016
O5 0.00502 0.00070 -0.00879
O6 0.00841 0.00432 0.00993
O7 -0.00043 0.00033 0.00057
O8 -0.47222 -0.16761 -0.04993
O9 0.00225 -0.00198 -0.00069
O10 0.00186 -0.00244 0.00111
O11 0.00043 0.00053 0.00181
O12 0.02176 0.02598 0.00037
O13 0.00404 -0.00182 0.00300
O14 0.00570 -0.00130 -0.00161
O15 -0.00097 0.00016 0.00057
O16 -0.00222 0.04910 -0.00283
O17 0.00009 -0.00224 -0.00022
O18 -0.00021 -0.00175 -0.00004
O19 -0.00078 0.00019 -0.00003
O20 0.00693 0.00305 -0.00005
O21 0.00131 -0.00293 0.00677
O22 -0.00089 -0.00119 -0.01223
O23 -0.00037 0.00010 -0.00013
O24 0.00608 -0.00966 -0.00032
O25 0.00022 0.00160 -0.00067
O26 -0.00015 0.00101 0.00022
O27 0.00060 -0.00023 0.00101
O28 0.02258 -0.00218 -0.00232
O29 -0.00065 0.00403 0.00470
O30 -0.00114 0.00187 -0.00467
O31 0.00045 -0.00026 0.00033
O32 0.00793 0.00511 -0.00058
O33 0.00029 0.00269 0.00042
O34 0.00111 0.00384 0.00001
O35 0.00057 -0.00021 -0.00073
O36 0.10513 0.01564 0.00648
Mg1 0.01598 -0.00777 -0.00607
Mg2 0.01488 -0.00455 0.00597
Mg3 0.05247 -0.01965 0.02504
Mg4 0.00516 -0.00054 0.00309
Mg5 0.00518 -0.00054 -0.00222
Mg6 -0.00547 0.01255 0.00664
Mg7 -0.00125 0.00137 0.00129
Mg8 -0.01084 -0.00099 0.00704
Mg9 -0.00400 -0.01071 0.00233
Ga1 0.00036 0.00206 -0.00441
Ga2 -0.00462 -0.00213 0.00068
Ga3 0.00054 0.00128 -0.00037
Ga4 -0.02076 -0.00313 -0.01226
Ga5 -0.00010 -0.00228 0.00017
Ga6 0.00372 -0.00163 -0.00352

O8 moved by -0.01500 0.00000 0.00000; energy -62475.899567
B1 0.00026 0.00015 0.00084
B2 0.00154 -0.00649 -0.00499
B3 0.00861 0.00467 0.00047
B4 0.01583 0.00081 -0.00081
B5 -0.00134 0.00023 0.00034
B6 0.00240 -0.00413 0.00210
B7 -0.00004 -0.00216 -0.00032
B8 0.00986 -0.00145 -0.00007
B9 0.00103 -0.00081 -0.00007
B10 0.00102 0.00513 0.00094
B11 -0.00885 0.00487 -0.00317
B12 -0.28835 -0.15168 -0.01972
O1 0.00431 0.00303 0.00328
O2 0.00768 0.00301 -0.00555
O3 -0.00102 0.00049 0.00095
O4 0.00016 0.01239 0.00028
O5 -0.00484 -0.00051 0.00855
O6 -0.00846 -0.00434 -0.00967
O7 0.00064 -0.00019 -0.00080
O8 0.49086 0.18987 0.04968
O9 -0.00202 0.00170 0.00020
O10 -0.00193 0.00235 -0.00112
O11 -0.00030 -0.00023 -0.00157
O12 -0.02157 -0.02539 -0.00019
O13 -0.00412 0.00191 -0.00323
O14 -0.00560 0.00107 0.00162
O15 0.00112 0.00007 -0.00070
O16 0.00255 -0.04914 0.00292
O17 0.00004 0.00276 -0.00009
O18 0.00015 0.00175 0.00008
O19 0.00072 -0.00018 0.00019
O20 -0.00684 -0.00305 0.00008
O21 -0.00088 0.00274 -0.00704
O22 0.00117 0.00111 0.01195
O23 0.00028 -0.00034 0.00002
O24 -0.00620 0.00963 0.00038
O25 -0.00052 -0.00200 0.00032
O26 0.00006 -0.00106 -0.00029
O27 -0.00071 0.00033 -0.00115
O28 -0.02242 0.00233 0.00249
O29 0.00048 -0.00363 -0.00479
O30 0.00125 -0.00163 0.00466
O31 -0.00044 0.00033 -0.00047
O32 -0.00792 -0.00538 0.00048
O33 0.00018 -0.00278 -0.00091
O34 -0.00120 -0.00379 -0.00004
O35 -0.00068 0.00029 0.00094
O36 -0.10878 -0.01643 -0.00668
Mg1 -0.01581 0.00790 0.00632
Mg2 -0.01478 0.00455 -0.00604
Mg3 -0.04855 0.01697 -0.02217
Mg4 -0.00490 0.00040 -0.00290
Mg5 -0.00517 0.00048 0.00251
Mg6 0.00521 -0.01253 -0.00667
Mg7 0.00124 -0.00131 -0.00151
Mg8 0.01099 0.00136 -0.00711
Mg9 0.00392 0.01041 -0.00212
Ga1 -0.00037 -0.00212 0.00436
Ga2 0.00461 0.00206 -0.00083
Ga3 -0.00044 -0.00137 -0.00008
Ga4 0.02071 0.00339 0.01239
Ga5 0.00007 0.00214 -0.00008
Ga6 -0.00384 0.00145 0.00350

O8 moved by 0.00750 0.01299 0.00000; energy -62475.899172
B1 -0.00039 0.00051 -0.00102
B2 0.00343 0.00970 0.00312
B3 -0.00705 -0.00553 -0.00110
B4 -0.02087 0.00221 0.00086
B5 0.00064 -0.00069 0.00085
B6 0.00185 0.00069 -0.00036
B7 0.00165 -0.00103 -0.00054
B8 -0.00044 -0.01453 0.00053
B9 -0.00059 0.00013 0.00011
B10 -0.00385 -0.00588 -0.00123
B11 0.00058 0.00757 0.00487
B12 0.24307 0.22882 0.01537
O1 -0.00565 -0.00244 0.00571
O2 -0.00419 -0.00226 -0.00829
O3 0.00068 -0.00049 -0.00035
O4 -0.01236 0.03184 -0.00073
O5 0.00487 -0.00192 -0.00874
O6 0.00829 0.00217 0.00994
O7 0.00001 -0.00057 0.00025
O8 -0.37895 -0.39878 -0.01676
O9 0.00042 -0.00177 -0.00047
O10 0.00007 -0.00063 0.00010
O11 0.00020 0.00013 0.00112
O12 0.03449 0.03306 0.00057
O13 0.00166 -0.00155 0.00234
O14 0.00382 -0.00069 -0.00118
O15 -0.00040 0.00049 -0.00081
O16 0.04372 0.10124 -0.00511
O17 -0.00102 0.00039 -0.00059
O18 -0.00157 0.00053 0.00064
O19 -0.00041 -0.00016 0.00004
O20 0.00718 0.00614 0.00000
O21 -0.00314 -0.00253 -0.00180
O22 -0.00469 -0.00758 0.00232
O23 -0.00041 0.00064 -0.00080
O24 -0.01041 0.00646 0.00001
O25 0.00151 0.00315 -0.00227
O26 0.00021 0.00305 0.00204
O27 0.00066 -0.00002 0.00142
O28 0.01608 -0.00406 -0.00149
O29 0.00095 0.00250 0.00464
O30 0.00065 -0.00077 -0.00573
O31 0.00019 0.00028 0.00015
O32 0.00714 0.00699 -0.00056
O33 0.00129 0.00362 0.00154
O34 0.00156 0.00554 -0.00088
O35 -0.00019 -0.00006 0.00027
O36 0.06319 -0.00997 0.00288
Mg1 0.00793 0.00514 -0.00348
Mg2 0.00771 0.00906 0.00244
Mg3 0.00341 0.01523 -0.00056
Mg4 0.00834 -0.00796 0.00814
Mg5 0.00825 -0.00770 -0.00770
Mg6 0.00615 0.00719 0.00157
Mg7 0.00005 0.00046 -0.00029
Mg8 -0.00802 0.00022 0.00463
Mg9 -0.01126 -0.01467 0.00482
Ga1 0.00240 0.00364 -0.00163
Ga2 -0.00312 -0.00291 0.00095
Ga3 0.00089 -0.00014 0.00051
Ga4 -0.01526 -0.00101 -0.00750
Ga5 -0.00132 -0.00295 0.00067
Ga6 0.00042 0.00242 -0.00352

O8 moved by -0.00750 -0.01299 0.00000; energy -62475.899007
B1 0.00023 -0.00057 0.00132
B2 -0.00359 -0.00968 -0.00263
B3 0.00727 0.00578 0.00089
B4 0.02053 -0.00216 -0.00115
B5 -0.00069 0.00070 -0.00061
B6 -0.00191 -0.00080 0.00115
B7 -0.00134 0.00112 0.00043
B8 0.00046 0.01436 -0.00068
B9 0.00050 -0.00021 0.00013
B10 0.00386 0.00556 0.00202
B11 -0.00064 -0.00785 -0.00491
B12 -0.27461 -0.24928 -0.01855
O1 0.00568 0.00266 -0.00572
O2 0.00438 0.00259 0.00792
O3 -0.00085 0.00045 0.00051
O4 0.01213 -0.03151 0.00083
O5 -0.00472 0.00202 0.00857
O6 -0.00840 -0.00230 -0.00977
O7 0.00019 0.00071 -0.00048
O8 0.41236 0.41788 0.02040
O9 -0.00019 0.00151 0.00001
O10 -0.00016 0.00060 -0.00015
O11 -0.00007 0.00017 -0.00088
O12 -0.03372 -0.03226 -0.00038
O13 -0.00174 0.00159 -0.00252
O14 -0.00371 0.00042 0.00116
O15 0.00055 -0.00027 0.00068
O16 -0.04547 -0.10465 0.00526
O17 0.00114 0.00011 0.00027
O18 0.00151 -0.00051 -0.00058
O19 0.00036 0.00017 0.00012
O20 -0.00701 -0.00628 0.00004
O21 0.00358 0.00228 0.00160
O22 0.00502 0.00744 -0.00282
O23 0.00032 -0.00089 0.00068
O24 0.01021 -0.00621 0.00004
O25 -0.00182 -0.00351 0.00188
O26 -0.00034 -0.00306 -0.00206
O27 -0.00077 0.00014 -0.00156
O28 -0.01605 0.00400 0.00164
O29 -0.00114 -0.00204 -0.00473
O30 -0.00055 0.00107 0.00576
O31 -0.00018 -0.00020 -0.00029
O32 -0.00712 -0.00709 0.00043
O33 -0.00082 -0.00374 -0.00209
O34 -0.00164 -0.00557 0.00093
O35 0.00009 0.00014 -0.00005
O36 -0.06398 0.01034 -0.00284
Mg1 -0.00772 -0.00348 0.00512
Mg2 -0.00753 -0.00759 -0.00393
Mg3 -0.00408 -0.01514 0.00035
Mg4 -0.00825 0.00783 -0.00807
Mg5 -0.00841 0.00766 0.00812
Mg6 -0.00641 -0.00703 -0.00157
Mg7 -0.00006 -0.00038 0.00007
Mg8 0.00821 0.00009 -0.00461
Mg9 0.01133 0.01436 -0.00472
Ga1 -0.00241 -0.00371 0.00163
Ga2 0.00311 0.00289 -0.00110
Ga3 -0.00077 0.00001 -0.00094
Ga4 0.01518 0.00115 0.00744
Ga5 0.00129 0.00280 -0.00062
Ga6 -0.00056 -0.00260 0.00351

O8 moved by 0.00560 0.00323 0.01354; energy -62475.901211
B1 -0.00053 -0.00239 -0.00211
B2 0.00921 0.00213 -0.00017
B3 -0.00860 -0.00671 -0.00012
B4 -0.00985 0.00131 0.00229
B5 0.00078 0.00249 -0.00234
B6 -0.00808 0.00635 0.00046
B7 0.00041 0.00068 -0.00014
B8 -0.00294 -0.00326 0.00018
B9 -0.00046 -0.00009 -0.00152
B10 -0.00072 -0.00342 -0.00044
B11 0.01199 0.01030 -0.00086
B12 0.14343 0.09886 0.08487
O1 -0.00597 0.00471 0.01224
O2 -0.00323 -0.01180 0.01588
O3 -0.00040 0.00147 0.00280
O4 -0.00292 0.00455 -0.00642
O5 -0.00400 -0.00271 0.00272
O6 0.01231 0.00583 0.01068
O7 -0.00038 0.00131 0.00373
O8 -0.26123 -0.13748 -0.15718
O9 -0.00253 0.00070 -0.00053
O10 0.00212 -0.00183 0.00049
O11 0.00133 0.00083 0.00345
O12 0.01494 0.01505 -0.00606
O13 0.00398 -0.00054 0.00117
O14 0.00305 -0.00021 -0.00154
O15 -0.00043 -0.00082 0.00312
O16 0.01100 0.03926 -0.02564
O17 0.00052 -0.00301 -0.00013
O18 -0.00059 0.00046 -0.00025
O19 -0.00095 -0.00137 0.00317
O20 0.00365 0.00206 -0.00124
O21 0.01049 -0.00682 0.01294
O22 -0.01607 0.00003 0.01833
O23 0.00029 -0.00186 0.00292
O24 -0.00121 -0.00072 -0.00355
O25 0.00025 -0.00012 0.00038
O26 0.00011 0.00207 0.00095
O27 0.00148 0.00072 0.00336
O28 0.01005 -0.00194 -0.00427
O29 0.00098 0.00275 0.00225
O30 -0.00428 -0.00343 -0.00401
O31 -0.00021 0.00003 0.00178
O32 0.00408 0.00360 -0.00160
O33 0.00046 0.00143 0.00044
O34 0.00096 0.00377 -0.00063
O35 -0.00088 -0.00016 0.00362
O36 0.04976 0.00178 -0.01913
Mg1 0.00561 -0.00164 0.01367
Mg2 0.00721 0.00019 0.01685
Mg3 0.03633 -0.01210 0.03308
Mg4 0.00409 0.00160 0.00658
Mg5 0.00258 -0.00573 0.00018
Mg6 0.00432 0.00358 0.00806
Mg7 0.00246 -0.00199 -0.00504
Mg8 -0.00500 -0.00009 0.00679
Mg9 -0.00388 -0.00674 0.00407
Ga1 -0.00413 0.00194 -0.01026
Ga2 -0.00012 0.00111 -0.00522
Ga3 0.00161 0.00060 -0.00520
Ga4 -0.00931 -0.00157 -0.00208
Ga5 -0.00013 -0.00038 -0.00434
Ga6 -0.00279 -0.00263 -0.01150

O8 moved by -0.00560 -0.00323 -0.01354; energy -62475.901227
B1 0.00037 0.00230 0.00238
B2 -0.00950 -0.00213 0.00067
B3 0.00871 0.00680 -0.00003
B4 0.00959 -0.00146 -0.00259
B5 -0.00084 -0.00248 0.00257
B6 0.00819 -0.00653 0.00026
B7 -0.00012 -0.00056 0.00006
B8 0.00292 0.00311 -0.00033
B9 0.00039 0.00005 0.00177
B10 0.00067 0.00308 0.00115
B11 -0.01179 -0.01036 0.00088
B12 -0.14951 -0.10333 -0.08276
O1 0.00608 -0.00472 -0.01255
O2 0.00331 0.01169 -0.01579
O3 0.00023 -0.00149 -0.00262
O4 0.00298 -0.00473 0.00651
O5 0.00420 0.00287 -0.00285
O6 -0.01215 -0.00577 -0.01034
O7 0.00058 -0.00115 -0.00392
O8 0.26469 0.14116 0.15119
O9 0.00281 -0.00097 0.00011
O10 -0.00216 0.00174 -0.00055
O11 -0.00121 -0.00053 -0.00321
O12 -0.01484 -0.01484 0.00613
O13 -0.00411 0.00055 -0.00128
O14 -0.00292 -0.00004 0.00147
O15 0.00057 0.00104 -0.00322
O16 -0.01095 -0.03906 0.02620
O17 -0.00042 0.00355 -0.00015
O18 0.00052 -0.00044 0.00027
O19 0.00090 0.00139 -0.00302
O20 -0.00358 -0.00210 0.00126
O21 -0.01038 0.00678 -0.01352
O22 0.01589 -0.00008 -0.01826
O23 -0.00035 0.00161 -0.00300
O24 0.00100 0.00087 0.00358
O25 -0.00052 -0.00024 -0.00072
O26 -0.00021 -0.00206 -0.00101
O27 -0.00159 -0.00062 -0.00348
O28 -0.00999 0.00196 0.00437
O29 -0.00119 -0.00231 -0.00224
O30 0.00428 0.00362 0.00393
O31 0.00021 0.00004 -0.00191
O32 -0.00397 -0.00370 0.00146
O33 0.00001 -0.00150 -0.00089
O34 -0.00104 -0.00372 0.00056
O35 0.00076 0.00022 -0.00339
O36 -0.04999 -0.00181 0.01974
Mg1 -0.00532 0.00368 -0.01161
Mg2 -0.00707 0.00020 -0.01711
Mg3 -0.03415 0.01052 -0.03210
Mg4 -0.00382 -0.00171 -0.00626
Mg5 -0.00254 0.00569 0.00001
Mg6 -0.00450 -0.00344 -0.00792
Mg7 -0.00243 0.00202 0.00479
Mg8 0.00511 0.00042 -0.00664
Mg9 0.00377 0.00637 -0.00374
Ga1 0.00402 -0.00199 0.01014
Ga2 0.00008 -0.00118 0.00500
Ga3 -0.00152 -0.00072 0.00470
Ga4 0.00909 0.00170 0.00183
Ga5 0.00011 0.00023 0.00444
Ga6 0.00273 0.00252 0.01152

O9 moved by 0.01500 0.00000 0.00000; energy -62475.899675
B1 -0.00012 -0.00739 0.00533
B2 0.23249 -0.09307 0.01703
B3 -0.00106 -0.00044 -0.00119
B4 0.00108 -0.00398 0.00213
B5 -0.00130 0.00626 -0.00048
B6 -0.01174 -0.00375 0.00037
B7 0.00192 -0.00004 -0.00075
B8 0.01433 0.00520 -0.00260
B9 -0.00534 -0.00578 -0.00203
B10 -0.01084 0.00844 0.00086
B11 0.00042 0.00005 0.00004
B12 -0.00661 0.00073 0.00229
O1 0.11048 -0.00732 0.01290
O2 -0.00012 -0.00059 -0.00111
O3 -0.00620 0.00486 -0.00268
O4 -0.00220 -0.00294 0.00041
O5 0.00577 -0.05471 0.00047
O6 0.00082 0.00031 -0.00009
O7 0.00672 -0.00108 -0.01247
O8 0.00211 -0.00092 -0.00352
O9 -0.47026 0.12897 -0.06086
O10 -0.00112 0.00036 0.00173
O11 0.00190 0.00225 -0.00063
O12 -0.00047 -0.00066 -0.00159
O13 0.01074 0.01690 -0.00295
O14 0.00060 0.00012 0.00159
O15 0.00052 -0.00168 -0.00058
O16 0.00307 0.00073 -0.00195
O17 0.00207 0.01393 -0.00078
O18 -0.00098 0.00009 0.00003
O19 0.00038 -0.00494 0.00509
O20 0.00065 0.00180 0.00020
O21 0.00788 -0.00404 -0.00084
O22 -0.00024 -0.00029 -0.00014
O23 0.00005 -0.00375 0.00150
O24 -0.00514 0.00345 -0.00647
O25 0.01441 -0.02139 0.00052
O26 -0.00027 -0.00035 0.00163
O27 0.00562 0.00188 0.00326
O28 -0.00386 0.00649 0.00411
O29 0.03300 -0.00371 -0.00716
O30 0.00062 0.00057 0.00142
O31 0.00086 0.00380 -0.00059
O32 0.00162 -0.00902 0.01873
O33 0.00739 -0.00552 -0.00136
O34 0.00061 0.00009 0.00032
O35 0.00433 0.00550 0.00942
O36 0.00380 0.00059 0.00160
Mg1 -0.00006 0.00128 0.00058
Mg2 -0.00433 0.00939 0.00358
Mg3 0.00235 0.00062 0.00213
Mg4 -0.00017 -0.00044 0.00041
Mg5 -0.00469 -0.01173 0.00734
Mg6 -0.00009 -0.00047 -0.00076
Mg7 0.00237 0.00108 -0.00387
Mg8 -0.00050 -0.00194 -0.00364
Mg9 -0.00376 0.00112 -0.00181
Ga1 -0.00467 0.00302 0.00023
Ga2 0.01294 0.00422 -0.00395
Ga3 0.02645 0.00202 0.00499
Ga4 0.05323 0.01463 0.02527
Ga5 -0.00070 -0.00174 -0.00117
Ga6 -0.02675 0.00291 -0.00960

O9 moved by -0.01500 0.00000 0.00000; energy -62475.899574
B1 0.00003 0.00735 -0.00494
B2 -0.25496 0.10990 -0.01787
B3 0.00125 0.00061 0.00101
B4 -0.00138 0.00388 -0.00247
B5 0.00129 -0.00632 0.00072
B6 0.01186 0.00338 0.00037
B7 -0.00163 0.00016 0.00064
B8 -0.01426 -0.00545 0.00261
B9 0.00507 0.00570 0.00236
B10 0.01093 -0.00851 -0.00013
B11 -0.00028 -0.00014 -0.00006
B12 0.00701 -0.00043 -0.00262
O1 -0.11398 0.00769 -0.01330
O2 0.00022 0.00074 0.00091
O3 0.00593 -0.00499 0.00294
O4 0.00219 0.00303 -0.00032
O5 -0.00515 0.05520 -0.00071
O6 -0.00091 -0.00037 0.00021
O7 -0.00661 0.00115 0.01221
O8 -0.00215 0.00084 0.00373
O9 0.48990 -0.14893 0.05800
O10 0.00106 -0.00043 -0.00179
O11 -0.00183 -0.00196 0.00083
O12 0.00054 0.00074 0.00180
O13 -0.01076 -0.01652 0.00277
O14 -0.00050 -0.00038 -0.00163
O15 -0.00041 0.00195 0.00048
O16 -0.00333 -0.00067 0.00211
O17 -0.00184 -0.01313 0.00044
O18 0.00091 -0.00007 0.00000
O19 -0.00041 0.00502 -0.00501
O20 -0.00055 -0.00186 -0.00017
O21 -0.00766 0.00402 0.00054
O22 0.00034 0.00017 -0.00002
O23 -0.00013 0.00353 -0.00162
O24 0.00506 -0.00331 0.00640
O25 -0.01481 0.02072 -0.00095
O26 0.00017 0.00033 -0.00167
O27 -0.00569 -0.00186 -0.00353
O28 0.00388 -0.00650 -0.00397
O29 -0.03252 0.00390 0.00702
O30 -0.00058 -0.00036 -0.00145
O31 -0.00082 -0.00371 0.00045
O32 -0.00160 0.00877 -0.01860
O33 -0.00693 0.00537 0.00088
O34 -0.00070 -0.00008 -0.00036
O35 -0.00417 -0.00540 -0.00910
O36 -0.00393 -0.00074 -0.00157
Mg1 0.00002 -0.00122 -0.00045
Mg2 0.00432 -0.00954 -0.00355
Mg3 -0.00267 -0.00071 -0.00211
Mg4 0.00041 0.00034 -0.00019
Mg5 0.00461 0.01184 -0.00712
Mg6 -0.00002 0.00058 0.00080
Mg7 -0.00238 -0.00099 0.00362
Mg8 0.00064 0.00224 0.00370
Mg9 0.00369 -0.00146 0.00202
Ga1 0.00464 -0.00313 -0.00029
Ga2 -0.01303 -0.00426 0.00384
Ga3 -0.02622 -0.00231 -0.00556
Ga4 -0.04861 -0.01179 -0.02146
Ga5 0.00068 0.00157 0.00125
Ga6 0.02680 -0.00322 0.00984

O9 moved by 0.00750 0.01299 0.00000; energy -62475.901361
B1 -0.00541 0.00634 0.00304
B2 0.03885 0.08325 0.01552
B3 -0.00013 -0.00023 -0.00123
B4 -0.00052 -0.00985 -0.00096
B5 0.00312 -0.00055 0.00137
B6 -0.01153 -0.01602 0.00040
B7 0.00091 -0.00057 0.00063
B8 0.00732 -0.00033 0.00474
B9 -0.00936 -0.00699 0.00012
B10 0.00721 0.00772 0.00073
B11 0.00050 0.00030 -0.00137
B12 -0.00203 0.00197 0.00086
O1 0.05231 -0.02110 0.00501
O2 -0.00013 -0.00014 0.00000
O3 0.00209 0.00191 -0.01231
O4 -0.00165 0.00034 -0.00099
O5 -0.04413 0.04316 -0.00373
O6 -0.00038 -0.00041 0.00188
O7 -0.00246 -0.00387 0.00194
O8 -0.00054 -0.00121 -0.00010
O9 -0.12245 -0.21629 -0.06847
O10 -0.00042 -0.00019 0.00055
O11 0.00173 -0.00046 -0.00035
O12 -0.00222 0.00298 0.00122
O13 0.02323 0.02471 -0.00327
O14 0.00085 -0.00006 0.00216
O15 -0.00128 0.00232 0.00168
O16 0.00129 -0.00036 -0.00054
O17 0.01025 0.03376 -0.00140
O18 -0.00047 0.00050 -0.00096
O19 -0.00152 -0.00194 0.00030
O20 0.00267 0.00384 0.00023
O21 0.00243 0.00095 -0.00059
O22 -0.00016 -0.00070 0.00077
O23 -0.00156 0.00141 -0.00146
O24 0.00101 0.00147 -0.00966
O25 -0.01369 0.00614 -0.00228
O26 -0.00003 0.00048 0.00009
O27 0.00452 0.00021 0.00086
O28 -0.00125 0.00984 0.01243
O29 0.00956 -0.00487 -0.00292
O30 0.00010 0.00044 0.00139
O31 0.00223 0.00520 -0.00070
O32 -0.00244 -0.00540 0.00201
O33 -0.00113 0.00149 -0.00064
O34 0.00011 0.00055 0.00062
O35 0.01283 0.00532 0.01360
O36 0.00248 -0.00060 0.00124
Mg1 0.00101 0.00024 -0.00049
Mg2 0.00518 -0.00345 -0.00117
Mg3 0.00234 0.00321 -0.00143
Mg4 -0.00100 -0.00116 0.00035
Mg5 -0.00741 -0.00491 0.00512
Mg6 -0.00130 -0.00100 -0.00071
Mg7 0.00185 0.00367 -0.00153
Mg8 -0.00138 0.00130 -0.00320
Mg9 -0.00065 -0.00091 -0.00079
Ga1 -0.00057 -0.00114 -0.00182
Ga2 -0.00243 -0.01205 0.00922
Ga3 0.01336 0.02385 0.01216
Ga4 0.03998 0.03731 0.02769
Ga5 -0.00102 -0.00265 -0.00139
Ga6 -0.00865 0.00329 -0.00353

O9 moved by -0.00750 -0.01299 0.00000; energy -62475.901366
B1 0.00528 -0.00644 -0.00273
B2 -0.03709 -0.08486 -0.01483
B3 0.00033 0.00040 0.00102
B4 0.00028 0.00967 0.00067
B5 -0.00321 0.00060 -0.00114
B6 0.01139 0.01598 0.00034
B7 -0.00063 0.00068 -0.00073
B8 -0.00735 0.00011 -0.00492
B9 0.00934 0.00692 0.00012
B10 -0.00733 -0.00803 0.00000
B11 -0.00037 -0.00038 0.00138
B12 0.00236 -0.00163 -0.00110
O1 -0.05247 0.02165 -0.00503
O2 0.00023 0.00028 -0.00021
O3 -0.00236 -0.00192 0.01237
O4 0.00166 -0.00026 0.00111
O5 0.04360 -0.04284 0.00344
O6 0.00029 0.00035 -0.00175
O7 0.00269 0.00405 -0.00218
O8 0.00051 0.00111 0.00025
O9 0.11699 0.21848 0.06727
O10 0.00036 0.00014 -0.00059
O11 -0.00161 0.00075 0.00057
O12 0.00226 -0.00289 -0.00105
O13 -0.02293 -0.02411 0.00307
O14 -0.00076 -0.00019 -0.00219
O15 0.00144 -0.00211 -0.00180
O16 -0.00153 0.00046 0.00062
O17 -0.01041 -0.03395 0.00110
O18 0.00040 -0.00048 0.00101
O19 0.00148 0.00192 -0.00013
O20 -0.00259 -0.00388 -0.00019
O21 -0.00203 -0.00121 0.00026
O22 0.00026 0.00058 -0.00095
O23 0.00150 -0.00168 0.00139
O24 -0.00121 -0.00130 0.00981
O25 0.01355 -0.00662 0.00193
O26 -0.00006 -0.00050 -0.00014
O27 -0.00465 -0.00007 -0.00097
O28 0.00121 -0.00968 -0.01206
O29 -0.00961 0.00527 0.00286
O30 -0.00006 -0.00023 -0.00145
O31 -0.00224 -0.00512 0.00055
O32 0.00253 0.00528 -0.00208
O33 0.00159 -0.00157 0.00017
O34 -0.00019 -0.00053 -0.00066
O35 -0.01310 -0.00523 -0.01361
O36 -0.00256 0.00043 -0.00121
Mg1 -0.00105 -0.00016 0.00064
Mg2 -0.00530 0.00345 0.00124
Mg3 -0.00262 -0.00332 0.00149
Mg4 0.00127 0.00106 -0.00013
Mg5 0.00751 0.00477 -0.00484
Mg6 0.00118 0.00113 0.00074
Mg7 -0.00183 -0.00364 0.00125
Mg8 0.00151 -0.00099 0.00327
Mg9 0.00056 0.00057 0.00102
Ga1 0.00049 0.00105 0.00176
Ga2 0.00261 0.01205 -0.00942
Ga3 -0.01261 -0.02644 -0.01492
Ga4 -0.03625 -0.03614 -0.02474
Ga5 0.00099 0.00252 0.00150
Ga6 0.00839 -0.00333 0.00345

O9 moved by 0.00560 0.00323 0.01354; energy -62475.901378
B1 0.00669 0.00375 0.00111
B2 0.08669 0.00007 0.08082
B3 0.00059 -0.00026 -0.00272
B4 0.00149 -0.01402 0.00190
B5 0.00141 0.00079 0.00050
B6 -0.00824 -0.00831 0.00043
B7 0.00026 0.00122 -0.00348
B8 0.00712 0.01246 -0.00217
B9 -0.01407 -0.00895 0.00123
B10 0.00151 0.00729 0.00232
B11 0.00024 -0.00099 -0.00275
B12 -0.00340 0.00106 0.00131
O1 0.04780 -0.00777 -0.01338
O2 -0.00050 0.00105 0.00259
O3 -0.00522 -0.00965 0.00971
O4 -0.00096 -0.00558 -0.00028
O5 -0.00966 0.00047 -0.02245
O6 -0.00120 -0.00053 0.00426
O7 -0.00977 0.00098 0.00903
O8 -0.00002 -0.00058 -0.00103
O9 -0.20652 -0.05917 -0.17407
O10 -0.00088 0.00009 0.00431
O11 -0.00291 -0.00157 -0.00071
O12 -0.00293 0.00266 -0.00014
O13 0.01189 0.01537 -0.00702
O14 0.00093 0.00025 0.00418
O15 -0.00070 0.00187 0.00129
O16 0.00103 0.00049 -0.00071
O17 0.00531 0.01782 -0.00555
O18 0.00030 -0.00090 0.00317
O19 -0.00010 -0.00191 0.00078
O20 0.00181 0.00375 -0.00011
O21 0.00319 -0.00074 -0.00172
O22 0.00006 -0.00033 0.00309
O23 -0.00052 -0.00010 -0.00018
O24 -0.00813 -0.00508 0.00806
O25 -0.00377 -0.00234 -0.00685
O26 0.00004 -0.00096 0.00463
O27 0.00583 -0.00034 0.00054
O28 -0.00203 0.01919 0.01638
O29 0.01322 -0.00346 -0.00780
O30 0.00098 0.00108 0.00362
O31 0.00209 0.00507 -0.00058
O32 0.00785 -0.01270 0.02181
O33 0.00094 -0.00141 -0.00191
O34 -0.00022 0.00022 0.00218
O35 0.02038 0.01065 0.01836
O36 0.00386 0.00047 0.00102
Mg1 0.00048 0.00134 -0.00325
Mg2 0.00030 0.00129 0.00386
Mg3 0.00483 -0.00083 -0.00598
Mg4 0.00192 -0.00034 -0.00358
Mg5 -0.00037 -0.00370 0.00857
Mg6 -0.00105 0.00048 -0.00299
Mg7 -0.00146 0.00357 -0.00736
Mg8 -0.00272 -0.00148 -0.00793
Mg9 -0.00417 0.00093 -0.00387
Ga1 0.00242 -0.00347 -0.00687
Ga2 0.00138 0.00166 0.00855
Ga3 0.01363 0.01301 0.02745
Ga4 0.04253 0.02697 0.04554
Ga5 0.00007 -0.00153 -0.00526
Ga6 -0.00948 0.00166 0.00002

O9 moved by -0.00560 -0.00323 -0.01354; energy -62475.901412
B1 -0.00685 -0.00385 -0.00085
B2 -0.08629 -0.00017 -0.07915
B3 -0.00038 0.00041 0.00250
B4 -0.00173 0.01370 -0.00213
B5 -0.00148 -0.00076 -0.00030
B6 0.00827 0.00813 0.00032
B7 0.00004 -0.00110 0.00336
B8 -0.00704 -0.01254 0.00205
B9 0.01415 0.00896 -0.00106
B10 -0.00152 -0.00755 -0.00159
B11 -0.00012 0.00091 0.00276
B12 0.00375 -0.00073 -0.00154
O1 -0.04776 0.00793 0.01391
O2 0.00060 -0.00091 -0.00278
O3 0.00512 0.00981 -0.00963
O4 0.00096 0.00560 0.00036
O5 0.01029 -0.00096 0.02219
O6 0.00111 0.00048 -0.00412
O7 0.01009 -0.00084 -0.00932
O8 -0.00002 0.00048 0.00117
O9 0.19902 0.05956 0.17032
O10 0.00081 -0.00015 -0.00432
O11 0.00305 0.00187 0.00096
O12 0.00294 -0.00254 0.00029
O13 -0.01196 -0.01516 0.00676
O14 -0.00084 -0.00048 -0.00420
O15 0.00087 -0.00164 -0.00136
O16 -0.00127 -0.00040 0.00078
O17 -0.00522 -0.01727 0.00533
O18 -0.00037 0.00092 -0.00311
O19 0.00005 0.00191 -0.00057
O20 -0.00170 -0.00375 0.00011
O21 -0.00284 0.00055 0.00139
O22 0.00005 0.00021 -0.00327
O23 0.00045 -0.00017 0.00013
O24 0.00783 0.00511 -0.00796
O25 0.00338 0.00199 0.00643
O26 -0.00012 0.00093 -0.00465
O27 -0.00600 0.00049 -0.00063
O28 0.00201 -0.01867 -0.01575
O29 -0.01325 0.00385 0.00769
O30 -0.00092 -0.00088 -0.00366
O31 -0.00212 -0.00505 0.00048
O32 -0.00751 0.01226 -0.02136
O33 -0.00051 0.00132 0.00143
O34 0.00013 -0.00019 -0.00221
O35 -0.02099 -0.01084 -0.01872
O36 -0.00394 -0.00062 -0.00104
Mg1 -0.00051 -0.00126 0.00340
Mg2 -0.00038 -0.00133 -0.00370
Mg3 -0.00507 0.00072 0.00599
Mg4 -0.00164 0.00024 0.00379
Mg5 0.00035 0.00360 -0.00819
Mg6 0.00092 -0.00035 0.00303
Mg7 0.00149 -0.00358 0.00712
Mg8 0.00283 0.00178 0.00795
Mg9 0.00404 -0.00127 0.00409
Ga1 -0.00249 0.00340 0.00677
Ga2 -0.00128 -0.00164 -0.00889
Ga3 -0.01309 -0.01620 -0.02978
Ga4 -0.03648 -0.02390 -0.04223
Ga5 -0.00013 0.00141 0.00531
Ga6 0.00927 -0.00177 -0.00016

O10 moved by 0.01500 0.00000 0.00000; energy -62475.901475
B1 0.00078 0.00368 -0.00072
B2 0.00076 -0.00077 -0.00009
B3 0.00840 0.00304 -0.00021
B4 -0.00120 -0.00111 -0.00040
B5 -0.00825 -0.00326 0.00029
B6 -0.00090 -0.00005 0.00011
B7 0.09065 -0.00808 -0.00689
B8 0.01291 0.00195 0.00189
B9 0.00098 -0.00786 -0.00333
B10 0.00000 0.00085 0.00155
B11 -0.01941 0.00219 0.00067
B12 -0.00361 0.00046 -0.00083
O1 -0.00014 0.00027 0.00005
O2 0.04843 -0.01182 -0.00009
O3 -0.00155 -0.00086 0.00062
O4 -0.00308 -0.00071 -0.00030
O5 -0.00027 0.00093 -0.00099
O6 -0.00129 -0.01718 0.00160
O7 0.00095 -0.00259 -0.00193
O8 0.00187 -0.00100 0.00189
O9 -0.00096 0.00004 -0.00075
O10 -0.23323 0.01608 0.03904
O11 0.00095 -0.00206 0.00176
O12 0.00123 -0.00120 -0.00039
O13 0.00008 -0.00015 0.00030
O14 -0.00027 0.00681 0.00026
O15 0.00433 -0.00019 -0.00015
O16 0.00238 0.00022 0.00077
O17 0.00062 0.00072 0.00070
O18 -0.00418 0.04657 0.00304
O19 0.00186 0.00296 -0.00025
O20 0.00131 0.00127 0.00032
O21 0.00085 -0.00021 -0.00046
O22 0.00303 -0.00124 0.00004
O23 0.00670 0.00728 -0.01341
O24 -0.00393 0.00501 0.01039
O25 -0.00004 -0.00093 -0.00185
O26 0.02556 -0.06316 -0.00058
O27 -0.00428 0.00086 -0.00103
O28 -0.00173 0.00167 -0.00042
O29 0.00043 -0.00018 -0.00081
O30 0.02270 0.00550 0.00057
O31 0.00250 0.00052 0.01192
O32 -0.00035 -0.00312 -0.01321
O33 -0.00044 -0.00024 -0.00048
O34 0.00237 -0.00233 -0.00001
O35 0.00074 0.00166 0.00049
O36 0.00269 0.00061 -0.00096
Mg1 0.00008 0.00791 0.00210
Mg2 -0.00015 0.00081 0.00062
Mg3 0.01076 0.00288 -0.00232
Mg4 -0.00768 -0.00650 -0.00472
Mg5 -0.00087 -0.00068 -0.00089
Mg6 -0.00089 -0.00277 -0.00264
Mg7 -0.00039 -0.00294 0.00180
Mg8 0.04158 0.01646 -0.02042
Mg9 -0.00722 0.00093 0.00460
Ga1 0.01809 0.00409 -0.00269
Ga2 0.00653 0.00025 0.00030
Ga3 -0.00174 0.00031 0.00088
Ga4 -0.00005 -0.00244 0.00313
Ga5 -0.01290 0.00117 -0.00835
Ga6 -0.00204 -0.00033 0.00077

O10 moved by -0.01500 0.00000 0.00000; energy -62475.901478
B1 -0.00094 -0.00381 0.00100
B2 -0.00103 0.00079 0.00066
B3 -0.00829 -0.00293 0.00002
B4 0.00091 0.00096 0.00010
B5 0.00816 0.00330 -0.00005
B6 0.00095 -0.00010 0.00063
B7 -0.09068 0.01050 0.00683
B8 -0.01291 -0.00215 -0.00209
B9 -0.00102 0.00785 0.00357
B10 -0.00005 -0.00119 -0.00083
B11 0.01959 -0.00244 -0.00068
B12 0.00399 -0.00014 0.00061
O1 0.00016 -0.00016 -0.00018
O2 -0.04976 0.01227 -0.00013
O3 0.00137 0.00086 -0.00047
O4 0.00307 0.00080 0.00044
O5 0.00046 -0.00078 0.00083
O6 0.00116 0.01742 -0.00151
O7 -0.00073 0.00275 0.00173
O8 -0.00192 0.00092 -0.00174
O9 0.00122 -0.00031 0.00030
O10 0.23283 -0.02122 -0.03789
O11 -0.00083 0.00237 -0.00152
O12 -0.00117 0.00130 0.00058
O13 -0.00018 0.00018 -0.00044
O14 0.00040 -0.00702 -0.00030
O15 -0.00418 0.00038 0.00007
O16 -0.00263 -0.00016 -0.00071
O17 -0.00052 -0.00020 -0.00099
O18 0.00452 -0.04661 -0.00307
O19 -0.00189 -0.00295 0.00036
O20 -0.00119 -0.00131 -0.00028
O21 -0.00056 0.00003 0.00013
O22 -0.00299 0.00127 -0.00022
O23 -0.00674 -0.00763 0.01346
O24 0.00387 -0.00492 -0.01032
O25 -0.00024 0.00057 0.00149
O26 -0.02558 0.06212 0.00061
O27 0.00419 -0.00075 0.00091
O28 0.00178 -0.00162 0.00053
O29 -0.00063 0.00063 0.00078
O30 -0.02244 -0.00530 -0.00062
O31 -0.00253 -0.00052 -0.01196
O32 0.00042 0.00298 0.01297
O33 0.00091 0.00016 0.00000
O34 -0.00244 0.00235 -0.00003
O35 -0.00088 -0.00159 -0.00026
O36 -0.00277 -0.00075 0.00097
Mg1 -0.00010 -0.00794 -0.00196
Mg2 0.00013 -0.00090 -0.00059
Mg3 -0.01139 -0.00258 0.00182
Mg4 0.00789 0.00657 0.00496
Mg5 0.00087 0.00066 0.00115
Mg6 0.00077 0.00278 0.00263
Mg7 0.00042 0.00287 -0.00198
Mg8 -0.03907 -0.01412 0.01843
Mg9 0.00717 -0.00121 -0.00436
Ga1 -0.01892 -0.00313 0.00396
Ga2 -0.00658 -0.00032 -0.00045
Ga3 0.00184 -0.00043 -0.00136
Ga4 -0.00014 0.00258 -0.00325
Ga5 0.01295 -0.00122 0.00843
Ga6 0.00197 0.00019 -0.00076

O10 moved by 0.00750 0.01299 0.00000; energy -62475.899875
B1 0.00345 -0.00354 0.00040
B2 -0.00057 -0.00059 0.00076
B3 -0.00598 -0.01538 -0.00083
B4 -0.00086 -0.00887 0.00046
B5 -0.00542 -0.00162 0.00195
B6 -0.00094 -0.00072 0.00011
B7 0.03279 0.25150 -0.00846
B8 0.00755 0.00477 -0.00363
B9 -0.00789 0.00501 -0.00465
B10 0.00106 0.00098 0.00022
B11 -0.00481 -0.00545 0.00030
B12 -0.00125 0.00147 -0.00061
O1 0.00130 0.00074 0.00124
O2 0.01182 -0.00788 -0.00127
O3 -0.00280 0.00156 -0.00347
O4 -0.00259 -0.00042 0.00507
O5 0.00002 0.00073 -0.00155
O6 -0.01336 0.03411 -0.00150
O7 -0.00155 0.00095 0.00071
O8 -0.00114 0.00004 0.00001
O9 -0.00007 -0.00041 -0.00043
O10 -0.10403 -0.45209 0.03420
O11 -0.00214 0.00236 -0.00087
O12 -0.00220 0.00313 -0.00010
O13 0.00045 0.00049 -0.00106
O14 0.01103 0.01911 -0.00051
O15 0.00242 -0.00072 0.00028
O16 0.00118 -0.00100 0.00030
O17 0.00044 0.00056 0.00083
O18 0.03787 0.09786 0.00451
O19 0.00273 0.00333 -0.00216
O20 0.00410 0.00425 0.00162
O21 0.00052 0.00021 -0.00042
O22 -0.00026 0.00738 -0.00025
O23 0.00504 -0.00040 -0.00907
O24 0.00033 -0.00152 0.01007
O25 -0.00063 -0.00106 -0.00066
O26 -0.04123 0.02120 0.00090
O27 0.00383 0.00709 0.01437
O28 0.00065 0.00803 -0.00903
O29 -0.00085 0.00004 0.00070
O30 0.00914 -0.00107 0.00058
O31 0.00054 -0.00669 0.00158
O32 -0.00189 -0.00695 -0.00297
O33 -0.00026 -0.00080 0.00002
O34 -0.00013 0.00835 0.00033
O35 0.00313 0.00025 0.00070
O36 0.00265 0.00020 -0.00091
Mg1 0.00779 -0.00812 -0.00130
Mg2 0.00127 -0.00089 -0.00028
Mg3 0.01342 0.00996 0.00681
Mg4 -0.01388 0.00206 -0.00651
Mg5 -0.00179 -0.00028 -0.00166
Mg6 -0.00510 -0.01137 -0.00738
Mg7 -0.00479 -0.01169 0.00743
Mg8 0.03238 0.03002 -0.01987
Mg9 0.00285 0.00264 -0.00255
Ga1 0.02014 0.01561 -0.01081
Ga2 0.00267 0.00149 0.00350
Ga3 -0.00083 0.00126 -0.00083
Ga4 -0.00147 0.00178 0.00298
Ga5 0.00613 0.00512 0.00459
Ga6 0.00003 -0.00611 -0.00196

O10 moved by -0.00750 -0.01299 0.00000; energy -62475.899785
B1 -0.00365 0.00352 -0.00013
B2 0.00030 0.00062 -0.00019
B3 0.00640 0.01553 0.00063
B4 0.00062 0.00875 -0.00076
B5 0.00526 0.00152 -0.00178
B6 0.00099 0.00056 0.00065
B7 -0.02757 -0.27666 0.00926
B8 -0.00758 -0.00512 0.00356
B9 0.00788 -0.00502 0.00484
B10 -0.00110 -0.00131 0.00051
B11 0.00476 0.00557 -0.00029
B12 0.00158 -0.00112 0.00036
O1 -0.00129 -0.00063 -0.00136
O2 -0.01129 0.00802 0.00111
O3 0.00267 -0.00159 0.00369
O4 0.00262 0.00057 -0.00504
O5 0.00017 -0.00057 0.00138
O6 0.01286 -0.03384 0.00165
O7 0.00178 -0.00085 -0.00093
O8 0.00111 -0.00016 0.00018
O9 0.00034 0.00014 -0.00002
O10 0.09638 0.47740 -0.03286
O11 0.00228 -0.00208 0.00114
O12 0.00225 -0.00304 0.00029
O13 -0.00054 -0.00046 0.00091
O14 -0.01095 -0.01912 0.00045
O15 -0.00225 0.00095 -0.00039
O16 -0.00142 0.00109 -0.00019
O17 -0.00034 -0.00004 -0.00114
O18 -0.03921 -0.10132 -0.00457
O19 -0.00280 -0.00326 0.00237
O20 -0.00406 -0.00430 -0.00165
O21 -0.00023 -0.00039 0.00010
O22 0.00044 -0.00766 0.00009
O23 -0.00499 0.00036 0.00889
O24 -0.00047 0.00179 -0.00996
O25 0.00035 0.00070 0.00029
O26 0.04165 -0.02098 -0.00088
O27 -0.00402 -0.00697 -0.01440
O28 -0.00062 -0.00797 0.00907
O29 0.00065 0.00039 -0.00072
O30 -0.00895 0.00125 -0.00064
O31 -0.00064 0.00677 -0.00178
O32 0.00194 0.00692 0.00294
O33 0.00072 0.00072 -0.00051
O34 0.00000 -0.00831 -0.00037
O35 -0.00328 -0.00021 -0.00046
O36 -0.00270 -0.00037 0.00092
Mg1 -0.00789 0.00826 0.00145
Mg2 -0.00129 0.00082 0.00033
Mg3 -0.01368 -0.00990 -0.00691
Mg4 0.01425 -0.00236 0.00681
Mg5 0.00180 0.00023 0.00194
Mg6 0.00495 0.01161 0.00758
Mg7 0.00480 0.01185 -0.00784
Mg8 -0.02892 -0.02801 0.01754
Mg9 -0.00293 -0.00302 0.00281
Ga1 -0.02030 -0.01537 0.01098
Ga2 -0.00266 -0.00162 -0.00366
Ga3 0.00090 -0.00137 0.00038
Ga4 0.00127 -0.00161 -0.00311
Ga5 -0.00620 -0.00533 -0.00458
Ga6 -0.00010 0.00601 0.00197

O10 moved by 0.00560 0.00323 0.01354; energy -62475.902122
B1 0.00062 -0.00065 0.00006
B2 -0.00234 0.00130 -0.00152
B3 -0.00097 -0.00277 0.00192
B4 -0.00206 0.00381 0.00028
B5 0.00761 0.00398 0.00256
B6 -0.00023 -0.00021 -0.00142
B7 0.02618 0.05382 0.07341
B8 0.00792 -0.01051 -0.00345
B9 -0.00995 -0.00400 -0.00368
B10 0.00219 -0.00128 -0.00205
B11 -0.00407 -0.00205 -0.00001
B12 -0.00059 0.00018 -0.00072
O1 0.00250 0.00010 0.00377
O2 0.01204 -0.00480 -0.00858
O3 -0.00071 -0.00106 -0.00097
O4 -0.00216 0.00502 -0.00015
O5 0.00018 -0.00125 0.00212
O6 -0.00252 0.00495 -0.00842
O7 -0.00123 0.00073 0.00009
O8 0.00116 -0.00071 0.00074
O9 0.00141 -0.00048 0.00332
O10 -0.04722 -0.09792 -0.12000
O11 -0.00081 0.00043 -0.00059
O12 0.00082 -0.00049 -0.00071
O13 0.00001 -0.00132 0.00267
O14 0.00330 0.00536 -0.00389
O15 -0.00131 0.00037 -0.00051
O16 0.00136 -0.00032 -0.00003
O17 0.00048 0.00120 0.00395
O18 0.00823 0.03721 -0.02052
O19 -0.00052 -0.00168 -0.00072
O20 0.00153 0.00063 0.00011
O21 0.00009 0.00038 0.00145
O22 0.00043 0.00240 -0.00150
O23 -0.01282 -0.00915 0.01029
O24 0.00657 0.01072 0.02228
O25 -0.00114 0.00028 0.00259
O26 -0.00748 -0.00654 -0.02238
O27 0.00393 0.01284 0.01600
O28 -0.00072 -0.00664 0.00385
O29 -0.00229 0.00082 0.00345
O30 0.00618 0.00123 -0.00351
O31 0.01070 -0.00433 0.01571
O32 -0.00852 0.00229 0.01189
O33 -0.00066 0.00076 0.00313
O34 0.00064 0.00166 -0.00139
O35 0.00527 0.00229 0.00052
O36 -0.00063 -0.00064 0.00025
Mg1 0.00255 -0.00072 0.00238
Mg2 0.00083 -0.00054 -0.00352
Mg3 -0.00258 0.01043 0.00713
Mg4 -0.00977 -0.00332 0.00220
Mg5 -0.00406 -0.00116 -0.00618
Mg6 -0.00140 -0.00379 0.00004
Mg7 -0.00198 -0.00385 0.00576
Mg8 0.00326 0.00240 0.01428
Mg9 0.00264 -0.00153 0.00334
Ga1 0.01101 -0.00117 0.01746
Ga2 0.00037 0.00519 -0.00836
Ga3 -0.00090 -0.00087 -0.00533
Ga4 0.00247 0.00335 -0.00810
Ga5 -0.00423 0.00543 0.00609
Ga6 0.00143 -0.00582 -0.00699

O10 moved by -0.00560 -0.00323 -0.01354; energy -62475.902128
B1 -0.00080 0.00055 0.00025
B2 0.00205 -0.00130 0.00211
B3 0.00122 0.00293 -0.00210
B4 0.00181 -0.00398 -0.00061
B5 -0.00766 -0.00397 -0.00230
B6 0.00026 0.00009 0.00215
B7 -0.02600 -0.05139 -0.07292
B8 -0.00813 0.01042 0.00330
B9 0.00981 0.00395 0.00395
B10 -0.00222 0.00094 0.00277
B11 0.00421 0.00200 0.00005
B12 0.00098 0.00015 0.00045
O1 -0.00247 0.00003 -0.00390
O2 -0.01193 0.00493 0.00847
O3 0.00055 0.00103 0.00109
O4 0.00220 -0.00499 0.00033
O5 0.00001 0.00142 -0.00228
O6 0.00243 -0.00506 0.00850
O7 0.00145 -0.00058 -0.00033
O8 -0.00123 0.00063 -0.00055
O9 -0.00113 0.00022 -0.00379
O10 0.04928 0.09401 0.11897
O11 0.00092 -0.00012 0.00078
O12 -0.00078 0.00059 0.00095
O13 -0.00011 0.00132 -0.00280
O14 -0.00319 -0.00558 0.00383
O15 0.00145 -0.00015 0.00036
O16 -0.00164 0.00040 0.00016
O17 -0.00037 -0.00070 -0.00426
O18 -0.00824 -0.03722 0.02103
O19 0.00047 0.00171 0.00083
O20 -0.00145 -0.00069 -0.00005
O21 0.00021 -0.00057 -0.00178
O22 -0.00033 -0.00248 0.00133
O23 0.01260 0.00880 -0.01029
O24 -0.00700 -0.01092 -0.02294
O25 0.00085 -0.00064 -0.00297
O26 0.00708 0.00720 0.02237
O27 -0.00396 -0.01239 -0.01575
O28 0.00077 0.00675 -0.00373
O29 0.00208 -0.00037 -0.00347
O30 -0.00615 -0.00106 0.00342
O31 -0.01038 0.00423 -0.01538
O32 0.00885 -0.00243 -0.01222
O33 0.00112 -0.00084 -0.00359
O34 -0.00076 -0.00165 0.00135
O35 -0.00535 -0.00222 -0.00034
O36 0.00055 0.00050 -0.00018
Mg1 -0.00260 0.00071 -0.00235
Mg2 -0.00085 0.00047 0.00353
Mg3 0.00152 -0.00994 -0.00815
Mg4 0.01009 0.00329 -0.00208
Mg5 0.00414 0.00116 0.00646
Mg6 0.00127 0.00390 -0.00009
Mg7 0.00198 0.00385 -0.00590
Mg8 -0.00348 -0.00224 -0.01406
Mg9 -0.00268 0.00120 -0.00322
Ga1 -0.01196 0.00169 -0.01671
Ga2 -0.00038 -0.00521 0.00817
Ga3 0.00096 0.00075 0.00491
Ga4 -0.00268 -0.00326 0.00796
Ga5 0.00425 -0.00551 -0.00579
Ga6 -0.00147 0.00560 0.00699

O11 moved by 0.01500 0.00000 0.00000; energy -62475.899499
B1 0.27627 0.09059 0.00188
B2 -0.00796 -0.00243 0.00267
B3 -0.00119 0.00948 0.00796
B4 -0.00002 0.00136 0.00115
B5 -0.00957 -0.01459 0.00042
B6 0.01655 -0.00443 -0.00154
B7 -0.00410 0.00474 -0.00332
B8 -0.00017 -0.00064 -0.00029
B9 -0.00969 0.00538 -0.00057
B10 0.00081 0.00325 0.00260
B11 -0.00163 -0.00450 -0.00123
B12 0.00012 0.00014 -0.00174
O1 0.00459 -0.00012 0.00171
O2 0.00054 0.00249 0.00203
O3 0.11007 -0.00446 -0.00400
O4 0.00023 0.00098 0.00178
O5 0.00564 -0.00007 -0.00404
O6 -0.00536 -0.00533 -0.00290
O7 0.01381 0.05653 -0.00434
O8 0.00034 -0.00011 0.00136
O9 0.00201 0.00070 -0.00447
O10 0.00088 -0.00310 -0.00063
O11 -0.49224 -0.14536 -0.01005
O12 -0.00056 -0.00039 -0.00096
O13 -0.00644 -0.00392 -0.00872
O14 0.00253 -0.00235 -0.00142
O15 0.01040 0.01999 0.00325
O16 0.00002 0.00061 0.00004
O17 -0.00248 0.00336 -0.00008
O18 0.00417 -0.00040 0.00287
O19 0.03648 0.01122 -0.00315
O20 0.00053 -0.00072 -0.00145
O21 0.00081 0.01141 0.01832
O22 0.00115 0.00239 0.00331
O23 0.00847 0.00448 0.00000
O24 0.00028 0.00022 0.00031
O25 -0.00081 0.00157 -0.00268
O26 0.00148 -0.00401 0.00775
O27 0.01064 -0.01821 -0.00237
O28 0.00010 -0.00077 -0.00103
O29 -0.00507 -0.00512 0.00416
O30 -0.00016 0.00198 -0.00049
O31 0.00025 -0.01442 -0.00002
O32 -0.00049 -0.00037 0.00045
O33 0.00062 -0.00187 -0.00035
O34 0.00550 0.00205 -0.01768
O35 0.00563 0.00226 0.00011
O36 -0.00064 -0.00007 0.00096
Mg1 0.00210 -0.00113 -0.00331
Mg2 -0.00389 -0.00119 -0.00153
Mg3 -0.00026 0.00086 -0.00008
Mg4 -0.00318 -0.00187 0.00103
Mg5 -0.00010 0.00031 -0.00005
Mg6 -0.00150 -0.00041 -0.00126
Mg7 -0.01588 -0.00198 -0.00528
Mg8 0.00018 0.00141 0.00003
Mg9 0.00314 -0.00109 0.00061
Ga1 0.01281 -0.00282 -0.00389
Ga2 -0.00583 0.02058 0.01316
Ga3 -0.00748 -0.01445 0.00496
Ga4 0.00389 -0.00136 0.00292
Ga5 0.02627 -0.00129 0.00328
Ga6 0.01744 0.00501 0.00373

O11 moved by -0.01500 0.00000 0.00000; energy -62475.899360
B1 -0.30413 -0.10796 -0.00039
B2 0.00772 0.00252 -0.00219
B3 0.00147 -0.00941 -0.00801
B4 -0.00027 -0.00150 -0.00147
B5 0.00967 0.01435 -0.00018
B6 -0.01643 0.00433 0.00241
B7 0.00419 -0.00463 0.00332
B8 0.00009 0.00045 0.00014
B9 0.00969 -0.00524 0.00082
B10 -0.00088 -0.00363 -0.00193
B11 0.00181 0.00448 0.00125
B12 0.00027 0.00020 0.00149
O1 -0.00464 0.00022 -0.00185
O2 -0.00046 -0.00237 -0.00228
O3 -0.11400 0.00456 0.00431
O4 -0.00020 -0.00090 -0.00166
O5 -0.00550 0.00024 0.00400
O6 0.00522 0.00539 0.00309
O7 -0.01340 -0.05706 0.00408
O8 -0.00039 0.00001 -0.00118
O9 -0.00172 -0.00100 0.00408
O10 -0.00090 0.00303 0.00057
O11 0.51984 0.16479 0.00611
O12 0.00063 0.00049 0.00118
O13 0.00646 0.00392 0.00849
O14 -0.00250 0.00212 0.00134
O15 -0.01038 -0.01962 -0.00341
O16 -0.00028 -0.00054 0.00007
O17 0.00257 -0.00286 -0.00024
O18 -0.00420 0.00046 -0.00291
O19 -0.03562 -0.01088 0.00321
O20 -0.00046 0.00066 0.00148
O21 -0.00060 -0.01145 -0.01845
O22 -0.00105 -0.00254 -0.00352
O23 -0.00855 -0.00464 -0.00012
O24 -0.00044 -0.00010 -0.00026
O25 0.00055 -0.00193 0.00235
O26 -0.00131 0.00395 -0.00768
O27 -0.01067 0.01799 0.00217
O28 -0.00005 0.00081 0.00119
O29 0.00486 0.00565 -0.00421
O30 0.00016 -0.00182 0.00045
O31 -0.00007 0.01426 -0.00018
O32 0.00061 0.00027 -0.00056
O33 -0.00013 0.00180 -0.00011
O34 -0.00576 -0.00189 0.01759
O35 -0.00581 -0.00228 0.00010
O36 0.00055 -0.00008 -0.00093
Mg1 -0.00218 0.00115 0.00343
Mg2 0.00389 0.00111 0.00153
Mg3 -0.00005 -0.00100 0.00009
Mg4 0.00349 0.00179 -0.00081
Mg5 0.00013 -0.00032 0.00031
Mg6 0.00140 0.00055 0.00132
Mg7 0.01600 0.00212 0.00517
Mg8 -0.00005 -0.00108 0.00003
Mg9 -0.00321 0.00076 -0.00044
Ga1 -0.01298 0.00270 0.00395
Ga2 0.00562 -0.02096 -0.01349
Ga3 0.00763 0.01445 -0.00544
Ga4 -0.00414 0.00145 -0.00309
Ga5 -0.02621 0.00104 -0.00306
Ga6 -0.01486 -0.00640 -0.00118

O11 moved by 0.00750 0.01299 0.00000; energy -62475.899489
B1 0.22088 0.16755 -0.01297
B2 -0.00560 0.00029 0.00118
B3 0.00304 0.01638 0.00248
B4 0.00077 0.00179 0.00062
B5 -0.01399 -0.00480 -0.00009
B6 0.00880 -0.00463 -0.00501
B7 0.00441 -0.00097 -0.00254
B8 -0.00034 -0.00156 0.00075
B9 -0.00173 -0.01187 0.00053
B10 0.00264 -0.00629 0.00245
B11 -0.00480 -0.00542 -0.00228
B12 0.00013 0.00037 -0.00053
O1 0.00218 -0.00057 0.00074
O2 0.00198 0.00384 0.00314
O3 0.05252 -0.02211 -0.00024
O4 0.00008 0.00079 0.00008
O5 0.00345 -0.00078 -0.00230
O6 -0.00607 -0.00257 0.00806
O7 0.05660 0.09205 -0.00628
O8 0.00048 -0.00028 0.00128
O9 0.00288 -0.00135 -0.00435
O10 -0.00150 0.00177 -0.00006
O11 -0.37287 -0.35608 0.05271
O12 -0.00054 -0.00095 -0.00134
O13 -0.00678 -0.00329 0.00172
O14 0.00141 -0.00374 -0.00037
O15 0.02055 0.02606 0.00605
O16 -0.00013 0.00095 -0.00119
O17 -0.00086 0.00341 0.00064
O18 0.00049 -0.00071 0.00185
O19 0.02494 0.00263 -0.00099
O20 0.00020 -0.00073 -0.00156
O21 0.00371 0.00560 0.01587
O22 0.00204 0.00129 0.00349
O23 0.00747 0.00490 0.00011
O24 0.00013 0.00068 -0.00012
O25 0.00096 0.00487 -0.00333
O26 -0.00790 0.00031 -0.00411
O27 -0.01212 0.00879 0.00016
O28 -0.00052 -0.00099 0.00004
O29 -0.00192 0.00518 -0.00905
O30 0.00169 0.00403 -0.00181
O31 -0.01002 0.01757 0.00296
O32 0.00025 0.00072 -0.00182
O33 -0.00251 0.00228 0.00043
O34 0.00937 -0.00349 -0.01992
O35 0.00566 0.00459 0.00027
O36 -0.00028 -0.00068 0.00006
Mg1 0.00051 0.00266 -0.00204
Mg2 -0.00328 -0.00159 -0.00042
Mg3 0.00007 -0.00056 -0.00073
Mg4 -0.00293 -0.00298 0.00183
Mg5 0.00090 -0.00092 0.00070
Mg6 -0.00117 0.00067 -0.00073
Mg7 -0.01036 0.00060 -0.00370
Mg8 0.00066 -0.00010 0.00072
Mg9 0.00158 -0.00180 0.00377
Ga1 0.01355 -0.01532 -0.01151
Ga2 0.00296 0.01291 0.00402
Ga3 -0.01451 -0.01979 0.00791
Ga4 0.00014 0.00401 0.00498
Ga5 0.01308 0.05384 -0.02578
Ga6 0.00962 0.02354 -0.00454

O11 moved by -0.00750 -0.01299 0.00000; energy -62475.899380
B1 -0.24851 -0.17902 0.01411
B2 0.00540 -0.00025 -0.00062
B3 -0.00274 -0.01614 -0.00283
B4 -0.00105 -0.00191 -0.00092
B5 0.01378 0.00504 0.00032
B6 -0.00879 0.00461 0.00566
B7 -0.00418 0.00107 0.00248
B8 0.00027 0.00136 -0.00089
B9 0.00187 0.01179 -0.00027
B10 -0.00277 0.00578 -0.00180
B11 0.00499 0.00535 0.00237
B12 0.00026 -0.00005 0.00030
O1 -0.00222 0.00068 -0.00088
O2 -0.00187 -0.00372 -0.00344
O3 -0.05283 0.02267 0.00049
O4 -0.00007 -0.00071 0.00002
O5 -0.00328 0.00093 0.00216
O6 0.00604 0.00263 -0.00783
O7 -0.05834 -0.09493 0.00621
O8 -0.00054 0.00019 -0.00112
O9 -0.00263 0.00112 0.00395
O10 0.00145 -0.00181 0.00001
O11 0.40155 0.36404 -0.04948
O12 0.00060 0.00103 0.00154
O13 0.00674 0.00319 -0.00194
O14 -0.00134 0.00347 0.00034
O15 -0.01986 -0.02537 -0.00607
O16 -0.00013 -0.00086 0.00127
O17 0.00095 -0.00296 -0.00091
O18 -0.00055 0.00074 -0.00182
O19 -0.02476 -0.00285 0.00118
O20 -0.00011 0.00067 0.00157
O21 -0.00337 -0.00596 -0.01611
O22 -0.00196 -0.00139 -0.00371
O23 -0.00748 -0.00520 -0.00020
O24 -0.00028 -0.00057 0.00017
O25 -0.00114 -0.00523 0.00310
O26 0.00785 -0.00038 0.00407
O27 0.01189 -0.00841 -0.00024
O28 0.00056 0.00103 0.00012
O29 0.00184 -0.00452 0.00893
O30 -0.00169 -0.00387 0.00176
O31 0.00976 -0.01728 -0.00306
O32 -0.00013 -0.00080 0.00169
O33 0.00299 -0.00232 -0.00089
O34 -0.00936 0.00335 0.01962
O35 -0.00594 -0.00451 -0.00007
O36 0.00018 0.00053 -0.00004
Mg1 -0.00058 -0.00260 0.00219
Mg2 0.00329 0.00153 0.00045
Mg3 -0.00038 0.00041 0.00076
Mg4 0.00321 0.00290 -0.00159
Mg5 -0.00086 0.00089 -0.00042
Mg6 0.00106 -0.00053 0.00079
Mg7 0.01046 -0.00057 0.00346
Mg8 -0.00051 0.00040 -0.00063
Mg9 -0.00165 0.00146 -0.00353
Ga1 -0.01392 0.01519 0.01155
Ga2 -0.00305 -0.01302 -0.00429
Ga3 0.01482 0.01971 -0.00864
Ga4 -0.00042 -0.00390 -0.00509
Ga5 -0.01316 -0.04843 0.02188
Ga6 -0.00932 -0.02371 0.00474

O11 moved by 0.00560 0.00323 0.01354; energy -62475.901603
B1 0.12666 0.05275 0.06892
B2 -0.00471 -0.00137 0.00144
B3 0.00901 -0.00171 -0.00054
B4 0.00160 -0.00067 -0.00276
B5 -0.00421 -0.00856 0.00227
B6 0.01038 -0.01300 -0.00282
B7 -0.00930 0.00484 0.00017
B8 0.00007 -0.00040 -0.00196
B9 -0.00427 0.00176 -0.00001
B10 0.00085 0.00984 0.00343
B11 -0.00065 -0.00146 -0.00039
B12 -0.00149 0.00139 -0.00319
O1 0.00348 -0.00065 0.00094
O2 0.00107 0.00147 0.00079
O3 0.04344 -0.00761 -0.02277
O4 0.00065 0.00118 0.00387
O5 0.00272 -0.00018 -0.00225
O6 -0.00440 0.00940 0.01314
O7 0.01607 0.03337 -0.02160
O8 0.00172 0.00003 0.00337
O9 0.00062 -0.00033 -0.00288
O10 0.00130 -0.00224 -0.00100
O11 -0.22947 -0.06912 -0.12912
O12 -0.00050 0.00032 0.00300
O13 -0.01132 0.00464 0.01045
O14 -0.00317 0.00105 -0.00049
O15 0.00499 0.00982 -0.00314
O16 0.00036 -0.00114 0.00257
O17 -0.00129 0.00695 -0.00109
O18 0.00389 0.00063 0.00100
O19 0.01789 0.00616 -0.00729
O20 -0.00065 0.00054 0.00319
O21 0.00830 0.01540 0.02439
O22 0.00096 0.00117 0.00164
O23 0.00387 0.00322 -0.00154
O24 -0.00019 0.00040 0.00180
O25 -0.00244 -0.00054 -0.00284
O26 0.01115 -0.00769 0.01199
O27 0.00245 -0.00756 -0.00636
O28 -0.00164 0.00022 0.00325
O29 -0.00411 -0.01528 0.01175
O30 -0.00031 -0.00076 -0.00009
O31 0.00008 -0.00452 -0.00458
O32 -0.00072 -0.00121 0.00305
O33 0.00120 -0.00253 -0.00093
O34 -0.00891 -0.00264 0.00840
O35 0.00274 0.00139 -0.00129
O36 0.00016 -0.00041 0.00382
Mg1 -0.00245 -0.00183 -0.00706
Mg2 -0.00541 -0.00189 -0.00465
Mg3 -0.00086 -0.00162 -0.00389
Mg4 0.00100 0.00108 -0.00252
Mg5 0.00002 -0.00027 -0.00268
Mg6 0.00000 -0.00087 -0.00379
Mg7 -0.00676 -0.00033 0.00060
Mg8 0.00117 0.00059 -0.00261
Mg9 0.00076 0.00192 -0.00494
Ga1 0.00565 -0.00805 0.00447
Ga2 0.00278 0.00747 0.01129
Ga3 -0.00607 -0.00899 0.00801
Ga4 0.00657 0.00234 -0.00746
Ga5 0.01271 -0.01004 0.02705
Ga6 0.00703 0.00411 0.02042

O11 moved by -0.00560 -0.00323 -0.01354; energy -62475.901623
B1 -0.13022 -0.05472 -0.06621
B2 0.00442 0.00140 -0.00085
B3 -0.00883 0.00181 0.00029
B4 -0.00188 0.00053 0.00244
B5 0.00417 0.00853 -0.00203
B6 -0.01017 0.01274 0.00358
B7 0.00966 -0.00475 -0.00033
B8 -0.00012 0.00018 0.00183
B9 0.00426 -0.00172 0.00028
B10 -0.00091 -0.01012 -0.00267
B11 0.00079 0.00139 0.00037
B12 0.00186 -0.00104 0.00292
O1 -0.00349 0.00077 -0.00111
O2 -0.00098 -0.00133 -0.00097
O3 -0.04338 0.00782 0.02352
O4 -0.00064 -0.00109 -0.00375
O5 -0.00253 0.00034 0.00206
O6 0.00445 -0.00970 -0.01334
O7 -0.01575 -0.03327 0.02169
O8 -0.00176 -0.00015 -0.00318
O9 -0.00036 0.00006 0.00239
O10 -0.00137 0.00220 0.00100
O11 0.22923 0.07215 0.12344
O12 0.00057 -0.00023 -0.00281
O13 0.01097 -0.00451 -0.01035
O14 0.00328 -0.00129 0.00047
O15 -0.00485 -0.00954 0.00295
O16 -0.00062 0.00121 -0.00246
O17 0.00137 -0.00637 0.00075
O18 -0.00397 -0.00062 -0.00093
O19 -0.01777 -0.00610 0.00732
O20 0.00073 -0.00059 -0.00314
O21 -0.00768 -0.01515 -0.02396
O22 -0.00087 -0.00130 -0.00178
O23 -0.00394 -0.00346 0.00144
O24 0.00002 -0.00028 -0.00174
O25 0.00215 0.00017 0.00245
O26 -0.01144 0.00786 -0.01229
O27 -0.00262 0.00763 0.00615
O28 0.00168 -0.00019 -0.00310
O29 0.00386 0.01548 -0.01157
O30 0.00035 0.00095 0.00008
O31 -0.00004 0.00440 0.00443
O32 0.00082 0.00113 -0.00319
O33 -0.00071 0.00243 0.00043
O34 0.00890 0.00271 -0.00845
O35 -0.00286 -0.00133 0.00149
O36 -0.00025 0.00025 -0.00376
Mg1 0.00243 0.00190 0.00724
Mg2 0.00533 0.00180 0.00467
Mg3 0.00057 0.00151 0.00391
Mg4 -0.00072 -0.00117 0.00272
Mg5 0.00001 0.00024 0.00296
Mg6 -0.00010 0.00100 0.00381
Mg7 0.00675 0.00036 -0.00092
Mg8 -0.00105 -0.00028 0.00266
Mg9 -0.00086 -0.00227 0.00516
Ga1 -0.00571 0.00794 -0.00463
Ga2 -0.00287 -0.00750 -0.01130
Ga3 0.00614 0.00884 -0.00834
Ga4 -0.00673 -0.00219 0.00731
Ga5 -0.01248 0.01018 -0.02682
Ga6 -0.00422 -0.00567 -0.01827

O12 moved by 0.01500 0.00000 0.00000; energy -62475.899048
B1 0.00014 0.00054 0.00136
B2 0.00153 -0.00121 0.00106
B3 0.00820 0.00279 -0.00530
B4 0.34453 -0.10791 -0.02187
B5 -0.00032 -0.00088 -0.00062
B6 -0.00715 0.00051 0.00212
B7 -0.00843 0.00325 0.00081
B8 -0.00841 0.01924 -0.00098
B9 0.00001 0.00048 0.00009
B10 0.00935 0.00152 -0.00227
B11 -0.00013 -0.00239 0.00061
B12 -0.01285 -0.00660 -0.00064
O1 -0.00047 0.00104 0.00035
O2 -0.00030 0.00159 -0.00063
O3 -0.00011 -0.00016 -0.00099
O4 0.04481 -0.01332 0.00000
O5 -0.00358 0.00177 0.00156
O6 -0.00776 0.00096 -0.00344
O7 0.00003 -0.00069 0.00020
O8 0.02159 0.02665 0.00121
O9 -0.00038 -0.00242 -0.00274
O10 0.00117 -0.00327 0.00117
O11 -0.00053 -0.00017 -0.00017
O12 -0.56253 0.14262 0.02753
O13 0.00256 0.00022 -0.00490
O14 -0.00154 -0.00100 0.00573
O15 0.00058 0.00081 0.00066
O16 0.00023 0.01223 0.00008
O17 0.00396 0.00121 -0.00213
O18 0.00604 0.00143 0.00108
O19 0.00007 0.00050 0.00073
O20 0.11307 0.01385 0.00352
O21 0.00404 0.00010 0.00195
O22 0.00289 0.00187 -0.00205
O23 -0.00038 0.00016 -0.00008
O24 0.00865 -0.00305 0.00005
O25 0.00040 -0.00488 0.00771
O26 0.00628 -0.00617 -0.00974
O27 -0.00056 0.00007 -0.00037
O28 0.02371 -0.06203 -0.00377
O29 -0.00122 -0.00087 0.00016
O30 -0.00039 -0.00011 -0.00016
O31 0.00030 -0.00062 -0.00161
O32 0.00453 -0.01597 0.00146
O33 -0.00455 0.00313 -0.00529
O34 -0.00466 0.00328 0.00877
O35 -0.00003 -0.00002 -0.00021
O36 0.00964 -0.00273 0.00045
Mg1 0.00811 -0.00443 0.00386
Mg2 0.00995 -0.00297 -0.00456
Mg3 0.00956 -0.00234 -0.00171
Mg4 -0.00256 -0.01129 -0.00820
Mg5 -0.00227 -0.01129 0.00817
Mg6 -0.01843 0.00264 -0.00499
Mg7 -0.00204 -0.00019 -0.00057
Mg8 -0.00421 0.00740 -0.00459
Mg9 0.01499 0.00399 0.00043
Ga1 0.00055 -0.00021 0.00056
Ga2 0.00237 0.00063 0.00351
Ga3 -0.00388 0.00108 -0.00091
Ga4 -0.00891 0.01277 0.00752
Ga5 0.00447 -0.00044 0.00165
Ga6 0.00026 -0.00072 -0.00068

O12 moved by -0.01500 0.00000 0.00000; energy -62475.899211
B1 -0.00034 -0.00061 -0.00106
B2 -0.00179 0.00112 -0.00045
B3 -0.00776 -0.00273 0.00507
B4 -0.31133 0.09112 0.01813
B5 0.00027 0.00089 0.00085
B6 0.00715 -0.00061 -0.00130
B7 0.00863 -0.00317 -0.00094
B8 0.00823 -0.01959 0.00086
B9 -0.00005 -0.00054 0.00015
B10 -0.00944 -0.00177 0.00293
B11 0.00027 0.00235 -0.00061
B12 0.01315 0.00698 0.00038
O1 0.00048 -0.00090 -0.00050
O2 0.00041 -0.00144 0.00045
O3 -0.00005 0.00013 0.00117
O4 -0.04576 0.01366 0.00009
O5 0.00376 -0.00146 -0.00160
O6 0.00763 -0.00080 0.00326
O7 0.00020 0.00084 -0.00043
O8 -0.02174 -0.02709 -0.00104
O9 0.00063 0.00216 0.00224
O10 -0.00123 0.00324 -0.00117
O11 0.00067 0.00046 0.00038
O12 0.52974 -0.12371 -0.02342
O13 -0.00268 -0.00021 0.00470
O14 0.00152 0.00076 -0.00569
O15 -0.00043 -0.00061 -0.00080
O16 -0.00058 -0.01224 0.00002
O17 -0.00382 -0.00068 0.00173
O18 -0.00605 -0.00137 -0.00095
O19 -0.00013 -0.00049 -0.00060
O20 -0.10926 -0.01343 -0.00352
O21 -0.00373 -0.00031 -0.00230
O22 -0.00278 -0.00203 0.00191
O23 0.00031 -0.00040 0.00000
O24 -0.00879 0.00329 0.00001
O25 -0.00063 0.00452 -0.00808
O26 -0.00630 0.00617 0.00975
O27 0.00041 0.00004 0.00023
O28 -0.02376 0.06119 0.00391
O29 0.00103 0.00127 -0.00020
O30 0.00042 0.00027 0.00010
O31 -0.00031 0.00070 0.00148
O32 -0.00432 0.01591 -0.00159
O33 0.00493 -0.00323 0.00492
O34 0.00436 -0.00328 -0.00900
O35 -0.00011 0.00009 0.00041
O36 -0.00967 0.00251 -0.00042
Mg1 -0.00974 0.00391 -0.00213
Mg2 -0.01136 0.00234 0.00311
Mg3 -0.00981 0.00208 0.00170
Mg4 0.00295 0.01105 0.00827
Mg5 0.00240 0.01110 -0.00775
Mg6 0.01821 -0.00239 0.00491
Mg7 0.00207 0.00024 0.00030
Mg8 0.00431 -0.00704 0.00462
Mg9 -0.01506 -0.00478 -0.00043
Ga1 -0.00064 0.00003 -0.00059
Ga2 -0.00234 -0.00074 -0.00370
Ga3 0.00391 -0.00120 0.00049
Ga4 0.00864 -0.01255 -0.00759
Ga5 -0.00455 0.00034 -0.00150
Ga6 -0.00032 0.00061 0.00072

O12 moved by 0.00750 0.01299 0.00000; energy -62475.901399
B1 0.00070 0.00045 0.00063
B2 -0.00084 -0.00507 -0.00075
B3 0.00596 0.01268 -0.00154
B4 0.07296 0.06561 0.00000
B5 -0.00080 0.00033 -0.00080
B6 -0.00186 0.00225 0.00154
B7 -0.00024 -0.00184 0.00024
B8 0.00029 0.00544 -0.00030
B9 -0.00012 -0.00091 0.00032
B10 0.00490 -0.00298 0.00273
B11 -0.00219 -0.00323 0.00076
B12 -0.00918 -0.01573 -0.00038
O1 0.00165 0.00222 0.00034
O2 0.00136 0.00226 -0.00059
O3 -0.00069 -0.00002 0.00076
O4 0.01207 -0.00716 -0.00002
O5 -0.00172 0.00376 0.00807
O6 -0.00562 0.00163 -0.01337
O7 0.00027 0.00020 -0.00083
O8 0.03262 0.03278 0.00105
O9 -0.00072 0.00202 0.00050
O10 -0.00051 0.00207 -0.00040
O11 -0.00062 -0.00078 0.00058
O12 -0.15529 -0.19153 -0.03355
O13 -0.00061 -0.00225 -0.00002
O14 -0.00113 -0.00343 0.00086
O15 0.00054 0.00045 0.00060
O16 0.00549 0.02226 -0.00028
O17 0.00147 -0.00015 -0.00140
O18 0.00194 0.00079 0.00089
O19 0.00058 -0.00032 0.00156
O20 0.07115 -0.01361 0.00139
O21 0.00215 -0.00050 0.00144
O22 0.00210 0.00101 -0.00196
O23 -0.00015 -0.00043 -0.00025
O24 0.00267 0.00156 -0.00005
O25 -0.00230 -0.00117 -0.00026
O26 -0.00188 -0.00090 -0.00006
O27 -0.00074 0.00077 -0.00132
O28 -0.04515 0.02545 0.00483
O29 -0.00078 0.00184 -0.00022
O30 0.00073 0.00271 0.00100
O31 0.00017 0.00012 -0.00047
O32 -0.00466 0.00472 -0.00092
O33 -0.00018 0.00110 -0.00845
O34 0.00232 -0.00205 0.01460
O35 0.00016 0.00051 0.00037
O36 0.00107 0.00146 -0.00011
Mg1 0.00696 0.01315 -0.00207
Mg2 0.00693 0.01244 0.00206
Mg3 0.00100 -0.01361 0.00515
Mg4 -0.00474 -0.00670 -0.00505
Mg5 -0.00454 -0.00647 0.00578
Mg6 -0.00727 0.00450 -0.00267
Mg7 -0.00085 0.00048 -0.00063
Mg8 0.00252 -0.00154 0.00263
Mg9 0.00506 0.05931 0.02490
Ga1 -0.00026 -0.00287 0.00248
Ga2 0.00180 0.00456 -0.00010
Ga3 0.00001 -0.00185 -0.00042
Ga4 0.00466 -0.00368 -0.00506
Ga5 0.00252 -0.00125 -0.00289
Ga6 -0.00107 -0.00086 -0.00095

O12 moved by -0.00750 -0.01299 0.00000; energy -62475.901400
B1 -0.00088 -0.00054 -0.00035
B2 0.00052 0.00506 0.00132
B3 -0.00576 -0.01250 0.00144
B4 -0.07588 -0.06531 -0.00019
B5 0.00074 -0.00032 0.00103
B6 0.00195 -0.00239 -0.00079
B7 0.00054 0.00192 -0.00035
B8 -0.00034 -0.00573 0.00017
B9 0.00006 0.00085 -0.00006
B10 -0.00497 0.00267 -0.00198
B11 0.00233 0.00316 -0.00079
B12 0.00969 0.01599 0.00015
O1 -0.00161 -0.00210 -0.00050
O2 -0.00124 -0.00212 0.00043
O3 0.00053 0.00000 -0.00058
O4 -0.01226 0.00731 0.00010
O5 0.00195 -0.00356 -0.00826
O6 0.00563 -0.00163 0.01355
O7 -0.00005 -0.00005 0.00063
O8 -0.03354 -0.03373 -0.00091
O9 0.00100 -0.00226 -0.00093
O10 0.00045 -0.00209 0.00035
O11 0.00074 0.00107 -0.00035
O12 0.16003 0.18835 0.03130
O13 0.00048 0.00227 -0.00009
O14 0.00122 0.00317 -0.00094
O15 -0.00040 -0.00023 -0.00072
O16 -0.00566 -0.02197 0.00040
O17 -0.00138 0.00067 0.00110
O18 -0.00203 -0.00076 -0.00084
O19 -0.00063 0.00034 -0.00142
O20 -0.07011 0.01303 -0.00143
O21 -0.00188 0.00032 -0.00178
O22 -0.00202 -0.00113 0.00182
O23 0.00008 0.00019 0.00015
O24 -0.00282 -0.00144 0.00009
O25 0.00203 0.00082 -0.00011
O26 0.00178 0.00091 0.00006
O27 0.00062 -0.00066 0.00118
O28 0.04548 -0.02516 -0.00469
O29 0.00057 -0.00141 0.00018
O30 -0.00070 -0.00251 -0.00103
O31 -0.00018 -0.00005 0.00035
O32 0.00473 -0.00474 0.00078
O33 0.00068 -0.00123 0.00793
O34 -0.00239 0.00200 -0.01455
O35 -0.00028 -0.00045 -0.00015
O36 -0.00130 -0.00158 0.00013
Mg1 -0.00781 -0.01314 0.00306
Mg2 -0.00774 -0.01257 -0.00285
Mg3 -0.00146 0.01358 -0.00515
Mg4 0.00497 0.00667 0.00526
Mg5 0.00453 0.00652 -0.00549
Mg6 0.00727 -0.00440 0.00273
Mg7 0.00089 -0.00044 0.00039
Mg8 -0.00230 0.00180 -0.00250
Mg9 -0.00600 -0.05591 -0.02244
Ga1 0.00016 0.00275 -0.00253
Ga2 -0.00184 -0.00463 -0.00013
Ga3 0.00008 0.00172 -0.00006
Ga4 -0.00472 0.00372 0.00485
Ga5 -0.00257 0.00112 0.00297
Ga6 0.00100 0.00073 0.00097

O12 moved by 0.00560 0.00323 0.01354; energy -62475.901794
B1 0.00250 0.00036 -0.00114
B2 -0.00050 -0.01095 0.00074
B3 -0.00744 0.01001 -0.00527
B4 0.08354 -0.00006 0.07042
B5 -0.00230 -0.00084 -0.00284
B6 -0.00205 0.00137 0.00082
B7 0.00387 -0.00137 0.00060
B8 -0.00262 0.00525 0.00157
B9 -0.00040 0.00028 -0.00149
B10 0.00088 0.00782 -0.00231
B11 -0.00083 -0.00165 0.00036
B12 -0.00534 -0.00573 -0.00028
O1 0.00226 0.00275 0.00039
O2 -0.00032 0.00038 -0.00069
O3 -0.00186 0.00090 0.00256
O4 0.01384 -0.00454 -0.00627
O5 -0.00205 0.01334 0.01393
O6 -0.00086 -0.01382 0.01487
O7 -0.00159 -0.00097 0.00324
O8 0.01384 0.01522 -0.00560
O9 -0.00172 0.00189 -0.00071
O10 -0.00029 -0.00027 -0.00050
O11 -0.00122 -0.00111 0.00370
O12 -0.14910 -0.06220 -0.13419
O13 -0.00079 -0.00020 -0.00129
O14 0.00390 -0.00327 -0.00059
O15 0.00165 0.00177 0.00348
O16 0.00135 0.00838 -0.00349
O17 0.00144 0.00037 -0.00087
O18 0.00042 0.00009 -0.00038
O19 0.00125 0.00014 0.00383
O20 0.04171 -0.00014 -0.02314
O21 0.00274 0.00039 0.00197
O22 0.00029 0.00007 -0.00111
O23 0.00099 -0.00047 0.00292
O24 0.00292 -0.00022 -0.00120
O25 0.00441 -0.00567 0.00847
O26 -0.00657 0.00303 0.00286
O27 0.00113 -0.00057 0.00363
O28 -0.00980 -0.00202 -0.02183
O29 -0.00042 -0.00316 0.00002
O30 0.00016 0.00268 0.00028
O31 -0.00107 0.00050 0.00227
O32 0.00012 -0.00234 -0.00318
O33 -0.00415 -0.00440 0.00735
O34 0.00973 0.00617 0.02515
O35 0.00045 0.00013 0.00161
O36 0.00195 -0.00035 -0.00120
Mg1 0.00428 0.00262 0.01598
Mg2 0.00271 0.00344 0.01254
Mg3 0.00147 0.00018 0.00671
Mg4 -0.00540 -0.00574 0.00090
Mg5 0.00186 -0.00308 0.00572
Mg6 -0.00599 0.00171 0.00072
Mg7 -0.00130 -0.00005 -0.00319
Mg8 0.00008 0.00115 0.00348
Mg9 0.00303 0.04020 0.03318
Ga1 0.00118 0.00525 -0.00730
Ga2 0.00529 -0.00039 -0.00877
Ga3 -0.00355 0.00013 -0.00601
Ga4 -0.00050 0.00229 0.00315
Ga5 0.00402 -0.00490 -0.00904
Ga6 -0.00118 0.00018 -0.00560

O12 moved by -0.00560 -0.00323 -0.01354; energy -62475.901769
B1 -0.00267 -0.00044 0.00142
B2 0.00021 0.01110 -0.00022
B3 0.00760 -0.00970 0.00508
B4 -0.08619 0.00031 -0.07208
B5 0.00223 0.00084 0.00308
B6 0.00214 -0.00153 -0.00009
B7 -0.00356 0.00147 -0.00068
B8 0.00257 -0.00546 -0.00172
B9 0.00033 -0.00032 0.00175
B10 -0.00098 -0.00823 0.00303
B11 0.00097 0.00155 -0.00034
B12 0.00571 0.00606 0.00003
O1 -0.00227 -0.00266 -0.00050
O2 0.00041 -0.00023 0.00045
O3 0.00171 -0.00093 -0.00240
O4 -0.01386 0.00462 0.00642
O5 0.00228 -0.01346 -0.01441
O6 0.00073 0.01348 -0.01452
O7 0.00179 0.00113 -0.00346
O8 -0.01390 -0.01538 0.00591
O9 0.00202 -0.00216 0.00032
O10 0.00024 0.00022 0.00042
O11 0.00134 0.00140 -0.00345
O12 0.15505 0.06020 0.13713
O13 0.00068 0.00020 0.00122
O14 -0.00378 0.00299 0.00048
O15 -0.00151 -0.00154 -0.00358
O16 -0.00162 -0.00835 0.00357
O17 -0.00136 0.00015 0.00059
O18 -0.00050 -0.00008 0.00039
O19 -0.00130 -0.00014 -0.00368
O20 -0.04169 0.00010 0.02265
O21 -0.00249 -0.00058 -0.00229
O22 -0.00019 -0.00018 0.00091
O23 -0.00104 0.00024 -0.00304
O24 -0.00308 0.00032 0.00125
O25 -0.00477 0.00542 -0.00897
O26 0.00641 -0.00302 -0.00291
O27 -0.00124 0.00067 -0.00377
O28 0.00939 0.00256 0.02217
O29 0.00022 0.00363 -0.00002
O30 -0.00013 -0.00245 -0.00036
O31 0.00107 -0.00043 -0.00241
O32 -0.00001 0.00230 0.00305
O33 0.00470 0.00440 -0.00790
O34 -0.00949 -0.00590 -0.02443
O35 -0.00057 -0.00006 -0.00140
O36 -0.00210 0.00023 0.00123
Mg1 -0.00459 -0.00260 -0.01569
Mg2 -0.00514 -0.00437 -0.01492
Mg3 -0.00182 -0.00038 -0.00660
Mg4 0.00564 0.00568 -0.00056
Mg5 -0.00182 0.00310 -0.00555
Mg6 0.00593 -0.00160 -0.00059
Mg7 0.00132 0.00010 0.00298
Mg8 0.00010 -0.00087 -0.00330
Mg9 -0.00361 -0.03830 -0.03238
Ga1 -0.00126 -0.00532 0.00727
Ga2 -0.00539 0.00031 0.00861
Ga3 0.00369 -0.00027 0.00554
Ga4 0.00037 -0.00224 -0.00350
Ga5 -0.00398 0.00472 0.00912
Ga6 0.00112 -0.00030 0.00559

O13 moved by 0.01500 0.00000 0.00000; energy -62475.899431
B1 0.01642 -0.00432 -0.00188
B2 -0.01014 -0.01447 0.00018
B3 0.00006 0.00148 0.00131
B4 -0.00169 0.00879 0.00723
B5 -0.00775 -0.00207 0.00242
B6 0.28526 0.09809 -0.00266
B7 0.00013 0.00000 -0.00163
B8 -0.00130 -0.00474 -0.00155
B9 0.00178 0.00323 0.00238
B10 -0.01105 0.00569 0.00043
B11 -0.00029 -0.00056 -0.00011
B12 -0.00385 0.00448 -0.00330
O1 0.01001 0.00373 0.00063
O2 0.00077 0.00026 0.00033
O3 0.00033 0.01141 0.01817
O4 0.00111 0.00250 0.00356
O5 0.03603 0.00990 -0.00266
O6 0.00043 -0.00064 -0.00130
O7 -0.00231 0.00298 0.00008
O8 0.00404 -0.00046 0.00302
O9 0.01094 0.02023 0.00368
O10 0.00010 0.00047 -0.00013
O11 -0.00644 -0.00392 -0.00855
O12 0.00268 -0.00211 -0.00128
O13 -0.51010 -0.15324 -0.00889
O14 -0.00057 -0.00051 -0.00119
O15 0.00233 0.00036 -0.00469
O16 0.00059 -0.00276 0.00008
O17 0.01739 0.05921 -0.00769
O18 0.00028 -0.00004 0.00115
O19 0.00538 -0.00032 -0.00366
O20 -0.00451 -0.00459 -0.00357
O21 0.11283 -0.00530 -0.00442
O22 0.00028 0.00088 0.00158
O23 0.00448 -0.00040 0.00214
O24 -0.00009 0.00223 0.00152
O25 0.00716 0.00234 -0.00009
O26 -0.00063 -0.00001 0.00089
O27 -0.00021 -0.00154 -0.00018
O28 0.00558 0.00191 -0.01665
O29 0.00018 -0.01439 -0.00038
O30 -0.00047 -0.00016 0.00036
O31 -0.00473 -0.00532 0.00393
O32 -0.00027 0.00177 -0.00050
O33 0.01394 -0.01775 -0.00079
O34 0.00010 -0.00084 -0.00123
O35 -0.00123 0.00209 -0.00282
O36 0.00121 -0.00397 0.00817
Mg1 -0.00151 -0.00043 -0.00116
Mg2 -0.01600 -0.00210 -0.00507
Mg3 -0.00351 -0.00177 0.00100
Mg4 -0.00004 0.00104 0.00010
Mg5 0.00756 -0.00084 -0.00221
Mg6 0.00228 -0.00119 -0.00333
Mg7 -0.00373 -0.00117 -0.00157
Mg8 0.00334 -0.00076 0.00058
Mg9 0.00008 0.00114 0.00017
Ga1 -0.00012 0.00041 -0.00047
Ga2 0.02260 0.00278 0.00495
Ga3 -0.00924 -0.01647 0.00611
Ga4 0.02638 -0.00045 0.00265
Ga5 0.00396 -0.00119 0.00333
Ga6 -0.00623 0.02138 0.01338

O13 moved by -0.01500 0.00000 0.00000; energy -62475.899560
B1 -0.01667 0.00419 0.00204
B2 0.00972 0.01473 0.00038
B3 0.00014 -0.00130 -0.00149
B4 0.00133 -0.00883 -0.00767
B5 0.00765 0.00201 -0.00211
B6 -0.25893 -0.08181 0.00183
B7 0.00013 0.00010 0.00153
B8 0.00119 0.00448 0.00139
B9 -0.00181 -0.00324 -0.00208
B10 0.01094 -0.00622 0.00029
B11 0.00044 0.00047 0.00013
B12 0.00441 -0.00415 0.00295
O1 -0.00997 -0.00372 -0.00075
O2 -0.00068 -0.00011 -0.00054
O3 -0.00041 -0.01156 -0.01819
O4 -0.00110 -0.00239 -0.00342
O5 -0.03677 -0.01003 0.00255
O6 -0.00050 0.00059 0.00141
O7 0.00253 -0.00282 -0.00028
O8 -0.00412 0.00033 -0.00276
O9 -0.01056 -0.02065 -0.00410
O10 -0.00015 -0.00052 0.00007
O11 0.00646 0.00423 0.00887
O12 -0.00256 0.00217 0.00150
O13 0.48437 0.13463 0.01367
O14 0.00065 0.00024 0.00112
O15 -0.00221 -0.00013 0.00452
O16 -0.00089 0.00286 0.00003
O17 -0.01747 -0.05800 0.00742
O18 -0.00035 0.00006 -0.00112
O19 -0.00539 0.00033 0.00369
O20 0.00465 0.00445 0.00352
O21 -0.10882 0.00497 0.00398
O22 -0.00020 -0.00100 -0.00177
O23 -0.00450 0.00017 -0.00224
O24 -0.00006 -0.00209 -0.00144
O25 -0.00738 -0.00261 -0.00027
O26 0.00055 -0.00001 -0.00094
O27 0.00007 0.00165 0.00003
O28 -0.00538 -0.00198 0.01683
O29 -0.00055 0.01506 0.00043
O30 0.00049 0.00037 -0.00044
O31 0.00474 0.00531 -0.00403
O32 0.00041 -0.00181 0.00035
O33 -0.01356 0.01800 0.00035
O34 -0.00019 0.00085 0.00117
O35 0.00109 -0.00202 0.00299
O36 -0.00154 0.00386 -0.00825
Mg1 0.00145 0.00050 0.00129
Mg2 0.01590 0.00193 0.00497
Mg3 0.00318 0.00163 -0.00097
Mg4 0.00033 -0.00112 0.00014
Mg5 -0.00748 0.00083 0.00241
Mg6 -0.00235 0.00137 0.00340
Mg7 0.00374 0.00122 0.00136
Mg8 -0.00321 0.00105 -0.00044
Mg9 -0.00016 -0.00151 0.00007
Ga1 0.00004 -0.00053 0.00043
Ga2 -0.02564 -0.00132 -0.00801
Ga3 0.00925 0.01623 -0.00655
Ga4 -0.02663 0.00072 -0.00293
Ga5 -0.00395 0.00109 -0.00320
Ga6 0.00634 -0.02121 -0.01324

O13 moved by 0.00750 0.01299 0.00000; energy -62475.899473
B1 0.00873 -0.00492 -0.00516
B2 -0.01302 -0.00494 -0.00023
B3 0.00076 0.00178 0.00068
B4 0.00229 0.01508 0.00253
B5 -0.00583 0.00091 0.00094
B6 0.23120 0.17043 -0.01736
B7 0.00018 0.00034 -0.00035
B8 -0.00400 -0.00574 -0.00263
B9 0.00352 -0.00575 0.00270
B10 -0.00315 -0.01217 0.00042
B11 -0.00037 -0.00147 0.00104
B12 0.00444 -0.00073 -0.00250
O1 0.00803 0.00353 0.00100
O2 0.00041 0.00069 -0.00034
O3 0.00327 0.00600 0.01601
O4 0.00188 0.00146 0.00376
O5 0.02465 0.00203 -0.00082
O6 0.00010 -0.00044 -0.00147
O7 -0.00093 0.00333 0.00058
O8 0.00040 -0.00089 0.00184
O9 0.01971 0.02590 0.00650
O10 -0.00010 0.00078 -0.00140
O11 -0.00658 -0.00311 0.00191
O12 0.00154 -0.00338 -0.00031
O13 -0.38693 -0.35801 0.05517
O14 -0.00046 -0.00106 -0.00155
O15 0.00336 -0.00195 -0.00510
O16 -0.00145 0.00155 -0.00014
O17 0.06438 0.09649 -0.01303
O18 0.00038 -0.00023 0.00100
O19 0.00326 -0.00126 -0.00183
O20 -0.00535 -0.00277 0.00633
O21 0.05126 -0.02291 -0.00069
O22 0.00012 0.00073 -0.00018
O23 0.00204 -0.00053 0.00052
O24 0.00096 0.00331 0.00218
O25 0.00756 0.00468 0.00039
O26 -0.00028 -0.00060 -0.00005
O27 -0.00299 0.00214 0.00032
O28 0.00886 -0.00287 -0.01851
O29 -0.00925 0.01777 0.00304
O30 0.00022 0.00087 -0.00191
O31 -0.00195 0.00414 -0.00841
O32 0.00145 0.00373 -0.00174
O33 -0.01043 0.00826 0.00015
O34 -0.00051 -0.00097 -0.00021
O35 0.00023 0.00544 -0.00376
O36 -0.00782 0.00004 -0.00424
Mg1 -0.00110 0.00065 -0.00054
Mg2 -0.01048 0.00090 -0.00370
Mg3 -0.00314 -0.00266 0.00190
Mg4 0.00034 -0.00048 -0.00021
Mg5 0.00822 -0.00999 -0.00723
Mg6 0.00067 0.00259 -0.00200
Mg7 -0.00318 -0.00163 -0.00048
Mg8 0.00165 -0.00145 0.00374
Mg9 0.00039 -0.00049 0.00092
Ga1 0.00118 -0.00138 0.00091
Ga2 0.01139 0.02359 -0.00442
Ga3 -0.01638 -0.02244 0.00975
Ga4 0.01380 0.05070 -0.02321
Ga5 0.00052 0.00399 0.00541
Ga6 0.00239 0.01343 0.00395

O13 moved by -0.00750 -0.01299 0.00000; energy -62475.899574
B1 -0.00887 0.00472 0.00554
B2 0.01292 0.00472 0.00081
B3 -0.00055 -0.00162 -0.00087
B4 -0.00266 -0.01530 -0.00269
B5 0.00570 -0.00091 -0.00070
B6 -0.20486 -0.15942 0.01683
B7 0.00008 -0.00023 0.00022
B8 0.00390 0.00554 0.00241
B9 -0.00349 0.00587 -0.00238
B10 0.00287 0.01188 0.00030
B11 0.00051 0.00139 -0.00103
B12 -0.00403 0.00107 0.00221
O1 -0.00808 -0.00336 -0.00114
O2 -0.00031 -0.00055 0.00014
O3 -0.00348 -0.00584 -0.01593
O4 -0.00185 -0.00140 -0.00362
O5 -0.02468 -0.00163 0.00060
O6 -0.00018 0.00040 0.00160
O7 0.00115 -0.00312 -0.00082
O8 -0.00045 0.00079 -0.00165
O9 -0.02000 -0.02664 -0.00706
O10 0.00005 -0.00084 0.00138
O11 0.00666 0.00353 -0.00158
O12 -0.00145 0.00349 0.00049
O13 0.35940 0.35080 -0.05789
O14 0.00055 0.00081 0.00150
O15 -0.00319 0.00211 0.00492
O16 0.00118 -0.00148 0.00025
O17 -0.06227 -0.09301 0.01245
O18 -0.00045 0.00025 -0.00095
O19 -0.00329 0.00128 0.00195
O20 0.00541 0.00263 -0.00642
O21 -0.05090 0.02217 0.00029
O22 -0.00002 -0.00085 0.00001
O23 -0.00206 0.00028 -0.00060
O24 -0.00114 -0.00318 -0.00206
O25 -0.00766 -0.00505 -0.00072
O26 0.00020 0.00059 0.00002
O27 0.00286 -0.00206 -0.00047
O28 -0.00892 0.00307 0.01892
O29 0.00933 -0.01758 -0.00312
O30 -0.00020 -0.00067 0.00185
O31 0.00185 -0.00427 0.00838
O32 -0.00131 -0.00378 0.00160
O33 0.01109 -0.00861 -0.00066
O34 0.00043 0.00098 0.00016
O35 -0.00046 -0.00536 0.00384
O36 0.00772 -0.00014 0.00427
Mg1 0.00105 -0.00058 0.00067
Mg2 0.01039 -0.00095 0.00373
Mg3 0.00285 0.00252 -0.00189
Mg4 -0.00005 0.00041 0.00043
Mg5 -0.00802 0.01000 0.00744
Mg6 -0.00075 -0.00245 0.00205
Mg7 0.00317 0.00165 0.00024
Mg8 -0.00152 0.00176 -0.00368
Mg9 -0.00049 0.00015 -0.00070
Ga1 -0.00127 0.00129 -0.00098
Ga2 -0.01171 -0.02365 0.00409
Ga3 0.01625 0.02230 -0.00996
Ga4 -0.01402 -0.05625 0.02713
Ga5 -0.00047 -0.00411 -0.00534
Ga6 -0.00241 -0.01354 -0.00387

O13 moved by 0.00560 0.00323 0.01354; energy -62475.901640
B1 0.01002 -0.01291 -0.00326
B2 -0.00438 -0.00819 0.00215
B3 0.00227 -0.00026 -0.00287
B4 0.00896 -0.00132 -0.00042
B5 -0.00437 -0.00110 0.00115
B6 0.11959 0.04814 0.06591
B7 -0.00149 0.00094 -0.00308
B8 -0.00044 -0.00162 -0.00045
B9 0.00133 0.00957 0.00281
B10 -0.00548 0.00202 0.00028
B11 -0.00027 -0.00019 -0.00188
B12 -0.00968 0.00499 0.00025
O1 0.00446 0.00256 -0.00093
O2 0.00054 0.00044 0.00198
O3 0.00759 0.01520 0.02373
O4 0.00091 0.00134 0.00168
O5 0.01780 0.00522 -0.00696
O6 -0.00086 0.00016 0.00335
O7 -0.00148 0.00651 -0.00027
O8 0.00392 0.00056 0.00107
O9 0.00516 0.00964 -0.00292
O10 0.00032 -0.00092 0.00249
O11 -0.01083 0.00464 0.01035
O12 -0.00328 0.00119 -0.00043
O13 -0.22605 -0.06047 -0.12501
O14 -0.00064 0.00010 0.00298
O15 0.00084 -0.00048 -0.00285
O16 0.00132 -0.00240 -0.00018
O17 0.01614 0.03252 -0.02372
O18 0.00174 0.00021 0.00321
O19 0.00251 -0.00037 -0.00186
O20 -0.00455 0.00748 0.01286
O21 0.04313 -0.00817 -0.02344
O22 0.00078 0.00100 0.00374
O23 0.00323 -0.00090 0.00171
O24 0.00051 0.00115 0.00073
O25 0.00353 0.00124 -0.00128
O26 0.00009 -0.00031 0.00365
O27 0.00062 -0.00198 -0.00022
O28 -0.00849 -0.00277 0.00785
O29 0.00012 -0.00427 -0.00472
O30 -0.00060 -0.00100 0.00298
O31 -0.00371 -0.01450 0.01084
O32 -0.00041 -0.00098 -0.00019
O33 0.00541 -0.00774 -0.00515
O34 -0.00179 0.00011 0.00326
O35 -0.00262 -0.00015 -0.00255
O36 0.01180 -0.00812 0.01335
Mg1 -0.00007 -0.00084 -0.00374
Mg2 -0.00671 -0.00043 0.00101
Mg3 0.00065 0.00104 -0.00255
Mg4 -0.00071 -0.00175 -0.00382
Mg5 0.00307 -0.00524 0.00310
Mg6 -0.00261 -0.00200 -0.00731
Mg7 -0.00520 -0.00178 -0.00465
Mg8 0.00111 0.00236 -0.00510
Mg9 0.00119 0.00029 -0.00245
Ga1 0.00019 -0.00038 -0.00443
Ga2 0.01090 0.00213 0.02217
Ga3 -0.00618 -0.00940 0.00723
Ga4 0.01229 -0.00994 0.02702
Ga5 0.00646 0.00240 -0.00706
Ga6 0.00245 0.00770 0.01080

O13 moved by -0.00560 -0.00323 -0.01354; energy -62475.901617
B1 -0.01036 0.01295 0.00353
B2 0.00410 0.00825 -0.00159
B3 -0.00206 0.00044 0.00269
B4 -0.00920 0.00127 0.00018
B5 0.00433 0.00110 -0.00094
B6 -0.11660 -0.04661 -0.06739
B7 0.00177 -0.00086 0.00301
B8 0.00037 0.00140 0.00034
B9 -0.00138 -0.00969 -0.00259
B10 0.00539 -0.00244 0.00044
B11 0.00040 0.00012 0.00188
B12 0.00998 -0.00465 -0.00045
O1 -0.00445 -0.00245 0.00080
O2 -0.00043 -0.00031 -0.00219
O3 -0.00808 -0.01566 -0.02430
O4 -0.00089 -0.00126 -0.00161
O5 -0.01779 -0.00510 0.00691
O6 0.00077 -0.00022 -0.00325
O7 0.00172 -0.00642 0.00009
O8 -0.00395 -0.00065 -0.00093
O9 -0.00490 -0.00997 0.00255
O10 -0.00038 0.00087 -0.00254
O11 0.01121 -0.00446 -0.01035
O12 0.00333 -0.00111 0.00060
O13 0.22708 0.05782 0.13078
O14 0.00072 -0.00036 -0.00302
O15 -0.00069 0.00070 0.00277
O16 -0.00157 0.00247 0.00025
O17 -0.01618 -0.03203 0.02316
O18 -0.00182 -0.00018 -0.00319
O19 -0.00257 0.00039 0.00202
O20 0.00450 -0.00735 -0.01255
O21 -0.04304 0.00776 0.02254
O22 -0.00068 -0.00113 -0.00393
O23 -0.00328 0.00065 -0.00177
O24 -0.00065 -0.00103 -0.00070
O25 -0.00382 -0.00159 0.00093
O26 -0.00018 0.00031 -0.00373
O27 -0.00075 0.00211 0.00011
O28 0.00847 0.00275 -0.00771
O29 -0.00036 0.00490 0.00472
O30 0.00064 0.00120 -0.00303
O31 0.00376 0.01480 -0.01117
O32 0.00051 0.00090 0.00002
O33 -0.00491 0.00771 0.00474
O34 0.00171 -0.00009 -0.00330
O35 0.00251 0.00023 0.00279
O36 -0.01167 0.00777 -0.01304
Mg1 0.00002 0.00091 0.00391
Mg2 0.00673 0.00038 -0.00090
Mg3 -0.00096 -0.00117 0.00260
Mg4 0.00098 0.00163 0.00405
Mg5 -0.00306 0.00522 -0.00276
Mg6 0.00247 0.00213 0.00732
Mg7 0.00529 0.00184 0.00442
Mg8 -0.00095 -0.00205 0.00520
Mg9 -0.00126 -0.00064 0.00271
Ga1 -0.00028 0.00029 0.00436
Ga2 -0.01412 -0.00054 -0.02459
Ga3 0.00629 0.00933 -0.00785
Ga4 -0.01275 0.00984 -0.02732
Ga5 -0.00654 -0.00257 0.00717
Ga6 -0.00247 -0.00788 -0.01098

O14 moved by 0.01500 0.00000 0.00000; energy -62475.899193
B1 -0.00711 0.00146 0.00173
B2 -0.00043 -0.00080 -0.00040
B3 0.32608 -0.10278 -0.02286
B4 0.00743 0.00281 -0.00462
B5 0.00142 -0.00143 0.00099
B6 0.00026 0.00051 0.00159
B7 -0.01219 -0.00724 -0.00066
B8 -0.00011 -0.00240 0.00048
B9 0.01084 0.00151 -0.00270
B10 -0.00009 0.00034 0.00056
B11 -0.00890 0.01941 -0.00129
B12 -0.00808 0.00371 0.00064
O1 -0.00041 0.00030 -0.00010
O2 0.00965 -0.00223 0.00093
O3 0.00404 -0.00011 0.00217
O4 0.00264 0.00202 -0.00185
O5 0.00020 0.00055 0.00043
O6 0.10594 0.01723 -0.00176
O7 0.00507 0.00063 -0.00325
O8 0.00560 0.00103 0.00076
O9 0.00068 0.00049 0.00039
O10 -0.00030 0.01289 0.00063
O11 0.00259 0.00029 -0.00450
O12 -0.00144 -0.00044 0.00506
O13 -0.00067 -0.00022 -0.00050
O14 -0.53206 0.13671 0.02404
O15 -0.00032 -0.00217 -0.00254
O16 0.00123 -0.00351 0.00133
O17 0.00006 -0.00063 0.00017
O18 0.02028 0.02595 0.00118
O19 -0.00375 0.00197 0.00184
O20 -0.00883 0.00087 -0.00326
O21 0.00014 -0.00028 -0.00133
O22 0.04424 -0.01358 -0.00006
O23 -0.00024 0.00115 0.00039
O24 -0.00050 0.00172 -0.00050
O25 -0.00005 -0.00013 -0.00071
O26 0.00908 -0.00208 0.00061
O27 -0.00553 0.00445 -0.00744
O28 -0.00418 0.00285 0.00838
O29 0.00023 -0.00047 -0.00174
O30 0.00482 -0.01590 0.00161
O31 -0.00143 -0.00096 0.00015
O32 -0.00043 -0.00033 -0.00025
O33 0.00001 0.00010 -0.00059
O34 0.02386 -0.06128 -0.00332
O35 0.00053 -0.00530 0.00904
O36 0.00601 -0.00626 -0.00990
Mg1 -0.01667 0.00214 -0.00465
Mg2 -0.00192 -0.00031 -0.00012
Mg3 -0.00266 -0.00928 -0.00761
Mg4 0.00930 -0.00206 -0.00171
Mg5 0.00044 0.00003 0.00051
Mg6 0.00386 -0.00573 0.00738
Mg7 0.01144 -0.00221 -0.00285
Mg8 0.01497 0.00503 0.00064
Mg9 -0.00416 0.00667 -0.00446
Ga1 -0.00422 -0.01841 0.01217
Ga2 0.00043 -0.00082 -0.00054
Ga3 -0.00438 0.00087 -0.00065
Ga4 0.00427 -0.00010 0.00187
Ga5 -0.00887 0.01265 0.00718
Ga6 0.00231 0.00111 0.00377

O14 moved by -0.01500 0.00000 0.00000; energy -62475.899023
B1 0.00697 -0.00160 -0.00151
B2 0.00015 0.00081 0.00097
B3 -0.36006 0.12084 0.02655
B4 -0.00797 -0.00286 0.00435
B5 -0.00150 0.00155 -0.00080
B6 -0.00019 -0.00066 -0.00085
B7 0.01253 0.00730 0.00056
B8 0.00004 0.00216 -0.00060
B9 -0.01086 -0.00165 0.00303
B10 0.00002 -0.00067 0.00016
B11 0.00914 -0.01934 0.00128
B12 0.00852 -0.00336 -0.00087
O1 0.00042 -0.00019 -0.00005
O2 -0.00958 0.00225 -0.00115
O3 -0.00423 0.00012 -0.00197
O4 -0.00263 -0.00190 0.00193
O5 -0.00001 -0.00039 -0.00058
O6 -0.10968 -0.01784 0.00202
O7 -0.00492 -0.00050 0.00315
O8 -0.00569 -0.00115 -0.00067
O9 -0.00042 -0.00074 -0.00082
O10 0.00036 -0.01287 -0.00069
O11 -0.00244 0.00002 0.00479
O12 0.00162 0.00051 -0.00494
O13 0.00055 0.00025 0.00040
O14 0.56584 -0.15684 -0.02888
O15 0.00049 0.00238 0.00247
O16 -0.00150 0.00357 -0.00126
O17 0.00002 0.00115 -0.00046
O18 -0.02026 -0.02562 -0.00113
O19 0.00371 -0.00213 -0.00182
O20 0.00899 -0.00114 0.00362
O21 0.00015 0.00010 0.00100
O22 -0.04321 0.01321 -0.00010
O23 0.00018 -0.00142 -0.00047
O24 0.00034 -0.00161 0.00053
O25 -0.00021 -0.00023 0.00036
O26 -0.00922 0.00212 -0.00067
O27 0.00557 -0.00430 0.00720
O28 0.00442 -0.00280 -0.00804
O29 -0.00042 0.00091 0.00172
O30 -0.00487 0.01606 -0.00167
O31 0.00142 0.00106 -0.00027
O32 0.00054 0.00029 0.00013
O33 0.00048 -0.00018 0.00012
O34 -0.02387 0.06219 0.00328
O35 -0.00071 0.00537 -0.00882
O36 -0.00616 0.00610 0.00987
Mg1 0.01671 -0.00218 0.00492
Mg2 0.00189 0.00023 0.00017
Mg3 0.00224 0.00926 0.00778
Mg4 -0.00908 0.00210 0.00198
Mg5 -0.00041 -0.00001 -0.00026
Mg6 -0.00264 0.00634 -0.00862
Mg7 -0.00994 0.00287 0.00415
Mg8 -0.01482 -0.00435 -0.00036
Mg9 0.00411 -0.00706 0.00474
Ga1 0.00399 0.01860 -0.01245
Ga2 -0.00047 0.00073 0.00031
Ga3 0.00453 -0.00098 0.00015
Ga4 -0.00442 0.00018 -0.00207
Ga5 0.00891 -0.01288 -0.00716
Ga6 -0.00244 -0.00122 -0.00376

O14 moved by 0.00750 0.01299 0.00000; energy -62475.901461
B1 -0.00184 0.00283 0.00131
B2 -0.00092 0.00041 -0.00062
B3 0.07317 0.06467 0.00017
B4 0.00650 0.01336 -0.00161
B5 -0.00110 -0.00593 -0.00090
B6 0.00073 0.00025 0.00089
B7 -0.00858 -0.01551 -0.00102
B8 -0.00215 -0.00326 0.00080
B9 0.00560 -0.00301 0.00274
B10 -0.00025 -0.00087 0.00071
B11 -0.00007 0.00599 -0.00033
B12 -0.00011 -0.00150 0.00021
O1 -0.00006 -0.00040 -0.00011
O2 0.00350 0.00159 0.00024
O3 0.00200 -0.00054 0.00167
O4 0.00191 0.00117 -0.00177
O5 0.00069 -0.00024 0.00127
O6 0.06802 -0.01006 -0.00169
O7 0.00219 -0.00045 -0.00201
O8 0.00178 0.00054 0.00078
O9 0.00062 0.00011 0.00035
O10 0.00573 0.02195 -0.00064
O11 -0.00059 -0.00227 0.00030
O12 -0.00149 -0.00305 0.00061
O13 -0.00068 -0.00085 0.00024
O14 -0.14967 -0.18491 -0.02946
O15 -0.00082 0.00249 0.00065
O16 -0.00051 0.00204 -0.00038
O17 0.00003 0.00045 -0.00068
O18 0.03076 0.03189 0.00115
O19 -0.00166 0.00489 0.00878
O20 -0.00706 0.00045 -0.01461
O21 -0.00046 -0.00008 0.00048
O22 0.01233 -0.00739 -0.00014
O23 0.00195 0.00275 -0.00006
O24 0.00110 0.00243 -0.00063
O25 0.00014 0.00033 -0.00008
O26 0.00082 0.00185 0.00008
O27 0.00013 0.00232 -0.01009
O28 0.00213 -0.00236 0.01420
O29 0.00008 0.00019 -0.00048
O30 -0.00447 0.00454 -0.00080
O31 -0.00088 0.00178 -0.00025
O32 0.00071 0.00255 0.00089
O33 -0.00004 0.00066 -0.00136
O34 -0.04473 0.02494 0.00397
O35 -0.00238 -0.00121 0.00013
O36 -0.00181 -0.00108 -0.00010
Mg1 -0.00653 0.00441 -0.00263
Mg2 -0.00076 0.00037 -0.00025
Mg3 -0.00479 -0.00575 -0.00487
Mg4 0.00120 -0.01259 0.00506
Mg5 -0.00009 -0.00165 0.00178
Mg6 0.00366 0.01182 0.00056
Mg7 0.00789 0.01263 0.00310
Mg8 0.00603 0.05194 0.02214
Mg9 0.00235 -0.00216 0.00271
Ga1 -0.00706 -0.01028 0.00842
Ga2 -0.00079 -0.00102 -0.00077
Ga3 -0.00022 -0.00195 -0.00025
Ga4 0.00237 -0.00091 -0.00270
Ga5 0.00463 -0.00396 -0.00515
Ga6 0.00189 0.00467 -0.00004

O14 moved by -0.00750 -0.01299 0.00000; energy -62475.901461
B1 0.00161 -0.00291 -0.00103
B2 0.00065 -0.00039 0.00119
B3 -0.06993 -0.06516 -0.00055
B4 -0.00677 -0.01351 0.00122
B5 0.00109 0.00597 0.00113
B6 -0.00068 -0.00039 -0.00014
B7 0.00872 0.01568 0.00090
B8 0.00209 0.00305 -0.00090
B9 -0.00564 0.00292 -0.00250
B10 0.00020 0.00053 0.00002
B11 0.00019 -0.00598 0.00032
B12 0.00046 0.00186 -0.00046
O1 0.00007 0.00052 -0.00003
O2 -0.00340 -0.00144 -0.00044
O3 -0.00214 0.00051 -0.00148
O4 -0.00188 -0.00109 0.00185
O5 -0.00050 0.00040 -0.00143
O6 -0.06903 0.01051 0.00191
O7 -0.00196 0.00061 0.00180
O8 -0.00181 -0.00064 -0.00060
O9 -0.00036 -0.00038 -0.00081
O10 -0.00591 -0.02224 0.00062
O11 0.00076 0.00257 -0.00009
O12 0.00156 0.00315 -0.00038
O13 0.00058 0.00088 -0.00038
O14 0.14491 0.18790 0.03158
O15 0.00095 -0.00230 -0.00080
O16 0.00025 -0.00199 0.00049
O17 0.00007 0.00007 0.00037
O18 -0.03003 -0.03108 -0.00107
O19 0.00156 -0.00490 -0.00860
O20 0.00704 -0.00057 0.01458
O21 0.00075 -0.00010 -0.00081
O22 -0.01203 0.00721 -0.00002
O23 -0.00205 -0.00300 -0.00001
O24 -0.00128 -0.00231 0.00064
O25 -0.00042 -0.00069 -0.00029
O26 -0.00077 -0.00189 -0.00013
O27 -0.00028 -0.00216 0.01002
O28 -0.00211 0.00245 -0.01416
O29 -0.00027 0.00025 0.00044
O30 0.00453 -0.00440 0.00076
O31 0.00089 -0.00170 0.00013
O32 -0.00060 -0.00264 -0.00104
O33 0.00051 -0.00074 0.00089
O34 0.04437 -0.02518 -0.00402
O35 0.00225 0.00128 0.00008
O36 0.00175 0.00090 0.00008
Mg1 0.00639 -0.00431 0.00276
Mg2 0.00072 -0.00045 0.00028
Mg3 0.00454 0.00557 0.00491
Mg4 -0.00077 0.01241 -0.00481
Mg5 0.00013 0.00164 -0.00152
Mg6 -0.00311 -0.01161 -0.00121
Mg7 -0.00700 -0.01250 -0.00246
Mg8 -0.00506 -0.05503 -0.02423
Mg9 -0.00251 0.00187 -0.00253
Ga1 0.00702 0.01006 -0.00850
Ga2 0.00075 0.00094 0.00056
Ga3 0.00030 0.00185 -0.00019
Ga4 -0.00256 0.00103 0.00258
Ga5 -0.00481 0.00391 0.00532
Ga6 -0.00196 -0.00481 0.00009

O14 moved by 0.00560 0.00323 0.01354; energy -62475.901771
B1 -0.00208 0.00168 0.00056
B2 -0.00274 -0.00091 -0.00260
B3 0.08512 -0.00217 0.06928
B4 -0.00929 0.00778 -0.00463
B5 -0.00025 -0.01135 0.00078
B6 0.00273 0.00089 -0.00096
B7 -0.00504 -0.00558 -0.00019
B8 -0.00088 -0.00163 0.00021
B9 0.00168 0.00799 -0.00276
B10 -0.00010 -0.00026 -0.00110
B11 -0.00245 0.00530 0.00172
B12 0.00402 -0.00131 0.00060
O1 0.00121 0.00003 0.00290
O2 0.00303 0.00002 -0.00113
O3 0.00254 0.00040 0.00218
O4 0.00017 0.00021 -0.00086
O5 0.00139 0.00033 0.00355
O6 0.03940 0.00266 -0.02397
O7 0.00170 0.00022 -0.00162
O8 0.00037 -0.00001 -0.00035
O9 0.00185 0.00150 0.00331
O10 0.00159 0.00805 -0.00381
O11 -0.00072 -0.00006 -0.00106
O12 0.00441 -0.00286 -0.00069
O13 -0.00139 -0.00125 0.00356
O14 -0.15247 -0.05449 -0.13938
O15 -0.00199 0.00227 -0.00069
O16 -0.00047 -0.00003 -0.00063
O17 -0.00116 -0.00133 0.00287
O18 0.01263 0.01446 -0.00551
O19 -0.00197 0.01442 0.01435
O20 0.00077 -0.01309 0.01545
O21 -0.00149 0.00059 0.00229
O22 0.01303 -0.00455 -0.00629
O23 0.00198 0.00261 -0.00015
O24 -0.00035 0.00054 -0.00073
O25 0.00024 -0.00003 0.00123
O26 0.00191 -0.00015 -0.00124
O27 -0.00688 -0.00558 0.00759
O28 0.00861 0.00581 0.02342
O29 -0.00115 0.00076 0.00221
O30 0.00004 -0.00218 -0.00314
O31 -0.00044 -0.00339 -0.00010
O32 0.00017 0.00256 0.00034
O33 0.00069 -0.00055 0.00299
O34 -0.00888 -0.00294 -0.02188
O35 0.00477 -0.00618 0.00980
O36 -0.00649 0.00299 0.00309
Mg1 -0.00535 0.00143 0.00119
Mg2 -0.00132 -0.00015 -0.00320
Mg3 -0.00565 -0.00519 0.00087
Mg4 0.00182 0.00070 0.00695
Mg5 0.00079 0.00318 -0.00460
Mg6 0.00662 0.00313 0.01426
Mg7 0.00625 0.00499 0.01561
Mg8 0.00367 0.03642 0.03245
Mg9 -0.00026 0.00082 0.00357
Ga1 0.00278 -0.00517 0.00957
Ga2 -0.00108 0.00029 -0.00543
Ga3 -0.00392 -0.00001 -0.00587
Ga4 0.00370 -0.00467 -0.00923
Ga5 -0.00045 0.00213 0.00347
Ga6 0.00508 -0.00007 -0.00847

O14 moved by -0.00560 -0.00323 -0.01354; energy -62475.901793
B1 0.00186 -0.00175 -0.00025
B2 0.00247 0.00093 0.00317
B3 -0.08213 0.00176 -0.06817
B4 0.00905 -0.00804 0.00431
B5 0.00021 0.01123 -0.00050
B6 -0.00269 -0.00103 0.00172
B7 0.00531 0.00568 0.00009
B8 0.00082 0.00145 -0.00036
B9 -0.00167 -0.00797 0.00302
B10 0.00006 -0.00009 0.00182
B11 0.00259 -0.00538 -0.00170
B12 -0.00367 0.00166 -0.00087
O1 -0.00121 0.00008 -0.00301
O2 -0.00293 0.00014 0.00092
O3 -0.00266 -0.00042 -0.00201
O4 -0.00015 -0.00014 0.00099
O5 -0.00120 -0.00016 -0.00372
O6 -0.03935 -0.00273 0.02456
O7 -0.00147 -0.00007 0.00138
O8 -0.00042 -0.00009 0.00056
O9 -0.00157 -0.00178 -0.00377
O10 -0.00164 -0.00806 0.00379
O11 0.00086 0.00038 0.00124
O12 -0.00437 0.00298 0.00094
O13 0.00131 0.00128 -0.00371
O14 0.14616 0.05644 0.13677
O15 0.00210 -0.00204 0.00052
O16 0.00021 0.00010 0.00076
O17 0.00126 0.00183 -0.00317
O18 -0.01269 -0.01439 0.00544
O19 0.00188 -0.01411 -0.01389
O20 -0.00064 0.01334 -0.01568
O21 0.00178 -0.00078 -0.00260
O22 -0.01291 0.00442 0.00608
O23 -0.00203 -0.00281 0.00002
O24 0.00019 -0.00042 0.00081
O25 -0.00052 -0.00032 -0.00159
O26 -0.00193 0.00011 0.00120
O27 0.00664 0.00561 -0.00766
O28 -0.00886 -0.00600 -0.02400
O29 0.00095 -0.00032 -0.00223
O30 -0.00001 0.00235 0.00309
O31 0.00044 0.00343 -0.00006
O32 -0.00005 -0.00267 -0.00044
O33 -0.00022 0.00047 -0.00347
O34 0.00925 0.00246 0.02167
O35 -0.00480 0.00612 -0.00942
O36 0.00647 -0.00318 -0.00307
Mg1 0.00526 -0.00133 -0.00113
Mg2 0.00130 0.00007 0.00321
Mg3 0.00539 0.00505 -0.00094
Mg4 -0.00149 -0.00073 -0.00681
Mg5 -0.00075 -0.00322 0.00485
Mg6 -0.00649 -0.00295 -0.01439
Mg7 -0.00374 -0.00402 -0.01346
Mg8 -0.00303 -0.03839 -0.03306
Mg9 0.00014 -0.00113 -0.00344
Ga1 -0.00287 0.00501 -0.00947
Ga2 0.00103 -0.00038 0.00527
Ga3 0.00395 -0.00009 0.00541
Ga4 -0.00397 0.00484 0.00912
Ga5 0.00035 -0.00219 -0.00318
Ga6 -0.00508 -0.00005 0.00844

O15 moved by 0.01500 0.00000 0.00000; energy -62475.899352
B1 -0.01133 -0.00432 -0.00013
B2 -0.00211 0.00536 -0.00052
B3 0.00141 -0.00423 0.00253
B4 -0.00127 -0.00063 -0.00106
B5 0.27936 -0.12506 0.01424
B6 0.00018 -0.00975 0.00488
B7 -0.00713 0.00161 0.00243
B8 0.00011 0.00029 0.00025
B9 -0.01133 0.00916 0.00034
B10 -0.00486 -0.00566 -0.00162
B11 0.01584 0.00553 -0.00275
B12 0.00205 0.00042 -0.00090
O1 0.00066 -0.00335 0.00192
O2 -0.00535 0.00433 -0.00847
O3 0.00670 -0.00265 -0.00007
O4 -0.00033 -0.00025 -0.00020
O5 0.00090 -0.00364 0.00403
O6 0.00073 0.00214 0.00010
O7 0.00152 0.01443 -0.00025
O8 -0.00107 0.00001 -0.00004
O9 0.00062 -0.00200 -0.00086
O10 0.00424 0.00022 -0.00341
O11 0.01043 0.01731 -0.00284
O12 0.00053 0.00030 0.00158
O13 0.00225 0.00249 -0.00073
O14 -0.00036 -0.00091 -0.00194
O15 -0.51994 0.16199 -0.05217
O16 -0.00127 0.00009 0.00158
O17 0.00657 0.00075 -0.01521
O18 0.00215 -0.00110 -0.00369
O19 0.00698 -0.05737 0.00042
O20 0.00065 0.00029 -0.00010
O21 -0.00574 0.00476 -0.00206
O22 -0.00239 -0.00314 0.00021
O23 0.11076 -0.00279 0.00661
O24 -0.00002 -0.00054 -0.00107
O25 0.00388 0.00533 0.00939
O26 0.00423 0.00041 0.00164
O27 0.00787 -0.00384 -0.00010
O28 0.00071 0.00016 0.00015
O29 0.00055 0.00403 -0.00043
O30 0.00185 -0.00991 0.02024
O31 0.03189 -0.00424 -0.00664
O32 0.00076 0.00038 0.00126
O33 0.00526 0.00147 0.00283
O34 -0.00399 0.00726 0.00414
O35 0.01503 -0.02027 0.00090
O36 -0.00023 -0.00041 0.00157
Mg1 0.00006 -0.00060 -0.00054
Mg2 0.00233 0.00095 -0.00336
Mg3 -0.00044 -0.00058 0.00078
Mg4 0.00274 0.00082 0.00231
Mg5 -0.00283 0.00202 0.00053
Mg6 -0.00014 0.00133 0.00081
Mg7 -0.00481 0.00941 0.00336
Mg8 -0.00406 0.00136 -0.00168
Mg9 -0.00069 -0.00235 -0.00349
Ga1 -0.00625 -0.01979 0.01131
Ga2 -0.02434 0.00293 -0.00876
Ga3 0.02550 0.00320 0.00447
Ga4 -0.00068 -0.00185 -0.00102
Ga5 0.05261 0.01490 0.02394
Ga6 0.01312 0.00380 -0.00473

O15 moved by -0.01500 0.00000 0.00000; energy -62475.899453
B1 0.01107 0.00444 0.00042
B2 0.00179 -0.00527 0.00107
B3 -0.00117 0.00436 -0.00267
B4 0.00100 0.00049 0.00074
B5 -0.25568 0.10702 -0.01310
B6 -0.00022 0.00954 -0.00421
B7 0.00737 -0.00147 -0.00244
B8 -0.00018 -0.00048 -0.00036
B9 0.01114 -0.00946 -0.00009
B10 0.00503 0.00534 0.00227
B11 -0.01581 -0.00556 0.00259
B12 -0.00167 -0.00010 0.00066
O1 -0.00063 0.00344 -0.00202
O2 0.00531 -0.00420 0.00838
O3 -0.00680 0.00249 0.00022
O4 0.00035 0.00032 0.00028
O5 -0.00072 0.00374 -0.00414
O6 -0.00083 -0.00220 0.00001
O7 -0.00147 -0.01449 0.00009
O8 0.00102 -0.00011 0.00022
O9 -0.00032 0.00168 0.00039
O10 -0.00427 -0.00026 0.00328
O11 -0.01035 -0.01735 0.00312
O12 -0.00047 -0.00021 -0.00139
O13 -0.00229 -0.00246 0.00063
O14 0.00044 0.00066 0.00188
O15 0.49933 -0.14068 0.05516
O16 0.00101 -0.00001 -0.00148
O17 -0.00635 -0.00013 0.01500
O18 -0.00223 0.00110 0.00369
O19 -0.00746 0.05695 -0.00019
O20 -0.00057 -0.00034 0.00012
O21 0.00610 -0.00483 0.00166
O22 0.00251 0.00301 -0.00036
O23 -0.10724 0.00239 -0.00656
O24 -0.00014 0.00066 0.00111
O25 -0.00445 -0.00572 -0.00985
O26 -0.00427 -0.00043 -0.00168
O27 -0.00796 0.00403 -0.00003
O28 -0.00067 -0.00012 -0.00001
O29 -0.00079 -0.00360 0.00041
O30 -0.00172 0.01028 -0.02056
O31 -0.03256 0.00455 0.00662
O32 -0.00064 -0.00048 -0.00141
O33 -0.00485 -0.00146 -0.00318
O34 0.00392 -0.00717 -0.00416
O35 -0.01506 0.02066 -0.00062
O36 0.00015 0.00026 -0.00155
Mg1 -0.00010 0.00069 0.00069
Mg2 -0.00231 -0.00107 0.00341
Mg3 0.00018 0.00045 -0.00076
Mg4 -0.00244 -0.00094 -0.00208
Mg5 0.00283 -0.00203 -0.00026
Mg6 0.00002 -0.00119 -0.00074
Mg7 0.00482 -0.00930 -0.00360
Mg8 0.00418 -0.00106 0.00177
Mg9 0.00060 0.00200 0.00373
Ga1 0.00635 0.01945 -0.01126
Ga2 0.02416 -0.00283 0.00831
Ga3 -0.02556 -0.00305 -0.00477
Ga4 0.00048 0.00200 0.00089
Ga5 -0.05771 -0.01802 -0.02800
Ga6 -0.01312 -0.00396 0.00463

O15 moved by 0.00750 0.01299 0.00000; energy -62475.901392
B1 -0.01090 -0.01510 -0.00082
B2 0.00322 -0.00052 0.00171
B3 -0.00064 -0.01045 -0.00097
B4 -0.00063 -0.00062 -0.00124
B5 0.03587 0.08520 0.01481
B6 -0.00490 0.00678 0.00313
B7 -0.00218 0.00239 0.00106
B8 0.00033 0.00022 -0.00132
B9 0.00630 0.00830 0.00065
B10 -0.00938 -0.00711 0.00054
B11 0.00811 -0.00047 0.00544
B12 0.00095 -0.00023 0.00047
O1 -0.00174 0.00158 -0.00169
O2 0.00244 0.00225 -0.01173
O3 0.00195 0.00114 -0.00004
O4 -0.00020 -0.00057 0.00092
O5 -0.00127 -0.00172 -0.00025
O6 0.00298 0.00448 -0.00045
O7 0.01149 0.03204 -0.00220
O8 -0.00051 0.00034 -0.00098
O9 -0.00121 0.00206 0.00105
O10 0.00184 -0.00060 -0.00117
O11 0.02222 0.02432 -0.00290
O12 0.00089 0.00015 0.00217
O13 0.00130 -0.00090 -0.00054
O14 -0.00211 0.00301 0.00108
O15 -0.12059 -0.21226 -0.06524
O16 -0.00055 -0.00028 0.00053
O17 -0.00290 -0.00483 0.00175
O18 -0.00064 -0.00143 -0.00015
O19 -0.04443 0.04182 -0.00331
O20 -0.00021 -0.00003 0.00163
O21 0.00223 0.00117 -0.01096
O22 -0.00174 0.00026 -0.00110
O23 0.05334 -0.01957 0.00194
O24 -0.00018 -0.00021 0.00006
O25 0.01278 0.00502 0.01408
O26 0.00262 -0.00068 0.00125
O27 -0.00035 0.00137 -0.00019
O28 0.00022 0.00066 0.00058
O29 0.00209 0.00540 -0.00072
O30 -0.00280 -0.00580 0.00209
O31 0.00984 -0.00537 -0.00293
O32 0.00018 0.00031 0.00126
O33 0.00473 -0.00020 0.00036
O34 -0.00110 0.01075 0.01221
O35 -0.01324 0.00588 -0.00189
O36 -0.00002 0.00036 0.00016
Mg1 -0.00111 -0.00113 -0.00058
Mg2 0.00162 0.00369 -0.00132
Mg3 -0.00127 -0.00112 0.00068
Mg4 0.00264 0.00334 -0.00120
Mg5 -0.00022 -0.00068 -0.00097
Mg6 0.00104 0.00027 -0.00049
Mg7 0.00503 -0.00355 -0.00166
Mg8 -0.00072 -0.00066 -0.00078
Mg9 -0.00152 0.00096 -0.00309
Ga1 -0.01031 -0.00717 0.00741
Ga2 -0.00796 0.00386 -0.00320
Ga3 0.01178 0.01929 0.01168
Ga4 -0.00097 -0.00240 -0.00133
Ga5 0.04074 0.03878 0.02753
Ga6 -0.00225 -0.01181 0.00915

O15 moved by -0.00750 -0.01299 0.00000; energy -62475.901381
B1 0.01093 0.01493 0.00110
B2 -0.00346 0.00051 -0.00113
B3 0.00079 0.01067 0.00076
B4 0.00035 0.00050 0.00094
B5 -0.03833 -0.08335 -0.01465
B6 0.00490 -0.00692 -0.00241
B7 0.00251 -0.00229 -0.00117
B8 -0.00039 -0.00042 0.00118
B9 -0.00630 -0.00838 -0.00040
B10 0.00930 0.00678 0.00020
B11 -0.00800 0.00041 -0.00539
B12 -0.00058 0.00056 -0.00072
O1 0.00174 -0.00144 0.00154
O2 -0.00227 -0.00216 0.01140
O3 -0.00221 -0.00111 0.00022
O4 0.00021 0.00065 -0.00082
O5 0.00144 0.00190 0.00007
O6 -0.00305 -0.00455 0.00054
O7 -0.01099 -0.03122 0.00195
O8 0.00046 -0.00044 0.00115
O9 0.00146 -0.00234 -0.00150
O10 -0.00192 0.00054 0.00115
O11 -0.02248 -0.02462 0.00323
O12 -0.00083 -0.00007 -0.00199
O13 -0.00139 0.00093 0.00042
O14 0.00223 -0.00327 -0.00110
O15 0.12697 0.21060 0.06656
O16 0.00030 0.00037 -0.00043
O17 0.00301 0.00532 -0.00203
O18 0.00055 0.00145 0.00023
O19 0.04509 -0.04192 0.00360
O20 0.00029 -0.00002 -0.00161
O21 -0.00185 -0.00137 0.01074
O22 0.00183 -0.00038 0.00092
O23 -0.05314 0.01886 -0.00216
O24 0.00002 0.00033 -0.00001
O25 -0.01291 -0.00540 -0.01420
O26 -0.00272 0.00068 -0.00129
O27 0.00024 -0.00126 0.00005
O28 -0.00018 -0.00062 -0.00043
O29 -0.00228 -0.00496 0.00072
O30 0.00285 0.00603 -0.00220
O31 -0.00998 0.00548 0.00283
O32 -0.00008 -0.00040 -0.00139
O33 -0.00425 0.00010 -0.00086
O34 0.00110 -0.01087 -0.01249
O35 0.01300 -0.00569 0.00209
O36 -0.00006 -0.00051 -0.00012
Mg1 0.00108 0.00120 0.00074
Mg2 -0.00164 -0.00375 0.00138
Mg3 0.00097 0.00101 -0.00065
Mg4 -0.00239 -0.00344 0.00139
Mg5 0.00025 0.00065 0.00125
Mg6 -0.00116 -0.00014 0.00053
Mg7 -0.00491 0.00352 0.00138
Mg8 0.00086 0.00097 0.00086
Mg9 0.00144 -0.00131 0.00332
Ga1 0.01016 0.00729 -0.00749
Ga2 0.00807 -0.00400 0.00307
Ga3 -0.01234 -0.01758 -0.01021
Ga4 0.00078 0.00252 0.00117
Ga5 -0.04505 -0.04011 -0.03076
Ga6 0.00197 0.01160 -0.00913

O15 moved by 0.00560 0.00323 0.01354; energy -62475.901389
B1 -0.00766 -0.00755 -0.00016
B2 0.00138 0.00043 0.00075
B3 0.00164 -0.01406 0.00199
B4 -0.00014 -0.00082 -0.00271
B5 0.08852 -0.00266 0.07672
B6 0.00634 0.00675 0.00127
B7 -0.00352 0.00136 0.00137
B8 0.00032 -0.00128 -0.00284
B9 0.00134 0.00759 0.00243
B10 -0.01464 -0.00891 0.00189
B11 0.00841 0.01255 -0.00231
B12 0.00040 0.00198 -0.00339
O1 -0.00032 -0.00006 -0.00051
O2 -0.01028 -0.00583 0.00744
O3 0.00245 -0.00026 -0.00137
O4 0.00003 -0.00016 0.00333
O5 0.00010 -0.00152 0.00020
O6 0.00173 0.00382 -0.00088
O7 0.00606 0.01616 -0.00622
O8 0.00017 -0.00104 0.00298
O9 -0.00057 0.00204 0.00094
O10 0.00139 0.00030 -0.00162
O11 0.01120 0.01504 -0.00671
O12 0.00103 0.00043 0.00416
O13 -0.00331 -0.00243 -0.00079
O14 -0.00283 0.00250 -0.00037
O15 -0.20149 -0.05590 -0.17329
O16 -0.00083 -0.00049 0.00413
O17 -0.01131 -0.00065 0.01091
O18 -0.00003 -0.00066 -0.00108
O19 -0.00991 -0.00033 -0.02245
O20 -0.00083 0.00018 0.00372
O21 -0.00381 -0.00933 0.00809
O22 -0.00112 -0.00565 -0.00034
O23 0.04466 -0.00509 -0.01687
O24 -0.00106 0.00095 0.00235
O25 0.02104 0.01088 0.01958
O26 0.00399 0.00042 0.00109
O27 0.00088 -0.00100 -0.00168
O28 -0.00010 0.00043 0.00221
O29 0.00211 0.00533 -0.00065
O30 0.00812 -0.01360 0.02326
O31 0.01285 -0.00393 -0.00769
O32 0.00100 0.00094 0.00360
O33 0.00640 -0.00102 -0.00048
O34 -0.00191 0.01969 0.01549
O35 -0.00365 -0.00217 -0.00649
O36 0.00018 -0.00106 0.00458
Mg1 -0.00090 0.00033 -0.00284
Mg2 -0.00161 0.00369 -0.00716
Mg3 0.00154 -0.00027 -0.00332
Mg4 0.00487 -0.00057 -0.00546
Mg5 0.00176 -0.00216 -0.00424
Mg6 0.00057 0.00135 -0.00321
Mg7 0.00015 0.00116 0.00336
Mg8 -0.00429 0.00119 -0.00389
Mg9 -0.00284 -0.00192 -0.00763
Ga1 -0.00054 -0.00584 0.01322
Ga2 -0.00770 0.00179 0.00170
Ga3 0.01156 0.01111 0.02784
Ga4 -0.00008 -0.00131 -0.00551
Ga5 0.04173 0.02729 0.04498
Ga6 0.00137 0.00186 0.00851

O15 moved by -0.00560 -0.00323 -0.01354; energy -62475.901358
B1 0.00749 0.00750 0.00045
B2 -0.00162 -0.00043 -0.00015
B3 -0.00148 0.01442 -0.00227
B4 -0.00014 0.00072 0.00243
B5 -0.08977 0.00305 -0.07772
B6 -0.00632 -0.00687 -0.00049
B7 0.00383 -0.00125 -0.00149
B8 -0.00037 0.00108 0.00270
B9 -0.00143 -0.00772 -0.00218
B10 0.01444 0.00851 -0.00109
B11 -0.00844 -0.01274 0.00229
B12 -0.00004 -0.00167 0.00315
O1 0.00033 0.00020 0.00033
O2 0.01054 0.00606 -0.00769
O3 -0.00266 0.00025 0.00154
O4 -0.00002 0.00024 -0.00322
O5 0.00009 0.00168 -0.00041
O6 -0.00184 -0.00394 0.00104
O7 -0.00584 -0.01602 0.00593
O8 -0.00022 0.00095 -0.00282
O9 0.00082 -0.00231 -0.00143
O10 -0.00146 -0.00036 0.00161
O11 -0.01109 -0.01492 0.00707
O12 -0.00097 -0.00037 -0.00399
O13 0.00320 0.00244 0.00064
O14 0.00297 -0.00279 0.00037
O15 0.21039 0.05560 0.17667
O16 0.00059 0.00059 -0.00406
O17 0.01125 0.00118 -0.01109
O18 -0.00005 0.00068 0.00116
O19 0.00940 0.00099 0.02268
O20 0.00092 -0.00024 -0.00372
O21 0.00405 0.00899 -0.00834
O22 0.00124 0.00558 0.00020
O23 -0.04480 0.00481 0.01616
O24 0.00089 -0.00083 -0.00230
O25 -0.02081 -0.01096 -0.01933
O26 -0.00409 -0.00043 -0.00108
O27 -0.00097 0.00113 0.00155
O28 0.00014 -0.00041 -0.00207
O29 -0.00228 -0.00484 0.00059
O30 -0.00835 0.01419 -0.02396
O31 -0.01300 0.00405 0.00764
O32 -0.00091 -0.00102 -0.00374
O33 -0.00587 0.00090 -0.00005
O34 0.00189 -0.02018 -0.01602
O35 0.00363 0.00223 0.00674
O36 -0.00027 0.00093 -0.00457
Mg1 0.00087 -0.00026 0.00298
Mg2 0.00159 -0.00372 0.00719
Mg3 -0.00184 0.00015 0.00335
Mg4 -0.00466 0.00046 0.00570
Mg5 -0.00174 0.00212 0.00454
Mg6 -0.00069 -0.00123 0.00325
Mg7 -0.00006 -0.00116 -0.00373
Mg8 0.00447 -0.00089 0.00398
Mg9 0.00279 0.00159 0.00791
Ga1 0.00051 0.00586 -0.01343
Ga2 0.00778 -0.00188 -0.00175
Ga3 -0.01198 -0.00841 -0.02637
Ga4 -0.00010 0.00142 0.00541
Ga5 -0.04831 -0.03063 -0.04841
Ga6 -0.00158 -0.00209 -0.00835

O16 moved by 0.01500 0.00000 0.00000; energy -62475.901404
B1 -0.00087 -0.00043 -0.00018
B2 -0.00535 -0.00202 0.00132
B3 -0.00149 -0.00064 -0.00030
B4 0.00585 0.00287 -0.00013
B5 0.00085 -0.00043 -0.00045
B6 0.00117 0.00304 -0.00061
B7 -0.00382 0.00036 -0.00098
B8 -0.01820 0.00042 0.00077
B9 -0.00015 0.00087 0.00101
B10 0.00023 -0.00595 -0.00224
B11 0.01354 0.00195 0.00086
B12 0.09368 -0.02457 -0.00016
O1 0.00288 0.00347 -0.00793
O2 -0.00137 0.00533 0.01211
O3 0.00046 0.00007 0.00000
O4 0.00265 -0.00039 -0.00011
O5 0.00157 0.00199 -0.00061
O6 0.00156 0.00145 0.00046
O7 0.00031 0.00100 0.00127
O8 -0.00262 0.05288 0.00063
O9 0.00333 -0.00034 -0.00024
O10 0.00247 0.00004 0.00061
O11 0.00022 0.00006 0.00062
O12 0.00042 0.00621 0.00009
O13 0.00070 -0.00194 0.00170
O14 0.00141 -0.00137 -0.00067
O15 -0.00107 0.00027 -0.00041
O16 -0.24242 0.02718 0.03015
O17 0.00070 -0.00187 -0.00178
O18 0.00199 -0.00107 0.00194
O19 -0.00039 0.00052 -0.00045
O20 -0.00011 -0.01499 0.00019
O21 -0.00149 -0.00073 0.00023
O22 -0.00327 -0.00087 0.00000
O23 0.00010 -0.00022 0.00072
O24 0.04469 -0.01088 -0.00099
O25 0.00096 0.00118 0.00022
O26 0.00271 0.00074 -0.00099
O27 -0.00035 -0.00004 0.00010
O28 0.00297 -0.00196 -0.00025
O29 0.00141 0.00093 0.00918
O30 -0.00056 -0.00327 -0.01467
O31 0.00048 -0.00027 -0.00062
O32 0.02222 0.00562 0.00029
O33 -0.00195 0.00124 -0.00023
O34 -0.00180 0.00117 0.00000
O35 0.00001 -0.00068 -0.00124
O36 0.02420 -0.06311 0.00171
Mg1 -0.00084 -0.00355 -0.00299
Mg2 -0.00061 -0.00348 0.00294
Mg3 -0.01102 -0.00737 -0.00492
Mg4 0.01526 0.00027 0.00231
Mg5 0.01431 -0.00005 -0.00215
Mg6 0.00072 0.00770 0.00247
Mg7 0.00002 0.00090 0.00011
Mg8 -0.00732 0.00146 0.00487
Mg9 0.05330 0.02435 -0.02446
Ga1 -0.00239 -0.00121 -0.00261
Ga2 -0.00176 -0.00070 -0.00022
Ga3 -0.00125 0.00027 0.00036
Ga4 -0.01199 0.00108 -0.00839
Ga5 0.00020 -0.00282 0.00274
Ga6 0.00492 0.00036 -0.00009

O16 moved by -0.01500 0.00000 0.00000; energy -62475.901404
B1 0.00069 0.00036 0.00047
B2 0.00512 0.00203 -0.00075
B3 0.00170 0.00085 0.00011
B4 -0.00606 -0.00293 -0.00017
B5 -0.00091 0.00044 0.00067
B6 -0.00114 -0.00314 0.00136
B7 0.00409 -0.00026 0.00085
B8 0.01813 -0.00047 -0.00090
B9 0.00008 -0.00092 -0.00075
B10 -0.00029 0.00557 0.00298
B11 -0.01342 -0.00205 -0.00077
B12 -0.09254 0.02207 0.00002
O1 -0.00291 -0.00334 0.00777
O2 0.00139 -0.00514 -0.01227
O3 -0.00062 -0.00009 0.00017
O4 -0.00259 0.00034 0.00022
O5 -0.00140 -0.00184 0.00047
O6 -0.00167 -0.00152 -0.00036
O7 -0.00009 -0.00084 -0.00148
O8 0.00215 -0.05283 -0.00044
O9 -0.00308 0.00009 -0.00024
O10 -0.00253 -0.00007 -0.00062
O11 -0.00008 0.00023 -0.00038
O12 -0.00040 -0.00619 0.00009
O13 -0.00079 0.00194 -0.00182
O14 -0.00132 0.00109 0.00062
O15 0.00121 -0.00006 0.00030
O16 0.24290 -0.02100 -0.03255
O17 -0.00060 0.00236 0.00145
O18 -0.00205 0.00108 -0.00186
O19 0.00033 -0.00051 0.00061
O20 0.00025 0.01473 -0.00018
O21 0.00180 0.00053 -0.00053
O22 0.00339 0.00075 -0.00020
O23 -0.00017 -0.00003 -0.00081
O24 -0.04371 0.01071 0.00101
O25 -0.00122 -0.00153 -0.00060
O26 -0.00280 -0.00076 0.00096
O27 0.00023 0.00015 -0.00024
O28 -0.00293 0.00200 0.00040
O29 -0.00158 -0.00043 -0.00926
O30 0.00064 0.00353 0.01472
O31 -0.00048 0.00034 0.00049
O32 -0.02236 -0.00572 -0.00044
O33 0.00242 -0.00130 -0.00024
O34 0.00170 -0.00118 0.00001
O35 -0.00013 0.00074 0.00145
O36 -0.02432 0.06401 -0.00178
Mg1 0.00080 0.00373 0.00319
Mg2 0.00059 0.00352 -0.00297
Mg3 0.01075 0.00706 0.00494
Mg4 -0.01452 -0.00102 -0.00124
Mg5 -0.01379 -0.00065 0.00157
Mg6 -0.00086 -0.00746 -0.00241
Mg7 0.00000 -0.00084 -0.00036
Mg8 0.00743 -0.00122 -0.00481
Mg9 -0.05624 -0.02739 0.02704
Ga1 0.00234 0.00110 0.00256
Ga2 0.00172 0.00063 0.00002
Ga3 0.00133 -0.00039 -0.00080
Ga4 0.01170 -0.00104 0.00826
Ga5 -0.00024 0.00266 -0.00266
Ga6 -0.00499 -0.00049 0.00005

O16 moved by 0.00750 0.01299 0.00000; energy -62475.899459
B1 -0.00122 -0.00067 -0.00007
B2 -0.00510 -0.00068 0.00232
B3 -0.00045 -0.00974 0.00062
B4 -0.00556 -0.01539 -0.00129
B5 0.00020 -0.00045 0.00075
B6 0.00331 -0.00346 0.00083
B7 -0.00158 0.00152 -0.00044
B8 -0.00569 -0.00636 0.00031
B9 0.00075 0.00102 0.00025
B10 -0.00591 0.00245 -0.00462
B11 0.00783 0.00704 -0.00413
B12 0.02201 0.32607 -0.01917
O1 0.00307 -0.00038 -0.00643
O2 0.00111 -0.00168 0.00911
O3 0.00038 0.00016 -0.00037
O4 -0.00020 0.00815 0.00003
O5 0.00279 0.00290 -0.00236
O6 0.00408 0.00441 0.00174
O7 0.00051 0.00053 0.00089
O8 0.04198 0.10657 0.00163
O9 0.00234 -0.00101 0.00013
O10 0.00138 -0.00114 0.00015
O11 0.00064 0.00072 -0.00111
O12 0.01085 0.01904 -0.00007
O13 -0.00211 0.00196 -0.00122
O14 -0.00233 0.00304 -0.00004
O15 -0.00046 -0.00015 -0.00070
O16 -0.09567 -0.52826 0.05481
O17 -0.00124 0.00157 0.00041
O18 -0.00119 0.00015 -0.00008
O19 -0.00023 0.00059 -0.00160
O20 -0.01154 0.02971 -0.00006
O21 -0.00252 0.00127 -0.00398
O22 -0.00271 -0.00159 0.00531
O23 0.00081 0.00006 0.00106
O24 0.01148 -0.00690 -0.00015
O25 0.00231 0.00029 0.00032
O26 0.00309 0.00039 -0.00117
O27 -0.00038 -0.00053 0.00006
O28 0.00002 0.00766 0.00075
O29 0.00063 -0.00532 0.00205
O30 -0.00147 -0.00861 -0.00563
O31 -0.00039 -0.00013 0.00010
O32 0.01080 -0.00111 0.00096
O33 0.00209 0.00386 0.00829
O34 0.00047 0.00959 -0.00983
O35 -0.00046 -0.00083 -0.00065
O36 -0.04282 0.01919 -0.00058
Mg1 -0.00518 -0.01220 -0.00805
Mg2 -0.00478 -0.01217 0.00783
Mg3 -0.01528 0.00225 -0.00722
Mg4 0.01475 0.01020 0.00577
Mg5 0.01131 0.01074 -0.00587
Mg6 0.00762 -0.00805 -0.00196
Mg7 0.00128 -0.00074 -0.00015
Mg8 0.00211 0.00382 -0.00268
Mg9 0.04158 0.03558 -0.02380
Ga1 -0.00264 -0.00054 -0.00216
Ga2 -0.00020 -0.00471 -0.00087
Ga3 -0.00084 0.00099 -0.00019
Ga4 0.00567 0.00639 0.00398
Ga5 -0.00179 0.00128 0.00443
Ga6 0.00274 0.00166 0.00376

O16 moved by -0.00750 -0.01299 0.00000; energy -62475.899558
B1 0.00105 0.00061 0.00035
B2 0.00487 0.00080 -0.00170
B3 0.00062 0.00993 -0.00082
B4 0.00510 0.01532 0.00100
B5 -0.00025 0.00044 -0.00050
B6 -0.00325 0.00327 -0.00007
B7 0.00190 -0.00144 0.00035
B8 0.00577 0.00600 -0.00045
B9 -0.00083 -0.00107 0.00000
B10 0.00585 -0.00287 0.00540
B11 -0.00770 -0.00694 0.00413
B12 -0.02742 -0.29737 0.01650
O1 -0.00313 0.00039 0.00634
O2 -0.00109 0.00169 -0.00942
O3 -0.00054 -0.00019 0.00053
O4 0.00013 -0.00792 0.00007
O5 -0.00258 -0.00278 0.00214
O6 -0.00414 -0.00449 -0.00155
O7 -0.00030 -0.00040 -0.00110
O8 -0.04074 -0.10306 -0.00148
O9 -0.00208 0.00073 -0.00059
O10 -0.00145 0.00108 -0.00019
O11 -0.00051 -0.00043 0.00135
O12 -0.01076 -0.01916 0.00029
O13 0.00201 -0.00193 0.00107
O14 0.00244 -0.00330 0.00000
O15 0.00059 0.00038 0.00056
O16 0.10492 0.50022 -0.05514
O17 0.00132 -0.00101 -0.00070
O18 0.00110 -0.00011 0.00011
O19 0.00018 -0.00057 0.00174
O20 0.01199 -0.03008 0.00006
O21 0.00278 -0.00146 0.00362
O22 0.00278 0.00139 -0.00542
O23 -0.00089 -0.00030 -0.00118
O24 -0.01197 0.00703 0.00020
O25 -0.00258 -0.00062 -0.00071
O26 -0.00321 -0.00038 0.00115
O27 0.00027 0.00064 -0.00019
O28 0.00007 -0.00766 -0.00061
O29 -0.00075 0.00578 -0.00200
O30 0.00162 0.00877 0.00538
O31 0.00041 0.00021 -0.00025
O32 -0.01083 0.00106 -0.00109
O33 -0.00159 -0.00395 -0.00884
O34 -0.00054 -0.00961 0.00993
O35 0.00034 0.00089 0.00086
O36 0.04239 -0.01979 0.00059
Mg1 0.00518 0.01219 0.00804
Mg2 0.00478 0.01199 -0.00764
Mg3 0.01492 -0.00217 0.00718
Mg4 -0.01454 -0.01049 -0.00547
Mg5 -0.01130 -0.01089 0.00606
Mg6 -0.00769 0.00815 0.00200
Mg7 -0.00126 0.00078 -0.00010
Mg8 -0.00201 -0.00348 0.00273
Mg9 -0.04615 -0.03839 0.02697
Ga1 0.00261 0.00049 0.00212
Ga2 0.00015 0.00462 0.00071
Ga3 0.00094 -0.00112 -0.00026
Ga4 -0.00590 -0.00622 -0.00408
Ga5 0.00175 -0.00149 -0.00433
Ga6 -0.00281 -0.00175 -0.00377

O16 moved by 0.00560 0.00323 0.01354; energy -62475.902181
B1 -0.00062 -0.00080 -0.00156
B2 0.00491 0.00340 0.00158
B3 -0.00186 0.00367 0.00048
B4 0.00021 -0.00279 0.00156
B5 -0.00113 0.00154 -0.00169
B6 0.00047 -0.00021 0.00001
B7 -0.00085 0.00021 -0.00037
B8 -0.00601 -0.00197 0.00026
B9 0.00168 -0.00082 -0.00217
B10 -0.00752 -0.00674 -0.00466
B11 0.00488 -0.01022 -0.00418
B12 0.03143 0.05452 0.07093
O1 -0.00786 -0.00531 0.00674
O2 0.01031 0.00999 0.02220
O3 -0.00011 0.00050 0.00153
O4 0.00069 0.00195 -0.00125
O5 -0.00008 -0.00106 -0.00043
O6 0.00152 0.00094 -0.00005
O7 0.00015 0.00198 0.00441
O8 0.00703 0.03522 -0.02354
O9 -0.00035 0.00006 -0.00022
O10 0.00163 -0.00043 -0.00018
O11 0.00024 -0.00099 0.00275
O12 0.00284 0.00594 -0.00339
O13 -0.00035 -0.00021 -0.00006
O14 0.00097 -0.00078 -0.00112
O15 0.00103 -0.00022 0.00330
O16 -0.05843 -0.07839 -0.11121
O17 -0.00112 0.00067 0.00077
O18 0.00121 -0.00073 0.00052
O19 -0.00015 -0.00141 0.00206
O20 -0.00289 0.00314 -0.00617
O21 -0.00051 -0.00123 -0.00070
O22 -0.00165 0.00426 -0.00090
O23 0.00187 -0.00106 0.00386
O24 0.01327 -0.00436 -0.00645
O25 0.00407 0.00211 0.00059
O26 -0.00047 -0.00065 -0.00041
O27 -0.00040 0.00091 0.00294
O28 0.00102 0.00111 -0.00109
O29 0.00847 -0.00240 0.01407
O30 -0.01067 0.00317 0.01467
O31 -0.00190 0.00035 0.00310
O32 0.00891 0.00170 -0.00349
O33 0.00147 0.00779 0.00946
O34 -0.00071 -0.00649 0.00314
O35 -0.00075 0.00051 0.00277
O36 -0.00233 -0.01634 -0.02259
Mg1 -0.00129 -0.00337 0.00070
Mg2 -0.00157 -0.00356 0.00461
Mg3 -0.00960 -0.00392 0.00248
Mg4 0.00695 0.00259 0.01791
Mg5 0.00577 0.00122 0.01157
Mg6 0.00208 0.00061 0.00304
Mg7 0.00070 -0.00039 -0.00291
Mg8 0.00181 -0.00119 0.00480
Mg9 0.00323 0.00078 0.01491
Ga1 -0.00674 -0.00230 -0.00898
Ga2 0.00056 -0.00388 -0.00604
Ga3 -0.00070 -0.00065 -0.00530
Ga4 -0.00642 0.00557 0.00286
Ga5 0.00237 0.00372 -0.00709
Ga6 0.00136 0.00469 -0.00844

O16 moved by -0.00560 -0.00323 -0.01354; energy -62475.902180
B1 0.00045 0.00068 0.00186
B2 -0.00519 -0.00338 -0.00104
B3 0.00203 -0.00346 -0.00064
B4 -0.00054 0.00267 -0.00188
B5 0.00109 -0.00151 0.00191
B6 -0.00042 0.00009 0.00071
B7 0.00112 -0.00009 0.00029
B8 0.00595 0.00176 -0.00042
B9 -0.00176 0.00076 0.00242
B10 0.00755 0.00643 0.00540
B11 -0.00461 0.01003 0.00417
B12 -0.03093 -0.05745 -0.07180
O1 0.00796 0.00547 -0.00691
O2 -0.00986 -0.00956 -0.02170
O3 -0.00006 -0.00051 -0.00135
O4 -0.00067 -0.00192 0.00136
O5 0.00027 0.00120 0.00030
O6 -0.00159 -0.00098 0.00013
O7 0.00004 -0.00180 -0.00459
O8 -0.00717 -0.03538 0.02326
O9 0.00062 -0.00032 -0.00021
O10 -0.00166 0.00036 0.00010
O11 -0.00010 0.00131 -0.00252
O12 -0.00279 -0.00590 0.00360
O13 0.00026 0.00021 -0.00002
O14 -0.00086 0.00051 0.00103
O15 -0.00090 0.00043 -0.00340
O16 0.05575 0.08337 0.11135
O17 0.00123 -0.00017 -0.00106
O18 -0.00126 0.00073 -0.00049
O19 0.00009 0.00141 -0.00191
O20 0.00298 -0.00312 0.00620
O21 0.00080 0.00105 0.00042
O22 0.00173 -0.00433 0.00066
O23 -0.00194 0.00079 -0.00394
O24 -0.01347 0.00447 0.00640
O25 -0.00438 -0.00248 -0.00093
O26 0.00038 0.00062 0.00032
O27 0.00029 -0.00079 -0.00309
O28 -0.00094 -0.00106 0.00124
O29 -0.00891 0.00297 -0.01445
O30 0.01042 -0.00292 -0.01448
O31 0.00190 -0.00029 -0.00323
O32 -0.00882 -0.00175 0.00340
O33 -0.00102 -0.00802 -0.01010
O34 0.00062 0.00643 -0.00315
O35 0.00063 -0.00044 -0.00255
O36 0.00259 0.01559 0.02277
Mg1 0.00126 0.00347 -0.00046
Mg2 0.00158 0.00354 -0.00468
Mg3 0.00927 0.00372 -0.00234
Mg4 -0.00558 -0.00369 -0.01637
Mg5 -0.00511 -0.00170 -0.01195
Mg6 -0.00219 -0.00039 -0.00288
Mg7 -0.00067 0.00043 0.00269
Mg8 -0.00173 0.00147 -0.00461
Mg9 -0.00281 -0.00088 -0.01489
Ga1 0.00656 0.00217 0.00890
Ga2 -0.00063 0.00387 0.00584
Ga3 0.00081 0.00053 0.00480
Ga4 0.00617 -0.00553 -0.00320
Ga5 -0.00238 -0.00383 0.00719
Ga6 -0.00146 -0.00487 0.00844

O17 moved by 0.01500 0.00000 0.00000; energy -62475.901452
B1 0.00167 -0.00314 -0.00130
B2 0.00437 -0.00062 0.00034
B3 -0.00047 0.00078 0.00082
B4 -0.00662 -0.00239 0.00133
B5 -0.00823 0.00314 0.00051
B6 0.08689 0.00059 -0.01167
B7 -0.00033 -0.00068 -0.00088
B8 0.00254 -0.00498 -0.00370
B9 0.00195 0.00811 -0.00417
B10 -0.01806 -0.00327 0.00102
B11 0.00064 -0.00040 0.00117
B12 0.00152 0.00224 -0.00150
O1 0.00207 -0.00765 0.00153
O2 0.00027 0.00025 -0.00123
O3 0.00010 0.00220 0.00192
O4 0.00119 -0.00006 0.00797
O5 0.00189 0.00102 -0.00005
O6 0.00041 -0.00004 -0.00042
O7 0.00085 0.00242 -0.00158
O8 -0.00001 -0.00131 0.00089
O9 0.00211 0.01075 0.00224
O10 0.00054 0.00009 0.00019
O11 -0.00245 0.00057 -0.00040
O12 0.00392 -0.00056 0.00019
O13 0.01745 0.06271 -0.00444
O14 0.00006 -0.00016 -0.00136
O15 0.00654 -0.00710 -0.01363
O16 0.00052 -0.00180 -0.00107
O17 -0.23638 -0.01262 0.07084
O18 -0.00025 0.00015 -0.00015
O19 0.00191 -0.00292 -0.00069
O20 0.00478 0.00271 -0.00767
O21 0.00540 -0.05757 -0.00365
O22 -0.00026 -0.00004 -0.00018
O23 0.00438 0.00039 0.00014
O24 -0.00356 0.00032 -0.00059
O25 0.03802 0.01008 0.00121
O26 0.00017 0.00065 0.00122
O27 0.00012 -0.00155 0.00019
O28 0.00171 0.00209 -0.00182
O29 0.00049 0.00180 0.00079
O30 -0.00082 0.00019 -0.00079
O31 0.00275 0.00001 0.01326
O32 0.00003 0.00156 0.00091
O33 0.02522 -0.00547 0.00093
O34 0.00031 -0.00107 -0.00191
O35 -0.00577 -0.00073 -0.00086
O36 -0.00224 0.00023 -0.00058
Mg1 -0.00113 0.00040 -0.00034
Mg2 -0.00755 0.00458 -0.00541
Mg3 -0.00099 -0.00027 0.00065
Mg4 0.00044 0.00130 0.00256
Mg5 0.03314 -0.01269 -0.01806
Mg6 0.00301 -0.00007 0.00161
Mg7 -0.00078 0.00014 0.00058
Mg8 0.00052 -0.00059 0.00054
Mg9 -0.00132 0.00007 0.00048
Ga1 -0.00233 -0.00046 0.00115
Ga2 -0.01300 -0.00307 -0.00787
Ga3 0.04732 0.01597 -0.02898
Ga4 -0.00055 -0.01209 0.00432
Ga5 0.00691 -0.00035 0.00106
Ga6 -0.00103 0.00819 0.00433

O17 moved by -0.01500 0.00000 0.00000; energy -62475.901453
B1 -0.00186 0.00301 0.00159
B2 -0.00459 0.00058 0.00023
B3 0.00067 -0.00060 -0.00101
B4 0.00633 0.00229 -0.00163
B5 0.00819 -0.00307 -0.00029
B6 -0.08696 0.00298 0.01232
B7 0.00061 0.00079 0.00078
B8 -0.00259 0.00480 0.00351
B9 -0.00202 -0.00812 0.00445
B10 0.01798 0.00275 -0.00029
B11 -0.00050 0.00031 -0.00117
B12 -0.00114 -0.00197 0.00127
O1 -0.00210 0.00783 -0.00166
O2 -0.00017 -0.00010 0.00102
O3 -0.00025 -0.00221 -0.00174
O4 -0.00119 0.00008 -0.00779
O5 -0.00170 -0.00087 -0.00011
O6 -0.00049 -0.00001 0.00054
O7 -0.00065 -0.00224 0.00136
O8 -0.00006 0.00122 -0.00074
O9 -0.00180 -0.01084 -0.00266
O10 -0.00060 -0.00015 -0.00023
O11 0.00260 -0.00025 0.00067
O12 -0.00386 0.00064 0.00002
O13 -0.01741 -0.06338 0.00427
O14 0.00003 -0.00010 0.00132
O15 -0.00638 0.00719 0.01331
O16 -0.00078 0.00191 0.00119
O17 0.23603 0.00606 -0.06995
O18 0.00019 -0.00013 0.00020
O19 -0.00199 0.00291 0.00088
O20 -0.00471 -0.00280 0.00776
O21 -0.00547 0.05706 0.00344
O22 0.00035 -0.00008 0.00001
O23 -0.00445 -0.00065 -0.00026
O24 0.00339 -0.00021 0.00065
O25 -0.03735 -0.01024 -0.00155
O26 -0.00026 -0.00067 -0.00127
O27 -0.00023 0.00166 -0.00034
O28 -0.00166 -0.00205 0.00195
O29 -0.00066 -0.00124 -0.00082
O30 0.00085 0.00001 0.00074
O31 -0.00273 -0.00003 -0.01354
O32 0.00007 -0.00165 -0.00103
O33 -0.02510 0.00544 -0.00142
O34 -0.00039 0.00108 0.00187
O35 0.00561 0.00081 0.00100
O36 0.00216 -0.00035 0.00059
Mg1 0.00109 -0.00033 0.00049
Mg2 0.00759 -0.00452 0.00544
Mg3 0.00069 0.00014 -0.00061
Mg4 -0.00016 -0.00140 -0.00234
Mg5 -0.03480 0.01444 0.02021
Mg6 -0.00313 0.00021 -0.00153
Mg7 0.00080 -0.00010 -0.00082
Mg8 -0.00039 0.00090 -0.00046
Mg9 0.00124 -0.00042 -0.00027
Ga1 0.00225 0.00036 -0.00119
Ga2 0.01284 0.00314 0.00768
Ga3 -0.04528 -0.01354 0.02575
Ga4 0.00031 0.01204 -0.00443
Ga5 -0.00693 0.00023 -0.00102
Ga6 0.00097 -0.00855 -0.00441

O17 moved by 0.00750 0.01299 0.00000; energy -62475.899179
B1 -0.00227 -0.00765 -0.00201
B2 0.00656 -0.01218 0.00068
B3 0.00046 -0.00032 0.00014
B4 -0.00545 -0.00001 0.00295
B5 -0.00326 0.00459 -0.00229
B6 0.04710 0.33072 -0.00848
B7 -0.00085 0.00054 -0.00113
B8 -0.00680 0.00103 -0.00865
B9 0.01439 0.01243 0.00293
B10 -0.01247 -0.01080 0.00049
B11 -0.00017 -0.00019 0.00208
B12 0.00391 -0.00380 0.00187
O1 -0.00993 0.01394 -0.00136
O2 -0.00010 0.00041 -0.00055
O3 0.00263 0.00403 0.00360
O4 0.00150 -0.00557 0.00407
O5 0.00133 0.00736 -0.00044
O6 0.00006 0.00055 -0.00066
O7 0.00254 0.00418 -0.00215
O8 -0.00217 0.00071 -0.00208
O9 0.01291 0.03269 0.00657
O10 0.00066 0.00010 0.00082
O11 0.00151 0.00200 0.00472
O12 0.00279 -0.00112 0.00012
O13 0.05852 0.09544 -0.00777
O14 -0.00072 0.00050 -0.00204
O15 0.00361 -0.00873 -0.00651
O16 -0.00163 0.00144 0.00008
O17 -0.12898 -0.54342 0.04966
O18 -0.00011 -0.00054 0.00081
O19 -0.00233 -0.00083 0.00354
O20 0.00278 -0.00115 -0.00599
O21 -0.04494 0.04741 0.00565
O22 0.00032 0.00023 -0.00174
O23 0.00165 -0.00124 -0.00002
O24 -0.00030 0.00385 0.01072
O25 0.03032 0.00469 0.00186
O26 0.00063 -0.00028 0.00092
O27 -0.00450 -0.00010 -0.00014
O28 0.00333 0.00277 -0.00387
O29 0.00171 0.01086 0.00020
O30 -0.00025 -0.00033 -0.00155
O31 0.00075 -0.00823 0.00878
O32 0.00275 0.00164 0.00137
O33 0.01246 -0.00476 0.00035
O34 -0.00003 -0.00070 -0.00069
O35 -0.01184 0.00873 -0.02117
O36 -0.00234 0.00235 -0.00487
Mg1 -0.00099 0.00068 0.00041
Mg2 0.00448 0.00829 0.00178
Mg3 -0.00036 -0.00318 -0.00015
Mg4 0.00210 0.00186 0.00027
Mg5 0.00693 0.01324 -0.00066
Mg6 0.00202 0.00181 0.00374
Mg7 -0.00090 -0.00437 0.00170
Mg8 -0.00023 -0.00131 0.00199
Mg9 -0.00115 0.00032 0.00035
Ga1 -0.00062 0.00003 0.00119
Ga2 -0.01863 0.00556 -0.01240
Ga3 0.03069 0.03266 -0.02432
Ga4 -0.01051 -0.02561 0.00874
Ga5 0.00339 0.00344 -0.00238
Ga6 0.00811 -0.01664 -0.00916

O17 moved by -0.00750 -0.01299 0.00000; energy -62475.899032
B1 0.00205 0.00762 0.00237
B2 -0.00663 0.01217 -0.00009
B3 -0.00027 0.00047 -0.00032
B4 0.00513 -0.00028 -0.00332
B5 0.00329 -0.00467 0.00257
B6 -0.04489 -0.36713 0.00952
B7 0.00112 -0.00043 0.00103
B8 0.00680 -0.00111 0.00840
B9 -0.01448 -0.01231 -0.00283
B10 0.01236 0.01058 0.00024
B11 0.00031 0.00013 -0.00208
B12 -0.00357 0.00419 -0.00214
O1 0.00977 -0.01379 0.00123
O2 0.00020 -0.00027 0.00035
O3 -0.00281 -0.00407 -0.00352
O4 -0.00159 0.00559 -0.00407
O5 -0.00121 -0.00716 0.00027
O6 -0.00014 -0.00060 0.00078
O7 -0.00234 -0.00409 0.00195
O8 0.00213 -0.00081 0.00228
O9 -0.01248 -0.03229 -0.00694
O10 -0.00071 -0.00017 -0.00084
O11 -0.00135 -0.00167 -0.00452
O12 -0.00273 0.00124 0.00008
O13 -0.06044 -0.09850 0.00785
O14 0.00081 -0.00074 0.00200
O15 -0.00362 0.00900 0.00650
O16 0.00139 -0.00140 0.00001
O17 0.12318 0.57958 -0.04592
O18 0.00005 0.00057 -0.00078
O19 0.00227 0.00088 -0.00343
O20 -0.00259 0.00121 0.00596
O21 0.04585 -0.04748 -0.00589
O22 -0.00022 -0.00035 0.00156
O23 -0.00173 0.00100 -0.00009
O24 0.00005 -0.00378 -0.01060
O25 -0.03021 -0.00518 -0.00217
O26 -0.00072 0.00027 -0.00097
O27 0.00440 0.00018 0.00000
O28 -0.00334 -0.00267 0.00416
O29 -0.00182 -0.01052 -0.00026
O30 0.00028 0.00052 0.00152
O31 -0.00063 0.00838 -0.00876
O32 -0.00266 -0.00178 -0.00146
O33 -0.01182 0.00469 -0.00082
O34 -0.00005 0.00073 0.00064
O35 0.01152 -0.00867 0.02113
O36 0.00232 -0.00251 0.00496
Mg1 0.00096 -0.00063 -0.00026
Mg2 -0.00443 -0.00843 -0.00177
Mg3 0.00007 0.00309 0.00016
Mg4 -0.00183 -0.00194 -0.00003
Mg5 -0.00670 -0.01337 0.00074
Mg6 -0.00214 -0.00173 -0.00366
Mg7 0.00094 0.00443 -0.00192
Mg8 0.00036 0.00163 -0.00195
Mg9 0.00107 -0.00066 -0.00013
Ga1 0.00053 -0.00011 -0.00125
Ga2 0.01867 -0.00589 0.01237
Ga3 -0.02626 -0.02979 0.01958
Ga4 0.01020 0.02594 -0.00911
Ga5 -0.00342 -0.00365 0.00244
Ga6 -0.00821 0.01654 0.00919

O17 moved by 0.00560 0.00323 0.01354; energy -62475.902188
B1 -0.00051 -0.00139 -0.00010
B2 0.00247 -0.00355 0.00238
B3 0.00012 0.00000 -0.00168
B4 0.00304 0.00421 0.00138
B5 0.00654 -0.00382 0.00177
B6 0.02425 0.08949 0.06731
B7 -0.00186 -0.00144 -0.00374
B8 -0.00957 -0.00751 -0.00724
B9 -0.00680 0.00740 -0.00134
B10 -0.00523 -0.00215 0.00043
B11 0.00156 0.00106 -0.00177
B12 0.00150 -0.00109 0.00033
O1 -0.00236 0.00230 -0.00383
O2 -0.00099 0.00026 0.00220
O3 0.00039 0.00127 0.00041
O4 0.00893 -0.00262 0.01490
O5 0.00061 0.00212 -0.00138
O6 0.00030 -0.00012 0.00156
O7 -0.00017 0.00052 -0.00048
O8 -0.00062 -0.00059 -0.00013
O9 0.00324 0.00969 -0.00293
O10 0.00104 0.00063 0.00389
O11 -0.00012 0.00147 0.00003
O12 -0.00005 -0.00071 0.00018
O13 0.01230 0.03050 -0.02135
O14 0.00014 -0.00069 0.00221
O15 -0.01095 0.00593 0.00918
O16 -0.00181 0.00135 0.00094
O17 -0.02639 -0.12970 -0.11143
O18 0.00032 0.00010 0.00345
O19 -0.00063 0.00237 -0.00065
O20 -0.00656 -0.00444 0.00474
O21 -0.01011 -0.00372 -0.02178
O22 -0.00051 -0.00155 0.00205
O23 -0.00124 -0.00037 -0.00047
O24 0.00042 0.00896 0.01330
O25 0.01278 0.00289 -0.00507
O26 0.00142 0.00139 0.00410
O27 0.00350 -0.00243 -0.00063
O28 0.00100 -0.00084 -0.00152
O29 0.00083 0.00217 -0.00108
O30 -0.00054 -0.00030 0.00284
O31 0.01182 0.00133 0.01892
O32 0.00400 0.00335 0.00014
O33 0.00711 -0.00266 -0.00353
O34 -0.00052 0.00071 0.00239
O35 0.00182 -0.01035 0.01005
O36 -0.00091 0.00012 -0.00133
Mg1 -0.00183 0.00194 -0.00374
Mg2 -0.00440 0.00562 0.00302
Mg3 0.00000 -0.00311 -0.00285
Mg4 0.00282 -0.00027 -0.00472
Mg5 -0.00528 0.00926 0.01838
Mg6 0.00154 0.00415 -0.00514
Mg7 0.00058 0.00250 -0.00312
Mg8 -0.00067 -0.00041 -0.00267
Mg9 -0.00111 -0.00095 -0.00247
Ga1 -0.00099 0.00030 -0.00326
Ga2 -0.00916 -0.00307 0.00287
Ga3 -0.00346 -0.00127 0.02627
Ga4 -0.00287 -0.00818 0.00549
Ga5 0.00104 -0.00521 -0.00945
Ga6 0.00083 -0.00086 0.00369

O17 moved by -0.00560 -0.00323 -0.01354; energy -62475.902201
B1 0.00032 0.00130 0.00037
B2 -0.00270 0.00357 -0.00181
B3 0.00008 0.00017 0.00148
B4 -0.00331 -0.00432 -0.00166
B5 -0.00661 0.00388 -0.00158
B6 -0.02366 -0.08813 -0.06494
B7 0.00214 0.00155 0.00363
B8 0.00939 0.00719 0.00700
B9 0.00674 -0.00751 0.00150
B10 0.00518 0.00182 0.00028
B11 -0.00143 -0.00115 0.00178
B12 -0.00110 0.00141 -0.00054
O1 0.00233 -0.00220 0.00369
O2 0.00108 -0.00011 -0.00239
O3 -0.00054 -0.00130 -0.00021
O4 -0.00865 0.00258 -0.01436
O5 -0.00042 -0.00197 0.00122
O6 -0.00038 0.00007 -0.00143
O7 0.00038 -0.00037 0.00029
O8 0.00056 0.00048 0.00027
O9 -0.00295 -0.00987 0.00244
O10 -0.00110 -0.00067 -0.00392
O11 0.00028 -0.00118 0.00026
O12 0.00012 0.00078 -0.00001
O13 -0.01232 -0.03043 0.02148
O14 -0.00006 0.00044 -0.00226
O15 0.01130 -0.00579 -0.00945
O16 0.00153 -0.00126 -0.00087
O17 0.02693 0.12775 0.10918
O18 -0.00039 -0.00008 -0.00338
O19 0.00055 -0.00238 0.00084
O20 0.00657 0.00435 -0.00468
O21 0.01015 0.00419 0.02161
O22 0.00061 0.00142 -0.00222
O23 0.00117 0.00011 0.00041
O24 -0.00061 -0.00861 -0.01294
O25 -0.01301 -0.00327 0.00462
O26 -0.00149 -0.00141 -0.00414
O27 -0.00363 0.00257 0.00052
O28 -0.00095 0.00088 0.00164
O29 -0.00101 -0.00167 0.00105
O30 0.00059 0.00051 -0.00290
O31 -0.01225 -0.00133 -0.01970
O32 -0.00384 -0.00339 -0.00030
O33 -0.00663 0.00258 0.00308
O34 0.00043 -0.00070 -0.00243
O35 -0.00196 0.01062 -0.01001
O36 0.00083 -0.00027 0.00132
Mg1 0.00176 -0.00183 0.00387
Mg2 0.00437 -0.00562 -0.00288
Mg3 -0.00030 0.00294 0.00288
Mg4 -0.00251 0.00019 0.00492
Mg5 0.00484 -0.00907 -0.01800
Mg6 -0.00162 -0.00397 0.00516
Mg7 -0.00055 -0.00247 0.00286
Mg8 0.00079 0.00071 0.00276
Mg9 0.00100 0.00059 0.00271
Ga1 0.00093 -0.00041 0.00316
Ga2 0.00909 0.00304 -0.00320
Ga3 0.00337 0.00111 -0.02635
Ga4 0.00263 0.00822 -0.00549
Ga5 -0.00113 0.00512 0.00955
Ga6 -0.00089 0.00059 -0.00386

O18 moved by 0.01500 0.00000 0.00000; energy -62475.899533
B1 -0.00260 0.00427 -0.00165
B2 0.00114 -0.00017 0.00007
B3 -0.01551 -0.00084 0.00090
B4 -0.00958 -0.00514 -0.00080
B5 -0.00156 0.00717 0.00575
B6 -0.00028 0.00000 -0.00038
B7 0.30385 0.16101 0.02507
B8 0.00895 -0.00521 0.00266
B9 -0.00150 -0.00529 -0.00036
B10 -0.00078 0.00042 0.00047
B11 -0.00911 0.00076 -0.00047
B12 0.00053 0.00226 0.00020
O1 -0.00034 0.00041 -0.00031
O2 0.00488 -0.00961 -0.00135
O3 0.00120 -0.00320 0.00679
O4 -0.00138 -0.00079 -0.01096
O5 -0.00067 0.00014 -0.00007
O6 0.00611 0.00337 -0.00063
O7 0.00038 -0.00258 -0.00058
O8 -0.00021 -0.00172 -0.00005
O9 -0.00081 -0.00010 0.00053
O10 -0.00465 0.04703 -0.00031
O11 0.00424 -0.00170 0.00322
O12 0.00607 -0.00117 -0.00164
O13 0.00027 0.00031 0.00170
O14 0.02026 0.02303 0.00005
O15 0.00228 -0.00184 -0.00047
O16 0.00190 -0.00243 0.00115
O17 -0.00016 0.00030 0.00033
O18 -0.49561 -0.19977 -0.05031
O19 0.00539 0.00049 -0.00946
O20 0.00979 0.00561 0.00972
O21 0.00111 -0.00062 -0.00097
O22 -0.00019 -0.01128 -0.00027
O23 -0.00481 -0.00429 -0.00309
O24 -0.00846 -0.00305 0.00582
O25 0.00027 -0.00039 -0.00092
O26 0.11071 0.01657 0.00562
O27 0.00041 0.00306 0.00114
O28 0.00124 0.00389 0.00021
O29 0.00022 0.00000 0.00047
O30 0.00766 0.00547 -0.00048
O31 -0.00063 0.00404 0.00468
O32 -0.00165 0.00187 -0.00445
O33 0.00043 -0.00026 0.00065
O34 0.02220 -0.00221 -0.00249
O35 0.00060 0.00203 -0.00042
O36 -0.00021 0.00100 0.00039
Mg1 -0.00487 0.01234 0.00692
Mg2 -0.00116 0.00121 0.00118
Mg3 0.00392 0.00003 0.00274
Mg4 0.03820 -0.01178 0.01846
Mg5 0.00016 0.00128 -0.00284
Mg6 0.01529 -0.00877 -0.00692
Mg7 0.01463 -0.00446 0.00586
Mg8 -0.00307 -0.00975 0.00229
Mg9 -0.01091 -0.00129 0.00747
Ga1 0.00855 -0.00150 -0.00379
Ga2 0.00337 -0.00126 -0.00373
Ga3 0.00035 0.00101 -0.00031
Ga4 -0.00007 -0.00209 -0.00037
Ga5 -0.02113 -0.00331 -0.01245
Ga6 -0.00460 -0.00253 0.00070

O18 moved by -0.01500 0.00000 0.00000; energy -62475.899635
B1 0.00256 -0.00435 0.00190
B2 -0.00142 0.00019 0.00049
B3 0.01568 0.00119 -0.00110
B4 0.00930 0.00505 0.00050
B5 0.00140 -0.00719 -0.00558
B6 0.00032 -0.00016 0.00111
B7 -0.28174 -0.14062 -0.02248
B8 -0.00887 0.00512 -0.00279
B9 0.00140 0.00519 0.00061
B10 0.00076 -0.00076 0.00026
B11 0.00917 -0.00105 0.00048
B12 -0.00016 -0.00199 -0.00046
O1 0.00037 -0.00030 0.00019
O2 -0.00481 0.00990 0.00114
O3 -0.00150 0.00319 -0.00668
O4 0.00121 0.00083 0.01118
O5 0.00086 0.00001 -0.00010
O6 -0.00621 -0.00349 0.00074
O7 -0.00020 0.00273 0.00038
O8 0.00015 0.00164 0.00023
O9 0.00108 -0.00018 -0.00097
O10 0.00405 -0.04697 0.00028
O11 -0.00413 0.00193 -0.00289
O12 -0.00602 0.00123 0.00178
O13 -0.00037 -0.00029 -0.00184
O14 -0.02028 -0.02374 -0.00008
O15 -0.00210 0.00206 0.00039
O16 -0.00215 0.00255 -0.00109
O17 0.00027 0.00023 -0.00062
O18 0.47523 0.17700 0.05013
O19 -0.00544 -0.00052 0.00971
O20 -0.00974 -0.00571 -0.00983
O21 -0.00082 0.00045 0.00066
O22 0.00014 0.01149 0.00009
O23 0.00482 0.00397 0.00290
O24 0.00830 0.00304 -0.00557
O25 -0.00056 0.00002 0.00056
O26 -0.10716 -0.01592 -0.00549
O27 -0.00053 -0.00294 -0.00127
O28 -0.00119 -0.00389 -0.00007
O29 -0.00042 0.00043 -0.00049
O30 -0.00751 -0.00508 0.00040
O31 0.00059 -0.00391 -0.00474
O32 0.00168 -0.00199 0.00427
O33 0.00002 0.00019 -0.00112
O34 -0.02241 0.00211 0.00243
O35 -0.00070 -0.00193 0.00063
O36 0.00014 -0.00112 -0.00034
Mg1 0.00498 -0.01215 -0.00671
Mg2 0.00117 -0.00131 -0.00117
Mg3 -0.00421 -0.00010 -0.00268
Mg4 -0.04155 0.01382 -0.02085
Mg5 -0.00018 -0.00133 0.00310
Mg6 -0.01564 0.00881 0.00685
Mg7 -0.01473 0.00445 -0.00602
Mg8 0.00321 0.01002 -0.00220
Mg9 0.01080 0.00088 -0.00709
Ga1 -0.00859 0.00146 0.00370
Ga2 -0.00337 0.00123 0.00357
Ga3 -0.00026 -0.00114 -0.00017
Ga4 -0.00013 0.00223 0.00023
Ga5 0.02094 0.00304 0.01227
Ga6 0.00451 0.00239 -0.00073

O18 moved by 0.00750 0.01299 0.00000; energy -62475.898960
B1 0.00195 0.00038 -0.00070
B2 0.00061 -0.00068 0.00105
B3 -0.02066 0.00184 0.00125
B4 -0.00841 -0.00632 -0.00122
B5 0.00411 0.01082 0.00314
B6 -0.00026 0.00060 -0.00082
B7 0.29070 0.25713 0.02503
B8 -0.00077 0.00790 0.00393
B9 -0.00484 -0.00537 -0.00152
B10 -0.00024 -0.00022 0.00012
B11 0.00016 -0.01449 0.00092
B12 0.00180 -0.00104 -0.00067
O1 -0.00026 0.00077 -0.00065
O2 -0.01114 0.00618 -0.00075
O3 -0.00370 -0.00223 -0.00184
O4 -0.00506 -0.00703 0.00340
O5 -0.00032 -0.00015 -0.00006
O6 0.00653 0.00716 -0.00097
O7 -0.00111 0.00057 -0.00051
O8 -0.00164 0.00051 0.00074
O9 -0.00027 0.00033 -0.00086
O10 0.03882 0.10145 0.00070
O11 0.00178 -0.00128 0.00254
O12 0.00426 -0.00047 -0.00121
O13 0.00007 -0.00006 0.00107
O14 0.03219 0.02983 0.00018
O15 0.00023 -0.00176 -0.00031
O16 -0.00003 -0.00054 0.00014
O17 0.00007 -0.00034 0.00028
O18 -0.42324 -0.41904 -0.02309
O19 0.00534 -0.00230 -0.00947
O20 0.00990 0.00370 0.00979
O21 0.00092 -0.00052 -0.00052
O22 -0.01205 0.03090 -0.00099
O23 -0.00705 -0.00264 0.00770
O24 -0.00341 -0.00205 -0.00920
O25 -0.00046 -0.00031 0.00019
O26 0.06591 -0.01026 0.00250
O27 0.00185 0.00461 0.00304
O28 0.00174 0.00559 -0.00066
O29 -0.00005 0.00058 0.00041
O30 0.00663 0.00719 -0.00072
O31 0.00111 0.00224 0.00455
O32 0.00055 -0.00049 -0.00486
O33 0.00051 -0.00004 0.00123
O34 0.01616 -0.00369 -0.00175
O35 0.00209 0.00356 -0.00196
O36 0.00013 0.00300 0.00216
Mg1 0.00650 0.00691 0.00187
Mg2 0.00011 0.00034 -0.00041
Mg3 0.00671 -0.00696 0.00735
Mg4 0.00286 0.01615 -0.00091
Mg5 0.00143 0.00231 -0.00114
Mg6 0.00696 0.00025 -0.00786
Mg7 0.00758 0.00866 0.00284
Mg8 -0.01018 -0.01317 0.00482
Mg9 -0.00800 -0.00015 0.00481
Ga1 0.01387 -0.01277 -0.01210
Ga2 0.00014 0.00276 -0.00392
Ga3 0.00090 -0.00006 0.00030
Ga4 -0.00128 -0.00281 0.00002
Ga5 -0.01550 -0.00130 -0.00719
Ga6 -0.00320 -0.00364 0.00062

O18 moved by -0.00750 -0.01299 0.00000; energy -62475.899131
B1 -0.00202 -0.00050 0.00095
B2 -0.00089 0.00070 -0.00049
B3 0.02093 -0.00183 -0.00145
B4 0.00812 0.00613 0.00094
B5 -0.00427 -0.01081 -0.00281
B6 0.00029 -0.00075 0.00156
B7 -0.25731 -0.23580 -0.02154
B8 0.00091 -0.00794 -0.00403
B9 0.00470 0.00531 0.00171
B10 0.00022 -0.00010 0.00061
B11 -0.00010 0.01437 -0.00092
B12 -0.00145 0.00140 0.00043
O1 0.00029 -0.00065 0.00054
O2 0.01125 -0.00617 0.00053
O3 0.00339 0.00227 0.00188
O4 0.00485 0.00714 -0.00298
O5 0.00051 0.00031 -0.00012
O6 -0.00670 -0.00713 0.00107
O7 0.00130 -0.00041 0.00032
O8 0.00158 -0.00060 -0.00058
O9 0.00053 -0.00060 0.00042
O10 -0.03754 -0.09813 -0.00065
O11 -0.00167 0.00156 -0.00226
O12 -0.00421 0.00057 0.00137
O13 -0.00016 0.00008 -0.00121
O14 -0.03275 -0.03074 -0.00022
O15 -0.00005 0.00197 0.00020
O16 -0.00019 0.00061 -0.00003
O17 0.00005 0.00087 -0.00056
O18 0.38865 0.39942 0.01869
O19 -0.00535 0.00236 0.00962
O20 -0.00980 -0.00369 -0.00984
O21 -0.00062 0.00035 0.00020
O22 0.01238 -0.03124 0.00081
O23 0.00694 0.00223 -0.00790
O24 0.00313 0.00196 0.00942
O25 0.00016 -0.00006 -0.00055
O26 -0.06523 0.00973 -0.00256
O27 -0.00196 -0.00444 -0.00307
O28 -0.00170 -0.00552 0.00073
O29 -0.00016 -0.00014 -0.00043
O30 -0.00651 -0.00697 0.00066
O31 -0.00111 -0.00219 -0.00462
O32 -0.00052 0.00033 0.00466
O33 -0.00006 -0.00004 -0.00171
O34 -0.01623 0.00380 0.00170
O35 -0.00217 -0.00349 0.00220
O36 -0.00018 -0.00316 -0.00215
Mg1 -0.00640 -0.00686 -0.00167
Mg2 -0.00009 -0.00045 0.00041
Mg3 -0.00686 0.00689 -0.00717
Mg4 -0.00236 -0.01643 0.00131
Mg5 -0.00145 -0.00235 0.00137
Mg6 -0.00732 -0.00151 0.00658
Mg7 -0.00775 -0.01027 -0.00147
Mg8 0.01017 0.01346 -0.00462
Mg9 0.00788 -0.00021 -0.00452
Ga1 -0.01363 0.01267 0.01181
Ga2 -0.00012 -0.00278 0.00374
Ga3 -0.00084 -0.00004 -0.00080
Ga4 0.00108 0.00296 -0.00013
Ga5 0.01534 0.00114 0.00721
Ga6 0.00311 0.00345 -0.00066

O18 moved by 0.00560 0.00323 0.01354; energy -62475.901179
B1 -0.00814 0.00609 0.00024
B2 0.00007 0.00220 -0.00220
B3 -0.00970 0.00091 0.00279
B4 -0.00977 -0.00728 -0.00039
B5 0.00932 0.00231 -0.00038
B6 -0.00024 -0.00190 -0.00185
B7 0.16124 0.11228 0.08424
B8 0.01318 0.00818 -0.00088
B9 -0.00118 -0.00314 -0.00063
B10 0.00017 -0.00062 -0.00133
B11 -0.00230 -0.00361 0.00042
B12 0.00049 0.00077 -0.00029
O1 0.00051 -0.00109 0.00260
O2 -0.00212 -0.00077 -0.00443
O3 0.01024 -0.00699 0.01281
O4 -0.01529 0.00031 0.01701
O5 -0.00073 -0.00101 0.00295
O6 0.00336 0.00281 -0.00179
O7 0.00054 -0.00257 -0.00054
O8 -0.00052 0.00034 -0.00017
O9 -0.00019 -0.00104 0.00318
O10 0.01102 0.03959 -0.02283
O11 0.00416 -0.00024 0.00125
O12 0.00348 -0.00002 -0.00149
O13 0.00109 0.00049 0.00333
O14 0.01419 0.01373 -0.00594
O15 -0.00268 0.00088 -0.00040
O16 0.00210 -0.00180 0.00042
O17 -0.00016 0.00104 0.00332
O18 -0.26898 -0.14640 -0.15540
O19 -0.00432 -0.00275 0.00306
O20 0.01364 0.00731 0.01013
O21 -0.00010 0.00125 0.00254
O22 -0.00303 0.00516 -0.00645
O23 -0.00703 0.00731 0.01374
O24 -0.00524 -0.01364 0.01712
O25 -0.00113 -0.00040 0.00331
O26 0.05001 0.00164 -0.02057
O27 0.00073 0.00199 0.00073
O28 0.00104 0.00379 -0.00036
O29 -0.00052 0.00037 0.00197
O30 0.00378 0.00369 -0.00168
O31 0.00109 0.00248 0.00211
O32 -0.00502 -0.00325 -0.00358
O33 0.00093 0.00076 0.00294
O34 0.01009 -0.00171 -0.00441
O35 0.00061 0.00021 0.00057
O36 0.00007 0.00196 0.00115
Mg1 0.00457 0.00330 0.00816
Mg2 0.00232 -0.00201 -0.00509
Mg3 0.00308 0.00248 0.00669
Mg4 0.02709 -0.00715 0.03039
Mg5 -0.00272 0.00116 -0.00680
Mg6 0.00471 -0.00703 0.00849
Mg7 0.00676 -0.00176 0.01810
Mg8 -0.00354 -0.00598 0.00463
Mg9 -0.00508 -0.00032 0.00692
Ga1 0.00456 -0.00956 0.00080
Ga2 -0.00258 -0.00219 -0.01127
Ga3 0.00136 0.00040 -0.00513
Ga4 0.00003 -0.00018 -0.00512
Ga5 -0.00931 -0.00157 -0.00161
Ga6 0.00005 0.00079 -0.00514

O18 moved by -0.00560 -0.00323 -0.01354; energy -62475.901162
B1 0.00790 -0.00613 0.00008
B2 -0.00033 -0.00218 0.00278
B3 0.00990 -0.00072 -0.00299
B4 0.00960 0.00723 0.00005
B5 -0.00937 -0.00227 0.00068
B6 0.00028 0.00176 0.00261
B7 -0.15389 -0.10690 -0.08684
B8 -0.01329 -0.00840 0.00072
B9 0.00112 0.00308 0.00090
B10 -0.00021 0.00027 0.00206
B11 0.00239 0.00347 -0.00041
B12 -0.00012 -0.00045 0.00002
O1 -0.00051 0.00121 -0.00275
O2 0.00227 0.00087 0.00423
O3 -0.01024 0.00682 -0.01240
O4 0.01556 -0.00029 -0.01713
O5 0.00091 0.00116 -0.00311
O6 -0.00343 -0.00288 0.00192
O7 -0.00031 0.00270 0.00030
O8 0.00047 -0.00043 0.00037
O9 0.00046 0.00077 -0.00364
O10 -0.01132 -0.03970 0.02231
O11 -0.00400 0.00055 -0.00104
O12 -0.00346 0.00010 0.00171
O13 -0.00118 -0.00047 -0.00347
O14 -0.01414 -0.01409 0.00600
O15 0.00281 -0.00067 0.00026
O16 -0.00237 0.00190 -0.00030
O17 0.00027 -0.00052 -0.00365
O18 0.26473 0.14186 0.16180
O19 0.00426 0.00276 -0.00293
O20 -0.01381 -0.00749 -0.01032
O21 0.00040 -0.00144 -0.00288
O22 0.00309 -0.00503 0.00630
O23 0.00684 -0.00738 -0.01361
O24 0.00511 0.01406 -0.01738
O25 0.00085 0.00005 -0.00368
O26 -0.04998 -0.00177 0.01994
O27 -0.00085 -0.00189 -0.00089
O28 -0.00101 -0.00379 0.00053
O29 0.00032 0.00007 -0.00200
O30 -0.00374 -0.00348 0.00164
O31 -0.00108 -0.00241 -0.00228
O32 0.00516 0.00317 0.00347
O33 -0.00046 -0.00083 -0.00343
O34 -0.01020 0.00174 0.00441
O35 -0.00073 -0.00014 -0.00038
O36 -0.00014 -0.00213 -0.00111
Mg1 -0.00454 -0.00324 -0.00810
Mg2 -0.00234 0.00195 0.00513
Mg3 -0.00336 -0.00259 -0.00674
Mg4 -0.02923 0.00842 -0.03129
Mg5 0.00276 -0.00121 0.00712
Mg6 -0.00512 0.00543 -0.01020
Mg7 -0.00691 0.00132 -0.01808
Mg8 0.00370 0.00632 -0.00465
Mg9 0.00502 -0.00004 -0.00676
Ga1 -0.00465 0.00949 -0.00074
Ga2 0.00254 0.00210 0.01108
Ga3 -0.00127 -0.00051 0.00471
Ga4 -0.00025 0.00032 0.00499
Ga5 0.00930 0.00143 0.00180
Ga6 -0.00012 -0.00093 0.00517

O19 moved by 0.01500 0.00000 0.00000; energy -62475.901468
B1 -0.01694 -0.00331 0.00170
B2 0.00217 0.00896 -0.00333
B3 0.00275 -0.00535 -0.00402
B4 -0.00047 -0.00093 -0.00098
B5 0.08624 -0.00139 -0.01209
B6 -0.01006 0.00441 0.00034
B7 -0.00716 -0.00230 0.00153
B8 -0.00060 0.00033 0.00081
B9 0.00464 0.00033 0.00015
B10 0.00148 -0.00320 -0.00109
B11 0.00183 0.00241 -0.00150
B12 0.00091 -0.00015 0.00101
O1 -0.00540 -0.00078 -0.00084
O2 -0.00251 0.00028 -0.00076
O3 0.02418 -0.00477 0.00087
O4 0.00033 -0.00067 -0.00161
O5 0.00443 -0.00096 0.01365
O6 -0.00003 0.00169 0.00099
O7 0.00084 0.00186 0.00022
O8 -0.00078 -0.00006 -0.00062
O9 0.00053 -0.00209 0.00000
O10 0.00184 0.00208 -0.00184
O11 0.03565 0.00797 0.00304
O12 0.00013 0.00068 0.00132
O13 0.00534 0.00069 0.00037
O14 -0.00368 0.00018 -0.00069
O15 0.00747 -0.05553 -0.00048
O16 -0.00049 0.00001 0.00007
O17 0.00201 -0.00351 -0.00073
O18 0.00539 0.00308 -0.00774
O19 -0.23410 -0.00163 0.06709
O20 -0.00015 0.00013 -0.00023
O21 0.01037 -0.00816 -0.01498
O22 0.00063 -0.00212 -0.00127
O23 0.01691 0.06249 -0.00440
O24 -0.00013 0.00003 -0.00122
O25 -0.00252 0.00014 -0.00022
O26 0.00451 -0.00063 0.00071
O27 0.00181 0.01060 0.00237
O28 0.00065 0.00018 0.00035
O29 0.00067 0.00255 -0.00103
O30 0.00009 -0.00158 0.00130
O31 0.00207 0.00009 -0.00036
O32 0.00058 -0.00003 -0.00037
O33 0.00060 0.00217 0.00148
O34 0.00191 -0.00051 0.00938
O35 0.00187 -0.00799 0.00168
O36 0.00020 0.00014 -0.00114
Mg1 -0.00127 0.00014 0.00039
Mg2 0.00440 -0.00005 0.00063
Mg3 0.00031 -0.00077 0.00040
Mg4 0.00335 -0.00017 0.00165
Mg5 -0.00081 0.00021 0.00082
Mg6 0.00025 0.00146 0.00251
Mg7 0.03683 -0.01556 -0.02134
Mg8 -0.00091 0.00006 0.00057
Mg9 -0.00115 0.00020 -0.00063
Ga1 -0.00106 -0.01182 0.00476
Ga2 -0.01314 -0.00366 -0.00753
Ga3 -0.00001 0.00831 0.00391
Ga4 -0.00270 -0.00056 0.00088
Ga5 -0.01045 0.00598 -0.00804
Ga6 0.04039 0.01042 -0.02595

O19 moved by -0.01500 0.00000 0.00000; energy -62475.901468
B1 0.01678 0.00341 -0.00144
B2 -0.00245 -0.00898 0.00389
B3 -0.00256 0.00549 0.00389
B4 0.00020 0.00080 0.00067
B5 -0.08625 -0.00261 0.01248
B6 0.01011 -0.00460 0.00042
B7 0.00745 0.00237 -0.00164
B8 0.00054 -0.00053 -0.00093
B9 -0.00474 -0.00032 0.00010
B10 -0.00151 0.00290 0.00181
B11 -0.00170 -0.00243 0.00149
B12 -0.00053 0.00048 -0.00127
O1 0.00546 0.00089 0.00078
O2 0.00261 -0.00016 0.00057
O3 -0.02400 0.00469 -0.00068
O4 -0.00032 0.00076 0.00170
O5 -0.00425 0.00120 -0.01366
O6 -0.00005 -0.00175 -0.00089
O7 -0.00065 -0.00180 -0.00042
O8 0.00073 -0.00004 0.00080
O9 -0.00027 0.00183 -0.00044
O10 -0.00191 -0.00213 0.00181
O11 -0.03646 -0.00781 -0.00289
O12 -0.00007 -0.00059 -0.00113
O13 -0.00543 -0.00066 -0.00048
O14 0.00378 -0.00042 0.00063
O15 -0.00698 0.05616 0.00024
O16 0.00023 0.00007 0.00003
O17 -0.00189 0.00405 0.00039
O18 -0.00544 -0.00302 0.00771
O19 0.23420 0.00869 -0.06791
O20 0.00023 -0.00018 0.00026
O21 -0.01012 0.00812 0.01489
O22 -0.00052 0.00197 0.00108
O23 -0.01714 -0.06209 0.00435
O24 -0.00003 0.00009 0.00127
O25 0.00223 -0.00052 -0.00017
O26 -0.00460 0.00063 -0.00078
O27 -0.00197 -0.01067 -0.00254
O28 -0.00060 -0.00014 -0.00020
O29 -0.00086 -0.00212 0.00100
O30 -0.00004 0.00177 -0.00132
O31 -0.00206 -0.00001 0.00023
O32 -0.00047 -0.00006 0.00024
O33 -0.00014 -0.00227 -0.00197
O34 -0.00198 0.00061 -0.00953
O35 -0.00195 0.00799 -0.00146
O36 -0.00028 -0.00030 0.00118
Mg1 0.00122 -0.00006 -0.00023
Mg2 -0.00443 -0.00003 -0.00056
Mg3 -0.00061 0.00066 -0.00037
Mg4 -0.00307 0.00006 -0.00146
Mg5 0.00084 -0.00023 -0.00055
Mg6 -0.00036 -0.00133 -0.00246
Mg7 -0.03497 0.01373 0.01915
Mg8 0.00104 0.00026 -0.00049
Mg9 0.00107 -0.00055 0.00086
Ga1 0.00102 0.01191 -0.00485
Ga2 0.01321 0.00346 0.00735
Ga3 0.00009 -0.00825 -0.00431
Ga4 0.00250 0.00069 -0.00104
Ga5 0.01026 -0.00631 0.00813
Ga6 -0.04206 -0.01278 0.02859

O19 moved by 0.00750 0.01299 0.00000; energy -62475.898981
B1 -0.01068 -0.00981 0.00115
B2 0.01406 0.01281 0.00292
B3 -0.00739 0.00163 -0.00939
B4 -0.00104 0.00039 -0.00122
B5 0.04560 0.38726 -0.01459
B6 -0.00504 0.00461 -0.00194
B7 -0.00579 0.00029 0.00340
B8 0.00040 -0.00050 0.00025
B9 0.00682 -0.01192 0.00030
B10 -0.00251 -0.00764 -0.00188
B11 0.00361 -0.00448 0.00186
B12 0.00003 -0.00016 0.00193
O1 -0.01132 0.00798 -0.01994
O2 -0.00254 0.00251 -0.00504
O3 0.01114 -0.00440 0.00036
O4 0.00004 -0.00041 -0.00073
O5 0.00122 -0.00924 0.00894
O6 0.00277 0.00163 0.00141
O7 0.00104 0.00917 0.00022
O8 -0.00024 -0.00031 -0.00160
O9 -0.00399 -0.00054 -0.00030
O10 0.00350 0.00281 -0.00412
O11 0.02747 0.00138 0.00416
O12 0.00051 -0.00022 0.00081
O13 0.00237 -0.00077 0.00017
O14 0.00001 0.00391 0.01163
O15 -0.04613 0.04258 0.00275
O16 0.00014 0.00035 -0.00156
O17 -0.00149 -0.00106 0.00277
O18 0.00305 -0.00111 -0.00601
O19 -0.11882 -0.59059 0.04755
O20 0.00000 -0.00066 0.00070
O21 0.00612 -0.00993 -0.00729
O22 -0.00150 0.00162 -0.00007
O23 0.06085 0.09914 -0.00795
O24 -0.00087 0.00060 -0.00208
O25 0.00092 0.00249 0.00403
O26 0.00314 -0.00127 0.00063
O27 0.01187 0.03301 0.00669
O28 0.00071 0.00026 0.00093
O29 0.00237 0.00417 -0.00161
O30 -0.00219 0.00142 -0.00296
O31 0.00005 0.00655 0.00015
O32 0.00014 0.00048 -0.00077
O33 0.00310 0.00404 0.00335
O34 0.00198 -0.00712 0.00398
O35 -0.00952 0.01300 -0.00109
O36 -0.00019 0.00037 -0.00055
Mg1 -0.00107 0.00050 0.00043
Mg2 0.00224 0.00235 -0.00148
Mg3 -0.00044 -0.00153 0.00203
Mg4 0.00211 0.00169 0.00393
Mg5 -0.00116 -0.00417 0.00202
Mg6 0.00195 0.00196 0.00029
Mg7 0.00661 0.01324 -0.00078
Mg8 -0.00004 -0.00311 -0.00003
Mg9 -0.00089 0.00053 0.00049
Ga1 -0.01056 -0.02607 0.00900
Ga2 -0.01827 0.00584 -0.01291
Ga3 0.00777 -0.01386 -0.00838
Ga4 -0.00082 -0.00011 0.00101
Ga5 0.00883 0.01314 0.00311
Ga6 0.01998 0.02526 -0.01911

O19 moved by -0.00750 -0.01299 0.00000; energy -62475.899131
B1 0.01056 0.00961 -0.00087
B2 -0.01432 -0.01297 -0.00221
B3 0.00753 -0.00157 0.00933
B4 0.00078 -0.00051 0.00091
B5 -0.04783 -0.34928 0.01411
B6 0.00498 -0.00465 0.00264
B7 0.00611 -0.00001 -0.00343
B8 -0.00046 0.00031 -0.00039
B9 -0.00710 0.01189 -0.00006
B10 0.00250 0.00724 0.00253
B11 -0.00343 0.00434 -0.00184
B12 0.00035 0.00047 -0.00217
O1 0.01152 -0.00786 0.02006
O2 0.00258 -0.00236 0.00478
O3 -0.01147 0.00437 -0.00019
O4 -0.00003 0.00048 0.00084
O5 -0.00117 0.00932 -0.00925
O6 -0.00283 -0.00163 -0.00134
O7 -0.00092 -0.00890 -0.00041
O8 0.00019 0.00022 0.00176
O9 0.00424 0.00031 -0.00015
O10 -0.00350 -0.00293 0.00394
O11 -0.02771 -0.00094 -0.00399
O12 -0.00044 0.00030 -0.00061
O13 -0.00245 0.00077 -0.00029
O14 0.00019 -0.00413 -0.01177
O15 0.04567 -0.04248 -0.00294
O16 -0.00040 -0.00027 0.00166
O17 0.00160 0.00152 -0.00304
O18 -0.00323 0.00100 0.00612
O19 0.12404 0.55285 -0.05082
O20 0.00008 0.00060 -0.00066
O21 -0.00564 0.00968 0.00684
O22 0.00157 -0.00169 -0.00009
O23 -0.05911 -0.09628 0.00766
O24 0.00071 -0.00050 0.00213
O25 -0.00123 -0.00285 -0.00435
O26 -0.00323 0.00122 -0.00070
O27 -0.01211 -0.03359 -0.00691
O28 -0.00067 -0.00021 -0.00080
O29 -0.00254 -0.00366 0.00157
O30 0.00221 -0.00121 0.00288
O31 0.00003 -0.00653 -0.00028
O32 -0.00003 -0.00057 0.00063
O33 -0.00261 -0.00410 -0.00373
O34 -0.00193 0.00718 -0.00391
O35 0.00957 -0.01296 0.00131
O36 0.00011 -0.00051 0.00057
Mg1 0.00104 -0.00044 -0.00028
Mg2 -0.00226 -0.00237 0.00153
Mg3 0.00015 0.00140 -0.00197
Mg4 -0.00183 -0.00173 -0.00373
Mg5 0.00116 0.00414 -0.00175
Mg6 -0.00206 -0.00184 -0.00026
Mg7 -0.00681 -0.01309 0.00073
Mg8 0.00016 0.00340 0.00013
Mg9 0.00080 -0.00085 -0.00028
Ga1 0.01059 0.02576 -0.00882
Ga2 0.01815 -0.00563 0.01255
Ga3 -0.00764 0.01372 0.00789
Ga4 0.00064 0.00021 -0.00115
Ga5 -0.00895 -0.01319 -0.00296
Ga6 -0.02384 -0.02801 0.02323

O19 moved by 0.00560 0.00323 0.01354; energy -62475.902152
B1 -0.00523 -0.00217 0.00085
B2 -0.00601 0.00842 -0.00032
B3 -0.00978 -0.00702 -0.00774
B4 -0.00148 -0.00174 -0.00374
B5 0.02434 0.08955 0.06278
B6 0.00701 -0.00501 0.00225
B7 0.00297 0.00435 0.00151
B8 -0.00011 0.00031 -0.00163
B9 0.00232 -0.00314 0.00223
B10 -0.00029 -0.00133 0.00015
B11 0.00142 -0.00123 0.00029
B12 0.00127 0.00114 -0.00191
O1 0.00188 -0.00994 0.00947
O2 -0.00102 0.00023 -0.00141
O3 0.00659 -0.00255 -0.00356
O4 -0.00028 0.00025 0.00231
O5 0.01415 0.00017 0.01879
O6 0.00384 0.00328 0.00029
O7 0.00094 0.00176 -0.00140
O8 -0.00037 -0.00011 0.00263
O9 0.00378 -0.00315 -0.00084
O10 0.00103 -0.00100 -0.00160
O11 0.01299 0.00294 -0.00433
O12 0.00077 0.00135 0.00378
O13 -0.00143 -0.00006 -0.00047
O14 0.00076 0.00892 0.01405
O15 -0.00914 -0.00727 -0.02126
O16 -0.00063 -0.00135 0.00218
O17 -0.00055 0.00304 -0.00101
O18 -0.00651 -0.00443 0.00433
O19 -0.02770 -0.12583 -0.11647
O20 0.00030 -0.00004 0.00333
O21 -0.01340 0.00631 0.00987
O22 -0.00161 0.00124 0.00077
O23 0.01215 0.03030 -0.02136
O24 0.00011 -0.00057 0.00225
O25 -0.00041 0.00087 -0.00042
O26 0.00046 -0.00080 -0.00013
O27 0.00285 0.00933 -0.00296
O28 0.00097 0.00084 0.00412
O29 -0.00055 0.00025 -0.00025
O30 -0.00055 -0.00064 -0.00045
O31 0.00063 0.00144 -0.00151
O32 0.00036 -0.00028 0.00146
O33 0.00069 0.00137 0.00003
O34 0.01121 -0.00461 0.01544
O35 -0.00203 0.00176 -0.00364
O36 -0.00089 0.00008 0.00241
Mg1 -0.00099 -0.00069 -0.00235
Mg2 0.00058 -0.00317 -0.00613
Mg3 -0.00077 -0.00067 -0.00269
Mg4 0.00175 0.00379 -0.00488
Mg5 0.00063 0.00241 -0.00300
Mg6 0.00250 -0.00015 -0.00469
Mg7 -0.00573 0.00944 0.01795
Mg8 0.00023 -0.00288 -0.00286
Mg9 -0.00181 0.00174 -0.00369
Ga1 -0.00262 -0.00815 0.00549
Ga2 -0.00940 -0.00361 0.00370
Ga3 0.00079 0.00020 0.00487
Ga4 -0.00108 0.00069 -0.00379
Ga5 -0.00530 0.00772 0.00528
Ga6 -0.00459 -0.00187 0.02754

O19 moved by -0.00560 -0.00323 -0.01354; energy -62475.902139
B1 0.00506 0.00208 -0.00055
B2 0.00575 -0.00835 0.00100
B3 0.01010 0.00729 0.00767
B4 0.00120 0.00161 0.00344
B5 -0.02498 -0.09142 -0.06421
B6 -0.00696 0.00483 -0.00146
B7 -0.00269 -0.00427 -0.00164
B8 0.00004 -0.00051 0.00150
B9 -0.00242 0.00309 -0.00198
B10 0.00026 0.00100 0.00059
B11 -0.00129 0.00117 -0.00033
B12 -0.00090 -0.00081 0.00166
O1 -0.00182 0.00987 -0.00943
O2 0.00112 -0.00008 0.00124
O3 -0.00678 0.00254 0.00370
O4 0.00030 -0.00017 -0.00221
O5 -0.01350 0.00004 -0.01833
O6 -0.00396 -0.00338 -0.00014
O7 -0.00074 -0.00165 0.00120
O8 0.00031 0.00001 -0.00245
O9 -0.00349 0.00285 0.00036
O10 -0.00109 0.00094 0.00158
O11 -0.01293 -0.00261 0.00465
O12 -0.00072 -0.00126 -0.00361
O13 0.00133 0.00009 0.00031
O14 -0.00064 -0.00943 -0.01445
O15 0.00954 0.00689 0.02108
O16 0.00037 0.00144 -0.00209
O17 0.00067 -0.00251 0.00066
O18 0.00652 0.00448 -0.00431
O19 0.02753 0.12870 0.11860
O20 -0.00021 -0.00001 -0.00333
O21 0.01348 -0.00642 -0.01004
O22 0.00172 -0.00137 -0.00092
O23 -0.01228 -0.03060 0.02101
O24 -0.00027 0.00068 -0.00220
O25 0.00011 -0.00123 0.00002
O26 -0.00057 0.00079 0.00011
O27 -0.00298 -0.00930 0.00286
O28 -0.00093 -0.00082 -0.00398
O29 0.00035 0.00019 0.00020
O30 0.00059 0.00086 0.00043
O31 -0.00062 -0.00136 0.00139
O32 -0.00025 0.00019 -0.00160
O33 -0.00023 -0.00145 -0.00054
O34 -0.01165 0.00482 -0.01600
O35 0.00194 -0.00168 0.00385
O36 0.00082 -0.00024 -0.00239
Mg1 0.00097 0.00077 0.00248
Mg2 -0.00057 0.00308 0.00616
Mg3 0.00048 0.00056 0.00271
Mg4 -0.00152 -0.00394 0.00512
Mg5 -0.00061 -0.00243 0.00330
Mg6 -0.00265 0.00028 0.00475
Mg7 0.00619 -0.00959 -0.01825
Mg8 -0.00010 0.00324 0.00293
Mg9 0.00176 -0.00212 0.00393
Ga1 0.00257 0.00815 -0.00568
Ga2 0.00939 0.00350 -0.00374
Ga3 -0.00071 -0.00022 -0.00517
Ga4 0.00086 -0.00054 0.00369
Ga5 0.00524 -0.00796 -0.00536
Ga6 0.00454 0.00166 -0.02785

O20 moved by 0.01500 0.00000 0.00000; energy -62475.899585
B1 -0.00102 0.00053 0.00030
B2 -0.00134 -0.00446 -0.00017
B3 0.00905 -0.00384 0.00376
B4 0.27603 0.12949 0.01486
B5 -0.00018 -0.00009 -0.00053
B6 -0.00072 0.00678 0.00566
B7 -0.00946 -0.00511 -0.00101
B8 -0.01554 -0.00330 0.00111
B9 0.00130 -0.00023 0.00001
B10 -0.00320 0.00361 -0.00146
B11 0.00052 0.00215 0.00043
B12 -0.00808 0.00211 -0.00066
O1 0.00045 0.00177 -0.00063
O2 -0.00022 0.00112 0.00023
O3 0.00028 -0.00027 0.00092
O4 0.02200 0.00028 0.00015
O5 -0.00005 0.00300 0.00356
O6 -0.00195 0.00232 -0.00520
O7 0.00056 -0.00010 0.00015
O8 0.00681 0.00409 0.00024
O9 0.00074 0.00255 0.00082
O10 0.00122 0.00398 0.00016
O11 0.00057 0.00005 -0.00083
O12 0.10931 0.01709 -0.00378
O13 -0.00466 -0.00352 -0.00229
O14 -0.00886 -0.00306 0.00505
O15 0.00068 -0.00054 -0.00113
O16 -0.00023 -0.01359 0.00009
O17 0.00479 0.00064 -0.00952
O18 0.00974 0.00577 0.00990
O19 -0.00022 0.00007 0.00041
O20 -0.48198 -0.16735 -0.04755
O21 0.00185 -0.00211 -0.00073
O22 0.00201 -0.00265 0.00108
O23 0.00023 0.00025 0.00158
O24 0.01940 0.02474 0.00021
O25 0.00357 -0.00095 0.00185
O26 0.00616 -0.00128 -0.00159
O27 -0.00106 0.00006 0.00055
O28 -0.00423 0.04547 0.00018
O29 0.00028 -0.00206 -0.00039
O30 -0.00021 -0.00159 -0.00023
O31 -0.00067 0.00007 -0.00016
O32 0.00656 0.00383 -0.00071
O33 0.00147 -0.00285 0.00605
O34 -0.00103 -0.00133 -0.00900
O35 -0.00050 0.00042 -0.00030
O36 0.00443 -0.00990 -0.00096
Mg1 -0.01307 -0.00135 0.00801
Mg2 -0.01266 -0.00172 -0.00767
Mg3 -0.00325 -0.01074 0.00212
Mg4 0.01657 -0.00748 -0.00535
Mg5 0.01505 -0.00404 0.00566
Mg6 0.04887 -0.01705 0.02415
Mg7 0.00027 0.00144 -0.00290
Mg8 0.00411 0.00013 0.00260
Mg9 -0.00574 0.01383 0.00726
Ga1 -0.00007 -0.00247 -0.00002
Ga2 0.00291 -0.00147 -0.00362
Ga3 -0.00412 -0.00250 0.00096
Ga4 0.00806 -0.00171 -0.00396
Ga5 -0.00176 0.00185 0.00204
Ga6 0.00030 0.00119 0.00016

O20 moved by -0.01500 0.00000 0.00000; energy -62475.899484
B1 0.00082 -0.00061 -0.00002
B2 0.00110 0.00452 0.00075
B3 -0.00902 0.00394 -0.00396
B4 -0.29793 -0.14917 -0.01722
B5 0.00014 0.00011 0.00077
B6 0.00085 -0.00690 -0.00485
B7 0.00974 0.00518 0.00090
B8 0.01552 0.00291 -0.00123
B9 -0.00136 0.00017 0.00025
B10 0.00306 -0.00395 0.00223
B11 -0.00038 -0.00218 -0.00042
B12 0.00853 -0.00158 0.00041
O1 -0.00046 -0.00169 0.00051
O2 0.00031 -0.00101 -0.00045
O3 -0.00044 0.00024 -0.00074
O4 -0.02181 -0.00008 -0.00003
O5 0.00025 -0.00287 -0.00376
O6 0.00195 -0.00237 0.00538
O7 -0.00034 0.00025 -0.00036
O8 -0.00696 -0.00434 -0.00007
O9 -0.00047 -0.00283 -0.00128
O10 -0.00128 -0.00400 -0.00020
O11 -0.00042 0.00026 0.00106
O12 -0.11303 -0.01772 0.00403
O13 0.00450 0.00361 0.00224
O14 0.00896 0.00294 -0.00531
O15 -0.00054 0.00074 0.00100
O16 0.00013 0.01337 0.00001
O17 -0.00470 -0.00008 0.00912
O18 -0.00978 -0.00571 -0.00971
O19 0.00016 -0.00007 -0.00028
O20 0.50208 0.18974 0.04689
O21 -0.00159 0.00192 0.00037
O22 -0.00193 0.00248 -0.00122
O23 -0.00030 -0.00049 -0.00167
O24 -0.01947 -0.02417 -0.00018
O25 -0.00383 0.00063 -0.00227
O26 -0.00623 0.00130 0.00160
O27 0.00095 0.00005 -0.00070
O28 0.00482 -0.04554 -0.00005
O29 -0.00045 0.00250 0.00036
O30 0.00026 0.00178 0.00018
O31 0.00067 0.00001 0.00004
O32 -0.00644 -0.00385 0.00057
O33 -0.00088 0.00276 -0.00648
O34 0.00110 0.00135 0.00885
O35 0.00036 -0.00035 0.00050
O36 -0.00448 0.00961 0.00100
Mg1 0.01309 0.00150 -0.00801
Mg2 0.01272 0.00171 0.00786
Mg3 0.00296 0.01068 -0.00210
Mg4 -0.01610 0.00741 0.00565
Mg5 -0.01491 0.00404 -0.00546
Mg6 -0.04504 0.01480 -0.02132
Mg7 -0.00020 -0.00138 0.00267
Mg8 -0.00399 0.00013 -0.00256
Mg9 0.00551 -0.01433 -0.00710
Ga1 -0.00001 0.00237 -0.00005
Ga2 -0.00299 0.00136 0.00341
Ga3 0.00422 0.00239 -0.00140
Ga4 -0.00829 0.00179 0.00386
Ga5 0.00167 -0.00196 -0.00193
Ga6 -0.00036 -0.00131 -0.00015

O20 moved by 0.00750 0.01299 0.00000; energy -62475.899201
B1 -0.00025 -0.00006 -0.00001
B2 -0.00456 -0.00505 -0.00110
B3 -0.00084 0.00749 0.00443
B4 0.24666 0.22304 0.01431
B5 -0.00026 0.00071 -0.00103
B6 0.00442 0.01011 0.00286
B7 -0.00817 -0.00614 -0.00132
B8 -0.02108 0.00063 0.00118
B9 0.00079 -0.00078 0.00097
B10 0.00112 0.00017 -0.00049
B11 0.00187 -0.00137 -0.00052
B12 0.00066 -0.01397 0.00063
O1 0.00194 0.00343 -0.00225
O2 0.00008 0.00325 0.00214
O3 0.00025 0.00000 0.00155
O4 0.01633 -0.00253 0.00011
O5 0.00130 0.00195 0.00399
O6 0.00069 0.00038 -0.00505
O7 0.00027 0.00043 0.00008
O8 0.00602 0.00674 -0.00005
O9 0.00201 0.00413 0.00249
O10 0.00171 0.00558 -0.00059
O11 -0.00027 -0.00025 0.00051
O12 0.06699 -0.01110 -0.00203
O13 -0.00623 -0.00214 0.00767
O14 -0.00347 -0.00152 -0.01055
O15 0.00064 -0.00038 -0.00047
O16 -0.01320 0.03073 -0.00051
O17 0.00479 -0.00214 -0.00941
O18 0.00974 0.00371 0.00983
O19 0.00000 -0.00066 0.00033
O20 -0.38390 -0.39159 -0.01476
O21 0.00002 -0.00186 -0.00031
O22 -0.00004 -0.00057 0.00000
O23 0.00005 -0.00018 0.00106
O24 0.03255 0.03217 0.00049
O25 0.00122 -0.00067 0.00137
O26 0.00421 -0.00064 -0.00121
O27 -0.00050 0.00055 -0.00083
O28 0.03706 0.09540 0.00105
O29 -0.00114 0.00079 -0.00036
O30 -0.00148 0.00054 0.00054
O31 -0.00045 -0.00016 -0.00001
O32 0.00688 0.00725 -0.00102
O33 -0.00276 -0.00217 -0.00168
O34 -0.00444 -0.00557 0.00266
O35 -0.00043 0.00077 -0.00061
O36 -0.01149 0.00658 -0.00060
Mg1 -0.00955 -0.00032 0.00501
Mg2 -0.00945 -0.00062 -0.00482
Mg3 -0.01019 -0.01381 0.00428
Mg4 0.00865 0.00630 -0.00267
Mg5 0.00792 0.00995 0.00200
Mg6 0.00332 0.01610 -0.00101
Mg7 0.00164 0.00240 -0.00113
Mg8 0.00673 -0.00702 0.00711
Mg9 0.00597 0.00820 0.00224
Ga1 -0.00132 -0.00318 0.00029
Ga2 -0.00007 0.00258 -0.00396
Ga3 -0.00279 -0.00355 0.00075
Ga4 0.01286 -0.01251 -0.01191
Ga5 0.00023 0.00050 -0.00042
Ga6 0.00078 -0.00006 0.00069

O20 moved by -0.00750 -0.01299 0.00000; energy -62475.899038
B1 0.00005 -0.00004 0.00029
B2 0.00435 0.00508 0.00173
B3 0.00082 -0.00743 -0.00465
B4 -0.27887 -0.24343 -0.01740
B5 0.00022 -0.00069 0.00127
B6 -0.00429 -0.01027 -0.00219
B7 0.00847 0.00632 0.00120
B8 0.02095 -0.00067 -0.00131
B9 -0.00085 0.00073 -0.00071
B10 -0.00125 -0.00047 0.00126
B11 -0.00170 0.00126 0.00052
B12 -0.00022 0.01435 -0.00088
O1 -0.00197 -0.00332 0.00210
O2 -0.00001 -0.00309 -0.00232
O3 -0.00039 -0.00002 -0.00138
O4 -0.01631 0.00250 0.00000
O5 -0.00110 -0.00177 -0.00421
O6 -0.00069 -0.00038 0.00523
O7 -0.00005 -0.00027 -0.00030
O8 -0.00614 -0.00685 0.00023
O9 -0.00176 -0.00445 -0.00305
O10 -0.00177 -0.00568 0.00063
O11 0.00043 0.00057 -0.00029
O12 -0.06774 0.01178 0.00226
O13 0.00618 0.00230 -0.00773
O14 0.00370 0.00147 0.01035
O15 -0.00051 0.00059 0.00034
O16 0.01271 -0.03044 0.00062
O17 -0.00473 0.00261 0.00911
O18 -0.00982 -0.00375 -0.00972
O19 -0.00007 0.00067 -0.00021
O20 0.41753 0.40998 0.01812
O21 0.00024 0.00169 -0.00002
O22 0.00010 0.00047 -0.00018
O23 -0.00013 -0.00007 -0.00116
O24 -0.03204 -0.03136 -0.00044
O25 -0.00148 0.00032 -0.00177
O26 -0.00428 0.00062 0.00119
O27 0.00038 -0.00044 0.00068
O28 -0.03833 -0.09866 -0.00101
O29 0.00096 -0.00035 0.00032
O30 0.00152 -0.00034 -0.00057
O31 0.00045 0.00023 -0.00011
O32 -0.00669 -0.00742 0.00091
O33 0.00336 0.00204 0.00131
O34 0.00455 0.00552 -0.00295
O35 0.00029 -0.00072 0.00081
O36 0.01141 -0.00661 0.00065
Mg1 0.00957 0.00040 -0.00492
Mg2 0.00950 0.00056 0.00490
Mg3 0.01002 0.01371 -0.00437
Mg4 -0.00815 -0.00482 0.00442
Mg5 -0.00773 -0.00842 -0.00326
Mg6 -0.00376 -0.01577 0.00082
Mg7 -0.00158 -0.00235 0.00094
Mg8 -0.00674 0.00729 -0.00718
Mg9 -0.00619 -0.00854 -0.00206
Ga1 0.00125 0.00307 -0.00038
Ga2 -0.00002 -0.00269 0.00377
Ga3 0.00290 0.00350 -0.00118
Ga4 -0.01336 0.01265 0.01200
Ga5 -0.00033 -0.00059 0.00054
Ga6 -0.00082 -0.00009 -0.00066

O20 moved by 0.00560 0.00323 0.01354; energy -62475.901219
B1 0.00056 -0.00028 -0.00149
B2 -0.00119 -0.00290 -0.00037
B3 0.01485 0.00506 -0.00078
B4 0.14397 0.09810 0.08395
B5 -0.00049 -0.00145 -0.00215
B6 0.00928 0.00156 -0.00072
B7 -0.00957 -0.00729 -0.00045
B8 -0.00960 -0.00081 0.00273
B9 0.00002 0.00167 -0.00240
B10 -0.00767 0.00531 0.00023
B11 0.00051 0.00072 -0.00006
B12 -0.00148 -0.00278 0.00002
O1 0.00058 0.00014 0.00038
O2 0.00008 0.00215 0.00104
O3 0.00055 0.00075 0.00336
O4 0.00981 -0.00033 -0.00342
O5 0.00133 0.00230 0.00209
O6 -0.00504 -0.00213 -0.00386
O7 -0.00033 0.00006 0.00177
O8 0.00314 0.00270 -0.00115
O9 0.00092 0.00173 0.00053
O10 0.00099 0.00393 -0.00054
O11 -0.00122 -0.00085 0.00391
O12 0.04762 0.00123 -0.02526
O13 -0.00588 0.00698 0.01317
O14 -0.00619 -0.01482 0.01888
O15 0.00026 0.00158 0.00292
O16 -0.00321 0.00401 -0.00631
O17 -0.00454 -0.00245 0.00335
O18 0.01378 0.00757 0.01035
O19 -0.00029 0.00069 0.00346
O20 -0.26289 -0.13464 -0.15603
O21 -0.00287 0.00101 0.00007
O22 0.00224 -0.00203 0.00029
O23 0.00113 0.00036 0.00323
O24 0.01336 0.01456 -0.00598
O25 0.00359 -0.00041 0.00105
O26 0.00329 -0.00010 -0.00123
O27 -0.00049 -0.00080 0.00329
O28 0.01139 0.03954 -0.02167
O29 0.00022 -0.00192 -0.00026
O30 -0.00048 0.00043 -0.00019
O31 -0.00098 -0.00057 0.00294
O32 0.00350 0.00318 -0.00177
O33 0.00932 -0.00609 0.01115
O34 -0.01375 0.00229 0.01394
O35 0.00053 -0.00101 0.00278
O36 -0.00255 -0.00064 -0.00422
Mg1 -0.00627 -0.00031 0.00648
Mg2 -0.00563 -0.00090 -0.00092
Mg3 -0.00387 -0.00650 0.00439
Mg4 0.00685 -0.00027 0.01450
Mg5 0.00713 -0.00005 0.01721
Mg6 0.03457 -0.01072 0.03330
Mg7 -0.00268 0.00120 -0.00695
Mg8 0.00328 0.00267 0.00688
Mg9 0.00375 0.00401 0.00775
Ga1 0.00007 -0.00057 -0.00455
Ga2 -0.00281 -0.00208 -0.01128
Ga3 0.00036 0.00077 -0.00541
Ga4 0.00447 -0.00962 0.00038
Ga5 0.00362 -0.00320 -0.00743
Ga6 0.00104 0.00026 -0.00501

O20 moved by -0.00560 -0.00323 -0.01354; energy -62475.901237
B1 -0.00074 0.00021 0.00178
B2 0.00091 0.00294 0.00092
B3 -0.01458 -0.00487 0.00060
B4 -0.15059 -0.10293 -0.08187
B5 0.00045 0.00145 0.00237
B6 -0.00925 -0.00174 0.00141
B7 0.00974 0.00731 0.00038
B8 0.00953 0.00059 -0.00285
B9 -0.00010 -0.00173 0.00264
B10 0.00768 -0.00569 0.00046
B11 -0.00036 -0.00080 0.00008
B12 0.00191 0.00316 -0.00028
O1 -0.00057 -0.00003 -0.00049
O2 0.00001 -0.00198 -0.00126
O3 -0.00071 -0.00078 -0.00317
O4 -0.00977 0.00039 0.00347
O5 -0.00115 -0.00216 -0.00222
O6 0.00493 0.00206 0.00395
O7 0.00054 0.00009 -0.00198
O8 -0.00319 -0.00280 0.00131
O9 -0.00065 -0.00199 -0.00095
O10 -0.00104 -0.00395 0.00048
O11 0.00135 0.00114 -0.00366
O12 -0.04756 -0.00100 0.02601
O13 0.00589 -0.00713 -0.01353
O14 0.00624 0.01424 -0.01860
O15 -0.00013 -0.00136 -0.00303
O16 0.00299 -0.00417 0.00639
O17 0.00465 0.00297 -0.00363
O18 -0.01359 -0.00742 -0.01008
O19 0.00023 -0.00068 -0.00329
O20 0.26611 0.13840 0.14970
O21 0.00317 -0.00118 -0.00036
O22 -0.00213 0.00189 -0.00048
O23 -0.00121 -0.00060 -0.00332
O24 -0.01349 -0.01434 0.00592
O25 -0.00390 0.00005 -0.00140
O26 -0.00334 0.00009 0.00115
O27 0.00037 0.00091 -0.00342
O28 -0.01111 -0.03946 0.02229
O29 -0.00043 0.00239 0.00026
O30 0.00052 -0.00022 0.00010
O31 0.00099 0.00064 -0.00307
O32 -0.00339 -0.00325 0.00163
O33 -0.00900 0.00614 -0.01183
O34 0.01346 -0.00221 -0.01379
O35 -0.00064 0.00107 -0.00255
O36 0.00241 0.00055 0.00425
Mg1 0.00619 0.00039 -0.00624
Mg2 0.00559 0.00083 0.00087
Mg3 0.00355 0.00635 -0.00427
Mg4 -0.00627 0.00219 -0.01234
Mg5 -0.00695 0.00052 -0.01724
Mg6 -0.03217 0.00939 -0.03218
Mg7 0.00270 -0.00113 0.00667
Mg8 -0.00316 -0.00237 -0.00671
Mg9 -0.00389 -0.00433 -0.00743
Ga1 -0.00014 0.00046 0.00449
Ga2 0.00277 0.00203 0.01111
Ga3 -0.00026 -0.00089 0.00491
Ga4 -0.00466 0.00973 -0.00064
Ga5 -0.00364 0.00303 0.00750
Ga6 -0.00111 -0.00040 0.00497

O21 moved by 0.01500 0.00000 0.00000; energy -62475.899293
B1 -0.00223 -0.00442 -0.00225
B2 -0.01510 0.00291 0.00005
B3 0.00062 0.00069 0.00087
B4 -0.00627 0.00162 0.00272
B5 -0.00171 -0.01268 0.00684
B6 0.30982 -0.13910 0.00440
B7 -0.00125 -0.00024 -0.00059
B8 0.00102 -0.00199 0.00182
B9 -0.00242 0.00517 -0.00072
B10 -0.00783 -0.00273 -0.00015
B11 0.00145 -0.00017 -0.00033
B12 0.01119 0.00472 -0.00492
O1 0.01894 -0.02065 0.00223
O2 -0.00006 -0.00002 0.00056
O3 0.00391 0.00179 0.00353
O4 -0.00213 0.00359 0.00140
O5 0.02506 0.00034 -0.00281
O6 0.00030 0.00023 0.00071
O7 0.00015 0.00303 -0.00019
O8 0.00104 -0.00457 0.01231
O9 0.00790 -0.00208 0.00035
O10 0.00068 0.00000 -0.00038
O11 0.00092 0.00384 0.00788
O12 0.00391 0.00014 0.00138
O13 0.10886 -0.00483 0.00305
O14 0.00004 -0.00083 -0.00166
O15 -0.00589 0.00583 -0.00330
O16 -0.00178 -0.00206 0.00050
O17 0.00567 -0.05502 -0.00043
O18 0.00093 0.00034 -0.00073
O19 0.01019 0.00083 -0.01936
O20 0.00177 -0.00113 -0.00375
O21 -0.52009 0.18626 -0.02262
O22 -0.00074 0.00013 0.00082
O23 0.00316 0.00313 -0.00038
O24 0.00013 -0.00121 -0.00155
O25 0.00535 0.01096 -0.00106
O26 0.00047 0.00009 0.00105
O27 0.00040 -0.00223 -0.00091
O28 0.00358 0.00039 -0.00369
O29 -0.00130 0.01206 0.00090
O30 -0.00100 0.00022 -0.00039
O31 -0.00007 -0.00306 0.00409
O32 0.00037 0.00132 -0.00016
O33 0.00616 -0.00326 0.00005
O34 -0.00078 -0.00020 -0.00072
O35 0.00095 -0.00342 0.00210
O36 -0.00509 0.00295 -0.00572
Mg1 -0.00035 -0.00173 -0.00219
Mg2 0.03873 0.01168 0.02014
Mg3 -0.00319 0.00071 -0.00083
Mg4 -0.00008 0.00097 0.00142
Mg5 -0.00429 0.00962 0.00262
Mg6 0.00197 0.00031 0.00225
Mg7 -0.00360 0.00241 0.00112
Mg8 0.00006 -0.00019 0.00115
Mg9 0.00020 -0.00055 0.00007
Ga1 -0.00024 -0.00184 0.00005
Ga2 -0.02320 0.00399 -0.01150
Ga3 0.01164 0.00238 -0.00612
Ga4 -0.00447 -0.01933 0.01091
Ga5 0.00439 0.00111 -0.00328
Ga6 0.02329 0.00377 0.00327

O21 moved by -0.01500 0.00000 0.00000; energy -62475.899159
B1 0.00184 0.00432 0.00262
B2 0.01491 -0.00270 0.00053
B3 -0.00040 -0.00053 -0.00108
B4 0.00603 -0.00178 -0.00311
B5 0.00173 0.01273 -0.00651
B6 -0.33597 0.15994 -0.00315
B7 0.00152 0.00036 0.00050
B8 -0.00112 0.00182 -0.00199
B9 0.00241 -0.00527 0.00099
B10 0.00790 0.00218 0.00085
B11 -0.00131 0.00009 0.00033
B12 -0.01073 -0.00445 0.00478
O1 -0.01892 0.02042 -0.00237
O2 0.00015 0.00016 -0.00076
O3 -0.00401 -0.00190 -0.00348
O4 0.00215 -0.00357 -0.00132
O5 -0.02460 -0.00031 0.00266
O6 -0.00039 -0.00028 -0.00056
O7 0.00010 -0.00286 -0.00003
O8 -0.00114 0.00445 -0.01206
O9 -0.00764 0.00175 -0.00082
O10 -0.00073 -0.00006 0.00034
O11 -0.00050 -0.00352 -0.00749
O12 -0.00386 -0.00003 -0.00116
O13 -0.11279 0.00512 -0.00318
O14 0.00005 0.00057 0.00163
O15 0.00595 -0.00571 0.00326
O16 0.00150 0.00217 -0.00041
O17 -0.00519 0.05608 0.00000
O18 -0.00099 -0.00032 0.00078
O19 -0.01030 -0.00092 0.01931
O20 -0.00167 0.00110 0.00383
O21 0.54638 -0.20998 0.01910
O22 0.00083 -0.00026 -0.00100
O23 -0.00328 -0.00338 0.00025
O24 -0.00027 0.00132 0.00163
O25 -0.00558 -0.01115 0.00072
O26 -0.00055 -0.00011 -0.00110
O27 -0.00055 0.00238 0.00078
O28 -0.00356 -0.00038 0.00394
O29 0.00130 -0.01134 -0.00101
O30 0.00104 -0.00001 0.00033
O31 0.00010 0.00316 -0.00428
O32 -0.00024 -0.00141 0.00003
O33 -0.00578 0.00333 -0.00051
O34 0.00069 0.00022 0.00071
O35 -0.00108 0.00351 -0.00192
O36 0.00513 -0.00307 0.00565
Mg1 0.00032 0.00181 0.00232
Mg2 -0.03591 -0.01001 -0.01761
Mg3 0.00291 -0.00083 0.00084
Mg4 0.00036 -0.00108 -0.00122
Mg5 0.00435 -0.00972 -0.00236
Mg6 -0.00211 -0.00014 -0.00221
Mg7 0.00365 -0.00238 -0.00136
Mg8 0.00004 0.00051 -0.00107
Mg9 -0.00028 0.00018 0.00015
Ga1 0.00018 0.00172 -0.00012
Ga2 0.02333 -0.00422 0.01160
Ga3 -0.01165 -0.00246 0.00574
Ga4 0.00406 0.01973 -0.01116
Ga5 -0.00447 -0.00117 0.00333
Ga6 -0.02329 -0.00381 -0.00317

O21 moved by 0.00750 0.01299 0.00000; energy -62475.901412
B1 -0.00715 -0.00577 0.00000
B2 0.00388 0.00537 0.00045
B3 0.00065 0.00039 -0.00114
B4 -0.00167 0.00221 0.00111
B5 -0.00596 0.00536 0.00460
B6 0.03899 0.08005 0.01181
B7 -0.00068 -0.00010 -0.00079
B8 -0.00131 -0.00729 -0.00179
B9 0.00383 -0.00061 0.00195
B10 -0.00659 -0.01637 -0.00138
B11 0.00041 -0.00075 0.00084
B12 0.00584 0.00020 0.00368
O1 -0.01047 0.00522 -0.00131
O2 0.00024 0.00057 -0.00037
O3 0.00352 0.00001 0.00068
O4 0.00020 0.00564 0.00736
O5 0.00808 -0.00298 -0.00158
O6 -0.00006 0.00026 0.00108
O7 0.00187 0.00428 -0.00040
O8 -0.00194 -0.00328 0.00091
O9 0.00053 0.00201 0.00015
O10 0.00022 0.00035 0.00021
O11 0.01026 0.00208 0.01440
O12 0.00217 -0.00043 0.00126
O13 0.05081 -0.02220 0.00052
O14 -0.00012 -0.00037 -0.00015
O15 0.00122 0.00188 -0.01200
O16 -0.00149 0.00067 -0.00098
O17 -0.04726 0.04870 -0.00175
O18 -0.00002 0.00001 0.00117
O19 -0.00194 -0.00528 0.00076
O20 -0.00083 -0.00135 0.00006
O21 -0.09792 -0.22229 -0.07293
O22 -0.00017 -0.00013 0.00003
O23 0.00147 -0.00069 -0.00028
O24 -0.00125 0.00247 0.00139
O25 0.01718 0.01923 -0.00095
O26 0.00106 -0.00026 0.00173
O27 -0.00165 0.00179 0.00107
O28 0.00146 -0.00056 -0.00109
O29 0.01164 0.03569 -0.00260
O30 -0.00043 0.00057 -0.00137
O31 -0.00166 -0.00186 -0.00045
O32 0.00262 0.00339 -0.00085
O33 0.00076 0.00159 0.00002
O34 -0.00052 -0.00068 0.00062
O35 -0.00188 0.00185 -0.00205
O36 0.00120 0.00089 -0.00861
Mg1 -0.00104 0.00091 -0.00230
Mg2 0.03045 0.02416 0.02071
Mg3 -0.00056 -0.00079 -0.00039
Mg4 0.00100 0.00002 -0.00018
Mg5 0.00593 -0.00395 -0.00236
Mg6 0.00175 0.00260 -0.00151
Mg7 -0.00051 -0.00067 -0.00069
Mg8 -0.00070 -0.00057 0.00081
Mg9 -0.00080 -0.00120 -0.00011
Ga1 -0.00074 -0.00221 -0.00087
Ga2 -0.00666 0.00372 -0.00424
Ga3 -0.00508 -0.01425 0.00855
Ga4 -0.01065 -0.00527 0.00782
Ga5 0.00342 0.00609 -0.00056
Ga6 0.00710 0.05194 0.03218

O21 moved by -0.00750 -0.01299 0.00000; energy -62475.901409
B1 0.00701 0.00566 0.00027
B2 -0.00424 -0.00536 0.00012
B3 -0.00045 -0.00021 0.00096
B4 0.00135 -0.00232 -0.00141
B5 0.00594 -0.00537 -0.00434
B6 -0.03577 -0.08224 -0.01112
B7 0.00096 0.00020 0.00069
B8 0.00129 0.00708 0.00166
B9 -0.00394 0.00060 -0.00170
B10 0.00639 0.01616 0.00213
B11 -0.00026 0.00066 -0.00083
B12 -0.00544 0.00011 -0.00399
O1 0.01065 -0.00526 0.00122
O2 -0.00014 -0.00043 0.00016
O3 -0.00369 -0.00001 -0.00048
O4 -0.00021 -0.00553 -0.00719
O5 -0.00782 0.00314 0.00141
O6 -0.00002 -0.00032 -0.00097
O7 -0.00167 -0.00412 0.00017
O8 0.00188 0.00320 -0.00073
O9 -0.00026 -0.00227 -0.00060
O10 -0.00027 -0.00040 -0.00025
O11 -0.01025 -0.00173 -0.01438
O12 -0.00207 0.00051 -0.00105
O13 -0.05107 0.02272 -0.00052
O14 0.00021 0.00012 0.00010
O15 -0.00116 -0.00163 0.01176
O16 0.00124 -0.00058 0.00110
O17 0.04659 -0.04796 0.00133
O18 -0.00005 0.00001 -0.00112
O19 0.00191 0.00533 -0.00069
O20 0.00094 0.00129 -0.00006
O21 0.09225 0.22623 0.07380
O22 0.00027 0.00001 -0.00020
O23 -0.00155 0.00044 0.00018
O24 0.00108 -0.00236 -0.00136
O25 -0.01725 -0.01930 0.00057
O26 -0.00115 0.00024 -0.00177
O27 0.00155 -0.00167 -0.00121
O28 -0.00139 0.00060 0.00121
O29 -0.01221 -0.03616 0.00266
O30 0.00046 -0.00036 0.00132
O31 0.00168 0.00191 0.00034
O32 -0.00253 -0.00347 0.00074
O33 -0.00021 -0.00174 -0.00051
O34 0.00044 0.00070 -0.00067
O35 0.00177 -0.00181 0.00228
O36 -0.00133 -0.00098 0.00873
Mg1 0.00100 -0.00083 0.00244
Mg2 -0.02798 -0.02354 -0.01869
Mg3 0.00025 0.00067 0.00042
Mg4 -0.00073 -0.00011 0.00041
Mg5 -0.00599 0.00400 0.00267
Mg6 -0.00186 -0.00246 0.00158
Mg7 0.00053 0.00071 0.00045
Mg8 0.00083 0.00087 -0.00073
Mg9 0.00072 0.00086 0.00032
Ga1 0.00066 0.00213 0.00083
Ga2 0.00646 -0.00370 0.00399
Ga3 0.00537 0.01419 -0.00903
Ga4 0.01055 0.00517 -0.00796
Ga5 -0.00345 -0.00625 0.00061
Ga6 -0.00574 -0.05503 -0.03515

O21 moved by 0.00560 0.00323 0.01354; energy -62475.901488
B1 -0.01249 -0.00814 0.00194
B2 -0.00193 0.00336 0.00221
B3 0.00070 -0.00154 -0.00276
B4 -0.00273 0.00117 0.00112
B5 0.00498 0.00691 0.00162
B6 0.09790 -0.01254 0.07625
B7 -0.00057 0.00003 -0.00217
B8 0.00109 -0.00946 0.00039
B9 0.00174 0.00058 0.00109
B10 -0.00388 -0.00672 -0.00039
B11 0.00023 0.00179 -0.00293
B12 0.00374 0.01188 -0.00516
O1 0.00009 -0.00305 -0.00548
O2 0.00022 -0.00075 0.00363
O3 0.00514 -0.00081 -0.00047
O4 -0.00036 0.01140 0.00946
O5 0.00877 -0.00112 -0.00497
O6 0.00065 0.00101 0.00323
O7 0.00195 0.00456 -0.00076
O8 0.00609 -0.00743 0.01543
O9 0.00153 -0.00017 -0.00127
O10 -0.00006 -0.00004 0.00170
O11 0.01912 0.00850 0.02089
O12 0.00347 0.00052 0.00190
O13 0.03648 -0.00513 -0.02071
O14 -0.00105 0.00091 0.00211
O15 -0.00275 -0.00828 0.00751
O16 -0.00054 -0.00450 0.00018
O17 -0.01328 0.00603 -0.02294
O18 -0.00053 0.00015 0.00313
O19 -0.01133 -0.00068 0.01079
O20 -0.00024 -0.00049 -0.00055
O21 -0.17905 -0.07041 -0.16629
O22 -0.00036 -0.00048 0.00339
O23 -0.00274 -0.00246 -0.00071
O24 -0.00182 0.00175 0.00023
O25 0.00661 0.00941 -0.00433
O26 0.00162 -0.00016 0.00375
O27 -0.00080 0.00139 0.00040
O28 0.00074 0.00029 -0.00120
O29 0.00458 0.01451 -0.00661
O30 0.00009 -0.00135 0.00289
O31 0.00004 -0.00181 -0.00030
O32 0.00109 0.00235 -0.00074
O33 0.00135 -0.00018 -0.00133
O34 -0.00050 0.00016 0.00346
O35 -0.00041 0.00013 -0.00102
O36 -0.00855 -0.00603 0.00839
Mg1 -0.00220 -0.00167 -0.00656
Mg2 0.03456 0.01890 0.03408
Mg3 -0.00326 0.00073 -0.00327
Mg4 0.00059 0.00099 -0.00298
Mg5 0.00088 0.00085 0.00186
Mg6 0.00375 -0.00138 -0.00612
Mg7 0.00152 -0.00221 -0.00352
Mg8 0.00184 0.00027 -0.00326
Mg9 -0.00061 0.00025 -0.00269
Ga1 0.00015 -0.00112 -0.00402
Ga2 -0.00542 0.00178 0.00156
Ga3 -0.00078 -0.00034 0.00815
Ga4 0.00147 -0.00314 0.01108
Ga5 -0.00218 0.00640 -0.00987
Ga6 0.00563 0.04464 0.05149

O21 moved by -0.00560 -0.00323 -0.01354; energy -62475.901511
B1 0.01248 0.00814 -0.00174
B2 0.00168 -0.00329 -0.00164
B3 -0.00052 0.00172 0.00258
B4 0.00241 -0.00128 -0.00140
B5 -0.00502 -0.00694 -0.00143
B6 -0.09532 0.01144 -0.07386
B7 0.00086 0.00005 0.00205
B8 -0.00112 0.00913 -0.00047
B9 -0.00183 -0.00063 -0.00087
B10 0.00384 0.00635 0.00112
B11 -0.00008 -0.00186 0.00292
B12 -0.00327 -0.01143 0.00488
O1 -0.00013 0.00314 0.00532
O2 -0.00012 0.00088 -0.00381
O3 -0.00537 0.00083 0.00070
O4 0.00038 -0.01108 -0.00917
O5 -0.00854 0.00127 0.00478
O6 -0.00071 -0.00108 -0.00310
O7 -0.00177 -0.00446 0.00059
O8 -0.00597 0.00717 -0.01491
O9 -0.00128 -0.00011 0.00081
O10 0.00000 -0.00001 -0.00173
O11 -0.01951 -0.00846 -0.02134
O12 -0.00335 -0.00043 -0.00171
O13 -0.03642 0.00515 0.02113
O14 0.00114 -0.00117 -0.00216
O15 0.00296 0.00866 -0.00771
O16 0.00027 0.00455 -0.00011
O17 0.01375 -0.00608 0.02243
O18 0.00045 -0.00012 -0.00307
O19 0.01148 0.00068 -0.01081
O20 0.00034 0.00044 0.00054
O21 0.17109 0.07392 0.16412
O22 0.00044 0.00035 -0.00354
O23 0.00269 0.00223 0.00064
O24 0.00163 -0.00161 -0.00022
O25 -0.00691 -0.00974 0.00391
O26 -0.00172 0.00016 -0.00379
O27 0.00070 -0.00126 -0.00050
O28 -0.00068 -0.00026 0.00132
O29 -0.00480 -0.01404 0.00667
O30 -0.00007 0.00155 -0.00293
O31 -0.00005 0.00189 0.00023
O32 -0.00097 -0.00240 0.00058
O33 -0.00084 0.00010 0.00085
O34 0.00042 -0.00014 -0.00351
O35 0.00029 -0.00008 0.00128
O36 0.00832 0.00579 -0.00828
Mg1 0.00214 0.00172 0.00667
Mg2 -0.03052 -0.01700 -0.03161
Mg3 0.00292 -0.00083 0.00330
Mg4 -0.00032 -0.00108 0.00321
Mg5 -0.00092 -0.00083 -0.00147
Mg6 -0.00381 0.00151 0.00613
Mg7 -0.00149 0.00227 0.00325
Mg8 -0.00170 0.00004 0.00333
Mg9 0.00052 -0.00061 0.00293
Ga1 -0.00025 0.00104 0.00392
Ga2 0.00527 -0.00183 -0.00189
Ga3 0.00099 0.00032 -0.00876
Ga4 -0.00171 0.00317 -0.01106
Ga5 0.00214 -0.00664 0.00998
Ga6 -0.00450 -0.04888 -0.05366

O22 moved by 0.01500 0.00000 0.00000; energy -62475.901476
B1 0.00008 -0.00651 -0.00248
B2 -0.00035 0.00073 0.00121
B3 -0.01780 0.00011 0.00110
B4 -0.00405 0.00034 -0.00110
B5 0.00159 0.00301 -0.00109
B6 0.00073 -0.00045 -0.00008
B7 0.00510 0.00310 0.00017
B8 -0.00183 -0.00053 -0.00036
B9 -0.00540 -0.00187 0.00116
B10 -0.00085 -0.00052 0.00002
B11 0.09209 -0.02991 0.00067
B12 0.01506 0.00258 0.00088
O1 0.00013 -0.00062 -0.00156
O2 0.02522 -0.06379 0.00163
O3 -0.00230 0.00147 0.00020
O4 -0.00167 0.00100 0.00005
O5 0.00039 -0.00016 -0.00040
O6 0.02184 0.00592 0.00061
O7 0.00241 0.00119 0.01001
O8 -0.00109 -0.00508 -0.01606
O9 -0.00015 -0.00021 -0.00009
O10 0.00298 -0.00217 -0.00034
O11 0.00116 0.00183 0.00029
O12 0.00287 0.00079 -0.00100
O13 0.00019 -0.00005 0.00065
O14 0.04321 -0.01115 -0.00105
O15 -0.00239 -0.00052 -0.00021
O16 -0.00346 -0.00121 -0.00013
O17 -0.00025 0.00075 -0.00077
O18 -0.00022 -0.01390 0.00005
O19 0.00055 -0.00209 -0.00150
O20 0.00201 -0.00123 0.00189
O21 -0.00064 0.00011 -0.00033
O22 -0.23309 0.03984 0.03182
O23 0.00058 -0.00224 0.00189
O24 0.00146 -0.00128 -0.00073
O25 0.00002 -0.00033 0.00040
O26 0.00175 0.00605 0.00072
O27 0.00328 -0.00022 -0.00006
O28 0.00252 0.00008 0.00071
O29 0.00010 0.00115 0.00136
O30 -0.00060 0.05200 -0.00410
O31 0.00157 0.00188 -0.00078
O32 0.00160 0.00132 0.00031
O33 0.00078 -0.00001 -0.00038
O34 0.00197 -0.00001 -0.00019
O35 0.00287 0.00359 -0.00808
O36 -0.00161 0.00536 0.01287
Mg1 0.04558 0.01928 -0.02157
Mg2 0.00016 -0.00177 0.00184
Mg3 -0.00770 0.00108 0.00459
Mg4 0.00060 0.00787 0.00265
Mg5 -0.00007 0.00100 0.00056
Mg6 0.01316 0.00172 0.00042
Mg7 0.01512 -0.00048 -0.00317
Mg8 -0.01073 -0.00738 -0.00511
Mg9 -0.00044 -0.00316 -0.00262
Ga1 -0.01240 0.00090 -0.00836
Ga2 -0.00177 -0.00069 -0.00026
Ga3 0.00492 0.00065 -0.00035
Ga4 -0.00247 -0.00113 -0.00257
Ga5 -0.00112 -0.00607 0.00538
Ga6 -0.00113 0.00008 0.00069

O22 moved by -0.01500 0.00000 0.00000; energy -62475.901476
B1 -0.00023 0.00647 0.00275
B2 0.00007 -0.00071 -0.00064
B3 0.01802 -0.00009 -0.00131
B4 0.00378 -0.00047 0.00083
B5 -0.00163 -0.00305 0.00132
B6 -0.00068 0.00031 0.00083
B7 -0.00489 -0.00305 -0.00028
B8 0.00176 0.00029 0.00023
B9 0.00528 0.00184 -0.00091
B10 0.00081 0.00017 0.00071
B11 -0.09291 0.03264 -0.00085
B12 -0.01469 -0.00224 -0.00121
O1 -0.00012 0.00073 0.00143
O2 -0.02508 0.06288 -0.00174
O3 0.00214 -0.00151 -0.00003
O4 0.00170 -0.00088 0.00001
O5 -0.00019 0.00031 0.00023
O6 -0.02168 -0.00597 -0.00047
O7 -0.00222 -0.00109 -0.01014
O8 0.00097 0.00494 0.01612
O9 0.00043 -0.00006 -0.00037
O10 -0.00304 0.00211 0.00030
O11 -0.00104 -0.00153 -0.00004
O12 -0.00280 -0.00070 0.00117
O13 -0.00029 0.00007 -0.00079
O14 -0.04425 0.01120 0.00103
O15 0.00251 0.00077 0.00007
O16 0.00320 0.00129 0.00026
O17 0.00036 -0.00023 0.00045
O18 0.00011 0.01413 0.00002
O19 -0.00061 0.00213 0.00167
O20 -0.00193 0.00119 -0.00189
O21 0.00093 -0.00029 0.00000
O22 0.23305 -0.04551 -0.02990
O23 -0.00066 0.00201 -0.00199
O24 -0.00163 0.00141 0.00078
O25 -0.00030 -0.00003 -0.00077
O26 -0.00179 -0.00601 -0.00076
O27 -0.00338 0.00031 -0.00005
O28 -0.00247 -0.00006 -0.00059
O29 -0.00030 -0.00071 -0.00139
O30 0.00101 -0.05189 0.00403
O31 -0.00154 -0.00180 0.00062
O32 -0.00146 -0.00140 -0.00043
O33 -0.00032 -0.00006 -0.00010
O34 -0.00211 0.00016 0.00016
O35 -0.00294 -0.00355 0.00833
O36 0.00160 -0.00556 -0.01290
Mg1 -0.04325 -0.01699 0.01968
Mg2 -0.00018 0.00171 -0.00180
Mg3 0.00744 -0.00114 -0.00454
Mg4 -0.00031 -0.00806 -0.00244
Mg5 0.00010 -0.00104 -0.00028
Mg6 -0.01367 -0.00100 -0.00113
Mg7 -0.01559 0.00124 0.00382
Mg8 0.01087 0.00788 0.00521
Mg9 0.00036 0.00272 0.00280
Ga1 0.01242 -0.00091 0.00829
Ga2 0.00172 0.00061 0.00009
Ga3 -0.00483 -0.00077 -0.00006
Ga4 0.00225 0.00127 0.00243
Ga5 0.00109 0.00576 -0.00521
Ga6 0.00107 -0.00021 -0.00070

O22 moved by 0.00750 0.01299 0.00000; energy -62475.899683
B1 -0.00674 0.00210 -0.00526
B2 0.00065 0.00101 0.00044
B3 -0.00524 -0.00707 0.00021
B4 -0.00168 0.00142 -0.00041
B5 0.00387 -0.00396 0.00054
B6 -0.00001 -0.00045 0.00114
B7 -0.00734 -0.01408 -0.00108
B8 -0.00037 -0.01069 0.00066
B9 -0.00493 0.00000 0.00197
B10 -0.00097 -0.00056 0.00023
B11 0.01930 0.30529 -0.02347
B12 0.00785 0.00668 -0.00339
O1 -0.00041 -0.00072 -0.00097
O2 -0.04242 0.01920 -0.00029
O3 0.00212 0.00454 0.00907
O4 0.00004 0.01151 -0.00966
O5 -0.00039 -0.00004 0.00017
O6 0.01064 -0.00077 0.00130
O7 0.00128 -0.00573 0.00268
O8 -0.00160 -0.00945 -0.00573
O9 -0.00021 -0.00070 -0.00021
O10 0.00037 0.00707 0.00067
O11 0.00275 0.00108 0.00049
O12 0.00315 0.00050 -0.00107
O13 0.00089 0.00029 0.00092
O14 0.01048 -0.00634 0.00009
O15 -0.00378 0.00164 -0.00483
O16 -0.00249 -0.00163 0.00460
O17 -0.00008 0.00078 -0.00196
O18 -0.01016 0.02994 0.00024
O19 -0.00150 0.00161 0.00062
O20 -0.00118 0.00011 -0.00018
O21 -0.00007 -0.00017 -0.00066
O22 -0.08412 -0.49285 0.05716
O23 -0.00246 0.00183 -0.00125
O24 -0.00270 0.00339 0.00007
O25 0.00017 -0.00007 -0.00110
O26 0.01314 0.01811 0.00235
O27 0.00231 -0.00102 0.00035
O28 0.00134 -0.00102 0.00013
O29 0.00029 0.00057 0.00082
O30 0.04096 0.10344 -0.00747
O31 0.00366 0.00272 -0.00319
O32 0.00402 0.00438 0.00149
O33 0.00067 0.00002 -0.00086
O34 -0.00083 0.00899 0.00044
O35 0.00313 -0.00040 -0.00640
O36 0.00111 -0.00144 0.00921
Mg1 0.03345 0.02960 -0.02079
Mg2 -0.00108 0.00076 0.00304
Mg3 0.00176 0.00342 -0.00271
Mg4 0.00716 -0.00758 -0.00208
Mg5 0.00121 -0.00062 0.00048
Mg6 0.01474 0.00939 0.00618
Mg7 0.01129 0.01053 -0.00623
Mg8 -0.01346 0.00190 -0.00699
Mg9 -0.00446 -0.01028 -0.00715
Ga1 0.00549 0.00656 0.00369
Ga2 -0.00029 -0.00501 -0.00062
Ga3 0.00273 0.00213 0.00348
Ga4 -0.00265 -0.00054 -0.00167
Ga5 -0.00765 -0.02009 0.01252
Ga6 -0.00074 0.00074 0.00016

O22 moved by -0.00750 -0.01299 0.00000; energy -62475.899586
B1 0.00659 -0.00208 0.00548
B2 -0.00091 -0.00098 0.00012
B3 0.00530 0.00741 -0.00039
B4 0.00136 -0.00152 0.00010
B5 -0.00395 0.00402 -0.00031
B6 0.00005 0.00032 -0.00040
B7 0.00779 0.01412 0.00098
B8 0.00033 0.01045 -0.00079
B9 0.00481 -0.00018 -0.00176
B10 0.00093 0.00020 0.00050
B11 -0.01258 -0.33356 0.02643
B12 -0.00748 -0.00654 0.00314
O1 0.00042 0.00084 0.00085
O2 0.04286 -0.01861 0.00010
O3 -0.00232 -0.00456 -0.00881
O4 -0.00005 -0.01137 0.00961
O5 0.00057 0.00018 -0.00032
O6 -0.01058 0.00066 -0.00119
O7 -0.00117 0.00585 -0.00298
O8 0.00142 0.00943 0.00612
O9 0.00048 0.00043 -0.00025
O10 -0.00047 -0.00708 -0.00071
O11 -0.00262 -0.00081 -0.00022
O12 -0.00306 -0.00044 0.00122
O13 -0.00098 -0.00029 -0.00102
O14 -0.01003 0.00604 -0.00014
O15 0.00399 -0.00143 0.00477
O16 0.00225 0.00180 -0.00455
O17 0.00018 -0.00026 0.00165
O18 0.00974 -0.02958 -0.00017
O19 0.00146 -0.00164 -0.00048
O20 0.00129 -0.00019 0.00022
O21 0.00037 -0.00003 0.00036
O22 0.07468 0.52089 -0.05790
O23 0.00239 -0.00208 0.00116
O24 0.00251 -0.00326 -0.00003
O25 -0.00044 -0.00027 0.00073
O26 -0.01328 -0.01797 -0.00243
O27 -0.00242 0.00116 -0.00048
O28 -0.00128 0.00105 0.00002
O29 -0.00049 -0.00011 -0.00083
O30 -0.04220 -0.10679 0.00767
O31 -0.00371 -0.00260 0.00315
O32 -0.00392 -0.00443 -0.00168
O33 -0.00021 -0.00008 0.00039
O34 0.00085 -0.00916 -0.00051
O35 -0.00317 0.00058 0.00656
O36 -0.00111 0.00143 -0.00905
Mg1 -0.02975 -0.02741 0.01835
Mg2 0.00106 -0.00078 -0.00302
Mg3 -0.00201 -0.00358 0.00278
Mg4 -0.00692 0.00750 0.00231
Mg5 -0.00118 0.00059 -0.00021
Mg6 -0.01480 -0.00903 -0.00624
Mg7 -0.01125 -0.01035 0.00608
Mg8 0.01363 -0.00178 0.00714
Mg9 0.00434 0.00999 0.00752
Ga1 -0.00554 -0.00670 -0.00378
Ga2 0.00026 0.00495 0.00040
Ga3 -0.00263 -0.00230 -0.00393
Ga4 0.00239 0.00063 0.00150
Ga5 0.00758 0.02015 -0.01270
Ga6 0.00065 -0.00087 -0.00018

O22 moved by 0.00560 0.00323 0.01354; energy -62475.902176
B1 -0.00782 -0.00745 -0.00464
B2 0.00166 -0.00024 -0.00203
B3 -0.00580 -0.00162 0.00054
B4 -0.00115 0.00022 -0.00052
B5 0.00074 -0.00038 -0.00033
B6 -0.00086 0.00130 -0.00122
B7 0.00030 -0.00241 0.00199
B8 -0.00193 0.00367 0.00019
B9 0.00557 0.00380 0.00141
B10 -0.00108 -0.00111 -0.00142
B11 0.02922 0.05140 0.06922
B12 0.00338 -0.01057 -0.00359
O1 -0.00079 0.00046 0.00270
O2 -0.00230 -0.01601 -0.02249
O3 0.00135 0.00834 0.00986
O4 -0.00040 -0.00687 0.00270
O5 -0.00140 0.00005 0.00279
O6 0.00852 0.00178 -0.00334
O7 0.01022 -0.00204 0.01510
O8 -0.01140 0.00530 0.01514
O9 -0.00008 0.00063 0.00280
O10 0.00092 0.00095 -0.00133
O11 0.00411 0.00278 0.00020
O12 -0.00028 -0.00059 -0.00049
O13 0.00176 -0.00090 0.00379
O14 0.01350 -0.00452 -0.00638
O15 -0.00125 -0.00087 -0.00140
O16 -0.00145 0.00482 -0.00097
O17 -0.00014 -0.00115 0.00181
O18 -0.00271 0.00304 -0.00603
O19 -0.00131 0.00052 0.00094
O20 0.00126 -0.00079 0.00052
O21 0.00072 -0.00041 0.00287
O22 -0.04876 -0.07428 -0.11691
O23 -0.00048 -0.00040 -0.00010
O24 0.00078 -0.00055 -0.00093
O25 0.00039 -0.00102 0.00238
O26 0.00323 0.00568 -0.00258
O27 -0.00070 0.00024 -0.00007
O28 0.00165 -0.00042 0.00001
O29 -0.00001 0.00222 0.00458
O30 0.00677 0.03305 -0.02548
O31 0.00038 -0.00124 -0.00119
O32 0.00146 0.00072 -0.00017
O33 0.00043 0.00044 0.00113
O34 0.00058 0.00180 -0.00137
O35 -0.00860 -0.00575 0.00769
O36 0.01017 0.00954 0.02247
Mg1 0.00246 0.00063 0.01643
Mg2 0.00149 0.00246 -0.00472
Mg3 0.00197 -0.00153 0.00500
Mg4 0.00193 0.00062 0.00340
Mg5 0.00066 -0.00050 -0.00282
Mg6 0.00431 0.00446 0.01500
Mg7 0.00375 0.00272 0.01343
Mg8 -0.00918 -0.00424 0.00271
Mg9 -0.00105 -0.00284 0.00150
Ga1 -0.00660 0.00554 0.00312
Ga2 0.00034 -0.00409 -0.00577
Ga3 0.00136 0.00473 -0.00854
Ga4 -0.00679 -0.00220 -0.00930
Ga5 -0.00242 -0.00621 0.00751
Ga6 -0.00058 -0.00071 -0.00489

O22 moved by -0.00560 -0.00323 -0.01354; energy -62475.902179
B1 0.00757 0.00733 0.00492
B2 -0.00192 0.00027 0.00260
B3 0.00600 0.00180 -0.00070
B4 0.00089 -0.00037 0.00020
B5 -0.00080 0.00035 0.00060
B6 0.00089 -0.00147 0.00199
B7 0.00003 0.00252 -0.00208
B8 0.00190 -0.00390 -0.00035
B9 -0.00562 -0.00384 -0.00113
B10 0.00103 0.00080 0.00213
B11 -0.02937 -0.04781 -0.06881
B12 -0.00314 0.01099 0.00334
O1 0.00080 -0.00035 -0.00284
O2 0.00205 0.01674 0.02215
O3 -0.00149 -0.00820 -0.00951
O4 0.00042 0.00702 -0.00262
O5 0.00159 0.00012 -0.00295
O6 -0.00858 -0.00187 0.00341
O7 -0.00974 0.00207 -0.01493
O8 0.01169 -0.00546 -0.01524
O9 0.00034 -0.00090 -0.00324
O10 -0.00101 -0.00102 0.00130
O11 -0.00395 -0.00246 0.00001
O12 0.00034 0.00069 0.00071
O13 -0.00186 0.00094 -0.00393
O14 -0.01339 0.00427 0.00643
O15 0.00139 0.00108 0.00123
O16 0.00121 -0.00478 0.00113
O17 0.00025 0.00168 -0.00213
O18 0.00264 -0.00310 0.00607
O19 0.00125 -0.00049 -0.00082
O20 -0.00119 0.00075 -0.00047
O21 -0.00042 0.00023 -0.00321
O22 0.05115 0.06876 0.11695
O23 0.00039 0.00017 -0.00005
O24 -0.00097 0.00068 0.00102
O25 -0.00068 0.00065 -0.00273
O26 -0.00331 -0.00564 0.00251
O27 0.00058 -0.00014 -0.00010
O28 -0.00164 0.00047 0.00017
O29 -0.00017 -0.00181 -0.00463
O30 -0.00662 -0.03270 0.02580
O31 -0.00037 0.00132 0.00102
O32 -0.00137 -0.00083 0.00008
O33 0.00005 -0.00052 -0.00160
O34 -0.00066 -0.00173 0.00132
O35 0.00839 0.00577 -0.00743
O36 -0.01060 -0.00997 -0.02318
Mg1 -0.00288 -0.00074 -0.01611
Mg2 -0.00153 -0.00255 0.00475
Mg3 -0.00222 0.00143 -0.00508
Mg4 -0.00167 -0.00080 -0.00329
Mg5 -0.00064 0.00047 0.00308
Mg6 -0.00543 -0.00338 -0.01621
Mg7 -0.00440 -0.00218 -0.01302
Mg8 0.00936 0.00464 -0.00275
Mg9 0.00096 0.00246 -0.00137
Ga1 0.00657 -0.00555 -0.00299
Ga2 -0.00035 0.00396 0.00560
Ga3 -0.00124 -0.00480 0.00808
Ga4 0.00670 0.00236 0.00919
Ga5 0.00235 0.00599 -0.00727
Ga6 0.00049 0.00057 0.00493

O23 moved by 0.01500 0.00000 0.00000; energy -62475.899711
B1 -0.01208 0.00454 0.00029
B2 0.00172 0.00434 0.00248
B3 -0.00138 -0.00546 -0.00178
B4 -0.00021 -0.00020 -0.00173
B5 0.26136 0.09215 0.00335
B6 -0.00720 -0.00111 0.00216
B7 -0.00234 0.00943 0.00789
B8 -0.00016 0.00108 0.00126
B9 -0.00958 -0.00875 -0.00041
B10 0.01732 -0.00471 -0.00178
B11 -0.00359 0.00474 -0.00287
B12 -0.00015 -0.00035 -0.00035
O1 -0.00146 0.00174 -0.00293
O2 0.00160 -0.00422 0.00842
O3 0.01417 -0.01769 -0.00093
O4 0.00014 -0.00064 -0.00088
O5 -0.00422 -0.00697 0.00401
O6 -0.00012 0.00208 -0.00027
O7 0.00102 -0.01238 -0.00086
O8 -0.00034 -0.00028 0.00065
O9 0.00023 -0.00196 -0.00036
O10 0.00662 0.00195 -0.01738
O11 0.00853 0.00379 0.00005
O12 -0.00032 0.00011 0.00135
O13 0.00441 -0.00022 0.00173
O14 -0.00016 0.00229 0.00169
O15 0.10729 -0.00129 0.00474
O16 0.00001 0.00095 0.00190
O17 0.00445 -0.00033 -0.00312
O18 -0.00489 -0.00525 -0.00436
O19 0.01709 0.05906 -0.00764
O20 0.00030 -0.00008 0.00122
O21 0.00336 -0.00021 -0.00445
O22 0.00069 -0.00322 -0.00007
O23 -0.46424 -0.14556 -0.01154
O24 -0.00074 -0.00023 -0.00104
O25 -0.00679 -0.00603 -0.00977
O26 0.00311 -0.00214 -0.00121
O27 0.01202 0.01914 0.00387
O28 0.00023 0.00055 0.00008
O29 -0.00258 0.00303 0.00021
O30 0.00432 -0.00115 0.00384
O31 0.03411 0.00417 -0.00590
O32 0.00071 -0.00060 -0.00144
O33 0.00089 0.01191 0.01823
O34 0.00088 0.00338 0.00445
O35 0.00832 0.00259 0.00074
O36 0.00065 0.00009 0.00053
Mg1 0.00008 0.00131 -0.00002
Mg2 0.00256 -0.00054 0.00194
Mg3 0.00312 -0.00102 0.00044
Mg4 0.00280 -0.00122 -0.00332
Mg5 -0.00366 -0.00116 -0.00139
Mg6 -0.00013 0.00137 -0.00005
Mg7 0.00777 -0.00067 -0.00238
Mg8 -0.00352 -0.00159 0.00077
Mg9 -0.00156 -0.00063 -0.00146
Ga1 0.02557 -0.00078 0.00325
Ga2 0.01407 0.00465 0.00143
Ga3 -0.00476 0.01718 0.01099
Ga4 -0.00050 0.00048 -0.00058
Ga5 -0.02595 -0.00376 -0.00882
Ga6 -0.00886 -0.01570 0.00707

O23 moved by -0.01500 0.00000 0.00000; energy -62475.899582
B1 0.01200 -0.00441 0.00000
B2 -0.00204 -0.00438 -0.00196
B3 0.00163 0.00571 0.00162
B4 -0.00006 0.00008 0.00142
B5 -0.28739 -0.10937 -0.00192
B6 0.00729 0.00101 -0.00148
B7 0.00272 -0.00939 -0.00784
B8 0.00010 -0.00129 -0.00141
B9 0.00964 0.00848 0.00066
B10 -0.01725 0.00443 0.00262
B11 0.00350 -0.00483 0.00296
B12 0.00051 0.00068 0.00009
O1 0.00151 -0.00162 0.00284
O2 -0.00121 0.00432 -0.00849
O3 -0.01426 0.01733 0.00106
O4 -0.00013 0.00072 0.00099
O5 0.00441 0.00723 -0.00421
O6 0.00000 -0.00219 0.00040
O7 -0.00065 0.01225 0.00059
O8 0.00030 0.00018 -0.00045
O9 0.00006 0.00169 -0.00008
O10 -0.00682 -0.00187 0.01726
O11 -0.00849 -0.00364 0.00020
O12 0.00037 -0.00002 -0.00116
O13 -0.00457 0.00023 -0.00187
O14 0.00025 -0.00257 -0.00176
O15 -0.11071 0.00156 -0.00495
O16 -0.00026 -0.00086 -0.00179
O17 -0.00438 0.00086 0.00291
O18 0.00473 0.00535 0.00449
O19 -0.01696 -0.05977 0.00773
O20 -0.00022 0.00002 -0.00118
O21 -0.00307 0.00002 0.00417
O22 -0.00055 0.00309 -0.00010
O23 0.49000 0.16440 0.00766
O24 0.00058 0.00036 0.00112
O25 0.00664 0.00564 0.00929
O26 -0.00327 0.00214 0.00112
O27 -0.01224 -0.01885 -0.00403
O28 -0.00020 -0.00052 0.00008
O29 0.00235 -0.00261 -0.00024
O30 -0.00423 0.00144 -0.00403
O31 -0.03342 -0.00390 0.00569
O32 -0.00061 0.00051 0.00131
O33 -0.00050 -0.01183 -0.01849
O34 -0.00095 -0.00341 -0.00456
O35 -0.00846 -0.00243 -0.00054
O36 -0.00073 -0.00024 -0.00049
Mg1 -0.00011 -0.00122 0.00016
Mg2 -0.00261 0.00044 -0.00192
Mg3 -0.00341 0.00092 -0.00046
Mg4 -0.00257 0.00108 0.00352
Mg5 0.00371 0.00113 0.00164
Mg6 0.00000 -0.00125 0.00007
Mg7 -0.00781 0.00068 0.00220
Mg8 0.00369 0.00192 -0.00069
Mg9 0.00149 0.00028 0.00171
Ga1 -0.02556 0.00062 -0.00321
Ga2 -0.01169 -0.00593 0.00075
Ga3 0.00467 -0.01755 -0.01158
Ga4 0.00031 -0.00032 0.00042
Ga5 0.02607 0.00381 0.00917
Ga6 0.00887 0.01569 -0.00712

O23 moved by 0.00750 0.01299 0.00000; energy -62475.899479
B1 -0.00357 -0.01290 0.00033
B2 0.00311 -0.00654 0.00258
B3 -0.00430 -0.00615 -0.00303
B4 -0.00030 0.00031 -0.00038
B5 0.21346 0.17024 -0.01251
B6 -0.00581 0.00167 0.00106
B7 0.00229 0.01596 0.00285
B8 0.00066 0.00155 0.00061
B9 -0.01280 -0.00145 -0.00059
B10 0.00833 -0.00544 -0.00459
B11 0.00518 -0.00086 -0.00230
B12 0.00009 -0.00111 0.00091
O1 0.00054 0.00547 -0.00376
O2 -0.00877 -0.00001 -0.00496
O3 -0.01017 0.00810 0.00054
O4 -0.00051 -0.00079 0.00015
O5 -0.00269 0.00536 -0.00867
O6 0.00162 0.00397 -0.00149
O7 -0.00851 0.01945 0.00234
O8 0.00001 0.00049 -0.00154
O9 -0.00297 0.00234 0.00024
O10 0.00985 -0.00326 -0.01913
O11 0.00818 0.00479 0.00097
O12 0.00010 -0.00037 0.00038
O13 0.00192 -0.00036 0.00025
O14 0.00106 0.00332 0.00241
O15 0.05224 -0.01827 0.00286
O16 -0.00014 0.00072 0.00006
O17 0.00270 -0.00142 -0.00173
O18 -0.00601 -0.00296 0.00650
O19 0.06145 0.09478 -0.01262
O20 0.00050 -0.00029 0.00099
O21 0.00455 -0.00232 -0.00517
O22 -0.00148 0.00139 -0.00032
O23 -0.35854 -0.36542 0.05513
O24 -0.00063 -0.00080 -0.00151
O25 -0.00739 -0.00318 0.00271
O26 0.00178 -0.00337 -0.00025
O27 0.02071 0.02515 0.00668
O28 -0.00001 0.00081 -0.00132
O29 -0.00099 0.00367 0.00075
O30 0.00061 -0.00150 0.00261
O31 0.02229 -0.00092 -0.00277
O32 0.00030 -0.00035 -0.00160
O33 0.00384 0.00622 0.01598
O34 0.00192 0.00162 0.00427
O35 0.00718 0.00274 0.00121
O36 0.00018 0.00055 -0.00019
Mg1 0.00042 -0.00035 0.00078
Mg2 0.00044 0.00277 0.00351
Mg3 0.00131 -0.00168 0.00369
Mg4 0.00098 0.00262 -0.00198
Mg5 -0.00323 -0.00165 -0.00018
Mg6 0.00023 -0.00030 -0.00036
Mg7 0.00865 -0.00989 -0.00744
Mg8 -0.00307 -0.00252 0.00177
Mg9 -0.00114 0.00038 -0.00084
Ga1 0.01402 0.05732 -0.02692
Ga2 0.00879 0.02419 -0.00561
Ga3 0.00380 0.01116 0.00295
Ga4 0.00110 -0.00157 0.00093
Ga5 -0.01681 0.00081 -0.00599
Ga6 -0.01650 -0.02195 0.01064

O23 moved by -0.00750 -0.01299 0.00000; energy -62475.899377
B1 0.00363 0.01277 -0.00005
B2 -0.00348 0.00637 -0.00208
B3 0.00455 0.00633 0.00294
B4 0.00004 -0.00044 0.00009
B5 -0.24099 -0.18257 0.01369
B6 0.00594 -0.00181 -0.00032
B7 -0.00189 -0.01575 -0.00310
B8 -0.00073 -0.00174 -0.00074
B9 0.01257 0.00162 0.00084
B10 -0.00838 0.00522 0.00521
B11 -0.00510 0.00077 0.00235
B12 0.00028 0.00144 -0.00117
O1 -0.00041 -0.00535 0.00377
O2 0.00891 0.00009 0.00478
O3 0.00980 -0.00786 -0.00033
O4 0.00052 0.00087 -0.00004
O5 0.00298 -0.00494 0.00840
O6 -0.00173 -0.00407 0.00161
O7 0.00844 -0.01904 -0.00249
O8 -0.00005 -0.00059 0.00172
O9 0.00325 -0.00257 -0.00069
O10 -0.00979 0.00305 0.01880
O11 -0.00823 -0.00447 -0.00077
O12 -0.00004 0.00046 -0.00021
O13 -0.00208 0.00038 -0.00040
O14 -0.00095 -0.00359 -0.00253
O15 -0.05223 0.01900 -0.00289
O16 -0.00011 -0.00064 0.00003
O17 -0.00262 0.00194 0.00145
O18 0.00596 0.00309 -0.00630
O19 -0.06349 -0.09776 0.01302
O20 -0.00041 0.00024 -0.00097
O21 -0.00431 0.00219 0.00492
O22 0.00159 -0.00149 0.00014
O23 0.38685 0.37329 -0.05224
O24 0.00047 0.00091 0.00157
O25 0.00716 0.00267 -0.00319
O26 -0.00190 0.00334 0.00021
O27 -0.02029 -0.02460 -0.00671
O28 0.00005 -0.00077 0.00145
O29 0.00078 -0.00330 -0.00074
O30 -0.00057 0.00171 -0.00268
O31 -0.02213 0.00080 0.00268
O32 -0.00019 0.00025 0.00145
O33 -0.00333 -0.00646 -0.01635
O34 -0.00202 -0.00158 -0.00436
O35 -0.00723 -0.00272 -0.00099
O36 -0.00026 -0.00070 0.00022
Mg1 -0.00045 0.00041 -0.00063
Mg2 -0.00051 -0.00286 -0.00347
Mg3 -0.00159 0.00156 -0.00365
Mg4 -0.00074 -0.00273 0.00220
Mg5 0.00329 0.00164 0.00045
Mg6 -0.00037 0.00040 0.00040
Mg7 -0.00881 0.00990 0.00726
Mg8 0.00320 0.00284 -0.00167
Mg9 0.00107 -0.00072 0.00108
Ga1 -0.01392 -0.05145 0.02270
Ga2 -0.00842 -0.02427 0.00563
Ga3 -0.00378 -0.01131 -0.00350
Ga4 -0.00128 0.00169 -0.00106
Ga5 0.01687 -0.00097 0.00609
Ga6 0.01665 0.02186 -0.01090

O23 moved by 0.00560 0.00323 0.01354; energy -62475.901584
B1 -0.00616 0.00130 0.00035
B2 0.00176 0.01089 0.00300
B3 -0.00045 -0.00183 -0.00065
B4 -0.00150 0.00046 -0.00309
B5 0.12213 0.05223 0.06826
B6 -0.00425 -0.00057 0.00130
B7 0.00922 -0.00066 0.00029
B8 0.00209 0.00019 -0.00289
B9 -0.00438 -0.00450 0.00191
B10 0.00855 -0.01312 -0.00199
B11 -0.01006 0.00521 0.00039
B12 -0.00060 -0.00033 -0.00206
O1 -0.00291 -0.00054 -0.00260
O2 0.01279 -0.00846 0.01382
O3 0.00515 -0.00741 -0.00513
O4 -0.00148 -0.00031 0.00324
O5 -0.00263 -0.01708 0.01085
O6 -0.00040 -0.00078 -0.00007
O7 0.00057 -0.00336 -0.00495
O8 -0.00017 -0.00070 0.00298
O9 0.00079 -0.00228 -0.00034
O10 -0.00801 -0.00267 0.00683
O11 0.00428 0.00235 -0.00123
O12 -0.00007 -0.00024 0.00353
O13 0.00354 -0.00069 0.00150
O14 0.00063 0.00108 0.00084
O15 0.04617 -0.00606 -0.01650
O16 0.00059 0.00122 0.00395
O17 0.00199 -0.00038 -0.00180
O18 -0.00535 0.00753 0.01285
O19 0.01585 0.03289 -0.02306
O20 0.00168 0.00020 0.00316
O21 0.00177 -0.00076 -0.00305
O22 0.00157 -0.00275 -0.00033
O23 -0.21998 -0.06818 -0.13588
O24 -0.00071 0.00019 0.00300
O25 -0.01212 0.00711 0.01199
O26 -0.00318 0.00085 -0.00119
O27 0.00600 0.00924 -0.00262
O28 0.00036 -0.00064 0.00266
O29 -0.00118 0.00707 -0.00032
O30 0.00407 0.00076 0.00082
O31 0.01631 0.00175 -0.00788
O32 -0.00078 0.00003 0.00333
O33 0.00839 0.01556 0.02355
O34 0.00081 0.00162 0.00160
O35 0.00367 0.00154 -0.00091
O36 0.00060 0.00034 0.00211
Mg1 0.00126 0.00060 -0.00236
Mg2 0.00409 0.00179 -0.00469
Mg3 0.00111 0.00200 -0.00500
Mg4 -0.00220 -0.00209 -0.00725
Mg5 -0.00518 -0.00169 -0.00460
Mg6 -0.00100 -0.00160 -0.00386
Mg7 0.00321 -0.00488 0.00283
Mg8 0.00070 0.00114 -0.00265
Mg9 -0.00022 -0.00093 -0.00373
Ga1 0.01198 -0.01071 0.02727
Ga2 0.00423 0.00379 0.01910
Ga3 0.00420 0.00634 0.01113
Ga4 -0.00026 -0.00059 -0.00486
Ga5 -0.01085 -0.00110 0.00066
Ga6 -0.00599 -0.00941 0.00839

O23 moved by -0.00560 -0.00323 -0.01354; energy -62475.901610
B1 0.00603 -0.00129 -0.00006
B2 -0.00204 -0.01082 -0.00240
B3 0.00066 0.00200 0.00044
B4 0.00122 -0.00057 0.00276
B5 -0.12548 -0.05419 -0.06564
B6 0.00428 0.00044 -0.00054
B7 -0.00897 0.00069 -0.00046
B8 -0.00215 -0.00041 0.00274
B9 0.00433 0.00441 -0.00165
B10 -0.00843 0.01268 0.00275
B11 0.01028 -0.00531 -0.00043
B12 0.00099 0.00064 0.00182
O1 0.00291 0.00064 0.00244
O2 -0.01292 0.00882 -0.01432
O3 -0.00534 0.00733 0.00523
O4 0.00150 0.00039 -0.00314
O5 0.00279 0.01700 -0.01081
O6 0.00032 0.00071 0.00022
O7 -0.00032 0.00331 0.00471
O8 0.00012 0.00061 -0.00281
O9 -0.00051 0.00200 -0.00013
O10 0.00801 0.00267 -0.00686
O11 -0.00414 -0.00206 0.00146
O12 0.00013 0.00031 -0.00331
O13 -0.00365 0.00071 -0.00166
O14 -0.00055 -0.00134 -0.00087
O15 -0.04594 0.00651 0.01698
O16 -0.00085 -0.00112 -0.00384
O17 -0.00189 0.00089 0.00149
O18 0.00543 -0.00771 -0.01309
O19 -0.01579 -0.03285 0.02345
O20 -0.00160 -0.00027 -0.00312
O21 -0.00147 0.00057 0.00269
O22 -0.00149 0.00264 0.00019
O23 0.21986 0.07071 0.12990
O24 0.00056 -0.00007 -0.00295
O25 0.01156 -0.00732 -0.01210
O26 0.00310 -0.00086 0.00116
O27 -0.00611 -0.00906 0.00241
O28 -0.00032 0.00066 -0.00250
O29 0.00096 -0.00657 0.00026
O30 -0.00405 -0.00058 -0.00084
O31 -0.01615 -0.00166 0.00766
O32 0.00089 -0.00011 -0.00344
O33 -0.00761 -0.01520 -0.02331
O34 -0.00090 -0.00159 -0.00160
O35 -0.00379 -0.00147 0.00112
O36 -0.00069 -0.00049 -0.00207
Mg1 -0.00131 -0.00053 0.00248
Mg2 -0.00409 -0.00185 0.00472
Mg3 -0.00143 -0.00213 0.00502
Mg4 0.00249 0.00200 0.00750
Mg5 0.00515 0.00165 0.00486
Mg6 0.00089 0.00175 0.00390
Mg7 -0.00317 0.00491 -0.00313
Mg8 -0.00056 -0.00083 0.00271
Mg9 0.00014 0.00058 0.00393
Ga1 -0.01178 0.01077 -0.02711
Ga2 -0.00162 -0.00528 -0.01725
Ga3 -0.00416 -0.00644 -0.01143
Ga4 0.00006 0.00071 0.00473
Ga5 0.01075 0.00094 -0.00067
Ga6 0.00590 0.00923 -0.00825

O24 moved by 0.01500 0.00000 0.00000; energy -62475.899075
B1 -0.00025 0.00042 0.00028
B2 0.01084 0.00129 -0.00234
B3 0.00003 -0.00183 0.00026
B4 -0.01194 -0.00756 -0.00058
B5 0.00032 0.00057 0.00127
B6 0.00096 -0.00106 0.00136
B7 0.00661 0.00301 -0.00470
B8 0.34932 -0.12192 -0.01663
B9 -0.00031 -0.00090 -0.00063
B10 -0.00642 0.00120 0.00177
B11 -0.00839 0.00369 0.00099
B12 -0.01022 0.01845 -0.00142
O1 0.00051 -0.00519 0.00921
O2 0.00618 -0.00603 -0.01001
O3 -0.00029 0.00011 -0.00016
O4 0.02274 -0.06301 0.00207
O5 -0.00148 -0.00071 0.00006
O6 -0.00062 -0.00044 -0.00014
O7 0.00043 -0.00061 -0.00176
O8 0.00616 -0.01547 0.00001
O9 -0.00504 0.00408 -0.00793
O10 -0.00403 0.00268 0.00837
O11 0.00042 0.00018 -0.00016
O12 0.00877 -0.00185 0.00026
O13 -0.00007 0.00124 0.00028
O14 -0.00037 0.00149 -0.00052
O15 0.00014 -0.00005 -0.00113
O16 0.04360 -0.01182 -0.00055
O17 -0.00343 0.00213 0.00148
O18 -0.00846 0.00118 -0.00265
O19 -0.00007 -0.00087 0.00051
O20 0.01944 0.02589 0.00063
O21 0.00034 -0.00155 -0.00182
O22 0.00160 -0.00396 0.00119
O23 -0.00069 -0.00038 -0.00043
O24 -0.55878 0.16067 0.01945
O25 0.00196 -0.00030 -0.00426
O26 -0.00010 -0.00027 0.00527
O27 0.00048 0.00074 0.00067
O28 -0.00018 0.01313 0.00066
O29 0.00450 0.00071 -0.00286
O30 0.00533 0.00124 0.00058
O31 0.00011 0.00061 0.00061
O32 0.10742 0.01603 -0.00128
O33 0.00399 -0.00009 0.00186
O34 0.00257 0.00145 -0.00205
O35 -0.00048 0.00028 0.00014
O36 0.00998 -0.00209 0.00103
Mg1 -0.00502 0.00800 -0.00493
Mg2 -0.00525 0.00792 0.00481
Mg3 0.01494 0.00356 0.00030
Mg4 0.00636 -0.00552 0.00620
Mg5 0.00987 -0.00304 -0.00431
Mg6 0.00997 -0.00092 -0.00213
Mg7 0.00045 0.00011 0.00002
Mg8 -0.00248 -0.00919 -0.00750
Mg9 -0.01700 0.00187 -0.00437
Ga1 0.00437 -0.00020 0.00173
Ga2 0.00048 -0.00080 -0.00065
Ga3 0.00234 0.00130 0.00354
Ga4 -0.00449 -0.01784 0.01226
Ga5 -0.00313 -0.00045 -0.00039
Ga6 -0.00448 0.00068 -0.00096

O24 moved by -0.01500 0.00000 0.00000; energy -62475.899240
B1 0.00010 -0.00051 0.00000
B2 -0.01114 -0.00119 0.00282
B3 0.00018 0.00204 -0.00045
B4 0.01160 0.00748 0.00027
B5 -0.00039 -0.00055 -0.00103
B6 -0.00090 0.00082 -0.00057
B7 -0.00609 -0.00298 0.00456
B8 -0.31627 0.10387 0.01377
B9 0.00025 0.00086 0.00088
B10 0.00635 -0.00149 -0.00099
B11 0.00846 -0.00379 -0.00101
B12 0.01048 -0.01827 0.00118
O1 -0.00043 0.00529 -0.00934
O2 -0.00601 0.00619 0.00986
O3 0.00010 -0.00013 0.00033
O4 -0.02285 0.06214 -0.00195
O5 0.00168 0.00083 -0.00023
O6 0.00053 0.00034 0.00025
O7 -0.00023 0.00077 0.00155
O8 -0.00612 0.01543 0.00017
O9 0.00516 -0.00437 0.00755
O10 0.00378 -0.00274 -0.00858
O11 -0.00030 0.00012 0.00039
O12 -0.00867 0.00188 -0.00006
O13 -0.00004 -0.00120 -0.00043
O14 0.00046 -0.00174 0.00049
O15 0.00001 0.00026 0.00102
O16 -0.04480 0.01213 0.00065
O17 0.00352 -0.00147 -0.00168
O18 0.00830 -0.00096 0.00240
O19 0.00003 0.00089 -0.00037
O20 -0.01943 -0.02625 -0.00060
O21 -0.00006 0.00138 0.00147
O22 -0.00150 0.00385 -0.00133
O23 0.00064 0.00013 0.00031
O24 0.52607 -0.14047 -0.01602
O25 -0.00226 -0.00007 0.00384
O26 -0.00010 0.00028 -0.00525
O27 -0.00059 -0.00064 -0.00083
O28 0.00011 -0.01316 -0.00049
O29 -0.00464 -0.00025 0.00273
O30 -0.00526 -0.00101 -0.00055
O31 -0.00011 -0.00054 -0.00075
O32 -0.10370 -0.01560 0.00105
O33 -0.00350 -0.00002 -0.00236
O34 -0.00265 -0.00147 0.00203
O35 0.00036 -0.00022 0.00009
O36 -0.01003 0.00206 -0.00099
Mg1 0.00494 -0.00789 0.00502
Mg2 0.00518 -0.00794 -0.00473
Mg3 -0.01523 -0.00414 -0.00052
Mg4 -0.00751 0.00485 -0.00456
Mg5 -0.01124 0.00239 0.00311
Mg6 -0.01003 0.00094 0.00212
Mg7 -0.00042 -0.00011 -0.00024
Mg8 0.00273 0.00940 0.00743
Mg9 0.01684 -0.00211 0.00447
Ga1 -0.00450 0.00015 -0.00173
Ga2 -0.00052 0.00075 0.00050
Ga3 -0.00219 -0.00145 -0.00401
Ga4 0.00443 0.01770 -0.01217
Ga5 0.00311 0.00032 0.00045
Ga6 0.00435 -0.00082 0.00099

O24 moved by 0.00750 0.01299 0.00000; energy -62475.901412
B1 -0.00033 -0.00082 0.00046
B2 0.00525 -0.00263 0.00302
B3 -0.00209 -0.00277 0.00074
B4 -0.00920 -0.01582 -0.00115
B5 0.00064 0.00038 0.00067
B6 -0.00084 -0.00593 -0.00059
B7 0.00623 0.01362 -0.00102
B8 0.06553 0.06905 0.00110
B9 -0.00083 0.00036 -0.00081
B10 -0.00201 0.00229 0.00127
B11 0.00003 -0.00164 0.00035
B12 0.00077 0.00679 -0.00030
O1 -0.00227 -0.00136 -0.00001
O2 -0.00185 -0.00090 -0.00010
O3 -0.00035 0.00063 -0.00104
O4 -0.04591 0.02350 -0.00145
O5 -0.00059 0.00174 -0.00052
O6 0.00062 0.00256 0.00101
O7 0.00028 0.00015 -0.00059
O8 -0.00533 0.00342 0.00007
O9 0.00053 0.00164 -0.01015
O10 0.00234 -0.00284 0.01386
O11 0.00038 0.00071 0.00012
O12 0.00158 0.00221 0.00032
O13 0.00182 0.00279 -0.00014
O14 0.00128 0.00221 -0.00076
O15 -0.00042 0.00006 0.00047
O16 0.01252 -0.00749 -0.00026
O17 -0.00144 0.00485 0.00807
O18 -0.00682 0.00009 -0.01330
O19 -0.00008 0.00013 -0.00043
O20 0.03054 0.03213 0.00076
O21 -0.00084 0.00224 0.00036
O22 -0.00035 0.00200 -0.00052
O23 -0.00062 -0.00096 0.00016
O24 -0.13833 -0.19925 -0.03142
O25 -0.00043 -0.00186 -0.00054
O26 -0.00136 -0.00290 0.00002
O27 0.00043 0.00029 0.00050
O28 0.00634 0.02224 -0.00037
O29 0.00184 -0.00008 -0.00169
O30 0.00154 0.00043 0.00071
O31 0.00066 -0.00031 0.00117
O32 0.06726 -0.01146 -0.00121
O33 0.00234 -0.00049 0.00134
O34 0.00177 0.00083 -0.00180
O35 -0.00014 -0.00045 0.00007
O36 0.00319 0.00142 0.00038
Mg1 0.00277 -0.00268 0.00306
Mg2 0.00272 -0.00229 -0.00288
Mg3 0.00440 0.06208 0.02733
Mg4 0.00544 0.01289 -0.00033
Mg5 0.00637 0.01234 0.00174
Mg6 0.00059 -0.01241 0.00493
Mg7 -0.00013 -0.00150 0.00152
Mg8 -0.00473 -0.00543 -0.00479
Mg9 -0.00595 0.00432 -0.00225
Ga1 0.00233 -0.00102 -0.00259
Ga2 -0.00095 -0.00114 -0.00057
Ga3 0.00219 0.00469 -0.00016
Ga4 -0.00710 -0.00945 0.00811
Ga5 -0.00096 0.00065 -0.00006
Ga6 -0.00023 -0.00185 0.00002

O24 moved by -0.00750 -0.01299 0.00000; energy -62475.901415
B1 0.00016 0.00074 -0.00018
B2 -0.00554 0.00270 -0.00243
B3 0.00230 0.00294 -0.00096
B4 0.00906 0.01563 0.00085
B5 -0.00070 -0.00037 -0.00044
B6 0.00084 0.00576 0.00134
B7 -0.00594 -0.01348 0.00100
B8 -0.06857 -0.06844 -0.00115
B9 0.00076 -0.00041 0.00106
B10 0.00201 -0.00264 -0.00054
B11 0.00013 0.00153 -0.00035
B12 -0.00037 -0.00655 0.00005
O1 0.00230 0.00147 -0.00012
O2 0.00193 0.00107 -0.00005
O3 0.00019 -0.00066 0.00121
O4 0.04625 -0.02314 0.00158
O5 0.00078 -0.00160 0.00034
O6 -0.00070 -0.00261 -0.00087
O7 -0.00007 0.00001 0.00039
O8 0.00524 -0.00345 0.00009
O9 -0.00023 -0.00196 0.00964
O10 -0.00237 0.00272 -0.01380
O11 -0.00025 -0.00041 0.00012
O12 -0.00165 -0.00210 -0.00012
O13 -0.00190 -0.00277 -0.00002
O14 -0.00118 -0.00247 0.00075
O15 0.00056 0.00016 -0.00058
O16 -0.01298 0.00763 0.00034
O17 0.00158 -0.00431 -0.00841
O18 0.00684 -0.00001 0.01339
O19 0.00003 -0.00012 0.00057
O20 -0.03126 -0.03301 -0.00075
O21 0.00114 -0.00240 -0.00067
O22 0.00044 -0.00209 0.00034
O23 0.00055 0.00071 -0.00026
O24 0.14317 0.19563 0.02901
O25 0.00012 0.00150 0.00020
O26 0.00126 0.00288 -0.00011
O27 -0.00055 -0.00018 -0.00063
O28 -0.00617 -0.02197 0.00051
O29 -0.00205 0.00052 0.00166
O30 -0.00152 -0.00023 -0.00076
O31 -0.00065 0.00038 -0.00130
O32 -0.06625 0.01089 0.00099
O33 -0.00190 0.00042 -0.00183
O34 -0.00187 -0.00080 0.00179
O35 0.00002 0.00051 0.00015
O36 -0.00328 -0.00157 -0.00035
Mg1 -0.00271 0.00269 -0.00286
Mg2 -0.00265 0.00216 0.00285
Mg3 -0.00559 -0.05840 -0.02493
Mg4 -0.00594 -0.01308 0.00137
Mg5 -0.00720 -0.01248 -0.00235
Mg6 -0.00088 0.01261 -0.00491
Mg7 0.00014 0.00153 -0.00175
Mg8 0.00482 0.00580 0.00485
Mg9 0.00597 -0.00470 0.00249
Ga1 -0.00242 0.00094 0.00252
Ga2 0.00091 0.00107 0.00040
Ga3 -0.00210 -0.00481 -0.00035
Ga4 0.00686 0.00970 -0.00823
Ga5 0.00095 -0.00079 0.00015
Ga6 0.00017 0.00170 -0.00003

O24 moved by 0.00560 0.00323 0.01354; energy -62475.901782
B1 0.00001 -0.00006 -0.00132
B2 0.00194 0.00804 -0.00270
B3 -0.00085 -0.00146 0.00017
B4 -0.00563 -0.00566 -0.00040
B5 0.00238 0.00131 -0.00135
B6 -0.00018 -0.01045 0.00106
B7 -0.00926 0.00854 -0.00430
B8 0.08618 -0.00483 0.07056
B9 -0.00268 -0.00124 -0.00288
B10 -0.00181 0.00136 0.00070
B11 0.00409 -0.00161 0.00077
B12 -0.00205 0.00587 0.00157
O1 0.00491 -0.00633 0.01018
O2 -0.00668 0.00324 0.00319
O3 0.00033 -0.00046 0.00325
O4 -0.00781 -0.00583 -0.02316
O5 -0.00053 -0.00359 0.00024
O6 0.00013 0.00261 0.00051
O7 -0.00092 0.00059 0.00211
O8 -0.00013 -0.00286 -0.00340
O9 -0.00679 -0.00538 0.00739
O10 0.00908 0.00510 0.02342
O11 0.00049 0.00000 0.00178
O12 0.00259 0.00004 -0.00102
O13 0.00173 0.00243 -0.00016
O14 -0.00022 0.00046 -0.00084
O15 -0.00101 0.00066 0.00238
O16 0.01313 -0.00448 -0.00629
O17 -0.00173 0.01315 0.01277
O18 0.00131 -0.01253 0.01434
O19 -0.00117 -0.00172 0.00310
O20 0.01274 0.01491 -0.00570
O21 -0.00148 0.00238 -0.00015
O22 -0.00035 -0.00007 -0.00070
O23 -0.00133 -0.00144 0.00354
O24 -0.15100 -0.05346 -0.13703
O25 -0.00113 -0.00030 -0.00096
O26 0.00469 -0.00272 -0.00011
O27 0.00165 0.00178 0.00352
O28 0.00177 0.00803 -0.00372
O29 0.00138 0.00040 -0.00131
O30 0.00033 0.00002 -0.00017
O31 0.00113 0.00049 0.00362
O32 0.03901 0.00180 -0.02376
O33 0.00270 0.00038 0.00187
O34 0.00013 0.00019 -0.00054
O35 0.00117 0.00010 0.00311
O36 0.00283 -0.00022 -0.00091
Mg1 -0.00051 0.00094 0.00287
Mg2 -0.00019 0.00141 0.00256
Mg3 0.00255 0.04345 0.03458
Mg4 0.00567 0.00283 0.01586
Mg5 0.00281 0.00361 0.01263
Mg6 0.00201 0.00075 0.00638
Mg7 0.00083 0.00306 -0.00467
Mg8 -0.00550 -0.00492 0.00089
Mg9 -0.00527 0.00124 0.00097
Ga1 0.00363 -0.00478 -0.00909
Ga2 -0.00079 0.00040 -0.00554
Ga3 0.00512 -0.00037 -0.00875
Ga4 0.00272 -0.00464 0.00950
Ga5 -0.00194 -0.00021 -0.00459
Ga6 -0.00420 0.00003 -0.00594

O24 moved by -0.00560 -0.00323 -0.01354; energy -62475.901760
B1 -0.00019 -0.00002 0.00161
B2 -0.00229 -0.00808 0.00326
B3 0.00105 0.00162 -0.00034
B4 0.00535 0.00554 0.00009
B5 -0.00243 -0.00131 0.00159
B6 0.00023 0.01042 -0.00035
B7 0.00950 -0.00828 0.00423
B8 -0.08862 0.00505 -0.07219
B9 0.00260 0.00119 0.00314
B10 0.00180 -0.00172 0.00000
B11 -0.00392 0.00150 -0.00074
B12 0.00242 -0.00554 -0.00184
O1 -0.00499 0.00657 -0.01049
O2 0.00671 -0.00307 -0.00338
O3 -0.00049 0.00044 -0.00308
O4 0.00735 0.00638 0.02330
O5 0.00073 0.00377 -0.00038
O6 -0.00021 -0.00264 -0.00042
O7 0.00113 -0.00044 -0.00232
O8 0.00008 0.00279 0.00358
O9 0.00718 0.00520 -0.00790
O10 -0.00884 -0.00495 -0.02276
O11 -0.00036 0.00030 -0.00155
O12 -0.00259 0.00007 0.00121
O13 -0.00185 -0.00245 0.00006
O14 0.00031 -0.00072 0.00076
O15 0.00116 -0.00045 -0.00252
O16 -0.01341 0.00457 0.00643
O17 0.00186 -0.01290 -0.01336
O18 -0.00141 0.01226 -0.01407
O19 0.00112 0.00175 -0.00298
O20 -0.01266 -0.01502 0.00585
O21 0.00179 -0.00258 -0.00014
O22 0.00044 -0.00003 0.00049
O23 0.00125 0.00118 -0.00363
O24 0.15684 0.05137 0.13993
O25 0.00085 -0.00006 0.00064
O26 -0.00477 0.00267 -0.00001
O27 -0.00177 -0.00165 -0.00365
O28 -0.00174 -0.00804 0.00385
O29 -0.00160 0.00005 0.00131
O30 -0.00030 0.00018 0.00009
O31 -0.00112 -0.00043 -0.00375
O32 -0.03901 -0.00188 0.02317
O33 -0.00227 -0.00046 -0.00234
O34 -0.00022 -0.00016 0.00047
O35 -0.00128 -0.00003 -0.00291
O36 -0.00291 0.00006 0.00096
Mg1 0.00052 -0.00091 -0.00262
Mg2 0.00021 -0.00153 -0.00266
Mg3 -0.00339 -0.04111 -0.03387
Mg4 -0.00566 -0.00298 -0.01546
Mg5 -0.00520 -0.00459 -0.01474
Mg6 -0.00219 -0.00069 -0.00625
Mg7 -0.00081 -0.00301 0.00445
Mg8 0.00559 0.00525 -0.00072
Mg9 0.00524 -0.00161 -0.00066
Ga1 -0.00364 0.00463 0.00901
Ga2 0.00075 -0.00045 0.00534
Ga3 -0.00509 0.00024 0.00832
Ga4 -0.00290 0.00482 -0.00979
Ga5 0.00191 0.00009 0.00474
Ga6 0.00419 -0.00019 0.00595

O25 moved by 0.01500 0.00000 0.00000; energy -62475.898846
B1 0.00029 0.00481 0.00271
B2 -0.01308 0.00589 -0.00097
B3 0.00023 -0.00095 -0.00021
B4 -0.00329 0.00442 -0.00362
B5 0.01535 -0.00394 -0.00291
B6 -0.00695 -0.01826 0.00081
B7 0.00021 0.00115 0.00103
B8 -0.00113 0.00639 0.00827
B9 -0.00891 -0.00178 0.00269
B10 0.34903 0.13510 0.00816
B11 0.00018 0.00015 -0.00192
B12 -0.00162 -0.00394 -0.00170
O1 0.00717 0.00219 0.00007
O2 -0.00057 0.00020 0.00104
O3 0.00068 -0.00234 -0.00003
O4 0.00212 0.00178 -0.01050
O5 0.00133 -0.01427 0.00037
O6 -0.00069 -0.00029 0.00082
O7 -0.00639 -0.00756 0.00652
O8 0.00036 0.00168 -0.00005
O9 0.01471 -0.02409 -0.00442
O10 0.00007 -0.00066 -0.00102
O11 -0.00063 0.00174 -0.00254
O12 0.00048 -0.00274 0.00561
O13 0.00722 0.00455 -0.00009
O14 0.00012 0.00015 0.00031
O15 0.00427 0.01247 0.01833
O16 0.00096 0.00225 0.00377
O17 0.03728 0.01329 -0.00455
O18 0.00038 -0.00058 -0.00110
O19 -0.00239 0.00263 0.00014
O20 0.00373 -0.00062 0.00281
O21 0.00565 0.01656 0.00109
O22 0.00021 0.00021 0.00038
O23 -0.00683 -0.00462 -0.00923
O24 0.00205 -0.00148 -0.00156
O25 -0.58855 -0.16905 -0.04244
O26 -0.00061 -0.00035 -0.00093
O27 0.00215 0.00070 -0.00492
O28 0.00064 -0.00288 -0.00067
O29 0.01538 0.06134 -0.00287
O30 0.00056 -0.00034 0.00175
O31 0.00628 -0.00085 -0.00410
O32 -0.00471 -0.00408 -0.00267
O33 0.11727 -0.00819 -0.00183
O34 -0.00008 0.00163 0.00223
O35 0.00450 0.00005 0.00190
O36 0.00017 0.00218 0.00264
Mg1 0.00239 -0.00066 -0.00002
Mg2 0.01572 0.00015 0.00092
Mg3 -0.00025 0.00107 -0.00010
Mg4 -0.00110 -0.00042 -0.00133
Mg5 -0.01679 -0.00196 -0.00501
Mg6 -0.00253 -0.00138 0.00046
Mg7 -0.00032 0.00061 -0.00058
Mg8 0.00006 0.00098 -0.00033
Mg9 0.00196 -0.00104 -0.00371
Ga1 0.00464 -0.00220 0.00295
Ga2 -0.00599 0.02303 0.01406
Ga3 0.04816 -0.01008 0.02489
Ga4 0.01547 -0.00177 -0.00328
Ga5 -0.00718 -0.00193 -0.00268
Ga6 -0.00880 -0.01406 0.00707

O25 moved by -0.01500 0.00000 0.00000; energy -62475.898996
B1 -0.00045 -0.00477 -0.00236
B2 0.01276 -0.00597 0.00154
B3 -0.00002 0.00112 0.00003
B4 0.00313 -0.00452 0.00323
B5 -0.01552 0.00385 0.00301
B6 0.00688 0.01833 -0.00005
B7 0.00008 -0.00105 -0.00112
B8 0.00095 -0.00657 -0.00850
B9 0.00881 0.00166 -0.00233
B10 -0.31707 -0.11597 -0.00737
B11 -0.00006 -0.00024 0.00192
B12 0.00197 0.00423 0.00143
O1 -0.00713 -0.00201 -0.00021
O2 0.00068 -0.00005 -0.00123
O3 -0.00084 0.00229 0.00018
O4 -0.00201 -0.00175 0.01064
O5 -0.00124 0.01454 -0.00052
O6 0.00060 0.00023 -0.00071
O7 0.00664 0.00753 -0.00662
O8 -0.00039 -0.00174 0.00022
O9 -0.01451 0.02422 0.00405
O10 -0.00013 0.00059 0.00097
O11 0.00073 -0.00147 0.00275
O12 -0.00055 0.00285 -0.00547
O13 -0.00732 -0.00463 -0.00003
O14 -0.00003 -0.00040 -0.00035
O15 -0.00406 -0.01239 -0.01866
O16 -0.00122 -0.00214 -0.00364
O17 -0.03808 -0.01311 0.00434
O18 -0.00045 0.00061 0.00115
O19 0.00236 -0.00259 0.00000
O20 -0.00367 0.00053 -0.00270
O21 -0.00528 -0.01688 -0.00140
O22 -0.00010 -0.00032 -0.00055
O23 0.00660 0.00443 0.00928
O24 -0.00216 0.00159 0.00164
O25 0.55917 0.14611 0.04686
O26 0.00051 0.00033 0.00085
O27 -0.00231 -0.00056 0.00473
O28 -0.00062 0.00291 0.00084
O29 -0.01594 -0.06039 0.00289
O30 -0.00052 0.00055 -0.00181
O31 -0.00623 0.00090 0.00386
O32 0.00489 0.00389 0.00243
O33 -0.11306 0.00795 0.00133
O34 -0.00001 -0.00163 -0.00228
O35 -0.00454 0.00003 -0.00166
O36 -0.00025 -0.00232 -0.00258
Mg1 -0.00244 0.00073 0.00019
Mg2 -0.01576 -0.00001 -0.00107
Mg3 -0.00005 -0.00120 0.00013
Mg4 0.00136 0.00032 0.00153
Mg5 0.01675 0.00183 0.00516
Mg6 0.00239 0.00151 -0.00043
Mg7 0.00034 -0.00058 0.00035
Mg8 0.00008 -0.00065 0.00042
Mg9 -0.00200 0.00071 0.00397
Ga1 -0.00464 0.00215 -0.00304
Ga2 0.00614 -0.02283 -0.01407
Ga3 -0.05334 0.01252 -0.03004
Ga4 -0.01563 0.00201 0.00307
Ga5 0.00712 0.00181 0.00281
Ga6 0.00872 0.01387 -0.00705

O25 moved by 0.00750 0.01299 0.00000; energy -62475.899307
B1 0.00183 -0.00465 0.00252
B2 -0.00191 -0.00784 0.00085
B3 -0.00021 -0.00152 0.00045
B4 0.00187 -0.00014 -0.00196
B5 0.00777 -0.00664 -0.00738
B6 -0.00969 -0.01195 0.00067
B7 0.00117 0.00112 0.00020
B8 0.00132 0.01110 0.00468
B9 -0.00609 0.00083 0.00087
B10 0.29545 0.20305 -0.00352
B11 0.00019 0.00082 -0.00085
B12 -0.00421 -0.00409 -0.00288
O1 0.00596 0.00344 -0.00020
O2 -0.00014 -0.00060 0.00052
O3 -0.00227 0.00178 0.00040
O4 0.00392 -0.00127 -0.01136
O5 -0.00654 0.00998 0.00070
O6 0.00016 0.00056 -0.00100
O7 -0.00272 0.00328 -0.00823
O8 0.00173 0.00324 -0.00113
O9 -0.01072 0.00453 -0.00096
O10 -0.00063 -0.00085 0.00031
O11 0.00120 0.00513 -0.00322
O12 -0.00381 0.00001 -0.00111
O13 0.00570 0.00595 -0.00048
O14 0.00012 0.00049 0.00015
O15 0.00691 0.00881 0.01703
O16 0.00160 0.00090 0.00370
O17 0.02753 0.00679 -0.00303
O18 0.00000 -0.00030 -0.00067
O19 -0.00092 0.00384 0.00038
O20 0.00120 -0.00042 0.00149
O21 0.01233 0.02192 0.00242
O22 0.00000 0.00025 -0.00063
O23 -0.00846 -0.00232 0.00438
O24 0.00089 -0.00233 -0.00046
O25 -0.43962 -0.35394 0.02113
O26 -0.00075 -0.00045 -0.00110
O27 0.00283 -0.00173 -0.00439
O28 -0.00097 0.00093 0.00018
O29 0.06066 0.09410 -0.00329
O30 0.00060 -0.00068 0.00194
O31 0.00374 -0.00101 -0.00207
O32 -0.00482 -0.00303 0.00514
O33 0.05025 -0.02368 -0.00021
O34 0.00014 0.00144 0.00103
O35 0.00229 -0.00081 0.00099
O36 0.00133 0.00305 0.00373
Mg1 0.00126 -0.00112 0.00225
Mg2 0.00919 0.03069 -0.01468
Mg3 0.00024 -0.00001 0.00006
Mg4 -0.00080 0.00031 -0.00110
Mg5 -0.01038 0.00122 -0.00238
Mg6 -0.00214 -0.00211 0.00082
Mg7 0.00084 -0.00066 -0.00005
Mg8 0.00030 0.00005 -0.00105
Mg9 0.00077 0.00165 -0.00212
Ga1 0.00103 0.00433 0.00347
Ga2 0.00364 0.01083 0.00550
Ga3 0.00738 0.02223 -0.00477
Ga4 0.01430 -0.01315 -0.01123
Ga5 -0.00655 -0.00328 -0.00177
Ga6 -0.01524 -0.01812 0.01124

O25 moved by -0.00750 -0.01299 0.00000; energy -62475.899440
B1 -0.00194 0.00475 -0.00216
B2 0.00139 0.00787 -0.00030
B3 0.00042 0.00170 -0.00063
B4 -0.00210 0.00003 0.00162
B5 -0.00785 0.00656 0.00775
B6 0.00986 0.01164 0.00008
B7 -0.00089 -0.00101 -0.00031
B8 -0.00147 -0.01134 -0.00471
B9 0.00595 -0.00090 -0.00060
B10 -0.26511 -0.19178 0.00463
B11 -0.00007 -0.00091 0.00083
B12 0.00454 0.00441 0.00255
O1 -0.00577 -0.00332 0.00009
O2 0.00025 0.00075 -0.00069
O3 0.00211 -0.00185 -0.00024
O4 -0.00389 0.00140 0.01152
O5 0.00686 -0.00994 -0.00084
O6 -0.00026 -0.00063 0.00113
O7 0.00279 -0.00339 0.00815
O8 -0.00176 -0.00333 0.00134
O9 0.01114 -0.00512 0.00042
O10 0.00057 0.00079 -0.00036
O11 -0.00115 -0.00482 0.00335
O12 0.00382 0.00010 0.00127
O13 -0.00586 -0.00589 0.00034
O14 -0.00004 -0.00075 -0.00019
O15 -0.00683 -0.00851 -0.01729
O16 -0.00184 -0.00084 -0.00355
O17 -0.02773 -0.00611 0.00271
O18 -0.00006 0.00033 0.00073
O19 0.00088 -0.00378 -0.00027
O20 -0.00113 0.00035 -0.00144
O21 -0.01229 -0.02227 -0.00272
O22 0.00011 -0.00037 0.00048
O23 0.00836 0.00222 -0.00439
O24 -0.00102 0.00245 0.00051
O25 0.40691 0.34312 -0.02441
O26 0.00065 0.00043 0.00103
O27 -0.00294 0.00180 0.00418
O28 0.00100 -0.00091 -0.00003
O29 -0.05873 -0.09054 0.00327
O30 -0.00057 0.00089 -0.00199
O31 -0.00371 0.00107 0.00191
O32 0.00489 0.00283 -0.00538
O33 -0.04950 0.02301 -0.00039
O34 -0.00023 -0.00143 -0.00108
O35 -0.00236 0.00089 -0.00077
O36 -0.00143 -0.00317 -0.00360
Mg1 -0.00130 0.00118 -0.00212
Mg2 -0.00914 -0.03376 0.01701
Mg3 -0.00056 -0.00010 -0.00003
Mg4 0.00106 -0.00040 0.00131
Mg5 0.01033 -0.00124 0.00263
Mg6 0.00202 0.00222 -0.00079
Mg7 -0.00083 0.00070 -0.00019
Mg8 -0.00014 0.00029 0.00112
Mg9 -0.00081 -0.00198 0.00235
Ga1 -0.00101 -0.00443 -0.00357
Ga2 -0.00361 -0.01082 -0.00560
Ga3 -0.00724 -0.02251 0.00440
Ga4 -0.01416 0.01332 0.01098
Ga5 0.00648 0.00312 0.00187
Ga6 0.01494 0.01792 -0.01097

O25 moved by 0.00560 0.00323 0.01354; energy -62475.901351
B1 0.00016 0.01164 0.00407
B2 -0.00505 0.00088 0.00001
B3 0.00061 -0.00106 -0.00172
B4 -0.00675 0.00340 -0.00110
B5 0.00674 -0.01180 -0.00375
B6 -0.00313 -0.00892 0.00226
B7 0.00157 -0.00013 -0.00277
B8 0.00928 -0.00031 -0.00147
B9 -0.00490 -0.00098 0.00170
B10 0.15506 0.07229 0.07181
B11 -0.00126 0.00116 -0.00311
B12 -0.00079 -0.00142 -0.00104
O1 0.00362 0.00167 -0.00128
O2 0.00030 -0.00005 0.00372
O3 0.00137 -0.00308 -0.00097
O4 -0.00572 -0.00236 0.00599
O5 0.00008 -0.00336 -0.00342
O6 -0.00098 -0.00096 0.00314
O7 -0.00451 -0.01956 0.01489
O8 0.00005 -0.00071 0.00092
O9 0.00178 -0.00754 -0.00773
O10 -0.00166 -0.00001 0.00313
O11 -0.00208 -0.00025 -0.00256
O12 0.00639 -0.00491 0.00801
O13 0.00327 0.00316 -0.00144
O14 -0.00039 0.00048 0.00162
O15 0.01132 0.01487 0.02202
O16 0.00094 0.00113 0.00239
O17 0.01746 0.00652 -0.00761
O18 -0.00059 0.00055 0.00315
O19 -0.00086 0.00596 -0.00107
O20 0.00312 0.00030 0.00137
O21 0.00376 0.00922 -0.00290
O22 0.00060 -0.00117 0.00252
O23 -0.01225 0.00615 0.01229
O24 -0.00298 0.00080 -0.00021
O25 -0.28801 -0.08126 -0.13682
O26 -0.00010 0.00007 0.00262
O27 0.00044 -0.00038 -0.00369
O28 0.00075 -0.00128 -0.00050
O29 0.02215 0.04119 -0.02359
O30 0.00169 -0.00050 0.00377
O31 0.00332 -0.00078 -0.00245
O32 -0.00444 0.00750 0.01201
O33 0.04996 -0.00935 -0.02304
O34 0.00005 0.00203 0.00414
O35 0.00284 -0.00021 0.00047
O36 0.00091 0.00159 0.00164
Mg1 0.00048 0.00175 -0.00485
Mg2 0.00639 -0.00737 0.01798
Mg3 0.00076 0.00019 -0.00276
Mg4 0.00023 -0.00062 -0.00384
Mg5 -0.00740 -0.00029 -0.00020
Mg6 0.00057 0.00068 -0.00260
Mg7 -0.00032 -0.00028 -0.00245
Mg8 -0.00057 -0.00142 -0.00404
Mg9 -0.00264 -0.00127 -0.00786
Ga1 0.00747 0.00170 -0.00734
Ga2 0.00262 0.00940 0.01287
Ga3 0.03865 -0.01061 0.04378
Ga4 0.00720 -0.00982 0.00234
Ga5 -0.00915 -0.00266 -0.00668
Ga6 -0.00735 -0.00959 0.01015

O25 moved by -0.00560 -0.00323 -0.01354; energy -62475.901329
B1 -0.00030 -0.01177 -0.00383
B2 0.00471 -0.00091 0.00054
B3 -0.00042 0.00125 0.00152
B4 0.00641 -0.00351 0.00084
B5 -0.00693 0.01191 0.00399
B6 0.00319 0.00877 -0.00152
B7 -0.00129 0.00024 0.00268
B8 -0.00931 0.00015 0.00140
B9 0.00484 0.00091 -0.00147
B10 -0.15009 -0.07008 -0.07371
B11 0.00140 -0.00127 0.00314
B12 0.00117 0.00174 0.00082
O1 -0.00360 -0.00156 0.00117
O2 -0.00019 0.00020 -0.00394
O3 -0.00155 0.00308 0.00118
O4 0.00569 0.00242 -0.00589
O5 0.00009 0.00361 0.00327
O6 0.00091 0.00089 -0.00302
O7 0.00480 0.02002 -0.01534
O8 -0.00011 0.00061 -0.00078
O9 -0.00139 0.00723 0.00732
O10 0.00160 -0.00004 -0.00317
O11 0.00221 0.00055 0.00283
O12 -0.00622 0.00489 -0.00770
O13 -0.00338 -0.00313 0.00131
O14 0.00049 -0.00074 -0.00167
O15 -0.01155 -0.01507 -0.02280
O16 -0.00119 -0.00104 -0.00233
O17 -0.01752 -0.00603 0.00741
O18 0.00052 -0.00054 -0.00311
O19 0.00082 -0.00600 0.00124
O20 -0.00302 -0.00035 -0.00138
O21 -0.00348 -0.00944 0.00263
O22 -0.00050 0.00106 -0.00270
O23 0.01248 -0.00655 -0.01265
O24 0.00281 -0.00069 0.00023
O25 0.28828 0.07640 0.14385
O26 0.00001 -0.00008 -0.00267
O27 -0.00055 0.00050 0.00358
O28 -0.00069 0.00131 0.00061
O29 -0.02242 -0.04066 0.02308
O30 -0.00166 0.00073 -0.00385
O31 -0.00334 0.00086 0.00235
O32 0.00444 -0.00740 -0.01190
O33 -0.04964 0.00909 0.02192
O34 -0.00013 -0.00204 -0.00422
O35 -0.00293 0.00027 -0.00020
O36 -0.00099 -0.00173 -0.00164
Mg1 -0.00051 -0.00167 0.00500
Mg2 -0.00657 0.00706 -0.01795
Mg3 -0.00105 -0.00031 0.00281
Mg4 0.00004 0.00052 0.00409
Mg5 0.00746 0.00028 0.00055
Mg6 -0.00068 -0.00055 0.00266
Mg7 0.00035 0.00033 0.00220
Mg8 0.00070 0.00172 0.00413
Mg9 0.00254 0.00091 0.00805
Ga1 -0.00758 -0.00182 0.00729
Ga2 -0.00259 -0.00954 -0.01324
Ga3 -0.04361 0.01298 -0.04722
Ga4 -0.00741 0.00996 -0.00234
Ga5 0.00922 0.00255 0.00680
Ga6 0.00729 0.00951 -0.01029

O26 moved by 0.01500 0.00000 0.00000; energy -62475.899595
B1 0.01450 0.00174 -0.00142
B2 -0.00060 0.00024 0.00015
B3 -0.00643 0.02268 -0.00057
B4 -0.00823 0.00338 0.00096
B5 -0.00830 0.00030 0.00153
B6 -0.00007 -0.00134 -0.00101
B7 0.25136 -0.06838 -0.00388
B8 0.00561 0.00536 -0.00569
B9 0.00075 -0.00353 0.00141
B10 0.00074 0.00069 0.00129
B11 -0.01538 -0.00826 -0.00067
B12 -0.00042 -0.00258 0.00030
O1 0.00045 0.00004 0.00007
O2 0.01042 -0.00219 -0.00008
O3 -0.00550 0.00447 -0.00776
O4 -0.00184 0.00256 0.01183
O5 0.00031 -0.00023 -0.00110
O6 0.00330 -0.01636 0.00091
O7 -0.00186 -0.00160 0.00012
O8 -0.00013 0.00035 0.00022
O9 -0.00007 0.00001 -0.00008
O10 0.02558 -0.06217 -0.00372
O11 0.00143 -0.00977 0.01444
O12 0.00626 -0.00569 -0.00833
O13 -0.00064 0.00007 0.00030
O14 0.00918 -0.00456 -0.00064
O15 0.00428 0.00074 0.00251
O16 0.00262 0.00210 -0.00207
O17 0.00027 0.00091 0.00122
O18 0.10708 0.01261 0.00726
O19 0.00450 0.00104 -0.00144
O20 0.00620 0.00128 0.00076
O21 0.00065 0.00090 0.00125
O22 0.00186 0.01421 -0.00060
O23 0.00316 0.00017 -0.00488
O24 -0.00003 -0.00147 0.00558
O25 -0.00071 -0.00066 0.00012
O26 -0.47933 0.10356 -0.00572
O27 -0.00101 -0.00178 -0.00290
O28 0.00112 -0.00361 0.00122
O29 -0.00058 -0.00093 0.00114
O30 0.02501 0.03213 -0.00115
O31 -0.00642 0.00481 0.00450
O32 -0.00703 -0.00119 -0.00082
O33 -0.00019 -0.00005 -0.00075
O34 0.05113 -0.01679 -0.00305
O35 -0.00007 0.00159 0.00078
O36 -0.00037 0.00143 -0.00058
Mg1 0.01693 0.00252 0.00136
Mg2 0.00279 -0.00073 -0.00021
Mg3 -0.00459 0.00721 -0.00435
Mg4 -0.01889 0.00165 -0.00368
Mg5 -0.00232 -0.00035 -0.00085
Mg6 -0.00397 -0.01139 -0.00731
Mg7 -0.00344 -0.01136 0.00791
Mg8 0.01024 0.00026 -0.00125
Mg9 0.00817 -0.00450 0.00572
Ga1 -0.00910 0.01302 0.00891
Ga2 0.00312 0.00217 0.00288
Ga3 0.00015 -0.00126 -0.00222
Ga4 0.00106 0.00093 -0.00090
Ga5 0.01295 -0.00601 -0.00437
Ga6 -0.00565 0.00158 -0.00269

O26 moved by -0.01500 0.00000 0.00000; energy -62475.899457
B1 -0.01465 -0.00193 0.00179
B2 0.00030 -0.00021 0.00043
B3 0.00677 -0.02233 0.00036
B4 0.00807 -0.00349 -0.00124
B5 0.00830 -0.00034 -0.00138
B6 0.00013 0.00119 0.00176
B7 -0.28056 0.08291 0.00533
B8 -0.00590 -0.00547 0.00564
B9 -0.00083 0.00363 -0.00121
B10 -0.00077 -0.00104 -0.00058
B11 0.01557 0.00813 0.00067
B12 0.00079 0.00287 -0.00054
O1 -0.00042 0.00008 -0.00019
O2 -0.01037 0.00240 -0.00013
O3 0.00544 -0.00448 0.00785
O4 0.00211 -0.00251 -0.01162
O5 -0.00011 0.00038 0.00094
O6 -0.00349 0.01628 -0.00081
O7 0.00206 0.00179 -0.00032
O8 0.00008 -0.00040 -0.00005
O9 0.00037 -0.00028 -0.00037
O10 -0.02555 0.06303 0.00367
O11 -0.00137 0.01003 -0.01415
O12 -0.00631 0.00579 0.00851
O13 0.00054 -0.00005 -0.00045
O14 -0.00912 0.00417 0.00059
O15 -0.00422 -0.00052 -0.00263
O16 -0.00289 -0.00199 0.00214
O17 -0.00017 -0.00039 -0.00152
O18 -0.11078 -0.01310 -0.00733
O19 -0.00460 -0.00105 0.00168
O20 -0.00619 -0.00138 -0.00083
O21 -0.00037 -0.00107 -0.00156
O22 -0.00168 -0.01425 0.00042
O23 -0.00322 -0.00040 0.00485
O24 -0.00003 0.00156 -0.00562
O25 0.00042 0.00031 -0.00046
O26 0.50709 -0.12002 0.00271
O27 0.00093 0.00187 0.00282
O28 -0.00108 0.00363 -0.00111
O29 0.00036 0.00137 -0.00115
O30 -0.02483 -0.03142 0.00103
O31 0.00644 -0.00497 -0.00480
O32 0.00721 0.00091 0.00095
O33 0.00066 -0.00002 0.00027
O34 -0.04988 0.01641 0.00293
O35 -0.00006 -0.00157 -0.00054
O36 0.00028 -0.00159 0.00059
Mg1 -0.01699 -0.00227 -0.00104
Mg2 -0.00280 0.00063 0.00021
Mg3 0.00433 -0.00739 0.00444
Mg4 0.01927 -0.00187 0.00403
Mg5 0.00234 0.00032 0.00115
Mg6 0.00375 0.01167 0.00752
Mg7 0.00338 0.01158 -0.00831
Mg8 -0.01016 0.00018 0.00138
Mg9 -0.00707 0.00459 -0.00663
Ga1 0.00911 -0.01323 -0.00906
Ga2 -0.00324 -0.00222 -0.00307
Ga3 -0.00006 0.00112 0.00173
Ga4 -0.00125 -0.00072 0.00074
Ga5 -0.01070 0.00681 0.00684
Ga6 0.00565 -0.00171 0.00266

O26 moved by 0.00750 0.01299 0.00000; energy -62475.901484
B1 0.00686 -0.00350 0.00313
B2 -0.00057 -0.00091 0.00041
B3 0.00137 0.00772 -0.00019
B4 -0.00023 -0.00171 0.00017
B5 -0.00276 0.00236 0.00118
B6 -0.00060 0.00026 -0.00083
B7 0.06057 0.06996 0.00626
B8 0.00442 0.01297 -0.00241
B9 -0.00102 -0.00794 -0.00013
B10 0.00101 0.00009 0.00068
B11 -0.01222 -0.01587 -0.00044
B12 -0.00210 -0.00297 0.00055
O1 0.00043 0.00055 0.00040
O2 0.00261 0.00136 -0.00031
O3 -0.00027 0.00201 -0.01060
O4 0.00380 -0.00267 0.01469
O5 0.00040 0.00016 -0.00055
O6 -0.00536 0.00446 -0.00093
O7 -0.00087 0.00171 -0.00024
O8 0.00082 0.00268 0.00115
O9 -0.00026 0.00059 -0.00109
O10 -0.04160 0.02093 0.00143
O11 -0.00269 -0.00248 0.00069
O12 -0.00217 -0.00066 0.00047
O13 -0.00034 -0.00055 -0.00004
O14 0.00280 0.00061 -0.00040
O15 0.00256 -0.00047 0.00170
O16 0.00191 0.00107 -0.00190
O17 0.00073 -0.00002 0.00178
O18 0.06801 -0.01144 0.00384
O19 0.00171 -0.00040 -0.00103
O20 0.00203 0.00065 0.00078
O21 0.00048 0.00010 0.00042
O22 0.00611 0.02200 -0.00067
O23 -0.00028 -0.00226 -0.00036
O24 -0.00031 -0.00345 0.00101
O25 -0.00071 -0.00069 0.00022
O26 -0.15180 -0.18031 -0.04036
O27 -0.00166 0.00273 0.00017
O28 -0.00048 0.00166 -0.00020
O29 -0.00024 0.00038 -0.00026
O30 0.03815 0.03829 -0.00020
O31 -0.00377 0.00818 0.01356
O32 -0.00534 -0.00020 -0.00996
O33 -0.00072 0.00016 0.00079
O34 0.01369 -0.00931 -0.00134
O35 0.00205 0.00286 0.00077
O36 0.00106 0.00198 -0.00063
Mg1 0.00800 0.03316 0.01431
Mg2 0.00147 -0.00088 -0.00225
Mg3 0.00157 -0.00126 0.00233
Mg4 -0.00783 0.00396 -0.00202
Mg5 -0.00107 0.00033 -0.00083
Mg6 -0.00471 -0.00684 -0.00440
Mg7 -0.00477 -0.00696 0.00530
Mg8 0.00230 -0.01051 0.00513
Mg9 0.00549 0.01144 -0.00014
Ga1 0.00376 -0.00301 -0.00349
Ga2 0.00263 0.00583 -0.00032
Ga3 -0.00123 -0.00120 -0.00176
Ga4 0.00013 -0.00179 0.00141
Ga5 0.00958 0.01873 0.00620
Ga6 -0.00049 -0.00168 -0.00072

O26 moved by -0.00750 -0.01299 0.00000; energy -62475.901485
B1 -0.00702 0.00339 -0.00286
B2 0.00029 0.00094 0.00015
B3 -0.00117 -0.00745 0.00000
B4 -0.00005 0.00160 -0.00047
B5 0.00265 -0.00235 -0.00096
B6 0.00065 -0.00040 0.00158
B7 -0.05837 -0.07047 -0.00637
B8 -0.00449 -0.01319 0.00220
B9 0.00100 0.00792 0.00038
B10 -0.00105 -0.00043 0.00005
B11 0.01219 0.01583 0.00041
B12 0.00248 0.00330 -0.00077
O1 -0.00041 -0.00044 -0.00053
O2 -0.00235 -0.00123 0.00012
O3 0.00006 -0.00199 0.01086
O4 -0.00381 0.00282 -0.01469
O5 -0.00021 -0.00001 0.00038
O6 0.00531 -0.00457 0.00106
O7 0.00109 -0.00155 0.00005
O8 -0.00087 -0.00278 -0.00100
O9 0.00054 -0.00086 0.00065
O10 0.04133 -0.02128 -0.00154
O11 0.00281 0.00276 -0.00042
O12 0.00224 0.00073 -0.00030
O13 0.00024 0.00057 -0.00010
O14 -0.00271 -0.00087 0.00035
O15 -0.00241 0.00067 -0.00181
O16 -0.00215 -0.00099 0.00196
O17 -0.00064 0.00054 -0.00208
O18 -0.06901 0.01194 -0.00375
O19 -0.00175 0.00041 0.00117
O20 -0.00193 -0.00071 -0.00075
O21 -0.00020 -0.00028 -0.00075
O22 -0.00609 -0.02228 0.00047
O23 0.00024 0.00203 0.00024
O24 0.00017 0.00357 -0.00093
O25 0.00043 0.00034 -0.00058
O26 0.14763 0.18249 0.04141
O27 0.00153 -0.00264 -0.00034
O28 0.00052 -0.00166 0.00036
O29 0.00004 0.00006 0.00023
O30 -0.03703 -0.03696 0.00013
O31 0.00366 -0.00812 -0.01356
O32 0.00538 0.00005 0.00984
O33 0.00118 -0.00024 -0.00127
O34 -0.01349 0.00921 0.00127
O35 -0.00220 -0.00280 -0.00052
O36 -0.00117 -0.00212 0.00063
Mg1 -0.00759 -0.03583 -0.01598
Mg2 -0.00149 0.00079 0.00229
Mg3 -0.00195 0.00119 -0.00234
Mg4 0.00800 -0.00402 0.00223
Mg5 0.00108 -0.00035 0.00110
Mg6 0.00463 0.00691 0.00446
Mg7 0.00483 0.00693 -0.00555
Mg8 -0.00200 0.01077 -0.00503
Mg9 -0.00500 -0.01173 -0.00021
Ga1 -0.00399 0.00300 0.00352
Ga2 -0.00267 -0.00590 0.00017
Ga3 0.00132 0.00108 0.00128
Ga4 -0.00030 0.00195 -0.00156
Ga5 -0.00834 -0.01882 -0.00478
Ga6 0.00042 0.00156 0.00074

O26 moved by 0.00560 0.00323 0.01354; energy -62475.901629
B1 0.00569 0.00870 -0.00067
B2 -0.00072 0.00067 -0.00152
B3 -0.00096 0.00846 0.00204
B4 0.00426 -0.00167 0.00016
B5 -0.00332 0.00124 0.00081
B6 -0.00164 -0.00140 -0.00305
B7 0.07396 0.00955 0.07876
B8 -0.00729 0.01226 -0.00507
B9 -0.00135 -0.01592 0.00220
B10 0.00255 0.00039 -0.00092
B11 -0.00842 -0.00753 -0.00061
B12 -0.00108 -0.00157 -0.00015
O1 0.00073 0.00001 0.00179
O2 0.00359 -0.00036 -0.00165
O3 -0.00613 -0.00487 0.00710
O4 0.01208 0.00337 0.02423
O5 -0.00081 0.00010 0.00231
O6 -0.00103 -0.00275 -0.00373
O7 -0.00083 -0.00448 -0.00059
O8 0.00039 0.00272 0.00081
O9 0.00146 -0.00065 0.00380
O10 -0.00426 -0.00938 -0.02310
O11 0.00678 -0.01140 0.01523
O12 -0.00773 0.00344 0.00342
O13 0.00055 -0.00064 0.00352
O14 0.00359 -0.00125 -0.00167
O15 0.00323 0.00057 0.00135
O16 0.00018 0.00010 -0.00078
O17 0.00140 0.00070 0.00424
O18 0.04913 0.00002 -0.01918
O19 0.00222 0.00047 -0.00107
O20 0.00064 0.00006 -0.00007
O21 0.00133 0.00146 0.00340
O22 0.00268 0.01113 -0.00366
O23 -0.00035 -0.00021 -0.00219
O24 0.00460 -0.00385 0.00032
O25 -0.00123 -0.00107 0.00312
O26 -0.16680 -0.05737 -0.15403
O27 -0.00297 0.00287 -0.00153
O28 -0.00057 -0.00021 0.00022
O29 -0.00192 -0.00106 0.00398
O30 0.01712 0.01976 -0.00900
O31 -0.00462 0.02293 0.02237
O32 -0.00073 -0.01266 0.01388
O33 -0.00184 0.00105 0.00276
O34 0.01633 -0.00758 -0.00958
O35 0.00308 0.00391 0.00049
O36 -0.00035 0.00033 -0.00023
Mg1 0.00640 0.01978 0.02573
Mg2 0.00228 -0.00313 -0.00684
Mg3 -0.00079 0.00136 0.00247
Mg4 -0.00754 0.00146 0.00070
Mg5 -0.00160 -0.00016 -0.00401
Mg6 -0.00631 -0.00695 0.00019
Mg7 0.00079 -0.00442 0.00720
Mg8 0.00304 0.00268 0.00578
Mg9 0.01072 0.00433 0.01004
Ga1 -0.00153 0.00368 0.00671
Ga2 0.00674 0.00118 -0.00883
Ga3 -0.00131 -0.00010 -0.00628
Ga4 0.00169 0.00549 -0.00892
Ga5 0.00272 0.00565 0.02499
Ga6 -0.00591 0.00073 -0.00727

O26 moved by -0.00560 -0.00323 -0.01354; energy -62475.901660
B1 -0.00575 -0.00872 0.00100
B2 0.00045 -0.00065 0.00208
B3 0.00117 -0.00826 -0.00221
B4 -0.00455 0.00155 -0.00048
B5 0.00323 -0.00125 -0.00056
B6 0.00170 0.00127 0.00379
B7 -0.07227 -0.00942 -0.07761
B8 0.00727 -0.01260 0.00491
B9 0.00126 0.01568 -0.00188
B10 -0.00259 -0.00072 0.00165
B11 0.00853 0.00743 0.00060
B12 0.00145 0.00191 -0.00012
O1 -0.00072 0.00010 -0.00192
O2 -0.00342 0.00048 0.00145
O3 0.00585 0.00475 -0.00687
O4 -0.01243 -0.00350 -0.02483
O5 0.00100 0.00006 -0.00247
O6 0.00093 0.00266 0.00384
O7 0.00104 0.00458 0.00035
O8 -0.00043 -0.00284 -0.00060
O9 -0.00120 0.00039 -0.00425
O10 0.00471 0.00880 0.02291
O11 -0.00648 0.01140 -0.01464
O12 0.00783 -0.00338 -0.00322
O13 -0.00066 0.00064 -0.00363
O14 -0.00350 0.00100 0.00163
O15 -0.00312 -0.00038 -0.00152
O16 -0.00044 -0.00003 0.00090
O17 -0.00130 -0.00017 -0.00455
O18 -0.04917 -0.00005 0.01983
O19 -0.00225 -0.00044 0.00119
O20 -0.00055 -0.00011 0.00014
O21 -0.00103 -0.00165 -0.00372
O22 -0.00257 -0.01118 0.00352
O23 0.00029 -0.00002 0.00204
O24 -0.00478 0.00399 -0.00019
O25 0.00095 0.00072 -0.00350
O26 0.16062 0.05818 0.14976
O27 0.00280 -0.00274 0.00132
O28 0.00060 0.00024 -0.00003
O29 0.00172 0.00149 -0.00399
O30 -0.01703 -0.01937 0.00870
O31 0.00446 -0.02231 -0.02186
O32 0.00087 0.01279 -0.01419
O33 0.00229 -0.00112 -0.00321
O34 -0.01629 0.00753 0.00941
O35 -0.00317 -0.00379 -0.00030
O36 0.00027 -0.00047 0.00029
Mg1 -0.00612 -0.02173 -0.02641
Mg2 -0.00234 0.00308 0.00688
Mg3 0.00046 -0.00146 -0.00254
Mg4 0.00776 -0.00153 -0.00056
Mg5 0.00163 0.00013 0.00425
Mg6 0.00623 0.00705 -0.00025
Mg7 -0.00079 0.00441 -0.00733
Mg8 -0.00285 -0.00229 -0.00579
Mg9 -0.01052 -0.00462 -0.01001
Ga1 0.00138 -0.00369 -0.00654
Ga2 -0.00670 -0.00121 0.00862
Ga3 0.00138 -0.00003 0.00584
Ga4 -0.00188 -0.00539 0.00875
Ga5 0.00102 -0.00437 -0.02118
Ga6 0.00576 -0.00085 0.00725

O27 moved by 0.01500 0.00000 0.00000; energy -62475.899506
B1 -0.00792 0.01012 0.00084
B2 -0.00492 -0.00583 -0.00194
B3 0.01437 0.00614 -0.00313
B4 0.00186 -0.00035 -0.00071
B5 -0.01277 -0.00321 -0.00012
B6 -0.00125 0.00621 -0.00024
B7 0.00186 -0.00442 0.00220
B8 -0.00118 -0.00071 -0.00110
B9 0.26982 -0.11369 0.01386
B10 -0.00073 -0.00771 0.00571
B11 -0.00733 0.00062 0.00278
B12 0.00053 0.00026 -0.00001
O1 0.00370 0.00547 0.00893
O2 0.00433 0.00071 0.00153
O3 0.00619 -0.00510 -0.00118
O4 0.00056 0.00021 0.00037
O5 0.00110 0.00406 -0.00089
O6 0.00192 -0.00941 0.01828
O7 0.03192 -0.00528 -0.00637
O8 0.00063 0.00040 0.00140
O9 0.00577 0.00194 0.00357
O10 -0.00425 0.00699 0.00445
O11 0.01077 -0.01974 0.00331
O12 -0.00045 -0.00047 0.00172
O13 -0.00018 -0.00330 0.00155
O14 -0.00555 0.00329 -0.00597
O15 0.00802 -0.00488 -0.00116
O16 -0.00042 -0.00017 -0.00017
O17 0.00021 -0.00502 0.00502
O18 0.00042 0.00195 0.00024
O19 0.00179 0.01261 -0.00050
O20 -0.00097 0.00004 -0.00006
O21 0.00064 -0.00224 -0.00069
O22 0.00338 0.00076 -0.00240
O23 0.01206 0.01636 -0.00231
O24 0.00045 0.00032 0.00164
O25 0.00213 0.00187 -0.00102
O26 -0.00102 -0.00129 -0.00253
O27 -0.49919 0.14583 -0.05317
O28 -0.00100 0.00043 0.00177
O29 0.00758 -0.00134 -0.01344
O30 0.00232 -0.00072 -0.00418
O31 0.00903 -0.05419 -0.00269
O32 0.00089 0.00030 -0.00025
O33 -0.00595 0.00529 -0.00445
O34 -0.00197 -0.00315 0.00027
O35 0.11523 -0.00660 0.01363
O36 -0.00024 -0.00076 -0.00117
Mg1 -0.00384 0.00140 -0.00165
Mg2 -0.00060 -0.00115 -0.00074
Mg3 -0.00074 -0.00209 -0.00362
Mg4 0.00006 -0.00058 -0.00060
Mg5 0.00267 0.00106 -0.00345
Mg6 -0.00022 -0.00029 0.00036
Mg7 -0.00426 -0.01224 0.00728
Mg8 0.00269 0.00071 0.00216
Mg9 -0.00013 0.00108 0.00097
Ga1 0.04530 0.01036 0.01897
Ga2 0.01140 0.00204 -0.00304
Ga3 -0.02681 0.00351 -0.01082
Ga4 -0.00521 0.00333 0.00024
Ga5 -0.00737 0.01493 0.00603
Ga6 0.02493 0.00533 0.00662

O27 moved by -0.01500 0.00000 0.00000; energy -62475.899612
B1 0.00764 -0.01046 -0.00055
B2 0.00485 0.00588 0.00243
B3 -0.01431 -0.00592 0.00280
B4 -0.00214 0.00020 0.00041
B5 0.01264 0.00345 0.00035
B6 0.00125 -0.00628 0.00098
B7 -0.00155 0.00448 -0.00226
B8 0.00112 0.00050 0.00096
B9 -0.24624 0.09633 -0.01257
B10 0.00058 0.00734 -0.00512
B11 0.00743 -0.00067 -0.00269
B12 -0.00015 0.00008 -0.00021
O1 -0.00397 -0.00540 -0.00916
O2 -0.00418 -0.00057 -0.00172
O3 -0.00635 0.00516 0.00136
O4 -0.00054 -0.00012 -0.00027
O5 -0.00095 -0.00391 0.00074
O6 -0.00192 0.00951 -0.01843
O7 -0.03237 0.00568 0.00625
O8 -0.00068 -0.00050 -0.00125
O9 -0.00554 -0.00212 -0.00389
O10 0.00422 -0.00698 -0.00447
O11 -0.01054 0.02028 -0.00304
O12 0.00052 0.00056 -0.00155
O13 0.00009 0.00329 -0.00166
O14 0.00555 -0.00358 0.00607
O15 -0.00781 0.00493 0.00100
O16 0.00016 0.00025 0.00025
O17 -0.00014 0.00546 -0.00525
O18 -0.00051 -0.00192 -0.00020
O19 -0.00198 -0.01291 0.00069
O20 0.00105 -0.00010 0.00010
O21 -0.00031 0.00201 0.00035
O22 -0.00328 -0.00086 0.00216
O23 -0.01221 -0.01697 0.00226
O24 -0.00062 -0.00020 -0.00158
O25 -0.00234 -0.00221 0.00071
O26 0.00092 0.00128 0.00245
O27 0.47827 -0.12576 0.05569
O28 0.00104 -0.00039 -0.00161
O29 -0.00767 0.00188 0.01348
O30 -0.00230 0.00090 0.00408
O31 -0.00940 0.05388 0.00265
O32 -0.00078 -0.00038 0.00012
O33 0.00657 -0.00525 0.00386
O34 0.00191 0.00315 -0.00030
O35 -0.11181 0.00642 -0.01315
O36 0.00016 0.00062 0.00120
Mg1 0.00378 -0.00134 0.00181
Mg2 0.00057 0.00109 0.00078
Mg3 0.00043 0.00198 0.00367
Mg4 0.00021 0.00050 0.00083
Mg5 -0.00260 -0.00113 0.00373
Mg6 0.00014 0.00042 -0.00032
Mg7 0.00441 0.01215 -0.00746
Mg8 -0.00253 -0.00042 -0.00208
Mg9 0.00005 -0.00141 -0.00073
Ga1 -0.05022 -0.01303 -0.02292
Ga2 -0.01137 -0.00214 0.00275
Ga3 0.02675 -0.00346 0.01011
Ga4 0.00496 -0.00318 -0.00038
Ga5 0.00731 -0.01498 -0.00592
Ga6 -0.02521 -0.00511 -0.00641

O27 moved by 0.00750 0.01299 0.00000; energy -62475.901476
B1 0.00466 0.00661 0.00023
B2 -0.00932 -0.00711 0.00048
B3 0.00771 -0.00044 0.00472
B4 0.00084 -0.00080 0.00051
B5 -0.01057 -0.01637 -0.00006
B6 0.00295 -0.00039 0.00141
B7 -0.00051 -0.00972 -0.00064
B8 -0.00034 -0.00030 -0.00124
B9 0.03952 0.08026 0.01613
B10 -0.00532 0.00664 0.00298
B11 -0.00187 0.00206 0.00115
B12 0.00054 0.00054 -0.00149
O1 0.01265 0.00539 0.01330
O2 0.00251 -0.00040 0.00116
O3 -0.00042 0.00091 -0.00039
O4 0.00024 0.00036 0.00067
O5 0.00258 0.00557 -0.00088
O6 -0.00277 -0.00519 0.00170
O7 0.00941 -0.00447 -0.00264
O8 0.00006 0.00024 0.00148
O9 0.00458 0.00008 0.00074
O10 -0.00141 0.01003 0.01233
O11 -0.01033 0.00785 -0.00332
O12 -0.00019 0.00049 0.00014
O13 -0.00150 0.00127 -0.00136
O14 0.00109 0.00161 -0.01004
O15 0.00057 0.00098 -0.00100
O16 -0.00036 -0.00060 0.00092
O17 -0.00126 -0.00168 0.00042
O18 0.00280 0.00399 0.00019
O19 0.01025 0.03473 -0.00178
O20 -0.00046 0.00050 -0.00097
O21 -0.00162 0.00173 0.00099
O22 0.00147 -0.00062 -0.00071
O23 0.02228 0.02331 -0.00285
O24 0.00079 0.00007 0.00225
O25 0.00153 -0.00123 -0.00076
O26 -0.00210 0.00295 0.00123
O27 -0.12403 -0.19727 -0.05743
O28 -0.00039 -0.00013 0.00064
O29 -0.00318 -0.00373 0.00246
O30 -0.00097 -0.00157 0.00021
O31 -0.04239 0.04088 0.00200
O32 -0.00031 -0.00048 0.00186
O33 0.00270 0.00269 -0.01415
O34 -0.00172 0.00053 -0.00101
O35 0.05308 -0.02113 0.00524
O36 -0.00014 -0.00031 0.00024
Mg1 -0.00062 -0.00079 -0.00089
Mg2 -0.00069 -0.00187 -0.00094
Mg3 -0.00150 0.00107 -0.00316
Mg4 -0.00104 -0.00113 -0.00065
Mg5 0.00205 0.00360 -0.00140
Mg6 -0.00126 -0.00104 0.00026
Mg7 -0.00758 -0.00501 0.00500
Mg8 0.00237 0.00348 -0.00139
Mg9 0.00093 0.00001 -0.00048
Ga1 0.03398 0.03430 0.02297
Ga2 -0.00153 -0.01092 0.00798
Ga3 -0.00900 0.00332 -0.00376
Ga4 -0.00054 -0.00102 -0.00199
Ga5 0.00871 -0.00591 -0.00297
Ga6 0.01445 0.01355 0.00625

O27 moved by -0.00750 -0.01299 0.00000; energy -62475.901471
B1 -0.00477 -0.00672 0.00005
B2 0.00901 0.00716 0.00011
B3 -0.00754 0.00063 -0.00486
B4 -0.00111 0.00067 -0.00081
B5 0.01069 0.01629 0.00029
B6 -0.00286 0.00020 -0.00066
B7 0.00074 0.00987 0.00052
B8 0.00028 0.00010 0.00112
B9 -0.04187 -0.07870 -0.01591
B10 0.00523 -0.00696 -0.00229
B11 0.00207 -0.00216 -0.00116
B12 -0.00016 -0.00021 0.00123
O1 -0.01248 -0.00530 -0.01321
O2 -0.00242 0.00056 -0.00135
O3 0.00026 -0.00094 0.00056
O4 -0.00022 -0.00029 -0.00057
O5 -0.00237 -0.00542 0.00074
O6 0.00270 0.00516 -0.00165
O7 -0.00935 0.00466 0.00246
O8 -0.00011 -0.00033 -0.00130
O9 -0.00431 -0.00038 -0.00123
O10 0.00144 -0.01021 -0.01260
O11 0.01036 -0.00745 0.00354
O12 0.00026 -0.00041 0.00005
O13 0.00140 -0.00122 0.00121
O14 -0.00095 -0.00192 0.00988
O15 -0.00053 -0.00069 0.00088
O16 0.00010 0.00068 -0.00082
O17 0.00134 0.00223 -0.00075
O18 -0.00286 -0.00399 -0.00016
O19 -0.01006 -0.03400 0.00191
O20 0.00054 -0.00056 0.00099
O21 0.00189 -0.00191 -0.00131
O22 -0.00139 0.00049 0.00056
O23 -0.02276 -0.02410 0.00282
O24 -0.00095 0.00004 -0.00221
O25 -0.00180 0.00088 0.00041
O26 0.00203 -0.00296 -0.00125
O27 0.12952 0.19536 0.05839
O28 0.00043 0.00016 -0.00050
O29 0.00296 0.00416 -0.00244
O30 0.00098 0.00178 -0.00024
O31 0.04300 -0.04094 -0.00206
O32 0.00043 0.00039 -0.00200
O33 -0.00212 -0.00278 0.01382
O34 0.00163 -0.00051 0.00096
O35 -0.05305 0.02075 -0.00513
O36 0.00006 0.00016 -0.00021
Mg1 0.00058 0.00086 0.00104
Mg2 0.00067 0.00178 0.00096
Mg3 0.00121 -0.00120 0.00320
Mg4 0.00132 0.00103 0.00089
Mg5 -0.00202 -0.00361 0.00171
Mg6 0.00115 0.00118 -0.00021
Mg7 0.00754 0.00517 -0.00525
Mg8 -0.00225 -0.00317 0.00143
Mg9 -0.00101 -0.00037 0.00070
Ga1 -0.03779 -0.03530 -0.02593
Ga2 0.00129 0.01080 -0.00817
Ga3 0.00928 -0.00352 0.00338
Ga4 0.00034 0.00114 0.00187
Ga5 -0.00860 0.00566 0.00302
Ga6 -0.01498 -0.01180 -0.00449

O27 moved by 0.00560 0.00323 0.01354; energy -62475.901467
B1 0.00015 0.00651 0.00214
B2 -0.01387 -0.00899 0.00162
B3 0.00710 0.01285 -0.00199
B4 0.00039 0.00077 -0.00346
B5 -0.00794 -0.00843 0.00020
B6 0.00144 0.00078 0.00079
B7 0.00182 -0.01427 0.00198
B8 0.00038 -0.00014 -0.00268
B9 0.08841 0.00070 0.07743
B10 0.00694 0.00327 0.00198
B11 -0.00362 0.00095 0.00149
B12 0.00008 -0.00091 -0.00276
O1 0.02014 0.01085 0.01811
O2 0.00405 0.00062 0.00104
O3 0.00141 -0.00142 -0.00183
O4 -0.00002 -0.00016 0.00198
O5 0.00262 0.00517 -0.00125
O6 0.00744 -0.01250 0.02040
O7 0.01314 -0.00337 -0.00741
O8 0.00112 0.00112 0.00354
O9 0.00573 -0.00041 0.00043
O10 -0.00228 0.01947 0.01647
O11 -0.00188 -0.00153 -0.00566
O12 -0.00041 -0.00111 0.00459
O13 -0.00054 -0.00002 -0.00024
O14 -0.00762 -0.00545 0.00792
O15 0.00211 -0.00100 -0.00213
O16 -0.00011 -0.00013 0.00316
O17 0.00001 -0.00173 0.00062
O18 0.00186 0.00401 -0.00012
O19 0.00518 0.01752 -0.00579
O20 0.00023 -0.00099 0.00313
O21 -0.00094 0.00146 0.00035
O22 0.00122 0.00043 -0.00088
O23 0.01212 0.01474 -0.00643
O24 0.00095 0.00031 0.00423
O25 -0.00353 -0.00189 -0.00192
O26 -0.00335 0.00215 -0.00108
O27 -0.19840 -0.04717 -0.16510
O28 -0.00081 0.00023 0.00429
O29 -0.01065 0.00128 0.00968
O30 -0.00002 -0.00055 -0.00143
O31 -0.01043 0.00334 -0.01886
O32 -0.00118 -0.00060 0.00418
O33 -0.00603 -0.01082 0.01107
O34 -0.00067 -0.00543 -0.00099
O35 0.04830 -0.00743 -0.01374
O36 -0.00048 0.00089 0.00272
Mg1 -0.00409 0.00112 -0.00384
Mg2 0.00023 -0.00104 -0.00342
Mg3 -0.00280 -0.00157 -0.00777
Mg4 -0.00097 0.00033 -0.00286
Mg5 -0.00145 0.00348 -0.00724
Mg6 0.00165 -0.00033 -0.00356
Mg7 -0.00039 -0.00382 0.00814
Mg8 0.00496 -0.00051 -0.00595
Mg9 0.00047 0.00111 -0.00297
Ga1 0.03385 0.02220 0.04019
Ga2 0.00071 0.00162 0.00940
Ga3 -0.00912 0.00177 0.00026
Ga4 0.00249 -0.00341 -0.00714
Ga5 0.00065 0.00220 0.00496
Ga6 0.01429 0.00383 0.02191

O27 moved by -0.00560 -0.00323 -0.01354; energy -62475.901439
B1 -0.00034 -0.00665 -0.00186
B2 0.01346 0.00895 -0.00097
B3 -0.00705 -0.01280 0.00178
B4 -0.00069 -0.00091 0.00316
B5 0.00791 0.00847 0.00003
B6 -0.00139 -0.00095 -0.00001
B7 -0.00159 0.01457 -0.00216
B8 -0.00045 -0.00004 0.00257
B9 -0.08937 -0.00056 -0.07830
B10 -0.00701 -0.00359 -0.00123
B11 0.00380 -0.00103 -0.00151
B12 0.00032 0.00124 0.00251
O1 -0.01965 -0.01048 -0.01768
O2 -0.00396 -0.00047 -0.00119
O3 -0.00154 0.00141 0.00200
O4 0.00003 0.00023 -0.00189
O5 -0.00240 -0.00496 0.00105
O6 -0.00775 0.01280 -0.02084
O7 -0.01310 0.00358 0.00728
O8 -0.00120 -0.00122 -0.00337
O9 -0.00542 0.00010 -0.00094
O10 0.00229 -0.02004 -0.01702
O11 0.00207 0.00184 0.00595
O12 0.00048 0.00121 -0.00443
O13 0.00045 0.00007 0.00007
O14 0.00785 0.00528 -0.00802
O15 -0.00204 0.00124 0.00202
O16 -0.00016 0.00021 -0.00305
O17 0.00010 0.00227 -0.00098
O18 -0.00196 -0.00405 0.00019
O19 -0.00523 -0.01754 0.00585
O20 -0.00015 0.00094 -0.00312
O21 0.00122 -0.00165 -0.00071
O22 -0.00114 -0.00057 0.00073
O23 -0.01225 -0.01518 0.00645
O24 -0.00111 -0.00022 -0.00420
O25 0.00324 0.00153 0.00154
O26 0.00333 -0.00220 0.00110
O27 0.20594 0.04709 0.16846
O28 0.00086 -0.00019 -0.00417
O29 0.01033 -0.00082 -0.00962
O30 0.00004 0.00074 0.00143
O31 0.01001 -0.00267 0.01892
O32 0.00130 0.00051 -0.00433
O33 0.00642 0.01055 -0.01144
O34 0.00060 0.00551 0.00097
O35 -0.04845 0.00744 0.01329
O36 0.00039 -0.00104 -0.00269
Mg1 0.00409 -0.00107 0.00399
Mg2 -0.00024 0.00096 0.00348
Mg3 0.00253 0.00146 0.00784
Mg4 0.00126 -0.00043 0.00308
Mg5 0.00149 -0.00346 0.00752
Mg6 -0.00177 0.00047 0.00361
Mg7 0.00047 0.00393 -0.00848
Mg8 -0.00489 0.00082 0.00605
Mg9 -0.00056 -0.00147 0.00320
Ga1 -0.03999 -0.02504 -0.04356
Ga2 -0.00086 -0.00177 -0.00947
Ga3 0.00934 -0.00191 -0.00059
Ga4 -0.00270 0.00351 0.00704
Ga5 -0.00057 -0.00241 -0.00507
Ga6 -0.01465 -0.00157 -0.02032

O28 moved by 0.01500 0.00000 0.00000; energy -62475.901423
B1 -0.00013 0.00087 0.00137
B2 0.00063 -0.00746 -0.00287
B3 0.01302 0.00196 0.00222
B4 0.09187 -0.01210 -0.00789
B5 -0.00100 0.00002 0.00001
B6 -0.00739 -0.00334 0.00054
B7 -0.00094 -0.00102 -0.00039
B8 0.00831 0.00229 -0.00014
B9 0.00084 -0.00071 -0.00020
B10 0.00031 0.00331 -0.00038
B11 -0.00344 0.00052 -0.00063
B12 -0.01995 0.00288 0.00005
O1 0.00094 0.00155 0.00027
O2 0.00264 0.00066 -0.00105
O3 -0.00082 -0.00017 -0.00010
O4 0.00196 -0.00185 0.00042
O5 0.00135 0.00073 0.01064
O6 -0.00068 -0.00303 -0.01223
O7 0.00067 -0.00024 -0.00098
O8 0.02238 0.00551 0.00058
O9 -0.00375 0.00068 -0.00108
O10 -0.00178 0.00171 -0.00053
O11 0.00014 -0.00052 -0.00160
O12 0.02374 -0.06546 -0.00461
O13 0.00541 0.00715 -0.01349
O14 -0.00430 0.00481 0.01023
O15 0.00076 -0.00006 -0.00044
O16 0.00285 -0.00177 0.00033
O17 0.00172 0.00314 -0.00045
O18 0.00117 0.00128 0.00034
O19 0.00060 0.00044 0.00076
O20 -0.00468 0.04613 0.00337
O21 0.00371 -0.00050 -0.00077
O22 0.00254 0.00003 0.00071
O23 0.00018 -0.00028 0.00028
O24 -0.00024 0.00734 0.00028
O25 0.00049 -0.00168 0.00071
O26 0.00106 -0.00122 -0.00084
O27 -0.00108 0.00017 -0.00060
O28 -0.24009 0.02721 0.03912
O29 0.00080 -0.00225 -0.00187
O30 0.00155 -0.00113 0.00176
O31 -0.00027 0.00070 -0.00103
O32 -0.00103 -0.01742 0.00160
O33 -0.00100 -0.00091 0.00037
O34 -0.00285 -0.00083 -0.00110
O35 -0.00023 0.00027 0.00016
O36 0.05233 -0.01346 0.00051
Mg1 -0.00801 0.00067 0.00474
Mg2 -0.00819 0.00087 -0.00542
Mg3 0.04182 0.01581 -0.01939
Mg4 -0.00054 -0.00270 -0.00235
Mg5 -0.00031 -0.00278 0.00181
Mg6 -0.00789 -0.00670 -0.00493
Mg7 -0.00080 -0.00060 -0.00108
Mg8 0.01382 0.00098 0.00076
Mg9 -0.00023 0.00831 0.00202
Ga1 -0.00004 -0.00248 0.00322
Ga2 0.00665 0.00041 0.00023
Ga3 -0.00161 -0.00052 0.00077
Ga4 0.01921 0.00291 -0.00433
Ga5 -0.00017 0.00134 0.00108
Ga6 -0.00197 0.00055 0.00141

O28 moved by -0.01500 0.00000 0.00000; energy -62475.901420
B1 -0.00005 -0.00095 -0.00108
B2 -0.00092 0.00744 0.00345
B3 -0.01288 -0.00179 -0.00234
B4 -0.09183 0.00987 0.00750
B5 0.00095 0.00000 0.00023
B6 0.00747 0.00317 0.00020
B7 0.00124 0.00115 0.00028
B8 -0.00828 -0.00243 0.00000
B9 -0.00091 0.00065 0.00045
B10 -0.00037 -0.00361 0.00111
B11 0.00358 -0.00059 0.00060
B12 0.02029 -0.00238 -0.00028
O1 -0.00091 -0.00143 -0.00042
O2 -0.00254 -0.00052 0.00087
O3 0.00065 0.00015 0.00027
O4 -0.00196 0.00193 -0.00032
O5 -0.00113 -0.00051 -0.01088
O6 0.00063 0.00302 0.01244
O7 -0.00046 0.00039 0.00077
O8 -0.02261 -0.00562 -0.00037
O9 0.00399 -0.00095 0.00059
O10 0.00172 -0.00178 0.00051
O11 -0.00001 0.00082 0.00183
O12 -0.02373 0.06659 0.00477
O13 -0.00555 -0.00704 0.01322
O14 0.00429 -0.00505 -0.01032
O15 -0.00062 0.00028 0.00032
O16 -0.00305 0.00170 -0.00022
O17 -0.00164 -0.00262 0.00016
O18 -0.00126 -0.00128 -0.00031
O19 -0.00065 -0.00043 -0.00062
O20 0.00438 -0.04612 -0.00328
O21 -0.00343 0.00033 0.00042
O22 -0.00245 -0.00013 -0.00084
O23 -0.00025 0.00004 -0.00037
O24 0.00005 -0.00727 -0.00024
O25 -0.00077 0.00131 -0.00108
O26 -0.00114 0.00120 0.00079
O27 0.00096 -0.00006 0.00046
O28 0.24054 -0.02206 -0.04041
O29 -0.00101 0.00269 0.00183
O30 -0.00151 0.00132 -0.00178
O31 0.00027 -0.00063 0.00090
O32 0.00119 0.01703 -0.00170
O33 0.00149 0.00081 -0.00082
O34 0.00279 0.00082 0.00103
O35 0.00011 -0.00020 0.00005
O36 -0.05089 0.01297 -0.00045
Mg1 0.00793 -0.00067 -0.00461
Mg2 0.00812 -0.00101 0.00547
Mg3 -0.04473 -0.01810 0.02158
Mg4 0.00081 0.00272 0.00262
Mg5 0.00033 0.00286 -0.00159
Mg6 0.00784 0.00666 0.00496
Mg7 0.00086 0.00064 0.00086
Mg8 -0.01329 -0.00117 -0.00004
Mg9 0.00012 -0.00854 -0.00178
Ga1 -0.00005 0.00238 -0.00329
Ga2 -0.00669 -0.00048 -0.00045
Ga3 0.00170 0.00041 -0.00123
Ga4 -0.01870 -0.00381 0.00288
Ga5 0.00013 -0.00145 -0.00099
Ga6 0.00189 -0.00069 -0.00138

O28 moved by 0.00750 0.01299 0.00000; energy -62475.899842
B1 0.00105 0.00112 0.00002
B2 -0.00786 0.00453 -0.00432
B3 0.00771 0.00417 -0.00387
B4 0.02669 0.26616 -0.00480
B5 -0.00112 -0.00066 -0.00023
B6 -0.00492 -0.00159 0.00205
B7 -0.00036 -0.00884 0.00067
B8 -0.00621 -0.01546 -0.00042
B9 -0.00049 -0.00053 0.00057
B10 0.00383 -0.00321 0.00073
B11 -0.00139 0.00118 -0.00047
B12 -0.00526 -0.00578 -0.00015
O1 0.00320 0.00036 0.00055
O2 0.00266 0.00037 -0.00096
O3 -0.00067 -0.00067 0.00044
O4 0.00060 0.00869 -0.00034
O5 0.00016 -0.00594 0.00234
O6 -0.00181 -0.00687 -0.00257
O7 -0.00062 -0.00015 0.00063
O8 0.00919 -0.00016 -0.00005
O9 0.00386 0.00678 0.01358
O10 0.00053 0.00801 -0.00895
O11 -0.00058 -0.00080 -0.00010
O12 -0.04172 0.02302 0.00420
O13 0.00432 -0.00049 -0.00910
O14 0.00033 -0.00156 0.01065
O15 0.00053 0.00059 -0.00003
O16 -0.00041 0.00791 -0.00013
O17 0.00269 0.00336 -0.00230
O18 0.00396 0.00426 0.00160
O19 0.00042 0.00037 0.00112
O20 0.03782 0.09902 0.00563
O21 0.00225 -0.00108 -0.00014
O22 0.00135 -0.00110 0.00010
O23 0.00054 0.00032 -0.00082
O24 0.01123 0.01912 -0.00054
O25 -0.00234 0.00145 -0.00051
O26 -0.00262 0.00286 -0.00017
O27 -0.00022 -0.00023 -0.00020
O28 -0.09473 -0.46937 0.02746
O29 -0.00174 0.00077 0.00076
O30 -0.00100 0.00042 -0.00025
O31 -0.00012 0.00062 -0.00139
O32 -0.01389 0.03502 -0.00205
O33 -0.00241 0.00143 -0.00374
O34 -0.00253 0.00067 0.00526
O35 0.00124 0.00071 0.00144
O36 0.01243 -0.00862 -0.00110
Mg1 0.00373 0.00323 -0.00280
Mg2 0.00330 0.00319 0.00288
Mg3 0.03175 0.02982 -0.01833
Mg4 -0.00488 -0.01149 -0.00726
Mg5 -0.00471 -0.01152 0.00777
Mg6 -0.01444 0.00217 -0.00646
Mg7 -0.00181 -0.00025 -0.00202
Mg8 0.01303 0.01100 0.00614
Mg9 0.00797 -0.00927 -0.00134
Ga1 -0.00138 0.00170 0.00282
Ga2 0.00302 0.00181 0.00310
Ga3 -0.00007 -0.00615 -0.00262
Ga4 0.01996 0.01579 -0.01061
Ga5 0.00204 -0.00156 -0.00077
Ga6 -0.00100 0.00136 -0.00068

O28 moved by -0.00750 -0.01299 0.00000; energy -62475.899927
B1 -0.00123 -0.00121 0.00026
B2 0.00752 -0.00455 0.00494
B3 -0.00754 -0.00388 0.00362
B4 -0.03189 -0.24195 0.00420
B5 0.00107 0.00068 0.00045
B6 0.00507 0.00155 -0.00125
B7 0.00059 0.00894 -0.00078
B8 0.00594 0.01527 0.00029
B9 0.00042 0.00048 -0.00031
B10 -0.00385 0.00281 0.00001
B11 0.00157 -0.00128 0.00048
B12 0.00583 0.00591 -0.00011
O1 -0.00316 -0.00022 -0.00070
O2 -0.00258 -0.00020 0.00078
O3 0.00051 0.00065 -0.00025
O4 -0.00054 -0.00863 0.00044
O5 0.00011 0.00610 -0.00243
O6 0.00179 0.00676 0.00259
O7 0.00083 0.00032 -0.00084
O8 -0.00940 0.00009 0.00022
O9 -0.00352 -0.00705 -0.01414
O10 -0.00056 -0.00809 0.00902
O11 0.00071 0.00110 0.00035
O12 0.04126 -0.02317 -0.00406
O13 -0.00453 0.00031 0.00906
O14 -0.00027 0.00115 -0.01075
O15 -0.00039 -0.00038 -0.00009
O16 0.00007 -0.00766 0.00022
O17 -0.00258 -0.00289 0.00194
O18 -0.00399 -0.00424 -0.00149
O19 -0.00048 -0.00037 -0.00097
O20 -0.03650 -0.09567 -0.00547
O21 -0.00199 0.00088 -0.00018
O22 -0.00127 0.00097 -0.00028
O23 -0.00061 -0.00057 0.00074
O24 -0.01139 -0.01925 0.00061
O25 0.00205 -0.00179 0.00013
O26 0.00255 -0.00287 0.00014
O27 0.00010 0.00035 0.00006
O28 0.10261 0.44507 -0.02932
O29 0.00152 -0.00028 -0.00078
O30 0.00102 -0.00019 0.00018
O31 0.00013 -0.00056 0.00127
O32 0.01444 -0.03547 0.00188
O33 0.00286 -0.00150 0.00323
O34 0.00243 -0.00070 -0.00523
O35 -0.00136 -0.00064 -0.00123
O36 -0.01295 0.00847 0.00108
Mg1 -0.00376 -0.00312 0.00291
Mg2 -0.00330 -0.00322 -0.00280
Mg3 -0.03555 -0.03166 0.02079
Mg4 0.00519 0.01129 0.00734
Mg5 0.00476 0.01139 -0.00734
Mg6 0.01422 -0.00184 0.00644
Mg7 0.00186 0.00031 0.00177
Mg8 -0.01295 -0.01084 -0.00596
Mg9 -0.00799 0.00884 0.00155
Ga1 0.00130 -0.00184 -0.00289
Ga2 -0.00310 -0.00182 -0.00332
Ga3 0.00016 0.00600 0.00215
Ga4 -0.02006 -0.01599 0.01024
Ga5 -0.00207 0.00141 0.00083
Ga6 0.00095 -0.00151 0.00067

O28 moved by 0.00560 0.00323 0.01354; energy -62475.902110
B1 0.00250 -0.00119 -0.00236
B2 -0.00998 -0.00467 -0.00314
B3 0.00876 -0.01085 -0.00354
B4 0.02358 0.05359 0.07457
B5 -0.00062 0.00001 -0.00178
B6 0.00817 0.00383 0.00274
B7 -0.00168 0.00398 0.00026
B8 -0.00090 -0.00337 0.00191
B9 -0.00232 0.00101 -0.00176
B10 0.00070 -0.00068 0.00032
B11 -0.00060 0.00015 -0.00054
B12 -0.00387 -0.00172 -0.00054
O1 0.00534 0.00241 0.00024
O2 -0.00051 -0.00047 0.00013
O3 -0.00121 0.00097 0.00365
O4 0.00061 0.00223 -0.00124
O5 0.00800 -0.00273 0.01501
O6 -0.00821 0.00254 0.01111
O7 -0.00206 0.00067 0.00327
O8 0.00572 0.00095 -0.00315
O9 0.00369 0.01228 0.01485
O10 -0.00076 -0.00682 0.00379
O11 -0.00108 0.00029 0.00309
O12 -0.00771 -0.00403 -0.02233
O13 -0.01262 -0.00905 0.01090
O14 0.00659 0.01143 0.02370
O15 0.00043 0.00067 0.00184
O16 0.00025 0.00241 -0.00117
O17 -0.00058 -0.00145 -0.00085
O18 0.00139 0.00059 0.00016
O19 0.00048 0.00098 0.00427
O20 0.00822 0.03669 -0.02027
O21 -0.00188 0.00035 -0.00032
O22 0.00159 -0.00058 -0.00012
O23 0.00016 -0.00149 0.00276
O24 0.00321 0.00587 -0.00387
O25 -0.00119 0.00034 -0.00042
O26 0.00065 -0.00050 -0.00039
O27 0.00117 -0.00027 0.00344
O28 -0.04968 -0.09673 -0.12090
O29 -0.00144 0.00087 0.00022
O30 0.00099 -0.00070 0.00100
O31 -0.00013 -0.00098 0.00230
O32 -0.00275 0.00537 -0.00883
O33 -0.00031 -0.00121 -0.00124
O34 -0.00253 0.00541 0.00050
O35 0.00246 0.00016 0.00392
O36 0.01268 -0.00529 -0.00884
Mg1 0.00263 -0.00121 0.00296
Mg2 -0.00266 0.00347 0.00358
Mg3 0.00384 0.00268 0.01383
Mg4 -0.00112 -0.00393 0.00003
Mg5 -0.00196 -0.00379 0.00602
Mg6 -0.01009 -0.00329 0.00205
Mg7 -0.00415 -0.00112 -0.00645
Mg8 0.00108 0.00805 0.01172
Mg9 0.00238 -0.00140 0.00166
Ga1 0.00255 0.00316 -0.00780
Ga2 0.00062 0.00578 -0.00891
Ga3 0.00148 -0.00602 -0.00738
Ga4 0.01246 -0.00199 0.01681
Ga5 0.00136 -0.00083 -0.00531
Ga6 -0.00115 -0.00085 -0.00524

O28 moved by -0.00560 -0.00323 -0.01354; energy -62475.902104
B1 -0.00269 0.00110 0.00265
B2 0.00978 0.00470 0.00368
B3 -0.00839 0.01089 0.00338
B4 -0.02378 -0.05573 -0.07556
B5 0.00058 -0.00003 0.00203
B6 -0.00813 -0.00397 -0.00202
B7 0.00193 -0.00383 -0.00034
B8 0.00078 0.00317 -0.00206
B9 0.00227 -0.00104 0.00200
B10 -0.00076 0.00035 0.00037
B11 0.00072 -0.00023 0.00057
B12 0.00425 0.00201 0.00025
O1 -0.00537 -0.00231 -0.00035
O2 0.00060 0.00060 -0.00037
O3 0.00106 -0.00099 -0.00349
O4 -0.00056 -0.00214 0.00134
O5 -0.00805 0.00301 -0.01559
O6 0.00792 -0.00254 -0.01082
O7 0.00228 -0.00052 -0.00348
O8 -0.00576 -0.00101 0.00335
O9 -0.00350 -0.01287 -0.01567
O10 0.00070 0.00668 -0.00380
O11 0.00121 0.00002 -0.00286
O12 0.00805 0.00342 0.02239
O13 0.01267 0.00918 -0.01114
O14 -0.00624 -0.01136 -0.02301
O15 -0.00029 -0.00045 -0.00196
O16 -0.00051 -0.00236 0.00128
O17 0.00067 0.00196 0.00058
O18 -0.00145 -0.00057 -0.00015
O19 -0.00055 -0.00094 -0.00412
O20 -0.00820 -0.03671 0.01984
O21 0.00217 -0.00053 0.00002
O22 -0.00147 0.00046 -0.00009
O23 -0.00023 0.00126 -0.00286
O24 -0.00338 -0.00579 0.00394
O25 0.00094 -0.00071 0.00009
O26 -0.00072 0.00047 0.00029
O27 -0.00129 0.00038 -0.00356
O28 0.04734 0.10052 0.12200
O29 0.00122 -0.00042 -0.00021
O30 -0.00094 0.00089 -0.00107
O31 0.00013 0.00103 -0.00244
O32 0.00286 -0.00540 0.00874
O33 0.00078 0.00114 0.00081
O34 0.00242 -0.00535 -0.00062
O35 -0.00260 -0.00012 -0.00372
O36 -0.01278 0.00515 0.00878
Mg1 -0.00272 0.00125 -0.00270
Mg2 0.00261 -0.00358 -0.00368
Mg3 -0.00374 -0.00263 -0.01396
Mg4 0.00140 0.00386 0.00029
Mg5 0.00201 0.00380 -0.00584
Mg6 0.00993 0.00335 -0.00190
Mg7 0.00412 0.00115 0.00620
Mg8 -0.00003 -0.00851 -0.01041
Mg9 -0.00246 0.00113 -0.00132
Ga1 -0.00261 -0.00322 0.00775
Ga2 -0.00070 -0.00591 0.00873
Ga3 -0.00142 0.00599 0.00693
Ga4 -0.01175 0.00147 -0.01782
Ga5 -0.00139 0.00070 0.00543
Ga6 0.00111 0.00071 0.00521

O29 moved by 0.01500 0.00000 0.00000; energy -62475.901440
B1 0.00274 0.00679 -0.00327
B2 -0.01998 0.00169 0.00043
B3 0.00038 -0.00008 0.00123
B4 0.00028 0.00266 -0.00106
B5 0.00104 -0.00331 -0.00132
B6 0.01045 -0.00227 0.00002
B7 -0.00019 0.00058 0.00100
B8 -0.00828 -0.00437 0.00069
B9 -0.00930 0.00321 0.00009
B10 0.09215 0.01149 -0.01458
B11 -0.00013 -0.00105 -0.00063
B12 0.00379 -0.00608 -0.00489
O1 0.03613 0.00839 0.00148
O2 0.00026 0.00075 0.00090
O3 -0.00033 -0.00157 0.00071
O4 0.00138 0.00329 -0.00104
O5 0.00207 -0.00123 0.00041
O6 -0.00080 -0.00005 -0.00079
O7 0.00143 0.00027 0.01174
O8 -0.00059 0.00148 0.00116
O9 0.03255 -0.00795 0.00273
O10 0.00050 -0.00120 -0.00237
O11 -0.00492 0.00085 -0.00243
O12 -0.00109 -0.00008 0.00023
O13 0.00030 -0.01086 0.00265
O14 0.00037 -0.00011 -0.00133
O15 0.00075 0.00226 0.00160
O16 0.00135 -0.00006 0.00912
O17 0.00063 0.00196 0.00022
O18 0.00029 -0.00011 -0.00055
O19 0.00073 0.00241 -0.00132
O20 0.00040 -0.00144 0.00055
O21 -0.00114 0.01452 0.00212
O22 0.00025 0.00028 -0.00016
O23 -0.00249 0.00029 -0.00029
O24 0.00448 -0.00034 -0.00011
O25 0.01563 0.05933 0.00368
O26 -0.00051 0.00010 -0.00187
O27 0.00758 -0.00796 -0.01306
O28 0.00093 -0.00238 -0.00120
O29 -0.23763 -0.00927 0.05947
O30 -0.00031 0.00036 -0.00048
O31 0.00229 -0.00309 -0.00102
O32 0.00734 0.00532 -0.01151
O33 0.00772 -0.05646 -0.00550
O34 -0.00024 0.00007 -0.00018
O35 0.00512 0.00057 0.00079
O36 -0.00584 -0.00061 -0.00195
Mg1 0.00068 -0.00073 0.00064
Mg2 -0.00030 -0.00637 0.00139
Mg3 -0.00166 0.00043 0.00072
Mg4 -0.00129 0.00036 -0.00012
Mg5 -0.00789 0.00434 -0.00497
Mg6 -0.00098 0.00027 0.00090
Mg7 -0.00166 -0.00020 0.00076
Mg8 0.00025 0.00181 0.00317
Mg9 0.00383 -0.00069 0.00154
Ga1 0.00662 0.00011 0.00204
Ga2 -0.00188 0.00886 0.00325
Ga3 -0.01171 -0.00344 -0.00950
Ga4 0.04566 -0.01047 -0.02256
Ga5 -0.00122 -0.00048 0.00181
Ga6 0.02404 -0.00081 -0.00927

O29 moved by -0.01500 0.00000 0.00000; energy -62475.901440
B1 -0.00292 -0.00681 0.00360
B2 0.01970 -0.00188 0.00014
B3 -0.00017 0.00024 -0.00141
B4 -0.00054 -0.00284 0.00077
B5 -0.00111 0.00326 0.00156
B6 -0.01038 0.00204 0.00073
B7 0.00047 -0.00047 -0.00111
B8 0.00823 0.00423 -0.00081
B9 0.00924 -0.00321 0.00014
B10 -0.09180 -0.00929 0.01542
B11 0.00026 0.00097 0.00063
B12 -0.00341 0.00645 0.00460
O1 -0.03533 -0.00813 -0.00159
O2 -0.00016 -0.00061 -0.00110
O3 0.00019 0.00154 -0.00056
O4 -0.00136 -0.00323 0.00112
O5 -0.00186 0.00152 -0.00057
O6 0.00071 0.00000 0.00091
O7 -0.00118 -0.00021 -0.01204
O8 0.00053 -0.00158 -0.00097
O9 -0.03297 0.00774 -0.00325
O10 -0.00056 0.00114 0.00234
O11 0.00502 -0.00055 0.00262
O12 0.00115 0.00019 -0.00006
O13 -0.00043 0.01102 -0.00281
O14 -0.00028 -0.00014 0.00128
O15 -0.00059 -0.00202 -0.00169
O16 -0.00163 0.00008 -0.00894
O17 -0.00052 -0.00145 -0.00053
O18 -0.00035 0.00013 0.00060
O19 -0.00080 -0.00237 0.00146
O20 -0.00033 0.00140 -0.00055
O21 0.00147 -0.01452 -0.00242
O22 -0.00015 -0.00040 -0.00001
O23 0.00244 -0.00051 0.00022
O24 -0.00465 0.00044 0.00018
O25 -0.01569 -0.06041 -0.00418
O26 0.00043 -0.00012 0.00182
O27 -0.00767 0.00793 0.01271
O28 -0.00088 0.00243 0.00135
O29 0.23813 0.00391 -0.06048
O30 0.00035 -0.00016 0.00044
O31 -0.00231 0.00314 0.00093
O32 -0.00730 -0.00553 0.01158
O33 -0.00755 0.05605 0.00514
O34 0.00016 -0.00005 0.00014
O35 -0.00524 -0.00053 -0.00061
O36 0.00579 0.00046 0.00205
Mg1 -0.00073 0.00080 -0.00050
Mg2 0.00027 0.00617 -0.00132
Mg3 0.00137 -0.00056 -0.00071
Mg4 0.00157 -0.00045 0.00034
Mg5 0.00798 -0.00423 0.00524
Mg6 0.00086 -0.00014 -0.00086
Mg7 0.00168 0.00024 -0.00099
Mg8 -0.00011 -0.00150 -0.00310
Mg9 -0.00392 0.00035 -0.00128
Ga1 -0.00667 -0.00020 -0.00215
Ga2 0.00185 -0.00915 -0.00351
Ga3 0.01162 0.00348 0.00903
Ga4 -0.04855 0.01327 0.02539
Ga5 0.00118 0.00033 -0.00173
Ga6 -0.02248 0.00233 0.00730

O29 moved by 0.00750 0.01299 0.00000; energy -62475.899646
B1 0.00944 0.01079 0.00281
B2 -0.01117 -0.00662 0.00028
B3 0.00031 0.00031 0.00137
B4 0.00308 -0.00326 0.00117
B5 -0.00306 -0.00782 -0.00204
B6 0.00848 -0.01599 0.00047
B7 0.00086 -0.00050 -0.00001
B8 -0.00565 -0.00158 0.00284
B9 -0.00230 0.00239 -0.00228
B10 0.05932 0.25681 0.00210
B11 -0.00097 0.00079 -0.00130
B12 -0.00777 0.00328 -0.00753
O1 0.02315 0.00310 0.00088
O2 0.00085 -0.00018 0.00109
O3 -0.00309 -0.00098 -0.00019
O4 0.00223 0.00332 -0.00258
O5 0.00184 0.00763 -0.00041
O6 -0.00046 -0.00054 -0.00066
O7 0.00087 -0.00744 0.00901
O8 0.00298 0.00105 0.00161
O9 0.01336 -0.00720 -0.00008
O10 -0.00011 -0.00059 -0.00050
O11 -0.00715 0.00806 -0.01587
O12 -0.00144 0.00213 -0.00320
O13 -0.01272 0.01956 -0.00378
O14 -0.00039 0.00018 0.00001
O15 0.00369 0.00443 0.00345
O16 0.00115 -0.00589 0.00311
O17 0.00160 0.01105 -0.00103
O18 -0.00006 0.00042 -0.00016
O19 0.00237 0.00392 -0.00208
O20 -0.00175 0.00097 -0.00136
O21 0.00973 0.03772 0.00336
O22 0.00095 -0.00002 0.00151
O23 0.00119 0.00216 0.00483
O24 0.00264 -0.00066 0.00008
O25 0.05941 0.09010 0.00442
O26 -0.00128 0.00078 -0.00195
O27 0.00232 -0.00705 -0.00417
O28 -0.00165 0.00055 0.00051
O29 -0.12615 -0.47351 0.00428
O30 -0.00008 -0.00072 0.00118
O31 -0.00234 0.00067 0.00268
O32 0.00388 -0.00070 -0.00779
O33 -0.04132 0.04500 0.00782
O34 0.00042 0.00022 -0.00134
O35 0.00166 -0.00048 0.00004
O36 0.00070 0.00498 0.01599
Mg1 -0.00038 -0.00135 0.00110
Mg2 -0.00637 -0.01460 0.00501
Mg3 -0.00120 0.00067 -0.00010
Mg4 -0.00087 0.00023 0.00015
Mg5 0.00459 0.00599 0.00242
Mg6 -0.00025 -0.00351 -0.00101
Mg7 -0.00056 -0.00001 0.00003
Mg8 0.00234 0.00243 -0.00048
Mg9 0.00211 0.00105 0.00355
Ga1 0.00325 0.00249 -0.00347
Ga2 0.00917 -0.01597 -0.00602
Ga3 -0.02160 0.00504 -0.01277
Ga4 0.01441 0.02291 -0.00309
Ga5 -0.00145 -0.00641 0.00218
Ga6 0.00925 0.02035 -0.00416

O29 moved by -0.00750 -0.01299 0.00000; energy -62475.899515
B1 -0.00961 -0.01077 -0.00264
B2 0.01077 0.00680 0.00028
B3 -0.00011 -0.00012 -0.00156
B4 -0.00338 0.00319 -0.00150
B5 0.00298 0.00788 0.00237
B6 -0.00815 0.01586 0.00027
B7 -0.00059 0.00060 -0.00007
B8 0.00549 0.00122 -0.00306
B9 0.00225 -0.00249 0.00259
B10 -0.05856 -0.28771 -0.00318
B11 0.00111 -0.00089 0.00132
B12 0.00828 -0.00292 0.00716
O1 -0.02280 -0.00307 -0.00096
O2 -0.00076 0.00034 -0.00131
O3 0.00293 0.00093 0.00037
O4 -0.00223 -0.00319 0.00276
O5 -0.00161 -0.00757 0.00025
O6 0.00037 0.00047 0.00078
O7 -0.00057 0.00771 -0.00910
O8 -0.00309 -0.00119 -0.00140
O9 -0.01280 0.00697 -0.00029
O10 0.00006 0.00053 0.00043
O11 0.00715 -0.00773 0.01592
O12 0.00153 -0.00206 0.00343
O13 0.01243 -0.01958 0.00370
O14 0.00048 -0.00045 -0.00007
O15 -0.00359 -0.00425 -0.00367
O16 -0.00151 0.00596 -0.00310
O17 -0.00161 -0.01051 0.00074
O18 0.00000 -0.00040 0.00020
O19 -0.00244 -0.00396 0.00224
O20 0.00184 -0.00104 0.00141
O21 -0.00923 -0.03695 -0.00359
O22 -0.00085 -0.00010 -0.00169
O23 -0.00123 -0.00239 -0.00498
O24 -0.00276 0.00081 -0.00002
O25 -0.06170 -0.09355 -0.00492
O26 0.00118 -0.00079 0.00187
O27 -0.00252 0.00719 0.00405
O28 0.00172 -0.00057 -0.00037
O29 0.12297 0.50492 0.00052
O30 0.00012 0.00094 -0.00127
O31 0.00235 -0.00059 -0.00286
O32 -0.00362 0.00080 0.00754
O33 0.04250 -0.04529 -0.00827
O34 -0.00051 -0.00021 0.00128
O35 -0.00177 0.00057 0.00017
O36 -0.00095 -0.00522 -0.01595
Mg1 0.00035 0.00144 -0.00097
Mg2 0.00631 0.01464 -0.00511
Mg3 0.00090 -0.00079 0.00014
Mg4 0.00115 -0.00035 0.00010
Mg5 -0.00457 -0.00608 -0.00221
Mg6 0.00013 0.00368 0.00106
Mg7 0.00056 0.00007 -0.00026
Mg8 -0.00223 -0.00211 0.00062
Mg9 -0.00217 -0.00146 -0.00330
Ga1 -0.00331 -0.00264 0.00345
Ga2 -0.00928 0.01603 0.00586
Ga3 0.02187 -0.00546 0.01243
Ga4 -0.01456 -0.02274 0.00286
Ga5 0.00145 0.00628 -0.00203
Ga6 -0.00652 -0.01868 0.00149

O29 moved by 0.00560 0.00323 0.01354; energy -62475.902082
B1 -0.00541 0.00855 -0.00160
B2 -0.00347 -0.00172 0.00025
B3 0.00188 0.00060 -0.00180
B4 0.00125 -0.00152 0.00047
B5 -0.00065 -0.00153 -0.00050
B6 0.00076 -0.00440 0.00209
B7 -0.00022 -0.00004 -0.00180
B8 0.00458 0.00470 0.00251
B9 0.00637 -0.00352 0.00127
B10 0.02589 0.08217 0.07053
B11 -0.00174 -0.00048 -0.00385
B12 -0.01178 -0.00453 -0.00597
O1 0.00814 0.00191 -0.00463
O2 0.00158 0.00125 0.00409
O3 0.00285 -0.00280 -0.00099
O4 0.00030 -0.00117 -0.00100
O5 0.00071 0.00207 -0.00136
O6 -0.00062 -0.00046 0.00307
O7 0.01111 0.00119 0.01916
O8 0.00489 0.00304 0.00061
O9 0.00516 -0.00318 -0.00470
O10 -0.00063 0.00069 0.00276
O11 0.00082 -0.00918 0.00834
O12 -0.00045 0.00023 -0.00069
O13 -0.00346 0.00557 -0.00572
O14 -0.00155 0.00038 0.00243
O15 0.00077 0.00119 0.00092
O16 0.00903 -0.00422 0.01476
O17 0.00132 0.00317 -0.00160
O18 0.00048 0.00027 0.00160
O19 -0.00015 0.00045 -0.00037
O20 -0.00066 -0.00030 -0.00029
O21 0.00305 0.00960 -0.00498
O22 0.00156 0.00018 0.00436
O23 -0.00013 0.00120 0.00060
O24 -0.00079 -0.00051 -0.00021
O25 0.01621 0.03559 -0.01964
O26 0.00056 -0.00064 0.00281
O27 -0.00962 0.00583 0.00802
O28 -0.00184 0.00132 0.00033
O29 -0.03600 -0.15242 -0.11772
O30 0.00016 -0.00053 0.00383
O31 -0.00070 0.00204 -0.00024
O32 -0.00905 -0.00646 0.00670
O33 -0.01138 0.00386 -0.01775
O34 -0.00091 -0.00094 0.00261
O35 -0.00136 -0.00008 -0.00048
O36 0.00246 0.01234 0.01992
Mg1 -0.00105 -0.00074 -0.00285
Mg2 -0.00168 -0.00511 0.00472
Mg3 -0.00115 -0.00072 -0.00265
Mg4 -0.00153 0.00175 -0.00377
Mg5 -0.00276 0.00464 0.00463
Mg6 0.00037 -0.00397 -0.00331
Mg7 -0.00052 0.00029 -0.00261
Mg8 0.00317 0.00005 -0.00557
Mg9 0.00113 0.00408 -0.00481
Ga1 0.00117 -0.00489 -0.00974
Ga2 0.00220 -0.00202 0.00279
Ga3 -0.01045 -0.00201 0.00128
Ga4 -0.00248 0.00975 0.02390
Ga5 0.00068 0.00388 -0.00539
Ga6 0.00365 0.00620 0.01718

O29 moved by -0.00560 -0.00323 -0.01354; energy -62475.902091
B1 0.00523 -0.00871 0.00181
B2 0.00319 0.00179 0.00032
B3 -0.00168 -0.00043 0.00162
B4 -0.00151 0.00138 -0.00074
B5 0.00059 0.00153 0.00070
B6 -0.00069 0.00425 -0.00134
B7 0.00049 0.00014 0.00169
B8 -0.00463 -0.00489 -0.00261
B9 -0.00646 0.00351 -0.00106
B10 -0.02523 -0.08293 -0.06844
B11 0.00189 0.00041 0.00384
B12 0.01204 0.00479 0.00564
O1 -0.00811 -0.00183 0.00445
O2 -0.00146 -0.00111 -0.00427
O3 -0.00303 0.00280 0.00120
O4 -0.00028 0.00125 0.00108
O5 -0.00050 -0.00188 0.00119
O6 0.00055 0.00041 -0.00296
O7 -0.01130 -0.00113 -0.02000
O8 -0.00490 -0.00310 -0.00046
O9 -0.00486 0.00289 0.00428
O10 0.00058 -0.00075 -0.00280
O11 -0.00071 0.00963 -0.00821
O12 0.00052 -0.00014 0.00085
O13 0.00334 -0.00555 0.00555
O14 0.00163 -0.00063 -0.00247
O15 -0.00061 -0.00097 -0.00100
O16 -0.00902 0.00416 -0.01421
O17 -0.00122 -0.00267 0.00130
O18 -0.00054 -0.00024 -0.00155
O19 0.00009 -0.00043 0.00054
O20 0.00073 0.00023 0.00029
O21 -0.00274 -0.00972 0.00460
O22 -0.00146 -0.00029 -0.00452
O23 0.00008 -0.00145 -0.00064
O24 0.00064 0.00062 0.00023
O25 -0.01650 -0.03602 0.01968
O26 -0.00066 0.00062 -0.00285
O27 0.00967 -0.00581 -0.00830
O28 0.00188 -0.00129 -0.00022
O29 0.03621 0.15245 0.11565
O30 -0.00014 0.00072 -0.00385
O31 0.00067 -0.00198 0.00016
O32 0.00905 0.00631 -0.00676
O33 0.01167 -0.00337 0.01752
O34 0.00083 0.00095 -0.00264
O35 0.00125 0.00014 0.00073
O36 -0.00255 -0.01214 -0.01938
Mg1 0.00100 0.00080 0.00300
Mg2 0.00165 0.00499 -0.00460
Mg3 0.00082 0.00059 0.00269
Mg4 0.00177 -0.00182 0.00397
Mg5 0.00280 -0.00463 -0.00424
Mg6 -0.00048 0.00406 0.00335
Mg7 0.00056 -0.00026 0.00234
Mg8 -0.00299 0.00027 0.00562
Mg9 -0.00117 -0.00438 0.00502
Ga1 -0.00130 0.00485 0.00968
Ga2 -0.00223 0.00184 -0.00313
Ga3 0.01051 0.00193 -0.00190
Ga4 0.00163 -0.00931 -0.02392
Ga5 -0.00071 -0.00404 0.00545
Ga6 -0.00383 -0.00637 -0.01708

O30 moved by 0.01500 0.00000 0.00000; energy -62475.899925
B1 -0.00108 -0.00583 -0.00024
B2 -0.00121 0.00065 0.00059
B3 -0.00834 0.00094 0.00011
B4 0.00018 0.00176 0.00013
B5 -0.00301 0.00386 -0.00150
B6 0.00152 -0.00051 0.00050
B7 -0.01670 0.00026 0.00024
B8 -0.00775 -0.00388 -0.00055
B9 -0.00068 0.00911 0.00484
B10 -0.00083 -0.00008 -0.00022
B11 0.24207 0.11612 0.01110
B12 0.00780 -0.00388 0.00315
O1 0.00059 -0.00018 -0.00101
O2 0.10536 0.01621 0.00494
O3 0.00007 0.00314 0.00061
O4 0.00151 0.00369 0.00009
O5 0.00056 -0.00019 0.00025
O6 0.00724 0.00515 -0.00023
O7 -0.00028 0.00423 0.00452
O8 -0.00125 0.00133 -0.00452
O9 0.00073 -0.00038 0.00063
O10 0.02246 -0.00267 -0.00191
O11 -0.00008 0.00222 -0.00068
O12 -0.00037 0.00112 0.00018
O13 -0.00052 0.00053 -0.00068
O14 0.00486 -0.00804 -0.00009
O15 0.00172 -0.00418 0.00930
O16 -0.00080 -0.00143 -0.01101
O17 -0.00078 0.00043 -0.00049
O18 0.00755 0.00320 0.00029
O19 0.00002 -0.00256 0.00003
O20 -0.00020 -0.00162 -0.00006
O21 -0.00087 -0.00002 0.00033
O22 -0.00099 0.04858 -0.00388
O23 0.00422 -0.00195 0.00316
O24 0.00522 -0.00125 -0.00153
O25 0.00040 0.00018 0.00136
O26 0.02481 0.02871 0.00169
O27 0.00227 -0.00240 -0.00046
O28 0.00156 -0.00201 0.00098
O29 -0.00042 0.00030 0.00027
O30 -0.44274 -0.15799 -0.03572
O31 0.00819 0.00019 -0.01358
O32 0.00731 0.00341 0.00886
O33 0.00158 -0.00086 -0.00149
O34 -0.00128 -0.01329 0.00091
O35 -0.00511 -0.00331 -0.00280
O36 -0.00685 -0.00209 0.00295
Mg1 -0.00387 -0.01086 0.00168
Mg2 -0.00010 -0.00148 0.00024
Mg3 -0.01066 -0.00121 0.00665
Mg4 -0.00492 0.01204 0.00628
Mg5 -0.00122 0.00145 0.00186
Mg6 0.00455 -0.00160 0.00309
Mg7 0.00472 -0.00109 -0.00290
Mg8 0.03687 -0.01025 0.01616
Mg9 0.01495 -0.00685 -0.00684
Ga1 -0.02058 -0.00322 -0.01247
Ga2 -0.00551 -0.00288 0.00173
Ga3 0.00352 -0.00155 -0.00354
Ga4 0.00076 0.00201 -0.00317
Ga5 0.02315 -0.01047 0.01144
Ga6 0.00074 0.00123 0.00038

O30 moved by -0.01500 0.00000 0.00000; energy -62475.900009
B1 0.00085 0.00568 0.00051
B2 0.00096 -0.00062 0.00000
B3 0.00845 -0.00105 -0.00029
B4 -0.00045 -0.00193 -0.00044
B5 0.00314 -0.00389 0.00168
B6 -0.00148 0.00036 0.00026
B7 0.01690 0.00004 -0.00034
B8 0.00767 0.00370 0.00042
B9 0.00053 -0.00913 -0.00465
B10 0.00079 -0.00026 0.00093
B11 -0.22368 -0.09949 -0.01012
B12 -0.00733 0.00432 -0.00335
O1 -0.00059 0.00029 0.00087
O2 -0.10175 -0.01547 -0.00499
O3 -0.00022 -0.00314 -0.00042
O4 -0.00148 -0.00362 0.00000
O5 -0.00037 0.00034 -0.00041
O6 -0.00721 -0.00502 0.00033
O7 0.00046 -0.00403 -0.00465
O8 0.00114 -0.00145 0.00464
O9 -0.00047 0.00012 -0.00109
O10 -0.02267 0.00250 0.00185
O11 0.00024 -0.00187 0.00090
O12 0.00044 -0.00100 0.00003
O13 0.00044 -0.00051 0.00055
O14 -0.00483 0.00794 0.00004
O15 -0.00185 0.00440 -0.00952
O16 0.00040 0.00145 0.01117
O17 0.00089 0.00008 0.00016
O18 -0.00762 -0.00322 -0.00024
O19 -0.00011 0.00259 0.00011
O20 0.00027 0.00157 0.00009
O21 0.00116 -0.00016 -0.00066
O22 0.00061 -0.04835 0.00376
O23 -0.00433 0.00162 -0.00316
O24 -0.00537 0.00133 0.00153
O25 -0.00069 -0.00055 -0.00174
O26 -0.02502 -0.02931 -0.00170
O27 -0.00234 0.00251 0.00035
O28 -0.00151 0.00209 -0.00086
O29 0.00023 0.00015 -0.00029
O30 0.42595 0.13927 0.03672
O31 -0.00816 -0.00019 0.01355
O32 -0.00722 -0.00353 -0.00910
O33 -0.00111 0.00079 0.00103
O34 0.00098 0.01372 -0.00092
O35 0.00504 0.00331 0.00295
O36 0.00676 0.00186 -0.00282
Mg1 0.00379 0.01086 -0.00151
Mg2 0.00008 0.00141 -0.00020
Mg3 0.01031 0.00103 -0.00648
Mg4 0.00531 -0.01198 -0.00600
Mg5 0.00127 -0.00148 -0.00159
Mg6 -0.00463 0.00174 -0.00300
Mg7 -0.00464 0.00114 0.00261
Mg8 -0.03980 0.01255 -0.01839
Mg9 -0.01522 0.00643 0.00694
Ga1 0.02032 0.00300 0.01213
Ga2 0.00544 0.00280 -0.00193
Ga3 -0.00339 0.00150 0.00311
Ga4 -0.00100 -0.00190 0.00304
Ga5 -0.02343 0.01005 -0.01108
Ga6 -0.00081 -0.00139 -0.00038

O30 moved by 0.00750 0.01299 0.00000; energy -62475.899464
B1 -0.00443 -0.00693 -0.00129
B2 -0.00079 -0.00018 0.00045
B3 -0.00041 -0.01717 0.00037
B4 0.00176 -0.00161 -0.00046
B5 0.00371 -0.00119 -0.00132
B6 0.00068 -0.00092 0.00167
B7 -0.02265 0.00505 0.00041
B8 -0.00634 -0.00459 -0.00089
B9 0.00565 0.01350 0.00188
B10 -0.00051 0.00101 -0.00057
B11 0.21526 0.20347 0.00403
B12 0.00015 0.00693 0.00573
O1 -0.00015 0.00017 -0.00029
O2 0.06573 -0.00932 0.00338
O3 0.00126 0.00440 0.00169
O4 0.00192 0.00567 -0.00064
O5 0.00033 0.00044 -0.00017
O6 0.00706 0.00767 0.00004
O7 0.00145 0.00293 0.00476
O8 0.00086 -0.00120 -0.00583
O9 0.00084 -0.00016 0.00096
O10 0.01594 -0.00512 -0.00088
O11 0.00165 0.00420 -0.00249
O12 -0.00031 0.00327 0.00201
O13 -0.00051 0.00117 -0.00154
O14 -0.01136 0.00828 0.00052
O15 -0.00789 -0.00285 -0.00495
O16 -0.00349 -0.00768 0.00047
O17 -0.00029 -0.00012 -0.00064
O18 0.00828 0.00610 0.00064
O19 -0.00146 0.00088 -0.00057
O20 -0.00154 0.00046 0.00057
O21 -0.00027 0.00035 -0.00144
O22 0.04536 0.10506 -0.00801
O23 0.00096 -0.00198 0.00289
O24 0.00354 -0.00081 -0.00118
O25 -0.00026 -0.00056 0.00029
O26 0.03942 0.03575 0.00299
O27 0.00041 -0.00245 -0.00029
O28 -0.00026 -0.00010 0.00000
O29 -0.00003 -0.00070 -0.00032
O30 -0.36020 -0.37667 0.00392
O31 0.00923 -0.00345 -0.01435
O32 0.00683 0.00118 0.00851
O33 0.00139 -0.00104 -0.00138
O34 -0.01455 0.03629 0.00090
O35 -0.00671 -0.00257 0.00799
O36 -0.00426 -0.00123 -0.00973
Mg1 -0.01130 -0.01560 0.00398
Mg2 -0.00083 -0.00211 0.00108
Mg3 -0.00858 -0.00031 0.00440
Mg4 0.00486 0.00864 0.00133
Mg5 -0.00016 0.00097 0.00086
Mg6 0.00809 -0.00883 0.00791
Mg7 0.00833 -0.00879 -0.00855
Mg8 0.00685 0.01544 -0.00067
Mg9 0.00719 0.00133 -0.00861
Ga1 -0.01595 -0.00121 -0.00897
Ga2 -0.00427 -0.00414 0.00264
Ga3 -0.00029 0.00386 -0.00307
Ga4 0.00288 0.00335 0.00013
Ga5 0.01110 0.00435 0.00776
Ga6 0.00111 -0.00059 0.00188

O30 moved by -0.00750 -0.01299 0.00000; energy -62475.899601
B1 0.00418 0.00683 0.00150
B2 0.00053 0.00023 0.00012
B3 0.00054 0.01732 -0.00056
B4 -0.00206 0.00151 0.00016
B5 -0.00362 0.00114 0.00149
B6 -0.00064 0.00078 -0.00092
B7 0.02301 -0.00516 -0.00053
B8 0.00623 0.00428 0.00079
B9 -0.00583 -0.01354 -0.00154
B10 0.00046 -0.00137 0.00127
B11 -0.18759 -0.18536 -0.00264
B12 0.00040 -0.00639 -0.00588
O1 0.00015 -0.00007 0.00016
O2 -0.06491 0.00894 -0.00359
O3 -0.00142 -0.00438 -0.00143
O4 -0.00191 -0.00551 0.00064
O5 -0.00015 -0.00030 0.00002
O6 -0.00706 -0.00772 0.00008
O7 -0.00123 -0.00279 -0.00490
O8 -0.00098 0.00100 0.00591
O9 -0.00058 -0.00011 -0.00140
O10 -0.01597 0.00518 0.00083
O11 -0.00148 -0.00384 0.00273
O12 0.00041 -0.00319 -0.00184
O13 0.00043 -0.00115 0.00142
O14 0.01148 -0.00866 -0.00057
O15 0.00782 0.00318 0.00466
O16 0.00300 0.00775 -0.00006
O17 0.00039 0.00064 0.00031
O18 -0.00844 -0.00599 -0.00060
O19 0.00138 -0.00084 0.00074
O20 0.00161 -0.00051 -0.00056
O21 0.00055 -0.00053 0.00112
O22 -0.04384 -0.10169 0.00768
O23 -0.00106 0.00171 -0.00293
O24 -0.00370 0.00094 0.00120
O25 -0.00002 0.00020 -0.00066
O26 -0.04054 -0.03674 -0.00312
O27 -0.00049 0.00255 0.00017
O28 0.00033 0.00011 0.00016
O29 -0.00016 0.00115 0.00032
O30 0.33173 0.36089 -0.00685
O31 -0.00924 0.00361 0.01428
O32 -0.00664 -0.00117 -0.00864
O33 -0.00091 0.00098 0.00092
O34 0.01482 -0.03665 -0.00101
O35 0.00655 0.00253 -0.00787
O36 0.00407 0.00091 0.00988
Mg1 0.01110 0.01564 -0.00371
Mg2 0.00081 0.00204 -0.00102
Mg3 0.00822 0.00019 -0.00431
Mg4 -0.00446 -0.00876 -0.00105
Mg5 0.00022 -0.00103 -0.00060
Mg6 -0.00803 0.00897 -0.00771
Mg7 -0.00811 0.00883 0.00815
Mg8 -0.00648 -0.01523 0.00096
Mg9 -0.00747 -0.00287 0.00780
Ga1 0.01574 0.00110 0.00883
Ga2 0.00420 0.00401 -0.00286
Ga3 0.00043 -0.00393 0.00262
Ga4 -0.00312 -0.00323 -0.00032
Ga5 -0.01144 -0.00689 -0.00537
Ga6 -0.00120 0.00046 -0.00190

O30 moved by 0.00560 0.00323 0.01354; energy -62475.901430
B1 -0.00059 -0.00303 -0.00025
B2 -0.00066 0.00018 -0.00136
B3 -0.00262 -0.00176 -0.00018
B4 0.00043 0.00049 -0.00046
B5 -0.01076 0.00826 0.00133
B6 0.00111 0.00222 -0.00193
B7 -0.00916 0.00089 0.00221
B8 -0.00814 -0.00647 -0.00012
B9 0.00894 0.00091 0.00053
B10 -0.00085 -0.00271 -0.00169
B11 0.12346 0.07674 0.07980
B12 0.01078 0.01021 -0.00085
O1 -0.00075 -0.00015 0.00341
O2 0.04416 0.00171 -0.01995
O3 0.00021 0.00108 0.00015
O4 0.00121 0.00370 -0.00063
O5 0.00009 -0.00025 0.00165
O6 0.00318 0.00300 -0.00150
O7 0.00118 0.00259 0.00145
O8 -0.00429 -0.00352 -0.00388
O9 0.00175 0.00053 0.00320
O10 0.01008 -0.00162 -0.00444
O11 -0.00001 0.00005 -0.00027
O12 -0.00027 0.00222 0.00071
O13 0.00007 -0.00173 0.00277
O14 -0.00009 -0.00168 -0.00322
O15 0.01714 -0.01022 0.01932
O16 -0.01422 -0.00035 0.01684
O17 -0.00094 -0.00099 0.00309
O18 0.00355 0.00182 -0.00113
O19 0.00083 -0.00416 -0.00016
O20 -0.00059 0.00038 -0.00008
O21 -0.00054 -0.00118 0.00297
O22 0.00710 0.03187 -0.02588
O23 0.00485 -0.00031 0.00064
O24 0.00263 -0.00001 -0.00109
O25 0.00158 0.00094 0.00320
O26 0.01510 0.01656 -0.00730
O27 -0.00310 0.00121 -0.00070
O28 0.00192 -0.00165 0.00094
O29 -0.00058 0.00153 0.00361
O30 -0.22774 -0.10525 -0.14524
O31 -0.00616 -0.00283 0.00407
O32 0.01148 0.00518 0.01020
O33 -0.00002 0.00145 0.00256
O34 -0.00273 0.00319 -0.00786
O35 -0.00617 0.00586 0.01330
O36 -0.00293 -0.00994 0.01339
Mg1 -0.00313 -0.00567 0.00324
Mg2 -0.00010 -0.00015 -0.00328
Mg3 -0.00467 -0.00033 0.00580
Mg4 0.00455 0.00257 0.00715
Mg5 0.00236 -0.00197 -0.00503
Mg6 0.00316 0.00175 0.00528
Mg7 0.00177 -0.00488 0.00119
Mg8 0.02355 -0.00574 0.02668
Mg9 0.00325 -0.01181 0.00279
Ga1 -0.00816 -0.00174 -0.00013
Ga2 0.00018 0.00180 -0.00535
Ga3 -0.00255 -0.00381 -0.01138
Ga4 -0.00359 0.00206 -0.01019
Ga5 0.01273 0.00215 0.02655
Ga6 0.00180 0.00088 -0.00459

O30 moved by -0.00560 -0.00323 -0.01354; energy -62475.901414
B1 0.00040 0.00294 0.00056
B2 0.00039 -0.00017 0.00193
B3 0.00278 0.00185 0.00000
B4 -0.00071 -0.00063 0.00013
B5 0.01063 -0.00821 -0.00105
B6 -0.00105 -0.00237 0.00270
B7 0.00941 -0.00074 -0.00231
B8 0.00818 0.00636 -0.00005
B9 -0.00899 -0.00090 -0.00021
B10 0.00079 0.00237 0.00243
B11 -0.11846 -0.07342 -0.08193
B12 -0.01048 -0.00991 0.00062
O1 0.00076 0.00027 -0.00355
O2 -0.04396 -0.00170 0.01922
O3 -0.00036 -0.00111 0.00000
O4 -0.00120 -0.00366 0.00076
O5 0.00010 0.00042 -0.00182
O6 -0.00326 -0.00304 0.00163
O7 -0.00096 -0.00243 -0.00170
O8 0.00427 0.00345 0.00409
O9 -0.00149 -0.00079 -0.00367
O10 -0.01016 0.00158 0.00444
O11 0.00014 0.00027 0.00047
O12 0.00035 -0.00216 -0.00049
O13 -0.00018 0.00176 -0.00293
O14 0.00021 0.00142 0.00321
O15 -0.01667 0.01020 -0.01897
O16 0.01421 0.00037 -0.01697
O17 0.00103 0.00151 -0.00340
O18 -0.00360 -0.00181 0.00119
O19 -0.00087 0.00414 0.00027
O20 0.00067 -0.00044 0.00014
O21 0.00083 0.00099 -0.00331
O22 -0.00735 -0.03212 0.02541
O23 -0.00489 0.00008 -0.00076
O24 -0.00282 0.00012 0.00117
O25 -0.00185 -0.00130 -0.00357
O26 -0.01521 -0.01671 0.00742
O27 0.00298 -0.00111 0.00053
O28 -0.00189 0.00171 -0.00077
O29 0.00039 -0.00109 -0.00367
O30 0.22553 0.10300 0.15005
O31 0.00616 0.00288 -0.00425
O32 -0.01160 -0.00537 -0.01055
O33 0.00050 -0.00154 -0.00305
O34 0.00259 -0.00285 0.00784
O35 0.00592 -0.00564 -0.01285
O36 0.00285 0.01001 -0.01362
Mg1 0.00311 0.00576 -0.00319
Mg2 0.00007 0.00008 0.00331
Mg3 0.00438 0.00019 -0.00584
Mg4 -0.00423 -0.00266 -0.00703
Mg5 -0.00234 0.00197 0.00531
Mg6 -0.00326 -0.00163 -0.00533
Mg7 -0.00175 0.00494 -0.00136
Mg8 -0.02551 0.00735 -0.02765
Mg9 -0.00358 0.01013 -0.00408
Ga1 0.00810 0.00164 0.00017
Ga2 -0.00024 -0.00187 0.00520
Ga3 0.00263 0.00367 0.01091
Ga4 0.00341 -0.00197 0.01013
Ga5 -0.01298 -0.00308 -0.02601
Ga6 -0.00186 -0.00101 0.00464

O31 moved by 0.01500 0.00000 0.00000; energy -62475.901418
B1 0.01074 -0.00119 -0.00031
B2 0.00056 -0.00323 -0.00105
B3 0.00090 0.00325 -0.00111
B4 0.00031 -0.00018 0.00111
B5 -0.01878 0.00177 0.00109
B6 0.00314 0.00749 -0.00240
B7 0.00390 -0.00685 -0.00533
B8 -0.00009 -0.00125 -0.00066
B9 0.09127 0.00942 -0.01490
B10 -0.01129 0.00450 -0.00007
B11 -0.00907 -0.00445 0.00084
B12 -0.00015 0.00030 0.00090
O1 -0.00215 0.00045 0.00021
O2 0.00533 -0.00027 0.00044
O3 -0.00182 0.01451 0.00244
O4 0.00024 0.00040 0.00000
O5 0.00103 0.00255 -0.00113
O6 0.00037 -0.00189 0.00113
O7 0.00090 0.00085 0.00004
O8 0.00042 -0.00009 -0.00032
O9 0.00096 0.00195 0.00125
O10 0.00250 -0.00075 0.01074
O11 0.00024 -0.01143 0.00288
O12 0.00034 0.00007 -0.00122
O13 -0.00477 0.00055 -0.00236
O14 -0.00138 -0.00034 0.00014
O15 0.03264 -0.00707 0.00268
O16 0.00035 -0.00070 -0.00208
O17 0.00277 -0.00048 0.01229
O18 -0.00064 0.00165 0.00108
O19 0.00203 -0.00123 0.00020
O20 -0.00063 -0.00016 -0.00077
O21 0.00006 -0.00197 0.00038
O22 0.00160 0.00331 -0.00110
O23 0.03335 0.00599 0.00247
O24 0.00003 0.00075 0.00106
O25 0.00611 0.00052 0.00077
O26 -0.00649 -0.00058 -0.00229
O27 0.00930 -0.05434 -0.00224
O28 -0.00025 0.00003 0.00004
O29 0.00221 -0.00380 -0.00078
O30 0.00823 0.00611 -0.01176
O31 -0.24091 -0.00039 0.05991
O32 -0.00024 0.00025 -0.00064
O33 0.01205 -0.00912 -0.01444
O34 0.00077 -0.00261 -0.00132
O35 0.01458 0.05977 0.00384
O36 -0.00058 0.00002 -0.00174
Mg1 -0.00112 0.00038 0.00085
Mg2 -0.00194 -0.00041 0.00080
Mg3 -0.00158 0.00036 -0.00057
Mg4 -0.00136 0.00029 0.00075
Mg5 0.00424 0.00029 0.00150
Mg6 0.00067 -0.00066 0.00049
Mg7 -0.00061 -0.00603 0.00140
Mg8 0.00411 -0.00036 0.00141
Mg9 0.00014 0.00154 0.00328
Ga1 -0.01101 0.00537 -0.00760
Ga2 0.02118 -0.00276 -0.00921
Ga3 -0.01155 -0.00407 -0.00940
Ga4 -0.00132 -0.00017 0.00173
Ga5 0.05104 -0.01470 -0.02661
Ga6 -0.00088 0.00886 0.00316

O31 moved by -0.01500 0.00000 0.00000; energy -62475.901424
B1 -0.01093 0.00119 0.00060
B2 -0.00082 0.00330 0.00163
B3 -0.00072 -0.00303 0.00091
B4 -0.00059 0.00005 -0.00143
B5 0.01871 -0.00154 -0.00087
B6 -0.00309 -0.00770 0.00312
B7 -0.00362 0.00692 0.00527
B8 0.00003 0.00104 0.00053
B9 -0.09175 -0.01236 0.01507
B10 0.01125 -0.00488 0.00081
B11 0.00919 0.00431 -0.00086
B12 0.00052 0.00003 -0.00114
O1 0.00215 -0.00036 -0.00036
O2 -0.00522 0.00043 -0.00067
O3 0.00162 -0.01471 -0.00229
O4 -0.00023 -0.00032 0.00010
O5 -0.00082 -0.00241 0.00096
O6 -0.00044 0.00182 -0.00099
O7 -0.00069 -0.00069 -0.00024
O8 -0.00047 0.00000 0.00049
O9 -0.00071 -0.00224 -0.00172
O10 -0.00253 0.00078 -0.01089
O11 -0.00008 0.01159 -0.00262
O12 -0.00027 0.00001 0.00142
O13 0.00470 -0.00053 0.00227
O14 0.00148 0.00006 -0.00016
O15 -0.03180 0.00724 -0.00272
O16 -0.00061 0.00078 0.00217
O17 -0.00271 0.00109 -0.01249
O18 0.00058 -0.00162 -0.00105
O19 -0.00209 0.00113 -0.00005
O20 0.00071 0.00010 0.00080
O21 0.00022 0.00180 -0.00069
O22 -0.00151 -0.00340 0.00095
O23 -0.03418 -0.00632 -0.00263
O24 -0.00019 -0.00063 -0.00102
O25 -0.00640 -0.00085 -0.00110
O26 0.00637 0.00057 0.00217
O27 -0.00914 0.05488 0.00197
O28 0.00029 0.00001 0.00011
O29 -0.00239 0.00427 0.00072
O30 -0.00812 -0.00578 0.01150
O31 0.23989 0.00648 -0.05889
O32 0.00035 -0.00034 0.00050
O33 -0.01164 0.00920 0.01421
O34 -0.00087 0.00261 0.00128
O35 -0.01495 -0.05902 -0.00349
O36 0.00049 -0.00017 0.00176
Mg1 0.00107 -0.00031 -0.00071
Mg2 0.00192 0.00035 -0.00078
Mg3 0.00128 -0.00048 0.00060
Mg4 0.00163 -0.00038 -0.00051
Mg5 -0.00423 -0.00032 -0.00120
Mg6 -0.00078 0.00080 -0.00045
Mg7 0.00065 0.00619 -0.00168
Mg8 -0.00396 0.00066 -0.00137
Mg9 -0.00022 -0.00188 -0.00304
Ga1 0.01078 -0.00564 0.00752
Ga2 -0.02264 0.00118 0.01098
Ga3 0.01181 0.00380 0.00896
Ga4 0.00113 0.00031 -0.00186
Ga5 -0.04817 0.01176 0.02362
Ga6 0.00080 -0.00883 -0.00311

O31 moved by 0.00750 0.01299 0.00000; energy -62475.899415
B1 0.00838 -0.01568 -0.00022
B2 -0.00350 -0.00761 -0.00178
B3 0.00313 -0.00368 0.00116
B4 0.00007 -0.00004 0.00130
B5 -0.00933 -0.00577 0.00080
B6 0.00938 0.01123 0.00282
B7 -0.00863 0.00372 -0.00798
B8 -0.00097 0.00069 -0.00136
B9 0.05810 0.30905 0.00013
B10 -0.00388 0.00219 -0.00187
B11 -0.00610 -0.00133 0.00336
B12 0.00097 -0.00037 -0.00001
O1 0.00090 0.00312 0.00449
O2 0.00311 -0.00067 0.00048
O3 0.00833 0.03790 0.00358
O4 0.00093 0.00021 0.00170
O5 0.00263 0.00387 -0.00195
O6 -0.00188 0.00155 -0.00209
O7 0.00039 0.01003 -0.00015
O8 -0.00006 0.00031 -0.00010
O9 0.00383 0.00421 0.00330
O10 0.00175 -0.00741 0.00280
O11 -0.01219 0.01901 -0.00354
O12 -0.00039 0.00048 0.00002
O13 -0.00696 0.00713 -0.01493
O14 -0.00156 0.00203 -0.00341
O15 0.01223 -0.00672 -0.00022
O16 -0.00016 -0.00035 -0.00058
O17 0.00138 -0.00851 0.00923
O18 0.00313 0.00107 0.00141
O19 0.00102 0.00598 -0.00010
O20 -0.00027 -0.00030 -0.00092
O21 -0.00260 -0.00135 -0.00048
O22 0.00243 0.00334 -0.00294
O23 0.02018 0.00013 0.00208
O24 0.00048 -0.00023 0.00094
O25 0.00223 -0.00045 -0.00004
O26 0.00107 0.00545 0.01744
O27 -0.04261 0.04078 0.00488
O28 0.00046 0.00028 -0.00120
O29 -0.00165 0.00039 0.00215
O30 0.00418 -0.00065 -0.00772
O31 -0.12165 -0.52157 0.00319
O32 -0.00001 -0.00092 0.00106
O33 0.00462 -0.00792 -0.00474
O34 -0.00176 0.00082 0.00039
O35 0.06141 0.09474 0.00439
O36 -0.00128 0.00058 -0.00198
Mg1 -0.00011 -0.00375 -0.00086
Mg2 -0.00067 -0.00020 0.00006
Mg3 -0.00103 0.00031 0.00014
Mg4 -0.00087 0.00067 0.00010
Mg5 0.00216 0.00172 -0.00203
Mg6 -0.00041 -0.00137 0.00116
Mg7 -0.00633 -0.01479 0.00494
Mg8 0.00209 0.00143 0.00358
Mg9 0.00230 0.00207 -0.00037
Ga1 0.00883 0.00953 0.00380
Ga2 0.00475 0.01727 -0.00322
Ga3 -0.02119 0.00553 -0.01377
Ga4 -0.00187 -0.00584 0.00209
Ga5 0.01442 0.02214 -0.00329
Ga6 0.00868 -0.01351 -0.00519

O31 moved by -0.00750 -0.01299 0.00000; energy -62475.899549
B1 -0.00884 0.01558 0.00052
B2 0.00324 0.00757 0.00227
B3 -0.00290 0.00378 -0.00133
B4 -0.00034 -0.00011 -0.00161
B5 0.00940 0.00562 -0.00057
B6 -0.00934 -0.01149 -0.00197
B7 0.00878 -0.00364 0.00801
B8 0.00091 -0.00088 0.00122
B9 -0.05916 -0.27697 0.00153
B10 0.00380 -0.00248 0.00254
B11 0.00632 0.00141 -0.00325
B12 -0.00058 0.00072 -0.00026
O1 -0.00091 -0.00300 -0.00456
O2 -0.00304 0.00079 -0.00070
O3 -0.00868 -0.03890 -0.00349
O4 -0.00091 -0.00013 -0.00160
O5 -0.00241 -0.00365 0.00178
O6 0.00179 -0.00159 0.00217
O7 -0.00008 -0.00991 -0.00009
O8 0.00000 -0.00041 0.00028
O9 -0.00351 -0.00445 -0.00364
O10 -0.00167 0.00734 -0.00276
O11 0.01250 -0.01867 0.00373
O12 0.00045 -0.00038 0.00018
O13 0.00698 -0.00714 0.01497
O14 0.00162 -0.00227 0.00333
O15 -0.01237 0.00690 0.00004
O16 -0.00011 0.00043 0.00071
O17 -0.00139 0.00891 -0.00966
O18 -0.00314 -0.00102 -0.00140
O19 -0.00113 -0.00587 0.00024
O20 0.00035 0.00026 0.00095
O21 0.00288 0.00120 0.00015
O22 -0.00231 -0.00351 0.00269
O23 -0.02057 -0.00028 -0.00223
O24 -0.00063 0.00034 -0.00087
O25 -0.00251 0.00007 -0.00032
O26 -0.00096 -0.00538 -0.01751
O27 0.04178 -0.04047 -0.00506
O28 -0.00042 -0.00024 0.00136
O29 0.00145 0.00004 -0.00214
O30 -0.00431 0.00065 0.00779
O31 0.12453 0.48885 -0.00776
O32 0.00012 0.00082 -0.00116
O33 -0.00405 0.00781 0.00423
O34 0.00165 -0.00075 -0.00042
O35 -0.05951 -0.09152 -0.00403
O36 0.00120 -0.00074 0.00204
Mg1 0.00007 0.00377 0.00100
Mg2 0.00066 0.00011 -0.00004
Mg3 0.00073 -0.00041 -0.00013
Mg4 0.00115 -0.00078 0.00011
Mg5 -0.00214 -0.00170 0.00228
Mg6 0.00029 0.00149 -0.00110
Mg7 0.00640 0.01470 -0.00505
Mg8 -0.00197 -0.00106 -0.00353
Mg9 -0.00237 -0.00244 0.00054
Ga1 -0.00888 -0.00952 -0.00373
Ga2 -0.00735 -0.01898 0.00573
Ga3 0.02110 -0.00532 0.01316
Ga4 0.00163 0.00595 -0.00228
Ga5 -0.01454 -0.02234 0.00349
Ga6 -0.00867 0.01325 0.00517

O31 moved by 0.00560 0.00323 0.01354; energy -62475.902047
B1 0.00031 -0.00382 0.00179
B2 -0.00057 -0.00131 -0.00026
B3 0.00142 -0.00139 0.00043
B4 0.00123 0.00025 -0.00184
B5 -0.00348 -0.00170 0.00065
B6 -0.00445 0.00966 -0.00048
B7 -0.01217 -0.00421 -0.00626
B8 -0.00119 -0.00070 -0.00376
B9 0.02589 0.08563 0.06646
B10 0.00685 -0.00472 0.00182
B11 0.00438 0.00475 0.00265
B12 -0.00028 0.00064 -0.00185
O1 -0.00021 0.00116 0.00034
O2 -0.00017 -0.00056 -0.00065
O3 0.00263 0.00886 -0.00490
O4 0.00143 0.00044 0.00460
O5 -0.00019 0.00012 -0.00041
O6 -0.00066 -0.00042 -0.00061
O7 0.00131 0.00225 -0.00166
O8 0.00043 0.00005 0.00163
O9 0.00078 0.00109 0.00075
O10 0.01161 -0.00641 0.01525
O11 -0.00288 0.00506 -0.00536
O12 -0.00139 0.00053 0.00257
O13 0.00064 -0.00897 0.00779
O14 -0.00052 0.00005 -0.00084
O15 0.00515 -0.00291 -0.00473
O16 -0.00051 0.00023 0.00261
O17 0.01339 0.00010 0.01938
O18 0.00482 0.00299 0.00053
O19 0.00048 0.00155 -0.00137
O20 -0.00030 -0.00003 0.00261
O21 0.00323 -0.00348 -0.00133
O22 0.00040 -0.00131 -0.00117
O23 0.00819 0.00165 -0.00450
O24 0.00069 0.00109 0.00371
O25 -0.00159 -0.00007 -0.00084
O26 0.00281 0.01271 0.02106
O27 -0.01057 -0.00020 -0.01817
O28 -0.00081 -0.00080 0.00268
O29 -0.00079 0.00266 -0.00034
O30 -0.00908 -0.00640 0.00622
O31 -0.03694 -0.15115 -0.12210
O32 0.00013 -0.00076 0.00367
O33 -0.01189 0.00647 0.00856
O34 -0.00185 0.00130 0.00018
O35 0.01572 0.03606 -0.01991
O36 0.00068 -0.00074 0.00283
Mg1 0.00044 -0.00402 -0.00320
Mg2 -0.00059 0.00043 -0.00279
Mg3 -0.00174 0.00177 -0.00376
Mg4 -0.00080 -0.00063 -0.00236
Mg5 0.00074 -0.00296 -0.00609
Mg6 -0.00098 -0.00078 -0.00283
Mg7 -0.00148 -0.00499 0.00447
Mg8 0.00125 0.00416 -0.00472
Mg9 0.00292 -0.00025 -0.00531
Ga1 -0.00314 0.00639 0.00738
Ga2 0.00261 0.00550 0.01758
Ga3 -0.01066 -0.00277 0.00200
Ga4 0.00064 0.00392 -0.00568
Ga5 -0.00322 0.00977 0.02363
Ga6 0.00191 -0.00088 0.00421

O31 moved by -0.00560 -0.00323 -0.01354; energy -62475.902038
B1 -0.00050 0.00375 -0.00151
B2 0.00031 0.00134 0.00085
B3 -0.00122 0.00157 -0.00065
B4 -0.00151 -0.00037 0.00154
B5 0.00344 0.00167 -0.00041
B6 0.00451 -0.00974 0.00133
B7 0.01257 0.00438 0.00625
B8 0.00112 0.00048 0.00364
B9 -0.02671 -0.08571 -0.06768
B10 -0.00688 0.00435 -0.00106
B11 -0.00426 -0.00485 -0.00268
B12 0.00066 -0.00031 0.00161
O1 0.00021 -0.00105 -0.00052
O2 0.00026 0.00071 0.00047
O3 -0.00281 -0.00894 0.00512
O4 -0.00142 -0.00038 -0.00451
O5 0.00039 0.00003 0.00023
O6 0.00059 0.00038 0.00077
O7 -0.00110 -0.00208 0.00145
O8 -0.00049 -0.00015 -0.00146
O9 -0.00053 -0.00135 -0.00123
O10 -0.01204 0.00658 -0.01583
O11 0.00304 -0.00477 0.00563
O12 0.00146 -0.00046 -0.00239
O13 -0.00072 0.00885 -0.00782
O14 0.00060 -0.00030 0.00082
O15 -0.00504 0.00315 0.00458
O16 0.00025 -0.00014 -0.00252
O17 -0.01285 0.00050 -0.01907
O18 -0.00493 -0.00300 -0.00046
O19 -0.00054 -0.00156 0.00151
O20 0.00037 -0.00003 -0.00257
O21 -0.00292 0.00327 0.00097
O22 -0.00030 0.00119 0.00102
O23 -0.00829 -0.00186 0.00446
O24 -0.00086 -0.00098 -0.00368
O25 0.00130 -0.00028 0.00045
O26 -0.00289 -0.01312 -0.02169
O27 0.01064 -0.00023 0.01787
O28 0.00085 0.00084 -0.00255
O29 0.00061 -0.00221 0.00027
O30 0.00922 0.00666 -0.00633
O31 0.03682 0.15203 0.12414
O32 -0.00001 0.00069 -0.00384
O33 0.01217 -0.00646 -0.00888
O34 0.00177 -0.00128 -0.00018
O35 -0.01583 -0.03593 0.01973
O36 -0.00075 0.00059 -0.00279
Mg1 -0.00049 0.00414 0.00335
Mg2 0.00055 -0.00049 0.00284
Mg3 0.00147 -0.00193 0.00381
Mg4 0.00110 0.00054 0.00257
Mg5 -0.00068 0.00291 0.00636
Mg6 0.00087 0.00093 0.00287
Mg7 0.00152 0.00508 -0.00480
Mg8 -0.00115 -0.00389 0.00482
Mg9 -0.00304 -0.00012 0.00556
Ga1 0.00302 -0.00654 -0.00762
Ga2 -0.00263 -0.00560 -0.01786
Ga3 0.01078 0.00261 -0.00230
Ga4 -0.00084 -0.00377 0.00558
Ga5 0.00378 -0.01018 -0.02359
Ga6 -0.00198 0.00084 -0.00407

O32 moved by 0.01500 0.00000 0.00000; energy -62475.899966
B1 0.00145 -0.00042 0.00034
B2 -0.00385 0.00350 -0.00141
B3 0.00050 0.00197 0.00026
B4 -0.00771 0.00200 0.00011
B5 -0.00125 0.00056 0.00048
B6 -0.00071 -0.00507 0.00002
B7 0.00792 -0.00267 0.00403
B8 0.21865 0.08880 0.00470
B9 -0.00059 -0.00015 -0.00034
B10 0.00002 0.00842 0.00476
B11 -0.00780 -0.00396 -0.00078
B12 -0.01652 -0.00192 0.00030
O1 0.00400 -0.00067 0.00209
O2 0.00552 -0.00126 -0.00159
O3 -0.00112 -0.00001 0.00052
O4 -0.00076 0.04725 -0.00361
O5 0.00027 -0.00218 -0.00004
O6 -0.00031 -0.00167 -0.00010
O7 -0.00059 0.00015 -0.00054
O8 0.00789 0.00364 0.00040
O9 0.00186 -0.00393 0.00857
O10 -0.00035 -0.00200 -0.00903
O11 -0.00049 0.00068 -0.00064
O12 0.00449 -0.00801 0.00024
O13 -0.00040 0.00178 -0.00086
O14 -0.00044 0.00089 0.00004
O15 0.00078 -0.00015 0.00078
O16 0.02226 -0.00027 0.00076
O17 0.00003 0.00338 0.00343
O18 -0.00167 0.00159 -0.00527
O19 0.00050 -0.00020 0.00024
O20 0.00649 0.00398 0.00016
O21 0.00044 0.00270 0.00018
O22 0.00157 0.00364 -0.00002
O23 0.00063 -0.00022 -0.00122
O24 0.10366 0.01591 -0.00420
O25 -0.00496 -0.00299 -0.00241
O26 -0.00715 -0.00205 0.00247
O27 0.00078 -0.00086 -0.00158
O28 -0.00098 -0.01588 0.00115
O29 0.00721 0.00036 -0.01314
O30 0.00729 0.00370 0.00896
O31 -0.00030 0.00013 0.00011
O32 -0.43169 -0.13003 -0.03531
O33 0.00205 -0.00258 -0.00083
O34 0.00147 -0.00211 0.00091
O35 0.00039 0.00045 0.00152
O36 0.02389 0.03023 0.00182
Mg1 0.00454 -0.00169 0.00304
Mg2 0.00445 -0.00122 -0.00280
Mg3 -0.00576 0.01359 0.00656
Mg4 -0.01235 -0.00151 0.00742
Mg5 -0.01233 -0.00170 -0.00743
Mg6 -0.00382 -0.01131 0.00149
Mg7 -0.00010 -0.00151 0.00021
Mg8 0.01604 -0.00536 -0.00550
Mg9 0.04559 -0.01537 0.02113
Ga1 -0.00188 0.00217 0.00271
Ga2 0.00076 0.00142 0.00049
Ga3 0.00305 -0.00180 -0.00356
Ga4 0.02372 -0.00941 0.01045
Ga5 0.00090 0.00201 -0.00288
Ga6 -0.00514 -0.00280 0.00215

O32 moved by -0.01500 0.00000 0.00000; energy -62475.899881
B1 -0.00162 0.00033 -0.00006
B2 0.00343 -0.00343 0.00203
B3 -0.00031 -0.00176 -0.00044
B4 0.00751 -0.00186 -0.00043
B5 0.00118 -0.00056 -0.00026
B6 0.00080 0.00497 0.00075
B7 -0.00775 0.00270 -0.00419
B8 -0.23688 -0.10506 -0.00533
B9 0.00053 0.00009 0.00060
B10 -0.00001 -0.00879 -0.00398
B11 0.00796 0.00385 0.00077
B12 0.01698 0.00206 -0.00054
O1 -0.00394 0.00082 -0.00228
O2 -0.00542 0.00143 0.00145
O3 0.00096 -0.00002 -0.00034
O4 0.00125 -0.04748 0.00365
O5 -0.00005 0.00232 -0.00012
O6 0.00024 0.00160 0.00021
O7 0.00080 0.00001 0.00035
O8 -0.00795 -0.00368 -0.00023
O9 -0.00136 0.00366 -0.00893
O10 0.00042 0.00198 0.00894
O11 0.00061 -0.00039 0.00087
O12 -0.00436 0.00794 -0.00005
O13 0.00027 -0.00180 0.00074
O14 0.00053 -0.00118 -0.00011
O15 -0.00063 0.00036 -0.00088
O16 -0.02232 0.00048 -0.00063
O17 0.00008 -0.00289 -0.00378
O18 0.00166 -0.00156 0.00539
O19 -0.00055 0.00021 -0.00010
O20 -0.00650 -0.00419 -0.00014
O21 -0.00016 -0.00289 -0.00052
O22 -0.00148 -0.00376 -0.00013
O23 -0.00069 -0.00002 0.00113
O24 -0.10746 -0.01642 0.00434
O25 0.00464 0.00269 0.00211
O26 0.00709 0.00211 -0.00263
O27 -0.00090 0.00097 0.00143
O28 0.00125 0.01554 -0.00106
O29 -0.00743 0.00014 0.01302
O30 -0.00724 -0.00347 -0.00890
O31 0.00029 -0.00006 -0.00024
O32 0.44859 0.14853 0.03344
O33 -0.00162 0.00251 0.00033
O34 -0.00156 0.00209 -0.00093
O35 -0.00050 -0.00038 -0.00129
O36 -0.02388 -0.02980 -0.00183
Mg1 -0.00462 0.00175 -0.00293
Mg2 -0.00452 0.00114 0.00288
Mg3 0.00534 -0.01391 -0.00659
Mg4 0.01270 0.00149 -0.00734
Mg5 0.01245 0.00174 0.00787
Mg6 0.00374 0.01153 -0.00146
Mg7 0.00013 0.00156 -0.00047
Mg8 -0.01576 0.00568 0.00568
Mg9 -0.04240 0.01283 -0.01848
Ga1 0.00177 -0.00226 -0.00278
Ga2 -0.00080 -0.00147 -0.00069
Ga3 -0.00299 0.00162 0.00307
Ga4 -0.02368 0.00978 -0.01082
Ga5 -0.00090 -0.00213 0.00296
Ga6 0.00510 0.00268 -0.00215

O32 moved by 0.00750 0.01299 0.00000; energy -62475.899675
B1 0.00061 -0.00082 0.00151
B2 0.00246 -0.00117 -0.00115
B3 0.00220 -0.00159 -0.00037
B4 -0.00027 -0.01694 -0.00002
B5 -0.00066 -0.00027 0.00036
B6 -0.00394 -0.00657 -0.00080
B7 0.00001 0.00663 0.00613
B8 0.17807 0.17282 -0.00227
B9 -0.00035 0.00110 -0.00069
B10 0.00582 0.01245 0.00166
B11 -0.00625 -0.00445 -0.00102
B12 -0.02285 0.00425 0.00011
O1 0.00076 -0.00064 0.00177
O2 0.00371 -0.00088 -0.00133
O3 -0.00048 0.00041 -0.00128
O4 0.04357 0.09935 -0.00772
O5 -0.00110 0.00100 -0.00069
O6 -0.00151 0.00033 0.00049
O7 -0.00023 -0.00037 -0.00058
O8 0.00852 0.00615 0.00082
O9 -0.00668 -0.00297 -0.00436
O10 -0.00276 -0.00645 0.00001
O11 -0.00049 0.00134 -0.00149
O12 -0.01157 0.00881 0.00062
O13 0.00131 0.00374 -0.00269
O14 -0.00049 0.00315 0.00199
O15 0.00080 0.00013 0.00111
O16 0.01591 -0.00413 0.00096
O17 0.00143 0.00274 0.00406
O18 0.00083 -0.00054 -0.00604
O19 0.00025 0.00043 -0.00021
O20 0.00658 0.00743 0.00051
O21 0.00148 0.00403 0.00111
O22 0.00199 0.00548 -0.00064
O23 -0.00018 -0.00018 -0.00037
O24 0.06600 -0.01064 -0.00144
O25 -0.00596 -0.00249 0.00752
O26 -0.00445 -0.00056 -0.01073
O27 0.00065 -0.00101 -0.00133
O28 -0.01564 0.03621 0.00153
O29 0.00825 -0.00323 -0.01381
O30 0.00662 0.00129 0.00839
O31 0.00011 -0.00094 -0.00055
O32 -0.32689 -0.35269 0.00781
O33 0.00040 -0.00248 -0.00050
O34 -0.00048 -0.00002 -0.00011
O35 -0.00024 -0.00032 0.00054
O36 0.03999 0.03812 0.00346
Mg1 0.00788 -0.00901 0.00769
Mg2 0.00776 -0.00877 -0.00828
Mg3 0.00434 0.00997 0.00165
Mg4 -0.00973 -0.00071 0.00485
Mg5 -0.00968 -0.00058 -0.00570
Mg6 -0.01108 -0.01584 0.00342
Mg7 -0.00086 -0.00213 0.00102
Mg8 0.00854 0.00704 -0.00413
Mg9 0.00687 0.01512 -0.00094
Ga1 -0.00021 0.00145 0.00122
Ga2 0.00104 -0.00051 0.00198
Ga3 -0.00048 0.00365 -0.00313
Ga4 0.01143 0.00607 0.00638
Ga5 0.00320 0.00325 0.00055
Ga6 -0.00387 -0.00403 0.00306

O32 moved by -0.00750 -0.01299 0.00000; energy -62475.899542
B1 -0.00079 0.00074 -0.00123
B2 -0.00285 0.00125 0.00178
B3 -0.00197 0.00173 0.00017
B4 0.00006 0.01683 -0.00028
B5 0.00059 0.00025 -0.00013
B6 0.00405 0.00645 0.00162
B7 0.00008 -0.00667 -0.00631
B8 -0.20454 -0.19018 0.00138
B9 0.00030 -0.00114 0.00096
B10 -0.00579 -0.01282 -0.00102
B11 0.00644 0.00448 0.00099
B12 0.02314 -0.00368 -0.00035
O1 -0.00072 0.00077 -0.00194
O2 -0.00361 0.00101 0.00117
O3 0.00032 -0.00043 0.00145
O4 -0.04496 -0.10267 0.00797
O5 0.00131 -0.00086 0.00050
O6 0.00143 -0.00039 -0.00034
O7 0.00044 0.00052 0.00039
O8 -0.00848 -0.00634 -0.00064
O9 0.00713 0.00260 0.00405
O10 0.00290 0.00637 -0.00030
O11 0.00061 -0.00104 0.00172
O12 0.01161 -0.00861 -0.00043
O13 -0.00145 -0.00377 0.00255
O14 0.00054 -0.00340 -0.00201
O15 -0.00065 0.00010 -0.00123
O16 -0.01619 0.00408 -0.00085
O17 -0.00133 -0.00221 -0.00443
O18 -0.00084 0.00064 0.00618
O19 -0.00030 -0.00041 0.00034
O20 -0.00657 -0.00749 -0.00048
O21 -0.00119 -0.00426 -0.00152
O22 -0.00189 -0.00568 0.00057
O23 0.00012 -0.00004 0.00026
O24 -0.06689 0.01136 0.00151
O25 0.00573 0.00223 -0.00782
O26 0.00449 0.00071 0.01057
O27 -0.00078 0.00111 0.00118
O28 0.01532 -0.03580 -0.00131
O29 -0.00846 0.00358 0.01375
O30 -0.00666 -0.00117 -0.00844
O31 -0.00011 0.00100 0.00040
O32 0.35462 0.36741 -0.00599
O33 0.00004 0.00241 0.00002
O34 0.00036 0.00006 0.00006
O35 0.00011 0.00039 -0.00032
O36 -0.03904 -0.03725 -0.00335
Mg1 -0.00810 0.00907 -0.00770
Mg2 -0.00796 0.00870 0.00846
Mg3 -0.00476 -0.01010 -0.00168
Mg4 0.01008 0.00062 -0.00468
Mg5 0.00979 0.00056 0.00603
Mg6 0.01111 0.01600 -0.00350
Mg7 0.00089 0.00217 -0.00129
Mg8 -0.00823 -0.00541 0.00541
Mg9 -0.00728 -0.01533 0.00091
Ga1 0.00008 -0.00150 -0.00126
Ga2 -0.00106 0.00043 -0.00214
Ga3 0.00051 -0.00382 0.00267
Ga4 -0.01137 -0.00372 -0.00867
Ga5 -0.00320 -0.00339 -0.00040
Ga6 0.00383 0.00395 -0.00303

O32 moved by 0.00560 0.00323 0.01354; energy -62475.901472
B1 0.00086 0.00175 -0.00220
B2 -0.01036 0.00781 0.00127
B3 0.00081 0.00083 -0.00033
B4 -0.00217 -0.00124 -0.00053
B5 -0.00011 0.00033 -0.00151
B6 -0.00042 -0.00286 0.00008
B7 0.01211 0.00684 -0.00087
B8 0.11073 0.06644 0.08059
B9 -0.00101 -0.00218 -0.00201
B10 0.00867 -0.00002 0.00011
B11 -0.00820 -0.00661 -0.00019
B12 -0.00876 -0.00073 0.00207
O1 0.00471 -0.00018 0.00087
O2 0.00277 0.00002 -0.00085
O3 -0.00086 -0.00100 0.00325
O4 0.00749 0.03177 -0.02524
O5 0.00082 -0.00359 -0.00019
O6 -0.00068 0.00029 0.00011
O7 -0.00102 -0.00065 0.00312
O8 0.00357 0.00218 -0.00093
O9 0.01552 -0.00926 0.01713
O10 -0.01274 0.00166 0.01393
O11 0.00025 -0.00152 0.00297
O12 -0.00039 -0.00144 -0.00304
O13 -0.00017 -0.00014 -0.00049
O14 -0.00038 0.00206 0.00068
O15 0.00163 0.00073 0.00345
O16 0.00975 -0.00020 -0.00337
O17 0.00126 0.00262 0.00144
O18 -0.00419 -0.00244 -0.00410
O19 -0.00011 -0.00052 0.00183
O20 0.00272 0.00216 -0.00114
O21 0.00046 0.00086 -0.00017
O22 0.00125 0.00373 -0.00086
O23 -0.00115 -0.00104 0.00370
O24 0.04166 0.00088 -0.02406
O25 -0.00504 0.00527 0.01233
O26 -0.00374 -0.01066 0.01482
O27 0.00016 0.00168 0.00307
O28 -0.00258 0.00200 -0.00801
O29 -0.00661 -0.00256 0.00484
O30 0.01170 0.00561 0.01041
O31 -0.00057 0.00127 0.00350
O32 -0.22432 -0.09813 -0.14329
O33 -0.00300 0.00151 -0.00023
O34 0.00184 -0.00180 0.00083
O35 0.00170 0.00111 0.00343
O36 0.01414 0.01701 -0.00761
Mg1 0.00317 0.00177 0.00540
Mg2 0.00171 -0.00507 0.00119
Mg3 0.00361 0.00323 0.00661
Mg4 -0.00538 -0.00046 0.00547
Mg5 -0.00486 -0.00104 0.00032
Mg6 -0.00324 -0.00576 0.00295
Mg7 -0.00008 -0.00023 -0.00316
Mg8 0.00515 -0.00581 0.00804
Mg9 0.02964 -0.00937 0.02948
Ga1 0.00361 -0.00314 -0.00767
Ga2 0.00158 0.00070 -0.00484
Ga3 -0.00283 -0.00386 -0.01135
Ga4 0.01309 0.00560 0.02431
Ga5 -0.00350 0.00193 -0.00998
Ga6 0.00038 0.00184 -0.00546

O32 moved by -0.00560 -0.00323 -0.01354; energy -62475.901490
B1 -0.00105 -0.00183 0.00248
B2 0.01015 -0.00784 -0.00075
B3 -0.00060 -0.00064 0.00016
B4 0.00195 0.00119 0.00021
B5 0.00005 -0.00031 0.00175
B6 0.00047 0.00274 0.00065
B7 -0.01175 -0.00670 0.00075
B8 -0.11516 -0.06962 -0.07873
B9 0.00096 0.00212 0.00225
B10 -0.00875 -0.00038 0.00055
B11 0.00824 0.00644 0.00023
B12 0.00917 0.00101 -0.00232
O1 -0.00473 0.00029 -0.00097
O2 -0.00264 0.00013 0.00062
O3 0.00070 0.00098 -0.00307
O4 -0.00712 -0.03154 0.02565
O5 -0.00064 0.00378 0.00006
O6 0.00060 -0.00034 -0.00003
O7 0.00124 0.00080 -0.00333
O8 -0.00364 -0.00227 0.00109
O9 -0.01554 0.00921 -0.01800
O10 0.01249 -0.00165 -0.01377
O11 -0.00011 0.00181 -0.00271
O12 0.00042 0.00154 0.00320
O13 0.00007 0.00014 0.00039
O14 0.00046 -0.00229 -0.00075
O15 -0.00148 -0.00052 -0.00355
O16 -0.00998 0.00027 0.00342
O17 -0.00117 -0.00212 -0.00171
O18 0.00409 0.00244 0.00410
O19 0.00005 0.00052 -0.00168
O20 -0.00263 -0.00223 0.00115
O21 -0.00018 -0.00104 -0.00013
O22 -0.00115 -0.00381 0.00065
O23 0.00108 0.00079 -0.00378
O24 -0.04181 -0.00061 0.02460
O25 0.00487 -0.00577 -0.01293
O26 0.00363 0.01040 -0.01458
O27 -0.00028 -0.00155 -0.00319
O28 0.00268 -0.00228 0.00814
O29 0.00642 0.00303 -0.00482
O30 -0.01143 -0.00530 -0.01024
O31 0.00056 -0.00120 -0.00360
O32 0.22593 0.09992 0.13830
O33 0.00348 -0.00157 -0.00021
O34 -0.00190 0.00179 -0.00089
O35 -0.00183 -0.00105 -0.00321
O36 -0.01421 -0.01703 0.00747
Mg1 -0.00322 -0.00170 -0.00516
Mg2 -0.00172 0.00498 -0.00124
Mg3 -0.00396 -0.00335 -0.00648
Mg4 0.00563 0.00037 -0.00515
Mg5 0.00488 0.00102 -0.00012
Mg6 0.00310 0.00588 -0.00280
Mg7 0.00012 0.00027 0.00292
Mg8 -0.00475 0.00772 -0.00625
Mg9 -0.02755 0.00763 -0.02824
Ga1 -0.00367 0.00301 0.00759
Ga2 -0.00163 -0.00077 0.00460
Ga3 0.00293 0.00377 0.01090
Ga4 -0.01311 -0.00467 -0.02495
Ga5 0.00344 -0.00203 0.01001
Ga6 -0.00043 -0.00198 0.00542

O33 moved by 0.01500 0.00000 0.00000; energy -62475.899447
B1 -0.00195 0.00596 -0.00049
B2 -0.00926 -0.00113 -0.00032
B3 0.00148 -0.00034 -0.00024
B4 0.00926 0.00482 -0.00481
B5 -0.00244 -0.00467 -0.00267
B6 -0.01109 0.00391 0.00071
B7 0.00101 0.00036 0.00070
B8 -0.00619 0.00074 0.00300
B9 -0.00276 -0.01025 0.00810
B10 0.29766 -0.12494 0.00360
B11 -0.00149 -0.00053 -0.00067
B12 0.00158 -0.00184 0.00146
O1 0.00688 0.01072 -0.00051
O2 0.00065 0.00020 0.00109
O3 0.00053 -0.00250 -0.00052
O4 0.00264 0.00085 -0.00271
O5 -0.00071 0.00949 0.00036
O6 -0.00107 0.00004 -0.00021
O7 -0.00067 -0.00430 0.00503
O8 0.00004 0.00113 0.00003
O9 0.00724 -0.00575 -0.00100
O10 -0.00070 -0.00020 -0.00067
O11 0.00043 -0.00323 0.00182
O12 -0.00467 0.00229 -0.00345
O13 0.01370 -0.02049 0.00483
O14 -0.00020 -0.00031 0.00063
O15 0.00514 0.00234 0.00404
O16 -0.00231 0.00339 0.00151
O17 0.02534 -0.00032 -0.00281
O18 0.00017 0.00023 0.00067
O19 0.00036 0.00310 -0.00031
O20 0.00120 -0.00425 0.01072
O21 0.00612 -0.00300 -0.00073
O22 0.00060 0.00013 -0.00015
O23 0.00081 0.00362 0.00771
O24 0.00366 0.00035 0.00118
O25 0.11315 -0.00887 0.00944
O26 -0.00047 -0.00086 -0.00193
O27 -0.00639 0.00640 -0.00585
O28 -0.00123 -0.00229 0.00054
O29 0.00770 -0.05232 -0.00339
O30 0.00136 0.00066 -0.00101
O31 0.01182 -0.00185 -0.01794
O32 0.00190 -0.00088 -0.00419
O33 -0.49955 0.16392 -0.02688
O34 -0.00069 0.00045 0.00110
O35 0.00319 0.00274 -0.00020
O36 -0.00019 -0.00179 -0.00195
Mg1 0.00012 -0.00011 0.00080
Mg2 -0.00291 -0.01191 0.00724
Mg3 -0.00001 -0.00031 -0.00011
Mg4 -0.00019 -0.00169 -0.00212
Mg5 0.03381 0.00850 0.01705
Mg6 -0.00276 0.00097 -0.00077
Mg7 -0.00031 -0.00098 -0.00022
Mg8 -0.00013 0.00112 0.00139
Mg9 0.00198 -0.00025 0.00231
Ga1 0.00491 0.00128 -0.00368
Ga2 0.02299 0.00826 0.00653
Ga3 -0.02588 0.00445 -0.01302
Ga4 -0.00667 0.01535 0.00446
Ga5 -0.00648 0.00392 0.00171
Ga6 0.00999 0.00044 -0.00431

O33 moved by -0.01500 0.00000 0.00000; energy -62475.899310
B1 0.00182 -0.00611 0.00078
B2 0.00910 0.00090 0.00089
B3 -0.00127 0.00052 0.00005
B4 -0.00943 -0.00502 0.00459
B5 0.00219 0.00466 0.00299
B6 0.01120 -0.00386 0.00003
B7 -0.00072 -0.00027 -0.00082
B8 0.00616 -0.00097 -0.00322
B9 0.00279 0.01020 -0.00768
B10 -0.32393 0.14459 -0.00242
B11 0.00162 0.00046 0.00069
B12 -0.00124 0.00221 -0.00174
O1 -0.00681 -0.01042 0.00040
O2 -0.00053 -0.00007 -0.00129
O3 -0.00074 0.00252 0.00070
O4 -0.00263 -0.00080 0.00288
O5 0.00106 -0.00895 -0.00058
O6 0.00100 -0.00009 0.00031
O7 0.00092 0.00451 -0.00532
O8 -0.00007 -0.00124 0.00015
O9 -0.00708 0.00566 0.00059
O10 0.00064 0.00015 0.00066
O11 -0.00031 0.00355 -0.00161
O12 0.00480 -0.00217 0.00351
O13 -0.01381 0.02024 -0.00495
O14 0.00028 0.00005 -0.00066
O15 -0.00497 -0.00221 -0.00428
O16 0.00205 -0.00338 -0.00145
O17 -0.02498 0.00069 0.00253
O18 -0.00024 -0.00020 -0.00060
O19 -0.00037 -0.00307 0.00045
O20 -0.00116 0.00417 -0.01061
O21 -0.00582 0.00276 0.00040
O22 -0.00050 -0.00025 -0.00002
O23 -0.00058 -0.00385 -0.00766
O24 -0.00383 -0.00022 -0.00109
O25 -0.11718 0.00887 -0.00994
O26 0.00038 0.00084 0.00188
O27 0.00613 -0.00638 0.00582
O28 0.00125 0.00236 -0.00039
O29 -0.00757 0.05326 0.00326
O30 -0.00132 -0.00045 0.00095
O31 -0.01186 0.00182 0.01764
O32 -0.00178 0.00082 0.00411
O33 0.52610 -0.18630 0.02345
O34 0.00061 -0.00045 -0.00116
O35 -0.00337 -0.00268 0.00038
O36 0.00012 0.00164 0.00201
Mg1 -0.00020 0.00018 -0.00066
Mg2 0.00274 0.01199 -0.00727
Mg3 -0.00028 0.00017 0.00014
Mg4 0.00048 0.00160 0.00233
Mg5 -0.03110 -0.00704 -0.01443
Mg6 0.00266 -0.00083 0.00080
Mg7 0.00034 0.00100 -0.00003
Mg8 0.00027 -0.00082 -0.00133
Mg9 -0.00209 -0.00007 -0.00208
Ga1 -0.00505 -0.00129 0.00358
Ga2 -0.02282 -0.00831 -0.00668
Ga3 0.02615 -0.00472 0.01282
Ga4 0.00651 -0.01532 -0.00464
Ga5 0.00648 -0.00408 -0.00160
Ga6 -0.01015 -0.00053 0.00439

O33 moved by 0.00750 0.01299 0.00000; energy -62475.901473
B1 0.00317 -0.00057 0.00152
B2 -0.00635 -0.01743 -0.00060
B3 0.00061 -0.00086 0.00072
B4 0.00505 -0.00009 0.00333
B5 -0.00728 -0.00594 0.00004
B6 0.00284 0.00384 0.00027
B7 0.00074 0.00041 -0.00125
B8 -0.00112 0.00198 0.00118
B9 -0.00625 0.00544 0.00449
B10 0.04380 0.07468 0.01273
B11 -0.00070 0.00010 -0.00084
B12 -0.00111 -0.00618 -0.00154
O1 0.01722 0.01906 -0.00083
O2 0.00123 -0.00023 0.00187
O3 -0.00200 0.00147 0.00124
O4 0.00104 -0.00057 -0.00066
O5 0.01025 0.03811 -0.00232
O6 -0.00056 0.00052 -0.00114
O7 -0.00156 -0.00178 0.00026
O8 0.00236 0.00286 -0.00006
O9 -0.00096 0.00122 -0.00100
O10 -0.00053 -0.00078 0.00064
O11 -0.00133 0.00166 -0.00151
O12 0.00040 0.00076 -0.00687
O13 -0.00859 0.00714 -0.00276
O14 0.00004 0.00041 -0.00039
O15 0.00387 0.00038 0.00081
O16 -0.00013 0.00501 0.00716
O17 0.00794 -0.00199 -0.00157
O18 -0.00012 0.00023 0.00116
O19 0.00207 0.00452 -0.00028
O20 -0.00180 -0.00283 0.00065
O21 0.00028 0.00178 -0.00019
O22 0.00035 0.00007 0.00033
O23 0.01053 0.00218 0.01410
O24 0.00178 -0.00025 0.00112
O25 0.05041 -0.02370 0.00337
O26 -0.00027 -0.00023 0.00001
O27 0.00133 0.00337 -0.01523
O28 -0.00134 0.00075 -0.00096
O29 -0.04534 0.04722 0.00444
O30 -0.00002 -0.00022 0.00135
O31 -0.00198 -0.00416 0.00127
O32 -0.00122 -0.00165 0.00052
O33 -0.10728 -0.20756 -0.06443
O34 -0.00022 0.00005 0.00025
O35 0.00170 -0.00067 -0.00019
O36 -0.00094 0.00231 0.00183
Mg1 -0.00082 -0.00070 0.00042
Mg2 -0.00766 -0.00393 0.00546
Mg3 -0.00093 -0.00099 -0.00031
Mg4 -0.00081 0.00078 -0.00227
Mg5 0.02568 0.02114 0.01770
Mg6 -0.00032 -0.00073 -0.00058
Mg7 -0.00055 -0.00163 -0.00086
Mg8 0.00086 0.00022 -0.00040
Mg9 0.00153 0.00226 -0.00148
Ga1 0.00409 0.00606 -0.00102
Ga2 0.01185 0.04508 0.02376
Ga3 -0.00780 0.00312 -0.00443
Ga4 0.01004 -0.00641 -0.00453
Ga5 -0.00089 -0.00113 -0.00110
Ga6 -0.00420 -0.01302 0.00750

O33 moved by -0.00750 -0.01299 0.00000; energy -62475.901466
B1 -0.00338 0.00053 -0.00123
B2 0.00595 0.01757 0.00118
B3 -0.00041 0.00103 -0.00091
B4 -0.00530 -0.00006 -0.00369
B5 0.00726 0.00591 0.00018
B6 -0.00288 -0.00400 0.00048
B7 -0.00047 -0.00030 0.00115
B8 0.00101 -0.00216 -0.00130
B9 0.00623 -0.00552 -0.00421
B10 -0.04076 -0.07674 -0.01210
B11 0.00084 -0.00019 0.00084
B12 0.00152 0.00650 0.00129
O1 -0.01700 -0.01868 0.00070
O2 -0.00113 0.00038 -0.00207
O3 0.00187 -0.00149 -0.00107
O4 -0.00101 0.00066 0.00074
O5 -0.01038 -0.03892 0.00222
O6 0.00048 -0.00058 0.00126
O7 0.00178 0.00190 -0.00044
O8 -0.00243 -0.00295 0.00025
O9 0.00131 -0.00157 0.00054
O10 0.00048 0.00072 -0.00069
O11 0.00147 -0.00138 0.00176
O12 -0.00037 -0.00063 0.00713
O13 0.00863 -0.00725 0.00267
O14 0.00004 -0.00067 0.00034
O15 -0.00372 -0.00013 -0.00088
O16 -0.00015 -0.00491 -0.00701
O17 -0.00776 0.00251 0.00126
O18 0.00006 -0.00021 -0.00111
O19 -0.00214 -0.00449 0.00040
O20 0.00188 0.00279 -0.00061
O21 0.00001 -0.00196 -0.00013
O22 -0.00025 -0.00019 -0.00050
O23 -0.01073 -0.00237 -0.01441
O24 -0.00191 0.00035 -0.00105
O25 -0.05074 0.02379 -0.00362
O26 0.00018 0.00021 -0.00007
O27 -0.00154 -0.00323 0.01493
O28 0.00139 -0.00071 0.00113
O29 0.04448 -0.04654 -0.00450
O30 0.00006 0.00042 -0.00141
O31 0.00204 0.00425 -0.00148
O32 0.00135 0.00155 -0.00067
O33 0.10229 0.21164 0.06525
O34 0.00014 -0.00003 -0.00029
O35 -0.00182 0.00073 0.00039
O36 0.00085 -0.00247 -0.00181
Mg1 0.00078 0.00076 -0.00028
Mg2 0.00772 0.00373 -0.00543
Mg3 0.00063 0.00087 0.00032
Mg4 0.00109 -0.00087 0.00249
Mg5 -0.02351 -0.02063 -0.01568
Mg6 0.00019 0.00087 0.00062
Mg7 0.00058 0.00168 0.00063
Mg8 -0.00073 0.00010 0.00048
Mg9 -0.00161 -0.00260 0.00174
Ga1 -0.00416 -0.00618 0.00091
Ga2 -0.01071 -0.04829 -0.02670
Ga3 0.00769 -0.00314 0.00388
Ga4 -0.01038 0.00665 0.00442
Ga5 0.00084 0.00100 0.00119
Ga6 0.00431 0.01291 -0.00750

O33 moved by 0.00560 0.00323 0.01354; energy -62475.901558
B1 0.00134 0.00088 0.00103
B2 -0.00419 -0.00722 -0.00016
B3 0.00048 0.00120 -0.00315
B4 0.00238 0.01148 -0.00452
B5 -0.01201 -0.00849 0.00185
B6 -0.00247 0.00246 0.00218
B7 0.00038 -0.00144 -0.00254
B8 -0.00257 0.00101 0.00121
B9 0.00563 0.00380 0.00220
B10 0.09621 -0.00853 0.07717
B11 -0.00038 0.00053 -0.00218
B12 0.00121 -0.00924 0.00028
O1 0.00738 0.00983 -0.00404
O2 0.00180 -0.00015 0.00385
O3 -0.00096 0.00081 -0.00001
O4 0.00058 0.00032 -0.00056
O5 0.00375 0.01509 -0.00636
O6 0.00003 -0.00149 0.00322
O7 0.00017 -0.00195 0.00004
O8 0.00119 0.00253 0.00006
O9 0.00065 -0.00106 -0.00191
O10 -0.00053 0.00014 0.00333
O11 -0.00030 0.00042 -0.00066
O12 -0.00571 -0.00514 0.00846
O13 0.00072 -0.00258 -0.00445
O14 -0.00034 -0.00103 0.00366
O15 0.00496 -0.00017 0.00010
O16 -0.00067 0.01116 0.00993
O17 0.00934 -0.00043 -0.00492
O18 0.00080 0.00119 0.00306
O19 0.00213 0.00466 -0.00111
O20 0.00561 -0.00667 0.01327
O21 0.00191 -0.00022 -0.00154
O22 0.00013 -0.00055 0.00156
O23 0.01909 0.00853 0.01993
O24 0.00324 0.00061 0.00176
O25 0.03974 -0.00737 -0.01871
O26 -0.00066 0.00106 0.00237
O27 -0.00497 -0.00984 0.01044
O28 -0.00009 -0.00435 -0.00039
O29 -0.01400 0.00964 -0.01818
O30 -0.00080 -0.00038 0.00349
O31 -0.01040 0.00130 0.00919
O32 -0.00033 -0.00061 -0.00077
O33 -0.17966 -0.06166 -0.15765
O34 -0.00054 0.00021 0.00354
O35 -0.00277 -0.00163 -0.00139
O36 -0.00187 0.00132 -0.00010
Mg1 0.00175 0.00000 -0.00339
Mg2 0.00138 -0.00201 0.00677
Mg3 -0.00084 0.00048 -0.00286
Mg4 -0.00197 -0.00156 -0.00653
Mg5 0.02913 0.01534 0.03118
Mg6 -0.00290 0.00082 -0.00329
Mg7 0.00033 -0.00083 -0.00259
Mg8 0.00048 0.00117 -0.00301
Mg9 0.00387 -0.00169 -0.00636
Ga1 -0.00210 0.00617 -0.01034
Ga2 0.01030 0.03476 0.04237
Ga3 -0.00686 0.00181 0.00048
Ga4 0.00179 0.00179 0.00192
Ga5 0.00223 -0.00360 -0.00553
Ga6 -0.00120 -0.00062 0.00920

O33 moved by -0.00560 -0.00323 -0.01354; energy -62475.901582
B1 -0.00153 -0.00095 -0.00076
B2 0.00391 0.00721 0.00074
B3 -0.00026 -0.00101 0.00295
B4 -0.00258 -0.01148 0.00418
B5 0.01211 0.00858 -0.00171
B6 0.00252 -0.00257 -0.00143
B7 -0.00013 0.00155 0.00244
B8 0.00245 -0.00121 -0.00132
B9 -0.00568 -0.00387 -0.00198
B10 -0.09403 0.00747 -0.07492
B11 0.00053 -0.00063 0.00216
B12 -0.00079 0.00944 -0.00048
O1 -0.00736 -0.00966 0.00387
O2 -0.00171 0.00031 -0.00404
O3 0.00081 -0.00081 0.00022
O4 -0.00055 -0.00024 0.00064
O5 -0.00357 -0.01488 0.00628
O6 -0.00012 0.00143 -0.00308
O7 0.00003 0.00210 -0.00019
O8 -0.00123 -0.00259 0.00009
O9 -0.00033 0.00077 0.00145
O10 0.00049 -0.00020 -0.00338
O11 0.00043 -0.00015 0.00093
O12 0.00567 0.00514 -0.00819
O13 -0.00082 0.00255 0.00428
O14 0.00043 0.00076 -0.00368
O15 -0.00487 0.00043 -0.00016
O16 0.00041 -0.01084 -0.00963
O17 -0.00920 0.00095 0.00459
O18 -0.00085 -0.00117 -0.00302
O19 -0.00221 -0.00470 0.00130
O20 -0.00538 0.00647 -0.01297
O21 -0.00164 0.00003 0.00122
O22 -0.00004 0.00044 -0.00172
O23 -0.01969 -0.00904 -0.02067
O24 -0.00335 -0.00049 -0.00171
O25 -0.03988 0.00703 0.01895
O26 0.00058 -0.00108 -0.00242
O27 0.00494 0.01015 -0.01069
O28 0.00013 0.00433 0.00051
O29 0.01414 -0.00970 0.01787
O30 0.00082 0.00059 -0.00353
O31 0.01056 -0.00127 -0.00944
O32 0.00045 0.00054 0.00059
O33 0.17293 0.06456 0.15512
O34 0.00044 -0.00019 -0.00356
O35 0.00266 0.00170 0.00163
O36 0.00174 -0.00146 0.00007
Mg1 -0.00178 0.00007 0.00352
Mg2 -0.00143 0.00187 -0.00664
Mg3 0.00053 -0.00061 0.00289
Mg4 0.00222 0.00144 0.00671
Mg5 -0.02533 -0.01366 -0.02856
Mg6 0.00275 -0.00067 0.00333
Mg7 -0.00031 0.00089 0.00232
Mg8 -0.00035 -0.00085 0.00310
Mg9 -0.00389 0.00133 0.00654
Ga1 0.00202 -0.00636 0.01028
Ga2 -0.00946 -0.03835 -0.04427
Ga3 0.00683 -0.00190 -0.00108
Ga4 -0.00210 -0.00159 -0.00188
Ga5 -0.00227 0.00349 0.00559
Ga6 0.00123 0.00057 -0.00932

O34 moved by 0.01500 0.00000 0.00000; energy -62475.901496
B1 -0.00777 -0.00327 0.00028
B2 -0.00111 0.00003 0.00015
B3 0.09066 -0.01549 -0.00741
B4 0.01440 0.00231 0.00228
B5 0.00069 -0.00813 -0.00297
B6 -0.00012 0.00062 0.00164
B7 -0.01973 0.00219 0.00068
B8 -0.00351 0.00055 -0.00068
B9 0.00066 0.00339 -0.00086
B10 0.00066 -0.00078 0.00007
B11 0.00723 0.00261 0.00018
B12 -0.00111 -0.00067 -0.00054
O1 0.00023 -0.00018 0.00039
O2 0.00125 0.00698 0.00092
O3 0.00360 -0.00047 -0.00049
O4 0.00252 0.00012 0.00087
O5 0.00073 0.00055 0.00063
O6 -0.00265 0.04513 -0.00081
O7 0.00166 0.00291 -0.00032
O8 0.00115 0.00114 0.00044
O9 0.00079 -0.00034 -0.00064
O10 0.00235 -0.00141 0.00011
O11 0.00572 0.00766 -0.01381
O12 -0.00442 0.00535 0.01135
O13 0.00010 -0.00062 -0.00191
O14 0.02393 -0.06586 -0.00435
O15 -0.00387 0.00112 -0.00075
O16 -0.00188 0.00164 -0.00036
O17 0.00040 0.00007 -0.00078
O18 0.02237 0.00584 0.00064
O19 0.00191 0.00111 0.01171
O20 -0.00104 -0.00463 -0.01358
O21 -0.00059 -0.00022 -0.00034
O22 0.00209 -0.00221 0.00027
O23 0.00087 0.00163 0.00011
O24 0.00253 0.00066 -0.00101
O25 -0.00018 0.00006 -0.00012
O26 0.04972 -0.01328 0.00036
O27 -0.00201 -0.00074 0.00021
O28 -0.00281 -0.00121 -0.00119
O29 -0.00030 0.00087 -0.00106
O30 -0.00114 -0.01605 0.00137
O31 0.00083 -0.00240 -0.00182
O32 0.00157 -0.00139 0.00169
O33 -0.00041 0.00013 -0.00055
O34 -0.23028 0.03670 0.03936
O35 0.00044 -0.00159 0.00114
O36 0.00117 -0.00135 -0.00090
Mg1 -0.00776 -0.00673 -0.00492
Mg2 -0.00088 -0.00067 -0.00095
Mg3 -0.00039 -0.00233 -0.00223
Mg4 0.03388 0.01060 -0.01539
Mg5 0.00008 -0.00158 0.00231
Mg6 -0.00822 0.00071 0.00443
Mg7 -0.00832 0.00086 -0.00550
Mg8 -0.00039 0.00879 0.00207
Mg9 0.01193 0.00186 -0.00084
Ga1 -0.00069 -0.00494 0.00338
Ga2 -0.00177 0.00041 0.00135
Ga3 -0.00153 -0.00043 0.00061
Ga4 -0.00040 0.00165 0.00120
Ga5 0.02066 0.00205 -0.00535
Ga6 0.00655 0.00066 0.00019

O34 moved by -0.01500 0.00000 0.00000; energy -62475.901497
B1 0.00756 0.00322 0.00000
B2 0.00084 -0.00001 0.00042
B3 -0.09091 0.01778 0.00722
B4 -0.01462 -0.00245 -0.00265
B5 -0.00073 0.00818 0.00319
B6 0.00017 -0.00076 -0.00089
B7 0.02006 -0.00226 -0.00081
B8 0.00345 -0.00076 0.00058
B9 -0.00070 -0.00348 0.00110
B10 -0.00070 0.00044 0.00065
B11 -0.00718 -0.00275 -0.00017
B12 0.00147 0.00098 0.00030
O1 -0.00022 0.00029 -0.00053
O2 -0.00111 -0.00679 -0.00112
O3 -0.00375 0.00042 0.00069
O4 -0.00250 -0.00006 -0.00081
O5 -0.00054 -0.00039 -0.00078
O6 0.00292 -0.04523 0.00086
O7 -0.00143 -0.00277 0.00008
O8 -0.00117 -0.00122 -0.00026
O9 -0.00052 0.00007 0.00019
O10 -0.00246 0.00151 -0.00015
O11 -0.00554 -0.00746 0.01420
O12 0.00459 -0.00529 -0.01114
O13 -0.00020 0.00064 0.00179
O14 -0.02380 0.06458 0.00435
O15 0.00404 -0.00090 0.00067
O16 0.00162 -0.00155 0.00043
O17 -0.00030 0.00045 0.00047
O18 -0.02225 -0.00581 -0.00061
O19 -0.00199 -0.00116 -0.01147
O20 0.00109 0.00453 0.01351
O21 0.00088 0.00004 0.00002
O22 -0.00199 0.00209 -0.00044
O23 -0.00096 -0.00187 -0.00019
O24 -0.00269 -0.00053 0.00104
O25 -0.00010 -0.00041 -0.00024
O26 -0.05129 0.01363 -0.00044
O27 0.00187 0.00088 -0.00037
O28 0.00283 0.00126 0.00137
O29 0.00010 -0.00043 0.00103
O30 0.00112 0.01656 -0.00145
O31 -0.00081 0.00248 0.00170
O32 -0.00146 0.00132 -0.00185
O33 0.00088 -0.00020 0.00008
O34 0.23040 -0.04138 -0.03845
O35 -0.00056 0.00167 -0.00093
O36 -0.00126 0.00121 0.00093
Mg1 0.00768 0.00697 0.00510
Mg2 0.00083 0.00060 0.00097
Mg3 0.00009 0.00211 0.00221
Mg4 -0.03153 -0.00899 0.01383
Mg5 -0.00005 0.00157 -0.00203
Mg6 0.00814 -0.00051 -0.00437
Mg7 0.00839 -0.00076 0.00525
Mg8 0.00055 -0.00860 -0.00201
Mg9 -0.01235 -0.00177 0.00051
Ga1 0.00062 0.00467 -0.00335
Ga2 0.00173 -0.00048 -0.00156
Ga3 0.00161 0.00031 -0.00106
Ga4 0.00021 -0.00154 -0.00134
Ga5 -0.02142 -0.00107 0.00683
Ga6 -0.00662 -0.00079 -0.00015

O34 moved by 0.00750 0.01299 0.00000; energy -62475.900036
B1 -0.00499 -0.00087 0.00159
B2 -0.00110 -0.00054 0.00005
B3 0.02534 0.24833 -0.01022
B4 0.00733 0.00347 -0.00314
B5 -0.00863 0.00420 -0.00478
B6 0.00116 0.00119 0.00027
B7 -0.00504 -0.00672 -0.00007
B8 -0.00135 0.00110 -0.00041
B9 0.00440 -0.00369 0.00053
B10 -0.00066 -0.00060 0.00095
B11 -0.00821 -0.01418 -0.00031
B12 -0.00017 -0.00952 0.00061
O1 0.00039 0.00015 -0.00060
O2 0.01352 0.01822 0.00181
O3 0.00218 -0.00122 0.00016
O4 0.00124 -0.00092 0.00015
O5 0.00053 0.00043 0.00084
O6 0.03696 0.09565 -0.00363
O7 0.00365 0.00292 -0.00308
O8 0.00385 0.00420 0.00160
O9 0.00053 0.00026 -0.00038
O10 -0.00080 0.00864 0.00019
O11 0.00465 -0.00036 -0.00916
O12 0.00063 -0.00089 0.01123
O13 -0.00071 -0.00086 -0.00047
O14 -0.04121 0.02330 0.00400
O15 0.00430 0.00782 0.01447
O16 0.00000 0.00987 -0.00898
O17 -0.00071 -0.00002 0.00064
O18 0.00933 0.00025 0.00009
O19 0.00041 -0.00630 0.00314
O20 -0.00169 -0.00716 -0.00290
O21 -0.00041 -0.00074 0.00010
O22 0.00097 0.00800 -0.00036
O23 0.00335 0.00064 0.00039
O24 0.00251 0.00043 -0.00088
O25 0.00125 0.00056 0.00107
O26 0.01106 -0.00771 -0.00088
O27 -0.00373 0.00174 -0.00451
O28 -0.00210 0.00052 0.00460
O29 -0.00015 0.00074 -0.00151
O30 -0.01246 0.03536 -0.00188
O31 -0.00183 0.00088 0.00072
O32 -0.00100 0.00028 -0.00038
O33 0.00030 -0.00015 -0.00032
O34 -0.08512 -0.43841 0.03063
O35 -0.00265 0.00171 -0.00034
O36 -0.00284 0.00293 -0.00011
Mg1 -0.01288 0.00153 -0.00606
Mg2 -0.00188 -0.00037 -0.00163
Mg3 -0.00446 -0.00948 -0.00660
Mg4 0.02370 0.02403 -0.01434
Mg5 -0.00077 0.00105 0.00216
Mg6 0.00358 0.00314 -0.00285
Mg7 0.00325 0.00345 0.00254
Mg8 0.00751 -0.00845 -0.00166
Mg9 0.01311 0.00992 0.00670
Ga1 -0.00763 -0.01897 0.01209
Ga2 -0.00077 0.00121 -0.00062
Ga3 -0.00004 -0.00636 -0.00242
Ga4 0.00185 -0.00120 -0.00036
Ga5 0.02020 0.01533 -0.01074
Ga6 0.00296 0.00224 0.00318

O34 moved by -0.00750 -0.01299 0.00000; energy -62475.899950
B1 0.00468 0.00065 -0.00136
B2 0.00082 0.00054 0.00054
B3 -0.01963 -0.27247 0.01091
B4 -0.00757 -0.00372 0.00288
B5 0.00864 -0.00413 0.00494
B6 -0.00111 -0.00132 0.00049
B7 0.00512 0.00705 -0.00002
B8 0.00125 -0.00128 0.00027
B9 -0.00449 0.00371 -0.00029
B10 0.00062 0.00026 -0.00024
B11 0.00854 0.01407 0.00032
B12 0.00058 0.00985 -0.00085
O1 -0.00037 -0.00003 0.00046
O2 -0.01345 -0.01789 -0.00203
O3 -0.00231 0.00121 0.00001
O4 -0.00121 0.00101 -0.00003
O5 -0.00034 -0.00026 -0.00100
O6 -0.03828 -0.09906 0.00385
O7 -0.00348 -0.00270 0.00298
O8 -0.00392 -0.00428 -0.00147
O9 -0.00026 -0.00052 -0.00007
O10 0.00085 -0.00890 -0.00025
O11 -0.00439 0.00089 0.00928
O12 -0.00055 0.00112 -0.01099
O13 0.00061 0.00088 0.00033
O14 0.04185 -0.02334 -0.00400
O15 -0.00424 -0.00759 -0.01447
O16 -0.00028 -0.00975 0.00896
O17 0.00080 0.00052 -0.00094
O18 -0.00923 -0.00025 -0.00005
O19 -0.00056 0.00630 -0.00308
O20 0.00170 0.00717 0.00304
O21 0.00069 0.00056 -0.00044
O22 -0.00091 -0.00810 0.00019
O23 -0.00345 -0.00092 -0.00045
O24 -0.00263 -0.00034 0.00090
O25 -0.00153 -0.00092 -0.00143
O26 -0.01067 0.00766 0.00087
O27 0.00367 -0.00164 0.00444
O28 0.00215 -0.00043 -0.00451
O29 -0.00005 -0.00029 0.00147
O30 0.01207 -0.03477 0.00186
O31 0.00186 -0.00086 -0.00087
O32 0.00113 -0.00039 0.00027
O33 0.00017 0.00006 -0.00015
O34 0.07729 0.46286 -0.02972
O35 0.00254 -0.00166 0.00057
O36 0.00274 -0.00308 0.00012
Mg1 0.01291 -0.00164 0.00627
Mg2 0.00185 0.00028 0.00166
Mg3 0.00413 0.00943 0.00677
Mg4 -0.02058 -0.02264 0.01249
Mg5 0.00080 -0.00105 -0.00189
Mg6 -0.00371 -0.00305 0.00294
Mg7 -0.00325 -0.00346 -0.00283
Mg8 -0.00742 0.00883 0.00176
Mg9 -0.01315 -0.01008 -0.00661
Ga1 0.00753 0.01909 -0.01244
Ga2 0.00071 -0.00127 0.00044
Ga3 0.00013 0.00628 0.00195
Ga4 -0.00205 0.00133 0.00024
Ga5 -0.02034 -0.01511 0.01107
Ga6 -0.00298 -0.00245 -0.00314

O34 moved by 0.00560 0.00323 0.01354; energy -62475.902095
B1 0.00859 0.00443 0.00249
B2 -0.00128 -0.00017 -0.00164
B3 0.02153 0.05102 0.07255
B4 0.00709 -0.01158 -0.00306
B5 -0.01021 -0.00548 -0.00286
B6 0.00268 -0.00062 -0.00216
B7 -0.00389 -0.00159 -0.00014
B8 -0.00064 0.00019 -0.00063
B9 0.00100 -0.00081 0.00006
B10 -0.00207 0.00067 -0.00123
B11 -0.00086 -0.00303 0.00230
B12 -0.00155 0.00439 -0.00008
O1 0.00063 -0.00101 0.00263
O2 0.00364 0.00567 -0.00320
O3 -0.00233 0.00040 -0.00005
O4 0.00153 -0.00051 0.00009
O5 0.00069 0.00120 0.00412
O6 0.00794 0.03418 -0.02271
O7 0.00022 -0.00186 -0.00175
O8 0.00125 0.00034 0.00020
O9 0.00070 0.00040 0.00159
O10 0.00038 0.00217 -0.00140
O11 -0.01340 -0.00960 0.01213
O12 0.00694 0.01152 0.02422
O13 -0.00126 0.00007 0.00300
O14 -0.00746 -0.00433 -0.02200
O15 0.00393 0.01316 0.01520
O16 -0.00053 -0.00738 0.00331
O17 -0.00176 0.00043 0.00294
O18 0.00560 0.00099 -0.00319
O19 0.00925 -0.00215 0.01635
O20 -0.00858 0.00458 0.01120
O21 -0.00083 0.00075 0.00337
O22 0.00061 0.00199 -0.00149
O23 0.00512 0.00267 -0.00051
O24 -0.00063 -0.00050 0.00001
O25 0.00224 0.00000 0.00351
O26 0.01253 -0.00508 -0.00852
O27 -0.00121 -0.00090 -0.00194
O28 -0.00216 0.00583 0.00044
O29 -0.00030 -0.00077 0.00235
O30 -0.00249 0.00526 -0.00848
O31 -0.00142 0.00075 0.00008
O32 0.00099 -0.00085 0.00095
O33 0.00112 -0.00033 0.00286
O34 -0.04135 -0.09325 -0.12753
O35 -0.00123 0.00052 -0.00023
O36 0.00066 -0.00057 -0.00016
Mg1 -0.00962 -0.00381 0.00243
Mg2 -0.00421 -0.00118 -0.00650
Mg3 -0.00112 -0.00322 0.00079
Mg4 0.00403 0.00276 0.01473
Mg5 0.00166 0.00214 -0.00501
Mg6 0.00289 -0.00129 0.00320
Mg7 -0.00271 0.00353 0.00345
Mg8 0.00209 -0.00086 0.00188
Mg9 -0.00105 0.00922 0.00895
Ga1 -0.00304 -0.00660 0.00929
Ga2 -0.00089 -0.00089 -0.00501
Ga3 0.00132 -0.00617 -0.00705
Ga4 0.00121 -0.00077 -0.00566
Ga5 0.00939 0.00010 0.02005
Ga6 0.00064 0.00586 -0.00866

O34 moved by -0.00560 -0.00323 -0.01354; energy -62475.902100
B1 -0.00876 -0.00451 -0.00217
B2 0.00099 0.00022 0.00219
B3 -0.02153 -0.04837 -0.07220
B4 -0.00754 0.01156 0.00270
B5 0.01007 0.00546 0.00312
B6 -0.00262 0.00048 0.00291
B7 0.00416 0.00173 0.00008
B8 0.00059 -0.00041 0.00047
B9 -0.00105 0.00075 0.00022
B10 0.00201 -0.00104 0.00197
B11 0.00105 0.00294 -0.00228
B12 0.00195 -0.00409 -0.00019
O1 -0.00062 0.00111 -0.00275
O2 -0.00353 -0.00548 0.00297
O3 0.00217 -0.00043 0.00019
O4 -0.00154 0.00060 0.00005
O5 -0.00048 -0.00106 -0.00429
O6 -0.00793 -0.03418 0.02321
O7 0.00000 0.00202 0.00151
O8 -0.00131 -0.00044 0.00001
O9 -0.00043 -0.00067 -0.00204
O10 -0.00043 -0.00219 0.00134
O11 0.01337 0.00978 -0.01177
O12 -0.00714 -0.01176 -0.02481
O13 0.00116 -0.00006 -0.00313
O14 0.00728 0.00476 0.02207
O15 -0.00371 -0.01260 -0.01494
O16 0.00028 0.00754 -0.00324
O17 0.00185 0.00009 -0.00324
O18 -0.00568 -0.00100 0.00321
O19 -0.00903 0.00205 -0.01575
O20 0.00890 -0.00471 -0.01136
O21 0.00110 -0.00094 -0.00368
O22 -0.00055 -0.00211 0.00132
O23 -0.00515 -0.00289 0.00038
O24 0.00047 0.00063 0.00007
O25 -0.00250 -0.00034 -0.00386
O26 -0.01261 0.00505 0.00856
O27 0.00108 0.00101 0.00175
O28 0.00223 -0.00584 -0.00022
O29 0.00011 0.00122 -0.00237
O30 0.00252 -0.00510 0.00839
O31 0.00144 -0.00068 -0.00024
O32 -0.00090 0.00078 -0.00107
O33 -0.00064 0.00026 -0.00335
O34 0.04357 0.08897 0.12674
O35 0.00108 -0.00044 0.00040
O36 -0.00076 0.00044 0.00024
Mg1 0.00963 0.00396 -0.00239
Mg2 0.00424 0.00112 0.00653
Mg3 0.00081 0.00308 -0.00085
Mg4 -0.00404 -0.00296 -0.01442
Mg5 -0.00164 -0.00218 0.00527
Mg6 -0.00295 0.00145 -0.00328
Mg7 0.00277 -0.00345 -0.00356
Mg8 -0.00196 0.00109 -0.00191
Mg9 0.00014 -0.00887 -0.00988
Ga1 0.00292 0.00644 -0.00920
Ga2 0.00082 0.00082 0.00486
Ga3 -0.00121 0.00598 0.00657
Ga4 -0.00142 0.00090 0.00549
Ga5 -0.01040 0.00045 -0.01909
Ga6 -0.00067 -0.00595 0.00865

O35 moved by 0.01500 0.00000 0.00000; energy -62475.899203
B1 -0.00652 -0.01242 -0.00008
B2 0.01568 -0.00428 -0.00275
B3 -0.00269 0.00513 -0.00335
B4 0.00000 -0.00113 -0.00042
B5 -0.01393 0.00460 -0.00092
B6 0.00050 0.00624 0.00281
B7 -0.00188 -0.00497 -0.00181
B8 0.00006 -0.00001 -0.00200
B9 0.31801 0.12709 0.01454
B10 -0.00828 -0.00089 0.00226
B11 -0.00195 0.00686 0.00912
B12 0.00015 0.00109 0.00083
O1 -0.00706 -0.00614 -0.00981
O2 0.00271 -0.00148 -0.00158
O3 0.00638 0.01523 0.00129
O4 0.00025 0.00035 0.00068
O5 -0.00227 0.00262 -0.00006
O6 0.00412 -0.00145 0.00380
O7 0.03570 0.00681 -0.00768
O8 0.00059 -0.00057 -0.00096
O9 0.00436 0.01246 0.01806
O10 0.00080 0.00318 0.00472
O11 0.00579 0.00359 0.00004
O12 0.00008 0.00027 0.00058
O13 -0.00119 0.00110 -0.00267
O14 0.00074 -0.00318 0.00578
O15 0.01514 -0.02392 -0.00466
O16 -0.00006 -0.00046 -0.00062
O17 -0.00566 -0.00983 0.00666
O18 0.00060 0.00207 0.00000
O19 0.00192 -0.01219 -0.00002
O20 -0.00038 -0.00019 0.00088
O21 0.00116 -0.00277 -0.00032
O22 0.00291 0.00193 -0.01120
O23 0.00833 0.00329 -0.00020
O24 -0.00050 0.00021 0.00151
O25 0.00434 -0.00011 0.00112
O26 -0.00004 0.00244 0.00284
O27 0.11168 -0.00415 0.00752
O28 -0.00015 0.00163 0.00257
O29 0.00507 -0.00078 -0.00331
O30 -0.00511 -0.00458 -0.00344
O31 0.01496 0.06106 -0.00335
O32 0.00050 -0.00051 0.00182
O33 0.00353 0.00009 -0.00462
O34 0.00047 -0.00327 -0.00073
O35 -0.53126 -0.15868 -0.04560
O36 -0.00062 -0.00034 -0.00072
Mg1 -0.00276 -0.00142 0.00018
Mg2 -0.00063 0.00054 -0.00055
Mg3 -0.00142 -0.00045 -0.00182
Mg4 -0.00001 0.00104 -0.00020
Mg5 0.00297 -0.00108 0.00181
Mg6 0.00242 -0.00070 -0.00025
Mg7 0.01510 0.00021 0.00097
Mg8 0.00238 -0.00065 -0.00392
Mg9 0.00004 0.00087 -0.00035
Ga1 -0.02748 -0.00346 -0.00885
Ga2 -0.00822 -0.01322 0.00780
Ga3 0.03641 -0.00815 0.02217
Ga4 -0.00707 -0.00172 -0.00299
Ga5 0.01578 -0.00141 -0.00294
Ga6 -0.00446 0.01856 0.01234

O35 moved by -0.01500 0.00000 0.00000; energy -62475.899057
B1 0.00643 0.01215 0.00035
B2 -0.01579 0.00440 0.00344
B3 0.00274 -0.00501 0.00323
B4 -0.00029 0.00100 0.00011
B5 0.01395 -0.00448 0.00115
B6 -0.00048 -0.00653 -0.00211
B7 0.00218 0.00514 0.00173
B8 -0.00011 -0.00018 0.00187
B9 -0.34961 -0.14745 -0.01495
B10 0.00826 0.00058 -0.00162
B11 0.00223 -0.00695 -0.00900
B12 0.00021 -0.00076 -0.00107
O1 0.00724 0.00616 0.00950
O2 -0.00267 0.00162 0.00133
O3 -0.00660 -0.01510 -0.00112
O4 -0.00024 -0.00027 -0.00058
O5 0.00243 -0.00251 -0.00010
O6 -0.00418 0.00148 -0.00382
O7 -0.03483 -0.00641 0.00738
O8 -0.00065 0.00047 0.00112
O9 -0.00414 -0.01257 -0.01828
O10 -0.00083 -0.00329 -0.00482
O11 -0.00565 -0.00321 0.00019
O12 -0.00001 -0.00019 -0.00040
O13 0.00113 -0.00105 0.00256
O14 -0.00049 0.00288 -0.00576
O15 -0.01495 0.02374 0.00447
O16 -0.00020 0.00055 0.00073
O17 0.00572 0.01056 -0.00710
O18 -0.00070 -0.00209 0.00005
O19 -0.00189 0.01206 0.00017
O20 0.00048 0.00014 -0.00085
O21 -0.00087 0.00262 0.00001
O22 -0.00291 -0.00198 0.01096
O23 -0.00845 -0.00366 0.00013
O24 0.00033 -0.00010 -0.00148
O25 -0.00470 -0.00025 -0.00150
O26 -0.00004 -0.00247 -0.00292
O27 -0.11535 0.00432 -0.00786
O28 0.00020 -0.00158 -0.00242
O29 -0.00529 0.00125 0.00337
O30 0.00504 0.00489 0.00350
O31 -0.01457 -0.06148 0.00315
O32 -0.00040 0.00041 -0.00194
O33 -0.00303 -0.00019 0.00418
O34 -0.00053 0.00330 0.00067
O35 0.56080 0.18175 0.04252
O36 0.00054 0.00020 0.00077
Mg1 0.00275 0.00149 -0.00002
Mg2 0.00062 -0.00059 0.00058
Mg3 0.00114 0.00034 0.00188
Mg4 0.00029 -0.00113 0.00043
Mg5 -0.00299 0.00103 -0.00151
Mg6 -0.00253 0.00084 0.00028
Mg7 -0.01505 -0.00035 -0.00105
Mg8 -0.00231 0.00094 0.00397
Mg9 -0.00013 -0.00124 0.00057
Ga1 0.02755 0.00356 0.00903
Ga2 0.00819 0.01321 -0.00802
Ga3 -0.03212 0.00593 -0.01858
Ga4 0.00689 0.00182 0.00283
Ga5 -0.01586 0.00115 0.00309
Ga6 0.00419 -0.01890 -0.01251

O35 moved by 0.00750 0.01299 0.00000; energy -62475.899328
B1 -0.00950 -0.00810 0.00001
B2 0.00672 -0.00700 -0.00646
B3 0.00267 0.00011 -0.00185
B4 -0.00025 -0.00160 0.00038
B5 -0.00211 -0.00837 0.00073
B6 0.00177 -0.00533 0.00247
B7 -0.00471 -0.00468 -0.00317
B8 -0.00004 0.00080 -0.00083
B9 0.27290 0.20393 0.00161
B10 -0.00601 0.00139 0.00097
B11 0.00107 0.01177 0.00518
B12 0.00128 0.00126 0.00003
O1 -0.00903 -0.00127 0.00565
O2 0.00128 -0.00232 -0.00056
O3 0.01271 0.02090 0.00268
O4 0.00000 0.00037 -0.00049
O5 -0.00049 0.00412 0.00015
O6 0.00145 -0.00093 0.00210
O7 0.02511 0.00276 -0.00489
O8 0.00007 -0.00029 -0.00054
O9 0.00701 0.00863 0.01669
O10 0.00178 0.00102 0.00406
O11 0.00492 0.00525 -0.00023
O12 0.00001 0.00067 0.00033
O13 0.00120 0.00492 -0.00328
O14 -0.00424 -0.00024 -0.00145
O15 -0.01021 0.00436 -0.00090
O16 -0.00071 -0.00071 0.00055
O17 -0.00340 0.00440 -0.00874
O18 0.00199 0.00358 -0.00115
O19 -0.00606 0.01098 0.00048
O20 0.00016 0.00044 -0.00083
O21 -0.00234 0.00215 0.00025
O22 0.00459 -0.00138 -0.01193
O23 0.00625 0.00309 0.00005
O24 -0.00008 -0.00047 0.00088
O25 0.00210 -0.00100 0.00044
O26 0.00133 0.00325 0.00400
O27 0.05087 -0.01947 0.00324
O28 0.00014 0.00138 0.00124
O29 0.00296 -0.00108 -0.00178
O30 -0.00537 -0.00309 0.00523
O31 0.05779 0.09253 -0.00356
O32 0.00064 -0.00084 0.00189
O33 0.00420 -0.00200 -0.00448
O34 -0.00120 0.00088 0.00008
O35 -0.40361 -0.36183 0.02200
O36 -0.00077 -0.00048 -0.00105
Mg1 -0.00223 -0.00221 0.00068
Mg2 0.00077 -0.00093 0.00007
Mg3 -0.00111 0.00025 -0.00149
Mg4 0.00053 -0.00001 0.00007
Mg5 0.00078 0.00300 0.00237
Mg6 0.00117 -0.00113 0.00219
Mg7 0.00934 0.03604 -0.01820
Mg8 0.00097 0.00207 -0.00228
Mg9 0.00026 -0.00022 -0.00102
Ga1 -0.01663 0.00142 -0.00409
Ga2 -0.01512 -0.01753 0.01171
Ga3 0.00279 0.02446 -0.00747
Ga4 -0.00665 -0.00309 -0.00185
Ga5 0.01499 -0.01304 -0.01103
Ga6 0.00534 0.00851 0.00506

O35 moved by -0.00750 -0.01299 0.00000; energy -62475.899194
B1 0.00919 0.00817 0.00028
B2 -0.00693 0.00711 0.00689
B3 -0.00252 0.00004 0.00169
B4 -0.00004 0.00147 -0.00070
B5 0.00229 0.00838 -0.00049
B6 -0.00180 0.00497 -0.00180
B7 0.00504 0.00480 0.00316
B8 -0.00001 -0.00099 0.00072
B9 -0.30460 -0.21693 -0.00229
B10 0.00605 -0.00172 -0.00026
B11 -0.00083 -0.01180 -0.00528
B12 -0.00091 -0.00093 -0.00028
O1 0.00906 0.00121 -0.00588
O2 -0.00122 0.00246 0.00036
O3 -0.01263 -0.02077 -0.00253
O4 0.00000 -0.00029 0.00056
O5 0.00065 -0.00403 -0.00027
O6 -0.00152 0.00089 -0.00201
O7 -0.02467 -0.00275 0.00468
O8 -0.00012 0.00018 0.00070
O9 -0.00668 -0.00897 -0.01698
O10 -0.00185 -0.00105 -0.00415
O11 -0.00473 -0.00498 0.00048
O12 0.00006 -0.00058 -0.00014
O13 -0.00120 -0.00489 0.00326
O14 0.00439 -0.00005 0.00144
O15 0.01020 -0.00383 0.00087
O16 0.00045 0.00080 -0.00044
O17 0.00362 -0.00356 0.00829
O18 -0.00208 -0.00357 0.00116
O19 0.00588 -0.01085 -0.00035
O20 -0.00007 -0.00050 0.00085
O21 0.00263 -0.00228 -0.00056
O22 -0.00450 0.00121 0.01167
O23 -0.00649 -0.00334 -0.00017
O24 -0.00009 0.00058 -0.00085
O25 -0.00244 0.00063 -0.00081
O26 -0.00141 -0.00330 -0.00415
O27 -0.05132 0.02013 -0.00327
O28 -0.00010 -0.00134 -0.00109
O29 -0.00318 0.00154 0.00178
O30 0.00544 0.00342 -0.00515
O31 -0.05989 -0.09560 0.00341
O32 -0.00053 0.00075 -0.00203
O33 -0.00377 0.00197 0.00408
O34 0.00113 -0.00084 -0.00012
O35 0.43703 0.37339 -0.01813
O36 0.00070 0.00033 0.00110
Mg1 0.00220 0.00231 -0.00051
Mg2 -0.00077 0.00086 -0.00003
Mg3 0.00083 -0.00037 0.00154
Mg4 -0.00023 -0.00009 0.00015
Mg5 -0.00081 -0.00303 -0.00207
Mg6 -0.00128 0.00127 -0.00213
Mg7 -0.00930 -0.03274 0.01553
Mg8 -0.00088 -0.00177 0.00235
Mg9 -0.00036 -0.00016 0.00124
Ga1 0.01665 -0.00152 0.00407
Ga2 0.01530 0.01754 -0.01218
Ga3 -0.00260 -0.02436 0.00693
Ga4 0.00648 0.00323 0.00171
Ga5 -0.01537 0.01284 0.01123
Ga6 -0.00550 -0.00872 -0.00516

O35 moved by 0.00560 0.00323 0.01354; energy -62475.901277
B1 -0.00325 -0.00545 0.00185
B2 0.00504 -0.01180 -0.00236
B3 -0.00678 0.00413 -0.00107
B4 -0.00004 -0.00157 -0.00191
B5 -0.00567 0.00014 0.00018
B6 0.00079 0.01322 0.00417
B7 -0.00097 -0.00198 -0.00114
B8 -0.00104 0.00078 -0.00312
B9 0.15668 0.07762 0.07639
B10 -0.00482 -0.00043 0.00168
B11 0.00933 0.00013 -0.00082
B12 0.00155 0.00063 -0.00295
O1 -0.01299 0.00929 0.01413
O2 -0.00263 0.00058 -0.00088
O3 0.00425 0.00855 -0.00272
O4 0.00055 -0.00087 0.00277
O5 -0.00020 0.00650 -0.00143
O6 0.00333 0.00019 0.00144
O7 0.01664 0.00288 -0.00843
O8 -0.00060 0.00037 0.00336
O9 0.01142 0.01472 0.02165
O10 0.00096 0.00144 0.00240
O11 0.00270 0.00244 -0.00143
O12 -0.00025 0.00069 0.00180
O13 -0.00266 -0.00095 -0.00255
O14 0.00712 -0.00547 0.00837
O15 0.00191 -0.00726 -0.00775
O16 -0.00147 -0.00036 0.00319
O17 -0.00310 -0.02300 0.01509
O18 0.00016 -0.00048 0.00087
O19 0.00040 -0.00241 -0.00370
O20 -0.00040 -0.00048 0.00296
O21 0.00160 -0.00352 -0.00123
O22 -0.00548 -0.00237 0.00543
O23 0.00422 0.00235 -0.00152
O24 -0.00016 -0.00009 0.00364
O25 0.00314 -0.00037 -0.00006
O26 0.00089 0.00175 0.00179
O27 0.05298 -0.00739 -0.01516
O28 0.00005 0.00213 0.00447
O29 0.00259 -0.00080 -0.00206
O30 -0.00513 0.00779 0.01209
O31 0.02165 0.04112 -0.02328
O32 0.00158 -0.00065 0.00377
O33 0.00178 -0.00065 -0.00378
O34 0.00072 -0.00160 -0.00062
O35 -0.27962 -0.08735 -0.15219
O36 -0.00003 -0.00007 0.00278
Mg1 0.00044 0.00058 -0.00271
Mg2 -0.00067 -0.00057 -0.00268
Mg3 -0.00017 -0.00056 -0.00408
Mg4 0.00109 0.00028 -0.00259
Mg5 0.00468 0.00132 -0.00478
Mg6 0.00066 0.00166 -0.00493
Mg7 0.00613 -0.00782 0.01795
Mg8 -0.00231 -0.00095 -0.00803
Mg9 -0.00079 -0.00171 -0.00396
Ga1 -0.01223 -0.00092 -0.00137
Ga2 -0.00686 -0.00935 0.01097
Ga3 0.03066 -0.01003 0.04293
Ga4 -0.00917 -0.00229 -0.00724
Ga5 0.00752 -0.00942 0.00268
Ga6 0.00429 0.00773 0.01364

O35 moved by -0.00560 -0.00323 -0.01354; energy -62475.901302
B1 0.00306 0.00536 -0.00155
B2 -0.00518 0.01174 0.00294
B3 0.00705 -0.00398 0.00085
B4 -0.00022 0.00142 0.00161
B5 0.00568 -0.00009 0.00007
B6 -0.00078 -0.01333 -0.00339
B7 0.00124 0.00209 0.00102
B8 0.00099 -0.00096 0.00297
B9 -0.16233 -0.08068 -0.07339
B10 0.00477 0.00011 -0.00095
B11 -0.00921 -0.00025 0.00075
B12 -0.00118 -0.00031 0.00269
O1 0.01267 -0.00899 -0.01398
O2 0.00274 -0.00043 0.00070
O3 -0.00439 -0.00853 0.00284
O4 -0.00053 0.00094 -0.00266
O5 0.00037 -0.00630 0.00124
O6 -0.00342 -0.00027 -0.00129
O7 -0.01628 -0.00270 0.00813
O8 0.00055 -0.00046 -0.00317
O9 -0.01082 -0.01459 -0.02148
O10 -0.00102 -0.00150 -0.00240
O11 -0.00256 -0.00214 0.00165
O12 0.00030 -0.00059 -0.00160
O13 0.00257 0.00097 0.00239
O14 -0.00716 0.00533 -0.00855
O15 -0.00188 0.00750 0.00758
O16 0.00122 0.00044 -0.00309
O17 0.00314 0.02320 -0.01514
O18 -0.00022 0.00050 -0.00080
O19 -0.00043 0.00233 0.00383
O20 0.00048 0.00043 -0.00293
O21 -0.00130 0.00332 0.00088
O22 0.00562 0.00227 -0.00561
O23 -0.00428 -0.00260 0.00141
O24 0.00000 0.00021 -0.00356
O25 -0.00345 0.00002 -0.00036
O26 -0.00098 -0.00176 -0.00181
O27 -0.05308 0.00771 0.01566
O28 -0.00002 -0.00207 -0.00429
O29 -0.00278 0.00123 0.00201
O30 0.00528 -0.00777 -0.01239
O31 -0.02158 -0.04112 0.02363
O32 -0.00147 0.00054 -0.00387
O33 -0.00131 0.00057 0.00328
O34 -0.00082 0.00164 0.00060
O35 0.28029 0.09234 0.14481
O36 -0.00005 -0.00007 -0.00275
Mg1 -0.00048 -0.00051 0.00284
Mg2 0.00065 0.00049 0.00272
Mg3 -0.00012 0.00044 0.00408
Mg4 -0.00083 -0.00037 0.00279
Mg5 -0.00463 -0.00134 0.00505
Mg6 -0.00079 -0.00153 0.00496
Mg7 -0.00593 0.00803 -0.01813
Mg8 0.00246 0.00127 0.00814
Mg9 0.00071 0.00138 0.00418
Ga1 0.01208 0.00080 0.00121
Ga2 0.00681 0.00923 -0.01103
Ga3 -0.02605 0.00758 -0.04031
Ga4 0.00887 0.00240 0.00707
Ga5 -0.00753 0.00926 -0.00270
Ga6 -0.00443 -0.00783 -0.01348

O36 moved by 0.01500 0.00000 0.00000; energy -62475.899480
B1 -0.00014 -0.00147 -0.00131
B2 -0.00775 0.00025 0.00151
B3 -0.00807 0.00372 0.00120
B4 -0.00803 0.02141 -0.00041
B5 -0.00048 0.00022 -0.00009
B6 0.01467 0.00139 -0.00106
B7 -0.00045 -0.00226 0.00019
B8 -0.01490 -0.00839 -0.00049
B9 0.00075 0.00084 0.00091
B10 0.00015 -0.00306 0.00174
B11 0.00485 0.00549 -0.00597
B12 0.27365 -0.08460 0.00172
O1 0.00278 0.00009 -0.00427
O2 0.00163 -0.00110 0.00605
O3 0.00037 0.00108 0.00163
O4 0.00179 0.01437 -0.00051
O5 0.00434 0.00100 -0.00137
O6 0.00573 0.00132 0.00087
O7 0.00030 0.00092 0.00146
O8 0.10872 0.01189 0.00842
O9 0.00404 0.00054 0.00234
O10 0.00271 0.00147 -0.00216
O11 -0.00053 0.00023 0.00058
O12 0.00970 -0.00410 -0.00064
O13 0.00137 -0.00973 0.01467
O14 0.00618 -0.00570 -0.00839
O15 -0.00013 0.00025 0.00023
O16 0.02406 -0.06364 0.00239
O17 -0.00215 -0.00118 0.00013
O18 -0.00021 0.00027 0.00015
O19 0.00021 -0.00030 -0.00090
O20 0.00455 -0.01580 -0.00080
O21 -0.00502 0.00432 -0.00841
O22 -0.00167 0.00217 0.01151
O23 0.00065 -0.00026 0.00042
O24 0.00995 -0.00201 -0.00044
O25 0.00007 0.00131 0.00042
O26 -0.00037 0.00147 -0.00058
O27 -0.00026 0.00005 -0.00047
O28 0.05094 -0.01492 -0.00350
O29 -0.00592 0.00464 0.00421
O30 -0.00682 -0.00069 -0.00032
O31 -0.00053 -0.00109 0.00121
O32 0.02388 0.03154 -0.00180
O33 0.00007 -0.00097 -0.00197
O34 0.00118 -0.00391 0.00121
O35 -0.00064 -0.00048 0.00047
O36 -0.50386 0.12444 -0.01060
Mg1 -0.00387 -0.01153 -0.00723
Mg2 -0.00361 -0.01114 0.00814
Mg3 -0.01939 0.00153 -0.00338
Mg4 -0.00530 0.00820 -0.00474
Mg5 -0.00533 0.00815 0.00609
Mg6 0.01708 0.00170 0.00114
Mg7 0.00278 -0.00065 -0.00044
Mg8 0.00972 -0.00401 0.00494
Mg9 0.01098 0.00085 -0.00151
Ga1 -0.00381 -0.00055 -0.00183
Ga2 -0.00572 0.00139 -0.00345
Ga3 0.00022 -0.00120 -0.00236
Ga4 0.01085 -0.00687 -0.00656
Ga5 0.00116 0.00083 -0.00111
Ga6 0.00296 0.00228 0.00301

O36 moved by -0.01500 0.00000 0.00000; energy -62475.899616
B1 -0.00004 0.00139 0.00160
B2 0.00743 -0.00018 -0.00087
B3 0.00816 -0.00356 -0.00142
B4 0.00760 -0.02173 0.00011
B5 0.00045 -0.00022 0.00032
B6 -0.01463 -0.00144 0.00172
B7 0.00074 0.00240 -0.00030
B8 0.01478 0.00823 0.00036
B9 -0.00083 -0.00088 -0.00064
B10 -0.00018 0.00259 -0.00096
B11 -0.00451 -0.00566 0.00590
B12 -0.24460 0.07050 -0.00258
O1 -0.00278 0.00001 0.00408
O2 -0.00162 0.00126 -0.00616
O3 -0.00052 -0.00111 -0.00147
O4 -0.00186 -0.01436 0.00061
O5 -0.00410 -0.00082 0.00112
O6 -0.00575 -0.00134 -0.00065
O7 -0.00009 -0.00076 -0.00166
O8 -0.10520 -0.01152 -0.00808
O9 -0.00370 -0.00082 -0.00279
O10 -0.00275 -0.00156 0.00214
O11 0.00066 0.00007 -0.00032
O12 -0.00961 0.00431 0.00084
O13 -0.00138 0.00979 -0.01485
O14 -0.00598 0.00543 0.00834
O15 0.00025 -0.00002 -0.00036
O16 -0.02445 0.06275 -0.00226
O17 0.00225 0.00166 -0.00044
O18 0.00014 -0.00029 -0.00010
O19 -0.00028 0.00032 0.00104
O20 -0.00435 0.01579 0.00084
O21 0.00520 -0.00450 0.00815
O22 0.00154 -0.00226 -0.01177
O23 -0.00073 0.00002 -0.00052
O24 -0.01006 0.00206 0.00049
O25 -0.00034 -0.00163 -0.00080
O26 0.00029 -0.00148 0.00055
O27 0.00014 0.00006 0.00033
O28 -0.05227 0.01534 0.00374
O29 0.00571 -0.00399 -0.00409
O30 0.00678 0.00107 0.00004
O31 0.00054 0.00115 -0.00135
O32 -0.02390 -0.03212 0.00174
O33 0.00038 0.00092 0.00146
O34 -0.00125 0.00393 -0.00122
O35 0.00052 0.00054 -0.00028
O36 0.47671 -0.10790 0.01244
Mg1 0.00392 0.01145 0.00722
Mg2 0.00367 0.01090 -0.00796
Mg3 0.01899 -0.00154 0.00329
Mg4 0.00553 -0.00824 0.00490
Mg5 0.00531 -0.00810 -0.00576
Mg6 -0.01716 -0.00181 -0.00131
Mg7 -0.00276 0.00071 0.00023
Mg8 -0.01081 0.00381 -0.00364
Mg9 -0.01100 -0.00130 0.00168
Ga1 0.00374 0.00046 0.00172
Ga2 0.00561 -0.00147 0.00327
Ga3 -0.00013 0.00111 0.00192
Ga4 -0.01321 0.00604 0.00412
Ga5 -0.00120 -0.00103 0.00122
Ga6 -0.00295 -0.00244 -0.00300

O36 moved by 0.00750 0.01299 0.00000; energy -62475.901451
B1 -0.00073 0.00019 -0.00112
B2 -0.00303 0.00205 0.00110
B3 0.00027 -0.00150 0.00020
B4 0.00189 0.00821 -0.00002
B5 -0.00043 -0.00097 0.00022
B6 0.00684 -0.00324 0.00353
B7 -0.00219 -0.00276 0.00059
B8 -0.01261 -0.01607 -0.00041
B9 0.00093 0.00037 0.00043
B10 -0.00096 -0.00787 0.00013
B11 0.00401 0.01318 -0.00199
B12 0.05508 0.07402 0.00673
O1 0.00011 -0.00147 -0.00075
O2 0.00015 -0.00317 0.00068
O3 0.00025 0.00020 0.00069
O4 0.00650 0.02232 -0.00036
O5 0.00177 -0.00012 -0.00104
O6 0.00164 0.00037 0.00094
O7 0.00080 -0.00013 0.00176
O8 0.06778 -0.01260 0.00451
O9 0.00264 -0.00063 0.00153
O10 0.00192 0.00068 -0.00186
O11 -0.00022 -0.00042 0.00017
O12 0.00259 0.00077 -0.00029
O13 -0.00275 -0.00281 0.00059
O14 -0.00227 -0.00080 0.00048
O15 -0.00032 0.00078 -0.00089
O16 -0.04292 0.01987 -0.00354
O17 -0.00080 0.00182 -0.00048
O18 0.00079 0.00270 0.00107
O19 0.00028 0.00018 -0.00042
O20 -0.00619 0.00357 -0.00021
O21 0.00022 0.00152 -0.01096
O22 0.00398 -0.00315 0.01419
O23 0.00045 0.00035 0.00040
O24 0.00304 0.00159 -0.00020
O25 0.00192 0.00255 0.00042
O26 0.00111 0.00202 -0.00075
O27 -0.00076 0.00017 0.00088
O28 0.01422 -0.00943 -0.00153
O29 -0.00342 0.00774 0.01265
O30 -0.00507 -0.00039 -0.00897
O31 -0.00018 0.00009 -0.00024
O32 0.03746 0.03797 -0.00076
O33 -0.00132 0.00275 0.00009
O34 -0.00054 0.00171 -0.00032
O35 -0.00059 -0.00050 0.00045
O36 -0.14242 -0.19058 -0.03970
Mg1 -0.00477 -0.00670 -0.00434
Mg2 -0.00482 -0.00664 0.00530
Mg3 -0.00756 0.00396 -0.00175
Mg4 0.00218 -0.00189 0.00273
Mg5 0.00227 -0.00171 -0.00165
Mg6 0.00707 0.04033 0.01838
Mg7 0.00141 -0.00082 -0.00234
Mg8 0.00670 0.01268 -0.00080
Mg9 0.00179 -0.01066 0.00507
Ga1 -0.00155 0.00054 -0.00126
Ga2 -0.00048 -0.00162 -0.00092
Ga3 -0.00136 -0.00133 -0.00160
Ga4 0.00729 0.01868 0.00406
Ga5 0.00018 -0.00175 0.00150
Ga6 0.00276 0.00578 -0.00008

O36 moved by -0.00750 -0.01299 0.00000; energy -62475.901454
B1 0.00055 -0.00027 0.00140
B2 0.00280 -0.00204 -0.00052
B3 -0.00006 0.00165 -0.00040
B4 -0.00216 -0.00845 -0.00029
B5 0.00038 0.00097 0.00002
B6 -0.00682 0.00313 -0.00276
B7 0.00247 0.00287 -0.00073
B8 0.01272 0.01582 0.00030
B9 -0.00100 -0.00042 -0.00017
B10 0.00088 0.00751 0.00059
B11 -0.00385 -0.01324 0.00207
B12 -0.05662 -0.07293 -0.00706
O1 -0.00012 0.00158 0.00064
O2 -0.00008 0.00331 -0.00092
O3 -0.00041 -0.00023 -0.00052
O4 -0.00640 -0.02209 0.00049
O5 -0.00159 0.00028 0.00087
O6 -0.00173 -0.00043 -0.00082
O7 -0.00058 0.00028 -0.00198
O8 -0.06691 0.01204 -0.00438
O9 -0.00238 0.00038 -0.00200
O10 -0.00199 -0.00073 0.00185
O11 0.00036 0.00072 0.00006
O12 -0.00253 -0.00067 0.00048
O13 0.00266 0.00285 -0.00075
O14 0.00236 0.00056 -0.00050
O15 0.00045 -0.00056 0.00077
O16 0.04292 -0.01948 0.00371
O17 0.00090 -0.00132 0.00016
O18 -0.00086 -0.00268 -0.00100
O19 -0.00034 -0.00017 0.00056
O20 0.00625 -0.00358 0.00024
O21 0.00011 -0.00175 0.01055
O22 -0.00386 0.00296 -0.01426
O23 -0.00053 -0.00060 -0.00049
O24 -0.00336 -0.00144 0.00025
O25 -0.00218 -0.00290 -0.00081
O26 -0.00117 -0.00204 0.00074
O27 0.00064 -0.00006 -0.00101
O28 -0.01448 0.00958 0.00171
O29 0.00332 -0.00730 -0.01280
O30 0.00516 0.00065 0.00890
O31 0.00019 -0.00002 0.00011
O32 -0.03843 -0.03922 0.00067
O33 0.00180 -0.00281 -0.00054
O34 0.00046 -0.00166 0.00026
O35 0.00046 0.00056 -0.00024
O36 0.14652 0.18795 0.03846
Mg1 0.00469 0.00684 0.00447
Mg2 0.00477 0.00663 -0.00526
Mg3 0.00738 -0.00413 0.00179
Mg4 -0.00180 0.00174 -0.00246
Mg5 -0.00214 0.00164 0.00186
Mg6 -0.00767 -0.03722 -0.01637
Mg7 -0.00139 0.00088 0.00209
Mg8 -0.00721 -0.01246 0.00154
Mg9 -0.00205 0.01036 -0.00486
Ga1 0.00150 -0.00064 0.00120
Ga2 0.00044 0.00154 0.00073
Ga3 0.00145 0.00122 0.00117
Ga4 -0.00876 -0.01865 -0.00555
Ga5 -0.00024 0.00158 -0.00138
Ga6 -0.00283 -0.00591 0.00005

O36 moved by 0.00560 0.00323 0.01354; energy -62475.901657
B1 -0.00179 -0.00180 -0.00343
B2 -0.00311 0.00113 0.00090
B3 0.00470 -0.00162 0.00021
B4 -0.00077 0.00873 0.00207
B5 -0.00038 0.00072 -0.00173
B6 0.00608 0.00863 -0.00063
B7 -0.00123 -0.00169 -0.00010
B8 -0.00884 -0.00759 -0.00075
B9 0.00216 0.00099 -0.00142
B10 -0.00152 -0.01477 0.00234
B11 -0.00751 0.01278 -0.00510
B12 0.07534 0.00706 0.07981
O1 -0.00061 -0.00002 -0.00166
O2 0.00539 -0.00347 0.00111
O3 0.00106 0.00172 0.00378
O4 0.00280 0.01124 -0.00353
O5 0.00227 0.00056 -0.00108
O6 0.00040 -0.00015 0.00043
O7 0.00125 0.00084 0.00442
O8 0.04927 -0.00063 -0.01884
O9 0.00317 0.00037 0.00121
O10 0.00026 0.00008 -0.00034
O11 0.00070 -0.00041 0.00378
O12 0.00346 -0.00118 -0.00148
O13 0.00694 -0.01168 0.01580
O14 -0.00796 0.00338 0.00358
O15 0.00134 -0.00036 0.00396
O16 -0.00345 -0.01207 -0.02324
O17 -0.00123 -0.00450 -0.00011
O18 0.00045 0.00282 0.00080
O19 -0.00093 -0.00001 0.00253
O20 -0.00127 -0.00320 -0.00408
O21 -0.00619 -0.00462 0.00698
O22 0.01244 0.00263 0.02403
O23 0.00072 -0.00052 0.00219
O24 0.00408 -0.00021 -0.00142
O25 0.00276 0.00330 0.00022
O26 -0.00037 0.00051 -0.00032
O27 -0.00135 0.00093 0.00300
O28 0.01681 -0.00746 -0.00983
O29 -0.00412 0.02061 0.02007
O30 -0.00035 -0.01207 0.01300
O31 -0.00176 -0.00141 0.00394
O32 0.01706 0.01998 -0.00940
O33 -0.00197 0.00333 -0.00061
O34 -0.00068 -0.00019 0.00024
O35 -0.00101 -0.00096 0.00351
O36 -0.16546 -0.05341 -0.14932
Mg1 -0.00632 -0.00692 0.00012
Mg2 0.00077 -0.00421 0.00745
Mg3 -0.00785 0.00142 0.00039
Mg4 -0.00094 0.00142 0.00177
Mg5 -0.00075 0.00235 0.00487
Mg6 0.00578 0.02530 0.02793
Mg7 0.00221 -0.00309 -0.00693
Mg8 0.01019 0.00472 0.01108
Mg9 0.00349 0.00228 0.00537
Ga1 -0.00250 -0.00026 -0.00624
Ga2 -0.00621 0.00069 -0.00795
Ga3 -0.00092 0.00014 -0.00650
Ga4 -0.00244 0.00390 0.02040
Ga5 0.00184 0.00515 -0.00858
Ga6 0.00666 0.00080 -0.00876

O36 moved by -0.00560 -0.00323 -0.01354; energy -62475.901628
B1 0.00161 0.00172 0.00372
B2 0.00286 -0.00110 -0.00035
B3 -0.00448 0.00178 -0.00038
B4 0.00048 -0.00890 -0.00240
B5 0.00032 -0.00071 0.00198
B6 -0.00615 -0.00883 0.00133
B7 0.00151 0.00179 0.00002
B8 0.00879 0.00741 0.00063
B9 -0.00223 -0.00105 0.00167
B10 0.00150 0.01460 -0.00168
B11 0.00761 -0.01271 0.00513
B12 -0.07597 -0.00690 -0.08142
O1 0.00063 0.00012 0.00158
O2 -0.00527 0.00359 -0.00140
O3 -0.00123 -0.00175 -0.00361
O4 -0.00280 -0.01123 0.00360
O5 -0.00210 -0.00042 0.00094
O6 -0.00049 0.00009 -0.00035
O7 -0.00103 -0.00070 -0.00464
O8 -0.04932 0.00057 0.01840
O9 -0.00287 -0.00061 -0.00161
O10 -0.00032 -0.00013 0.00028
O11 -0.00056 0.00072 -0.00357
O12 -0.00340 0.00126 0.00167
O13 -0.00722 0.01201 -0.01631
O14 0.00801 -0.00362 -0.00363
O15 -0.00119 0.00057 -0.00408
O16 0.00267 0.01264 0.02333
O17 0.00134 0.00506 -0.00017
O18 -0.00053 -0.00278 -0.00078
O19 0.00088 0.00002 -0.00239
O20 0.00138 0.00317 0.00412
O21 0.00659 0.00452 -0.00736
O22 -0.01198 -0.00257 -0.02353
O23 -0.00079 0.00028 -0.00230
O24 -0.00431 0.00034 0.00147
O25 -0.00308 -0.00370 -0.00056
O26 0.00028 -0.00053 0.00025
O27 0.00124 -0.00083 -0.00316
O28 -0.01689 0.00758 0.01011
O29 0.00406 -0.02066 -0.02068
O30 0.00037 0.01207 -0.01290
O31 0.00176 0.00149 -0.00410
O32 -0.01699 -0.02025 0.00953
O33 0.00247 -0.00344 0.00018
O34 0.00061 0.00021 -0.00033
O35 0.00088 0.00102 -0.00328
O36 0.17106 0.05250 0.15373
Mg1 0.00624 0.00702 0.00013
Mg2 -0.00076 0.00418 -0.00753
Mg3 0.00762 -0.00156 -0.00029
Mg4 0.00126 -0.00156 -0.00143
Mg5 0.00081 -0.00242 -0.00474
Mg6 -0.00623 -0.02298 -0.02703
Mg7 -0.00215 0.00311 0.00669
Mg8 -0.01035 -0.00448 -0.01080
Mg9 -0.00365 -0.00270 -0.00506
Ga1 0.00243 0.00017 0.00624
Ga2 0.00625 -0.00077 0.00779
Ga3 0.00103 -0.00026 0.00603
Ga4 -0.00147 -0.00526 -0.02429
Ga5 -0.00188 -0.00527 0.00871
Ga6 -0.00681 -0.00098 0.00880

Mg1 moved by 0.01500 0.00000 0.00000; energy -62475.901655
B1 -0.00659 0.00012 0.00016
B2 -0.00064 -0.00235 0.00024
B3 0.03577 0.00322 0.00834
B4 0.02880 -0.00533 -0.00736
B5 0.00080 0.00092 0.00005
B6 0.00220 0.00124 0.00173
B7 -0.00766 -0.01866 -0.00650
B8 0.00186 -0.02245 0.00194
B9 0.00450 -0.00135 0.00005
B10 -0.00228 0.00158 -0.00071
B11 -0.00299 0.03171 -0.00370
B12 0.00066 0.01005 0.00586
O1 0.00004 0.00037 -0.00109
O2 0.01081 -0.00399 0.00038
O3 0.00204 0.00064 0.00319
O4 0.01544 0.00751 -0.00027
O5 0.00034 0.00213 0.00213
O6 0.03698 -0.01348 0.01444
O7 0.00418 0.00034 -0.00068
O8 0.01583 -0.00015 -0.00036
O9 0.00010 0.00108 0.00005
O10 0.00003 0.00898 0.00065
O11 0.00222 -0.00046 -0.00333
O12 0.00969 0.00361 -0.00015
O13 -0.00153 -0.00038 0.00060
O14 -0.01663 0.00208 0.00046
O15 0.00016 -0.00122 -0.00076
O16 -0.00097 -0.00551 0.00030
O17 -0.00106 -0.00023 -0.00157
O18 -0.00495 0.01018 0.00460
O19 -0.00127 -0.00049 -0.00040
O20 -0.01301 -0.00353 -0.00061
O21 -0.00020 -0.00107 -0.00220
O22 0.04315 0.00964 -0.01708
O23 0.00006 0.00032 0.00122
O24 -0.00508 0.00611 0.00010
O25 0.00228 -0.00009 -0.00065
O26 0.01690 -0.00094 0.00001
O27 -0.00387 0.00157 -0.00338
O28 -0.00797 0.00896 0.00423
O29 0.00061 -0.00060 -0.00124
O30 -0.00380 -0.01064 0.00064
O31 -0.00109 0.00057 0.00079
O32 0.00463 0.00655 0.00000
O33 0.00039 -0.00106 0.00190
O34 -0.00782 -0.01048 -0.00506
O35 -0.00282 -0.00093 0.00199
O36 -0.00397 -0.00325 -0.00455
Mg1 -0.20916 -0.00391 0.00104
Mg2 -0.01335 0.00014 0.00005
Mg3 0.00097 -0.02999 -0.00822
Mg4 0.00770 0.00287 0.00026
Mg5 0.00304 0.00196 0.00025
Mg6 0.05375 0.00036 0.01244
Mg7 0.00971 -0.00097 -0.00859
Mg8 0.00738 -0.00243 0.00001
Mg9 0.00078 0.02951 -0.00404
Ga1 -0.00510 -0.01409 0.00875
Ga2 0.00078 -0.00127 -0.00269
Ga3 -0.00131 -0.00032 0.00006
Ga4 0.00456 -0.00306 0.00016
Ga5 -0.00480 0.00932 0.00306
Ga6 0.00078 0.00106 0.00298

Mg1 moved by -0.01500 0.00000 0.00000; energy -62475.901656
B1 0.00640 -0.00020 0.00006
B2 0.00036 0.00236 0.00034
B3 -0.03522 -0.00328 -0.00824
B4 -0.02898 0.00530 0.00681
B5 -0.00086 -0.00089 0.00021
B6 -0.00214 -0.00137 -0.00099
B7 0.00834 0.01888 0.00643
B8 -0.00192 0.02217 -0.00213
B9 -0.00456 0.00128 0.00021
B10 0.00223 -0.00192 0.00144
B11 0.00309 -0.03176 0.00375
B12 -0.00005 -0.00969 -0.00613
O1 -0.00002 -0.00025 0.00094
O2 -0.01071 0.00410 -0.00054
O3 -0.00223 -0.00066 -0.00302
O4 -0.01608 -0.00680 -0.00046
O5 -0.00014 -0.00197 -0.00230
O6 -0.03416 0.01176 -0.01225
O7 -0.00397 -0.00019 0.00047
O8 -0.01596 0.00013 0.00061
O9 0.00018 -0.00135 -0.00050
O10 -0.00015 -0.00901 -0.00070
O11 -0.00206 0.00075 0.00356
O12 -0.00817 -0.00315 -0.00096
O13 0.00143 0.00039 -0.00071
O14 0.01676 -0.00227 -0.00055
O15 -0.00001 0.00141 0.00063
O16 0.00067 0.00551 -0.00018
O17 0.00116 0.00074 0.00125
O18 0.00490 -0.01041 -0.00466
O19 0.00122 0.00051 0.00051
O20 0.01315 0.00346 0.00071
O21 0.00048 0.00089 0.00186
O22 -0.04569 -0.01204 0.01893
O23 -0.00013 -0.00058 -0.00134
O24 0.00489 -0.00597 0.00000
O25 -0.00255 -0.00026 0.00029
O26 -0.01702 0.00061 -0.00022
O27 0.00375 -0.00145 0.00325
O28 0.00798 -0.00890 -0.00403
O29 -0.00081 0.00105 0.00122
O30 0.00385 0.01080 -0.00072
O31 0.00109 -0.00048 -0.00089
O32 -0.00452 -0.00661 -0.00016
O33 0.00008 0.00098 -0.00237
O34 0.00762 0.01039 0.00491
O35 0.00269 0.00100 -0.00177
O36 0.00382 0.00317 0.00462
Mg1 0.20914 0.00757 -0.00245
Mg2 0.01330 -0.00023 0.00019
Mg3 -0.00144 0.02965 0.00822
Mg4 -0.00744 -0.00288 -0.00011
Mg5 -0.00301 -0.00196 0.00001
Mg6 -0.05514 -0.00024 -0.01279
Mg7 -0.00969 0.00096 0.00846
Mg8 -0.00723 0.00268 0.00008
Mg9 -0.00106 -0.02966 0.00420
Ga1 0.00500 0.01400 -0.00879
Ga2 -0.00081 0.00120 0.00250
Ga3 0.00139 0.00021 -0.00051
Ga4 -0.00475 0.00315 -0.00034
Ga5 0.00461 -0.00942 -0.00294
Ga6 -0.00085 -0.00120 -0.00296

Mg1 moved by 0.00750 0.01299 0.00000; energy -62475.901667
B1 -0.00346 -0.00636 0.00004
B2 -0.00293 -0.00110 0.00156
B3 0.01175 -0.01488 0.00619
B4 0.02002 -0.00964 -0.00204
B5 -0.00004 0.00113 0.00011
B6 0.00185 -0.00173 0.00055
B7 -0.02682 0.01179 0.00201
B8 -0.00812 0.00531 -0.00550
B9 0.00292 0.00359 0.00001
B10 -0.00010 0.00232 -0.00089
B11 0.01527 0.03703 -0.00962
B12 0.01945 0.02299 0.00750
O1 0.00106 -0.00035 -0.00246
O2 0.00632 -0.01241 0.00491
O3 0.00109 0.00285 -0.00028
O4 0.00757 0.01394 -0.00043
O5 0.00138 0.00231 0.00018
O6 0.00950 0.01414 0.00016
O7 0.00184 0.00208 0.00344
O8 0.00095 0.00744 -0.00247
O9 0.00120 0.00004 0.00081
O10 0.00686 -0.00769 -0.00032
O11 0.00016 0.00306 -0.00375
O12 0.00131 0.01709 0.00026
O13 -0.00119 0.00066 -0.00061
O14 -0.00639 0.00426 -0.00001
O15 -0.00045 -0.00139 0.00029
O16 -0.00371 -0.01311 0.00070
O17 -0.00019 0.00049 0.00070
O18 0.00809 0.00594 0.00093
O19 -0.00057 0.00018 -0.00100
O20 -0.00771 -0.00142 -0.00020
O21 -0.00156 0.00117 -0.00259
O22 0.03620 0.02372 -0.01838
O23 0.00110 -0.00091 0.00091
O24 0.00429 -0.00354 -0.00031
O25 0.00047 -0.00094 0.00166
O26 0.01032 0.03436 0.01203
O27 -0.00077 -0.00070 -0.00079
O28 -0.00337 0.00732 0.00003
O29 -0.00041 -0.00120 -0.00084
O30 -0.01128 -0.01549 0.00112
O31 -0.00024 -0.00363 -0.00274
O32 0.00090 -0.00493 0.00423
O33 0.00019 -0.00120 0.00100
O34 -0.00992 -0.00016 -0.00504
O35 -0.00269 -0.00199 0.00245
O36 -0.01192 -0.00270 -0.00458
Mg1 -0.10779 -0.17740 0.00699
Mg2 -0.00681 -0.01149 0.00008
Mg3 -0.02526 0.01511 0.00425
Mg4 0.00126 0.00783 0.00000
Mg5 -0.00019 0.00363 0.00023
Mg6 0.02748 -0.01445 0.00850
Mg7 0.00575 -0.00656 -0.00583
Mg8 0.00616 0.00510 0.00009
Mg9 0.02639 0.04572 -0.01253
Ga1 -0.01048 0.00037 -0.00375
Ga2 -0.00083 -0.00110 0.00015
Ga3 -0.00027 0.00123 -0.00282
Ga4 0.00508 0.00247 0.00016
Ga5 0.00962 0.01196 0.01240
Ga6 0.00170 -0.00017 0.00307

Mg1 moved by -0.00750 -0.01299 0.00000; energy -62475.901661
B1 0.00327 0.00628 0.00018
B2 0.00265 0.00113 -0.00099
B3 -0.01165 0.01467 -0.00635
B4 -0.02035 0.00955 0.00169
B5 0.00001 -0.00114 0.00015
B6 -0.00180 0.00160 0.00020
B7 0.02707 -0.01168 -0.00207
B8 0.00797 -0.00572 0.00534
B9 -0.00300 -0.00364 0.00025
B10 0.00005 -0.00268 0.00161
B11 -0.01553 -0.03729 0.00991
B12 -0.01905 -0.02281 -0.00799
O1 -0.00105 0.00047 0.00233
O2 -0.00625 0.01269 -0.00521
O3 -0.00125 -0.00286 0.00045
O4 -0.00745 -0.01386 0.00062
O5 -0.00119 -0.00215 -0.00034
O6 -0.00989 -0.01401 -0.00023
O7 -0.00165 -0.00195 -0.00365
O8 -0.00137 -0.00887 0.00146
O9 -0.00093 -0.00031 -0.00126
O10 -0.00695 0.00763 0.00025
O11 -0.00001 -0.00274 0.00398
O12 -0.00038 -0.01675 -0.00088
O13 0.00109 -0.00065 0.00048
O14 0.00655 -0.00447 -0.00004
O15 0.00059 0.00160 -0.00044
O16 0.00341 0.01315 -0.00054
O17 0.00029 0.00002 -0.00102
O18 -0.00819 -0.00588 -0.00084
O19 0.00051 -0.00015 0.00113
O20 0.00783 0.00137 0.00027
O21 0.00185 -0.00136 0.00226
O22 -0.03963 -0.02601 0.02060
O23 -0.00119 0.00067 -0.00102
O24 -0.00450 0.00373 0.00038
O25 -0.00074 0.00059 -0.00204
O26 -0.01076 -0.03148 -0.01033
O27 0.00067 0.00081 0.00068
O28 0.00344 -0.00730 0.00009
O29 0.00021 0.00165 0.00083
O30 0.01135 0.01562 -0.00123
O31 0.00025 0.00371 0.00262
O32 -0.00070 0.00485 -0.00431
O33 0.00028 0.00113 -0.00148
O34 0.00965 0.00025 0.00488
O35 0.00258 0.00205 -0.00224
O36 0.01187 0.00257 0.00466
Mg1 0.11125 0.17658 -0.00861
Mg2 0.00678 0.01145 0.00015
Mg3 0.02523 -0.01514 -0.00429
Mg4 -0.00092 -0.00797 0.00016
Mg5 0.00023 -0.00367 0.00003
Mg6 -0.02769 0.01485 -0.00848
Mg7 -0.00571 0.00661 0.00558
Mg8 -0.00608 -0.00476 0.00001
Mg9 -0.02587 -0.04501 0.01236
Ga1 0.01051 -0.00035 0.00371
Ga2 0.00079 0.00102 -0.00033
Ga3 0.00036 -0.00133 0.00238
Ga4 -0.00531 -0.00233 -0.00034
Ga5 -0.00972 -0.01204 -0.01215
Ga6 -0.00177 0.00003 -0.00307

Mg1 moved by 0.00560 0.00323 0.01354; energy -62475.902090
B1 -0.00267 -0.00123 0.01191
B2 -0.00232 0.00067 0.00358
B3 0.02697 0.00305 0.00056
B4 -0.00685 0.00397 -0.00230
B5 0.00008 0.00006 0.00217
B6 0.00316 0.00025 0.00369
B7 -0.02120 0.00776 -0.00390
B8 0.00137 -0.02491 -0.00102
B9 0.00241 0.00084 0.00176
B10 -0.00131 -0.00098 0.00267
B11 0.00068 0.00112 -0.00491
B12 0.02173 0.02086 0.00266
O1 -0.00005 -0.00054 -0.00468
O2 0.00276 0.00188 0.00618
O3 0.00276 -0.00190 -0.00555
O4 0.00812 0.00965 0.01582
O5 0.00266 0.00011 -0.00495
O6 0.02690 -0.00982 0.02703
O7 0.00272 0.00346 -0.00536
O8 -0.00159 -0.00022 0.01379
O9 0.00085 -0.00064 -0.00322
O10 0.00354 -0.00218 0.00227
O11 -0.00244 0.00027 -0.00752
O12 0.00525 0.00085 0.01598
O13 -0.00180 0.00009 -0.00342
O14 -0.01003 0.00120 0.00312
O15 -0.00059 -0.00097 -0.00273
O16 -0.00400 -0.01135 0.00362
O17 -0.00066 0.00075 -0.00408
O18 0.00690 0.00235 0.00740
O19 -0.00020 0.00013 -0.00288
O20 0.00211 -0.00024 0.00293
O21 -0.00239 -0.00132 -0.00673
O22 0.00213 -0.00070 0.01670
O23 0.00019 0.00057 -0.00205
O24 -0.00471 0.00632 0.00320
O25 0.00051 0.00198 -0.00528
O26 0.00775 0.02419 0.02525
O27 -0.00275 0.00014 -0.00431
O28 0.00143 -0.00138 0.00346
O29 0.00051 0.00045 -0.00386
O30 -0.00232 -0.00329 0.00230
O31 0.00037 -0.00213 -0.00375
O32 0.00408 0.00683 0.00363
O33 0.00092 -0.00059 -0.00313
O34 -0.00898 -0.00646 0.00271
O35 -0.00131 -0.00014 -0.00178
O36 -0.01046 -0.00233 0.00061
Mg1 -0.07804 -0.03835 -0.12583
Mg2 -0.00518 -0.00290 0.03432
Mg3 -0.01365 0.00518 -0.01792
Mg4 0.00229 0.00258 -0.00970
Mg5 0.00078 0.00139 0.00414
Mg6 0.03150 -0.00115 -0.01223
Mg7 -0.00309 -0.00124 0.00203
Mg8 0.00316 0.00070 -0.00944
Mg9 0.00263 0.00734 -0.02098
Ga1 -0.00029 -0.01278 0.00993
Ga2 -0.00163 0.00140 0.00895
Ga3 -0.00152 -0.00204 0.00874
Ga4 0.00221 -0.00013 0.00675
Ga5 0.00750 0.01286 0.01254
Ga6 0.00318 0.00063 0.01108

Mg1 moved by -0.00560 -0.00323 -0.01354; energy -62475.902080
B1 0.00242 0.00111 -0.01144
B2 0.00204 -0.00067 -0.00301
B3 -0.02659 -0.00313 -0.00078
B4 0.00641 -0.00406 0.00202
B5 -0.00012 -0.00004 -0.00195
B6 -0.00314 -0.00036 -0.00294
B7 0.02154 -0.00769 0.00375
B8 -0.00146 0.02471 0.00086
B9 -0.00248 -0.00089 -0.00152
B10 0.00130 0.00062 -0.00194
B11 -0.00048 -0.00099 0.00486
B12 -0.02134 -0.02074 -0.00301
O1 0.00007 0.00066 0.00455
O2 -0.00263 -0.00181 -0.00635
O3 -0.00288 0.00185 0.00569
O4 -0.00924 -0.00852 -0.01721
O5 -0.00248 0.00004 0.00478
O6 -0.02479 0.00853 -0.02574
O7 -0.00249 -0.00325 0.00513
O8 0.00109 -0.00172 -0.01549
O9 -0.00058 0.00037 0.00275
O10 -0.00361 0.00214 -0.00232
O11 0.00254 0.00002 0.00769
O12 -0.00505 -0.00077 -0.01596
O13 0.00172 -0.00007 0.00327
O14 0.01012 -0.00141 -0.00318
O15 0.00073 0.00117 0.00263
O16 0.00375 0.01147 -0.00350
O17 0.00076 -0.00025 0.00377
O18 -0.00700 -0.00230 -0.00733
O19 0.00013 -0.00012 0.00304
O20 -0.00197 0.00020 -0.00289
O21 0.00269 0.00113 0.00642
O22 -0.00163 0.00081 -0.01719
O23 -0.00026 -0.00083 0.00198
O24 0.00455 -0.00621 -0.00314
O25 -0.00080 -0.00234 0.00492
O26 -0.00810 -0.02210 -0.02438
O27 0.00263 -0.00002 0.00420
O28 -0.00135 0.00137 -0.00334
O29 -0.00071 0.00001 0.00382
O30 0.00233 0.00342 -0.00235
O31 -0.00037 0.00219 0.00365
O32 -0.00398 -0.00694 -0.00379
O33 -0.00046 0.00053 0.00264
O34 0.00878 0.00645 -0.00272
O35 0.00120 0.00021 0.00201
O36 0.01044 0.00223 -0.00058
Mg1 0.07739 0.03813 0.12811
Mg2 0.00530 0.00290 -0.03493
Mg3 0.01327 -0.00507 0.01813
Mg4 -0.00198 -0.00266 0.00993
Mg5 -0.00076 -0.00143 -0.00385
Mg6 -0.03187 0.00138 0.01253
Mg7 0.00312 0.00125 -0.00235
Mg8 -0.00304 -0.00040 0.00956
Mg9 -0.00289 -0.00792 0.02118
Ga1 0.00027 0.01262 -0.01008
Ga2 0.00158 -0.00142 -0.00912
Ga3 0.00157 0.00192 -0.00919
Ga4 -0.00245 0.00025 -0.00686
Ga5 -0.00753 -0.01276 -0.01243
Ga6 -0.00319 -0.00082 -0.01106

Mg2 moved by 0.01500 0.00000 0.00000; energy -62475.902007
B1 0.00440 0.00094 0.00012
B2 -0.00279 -0.03050 -0.00220
B3 0.00214 -0.00052 0.00310
B4 0.03244 -0.00456 0.00814
B5 -0.00681 -0.00068 0.00033
B6 0.03778 -0.00362 0.00860
B7 -0.00079 -0.00201 -0.00290
B8 0.00156 -0.02486 -0.00163
B9 0.00179 -0.00080 0.00013
B10 -0.00623 0.01741 -0.00565
B11 -0.00021 0.00137 -0.00019
B12 -0.00009 0.01259 -0.00699
O1 0.00941 0.00514 -0.00049
O2 0.00085 -0.00023 0.00101
O3 -0.00394 0.00167 0.00301
O4 0.01501 0.00446 -0.00168
O5 0.03553 -0.01231 -0.01836
O6 0.00051 0.00198 -0.00327
O7 -0.00052 -0.00042 0.00072
O8 0.01478 0.00023 0.00177
O9 -0.00419 0.00840 -0.00008
O10 -0.00016 0.00153 0.00059
O11 -0.00383 -0.00139 -0.00386
O12 0.01135 0.00255 0.00009
O13 -0.01602 -0.00281 -0.00022
O14 -0.00186 0.00012 -0.00075
O15 0.00238 0.00065 -0.00292
O16 -0.00075 -0.00517 -0.00022
O17 -0.00748 0.00973 -0.00410
O18 -0.00121 0.00080 0.00291
O19 0.00439 0.00005 -0.00112
O20 -0.01263 -0.00365 -0.00012
O21 0.03603 0.01132 0.01634
O22 0.00021 -0.00140 0.00184
O23 0.00257 -0.00107 0.00364
O24 -0.00531 0.00618 0.00049
O25 0.01559 0.00117 0.00023
O26 0.00275 0.00009 0.00136
O27 -0.00064 -0.00040 0.00054
O28 -0.00815 0.00855 -0.00153
O29 -0.00035 -0.00691 -0.00003
O30 -0.00008 -0.00079 0.00012
O31 -0.00193 0.00038 0.00004
O32 0.00454 0.00646 -0.00155
O33 -0.00258 -0.00736 0.00427
O34 -0.00090 -0.00165 -0.00395
O35 -0.00068 0.00127 -0.00066
O36 -0.00371 -0.00347 0.00317
Mg1 -0.01335 -0.00013 -0.00029
Mg2 -0.16225 0.00194 0.00098
Mg3 -0.00299 -0.00672 0.00342
Mg4 0.00299 0.00189 0.00015
Mg5 0.00730 0.00014 0.00014
Mg6 0.00989 0.00101 -0.00768
Mg7 0.00013 -0.00018 -0.00163
Mg8 0.00279 -0.00152 0.00002
Mg9 -0.00292 0.00819 0.00467
Ga1 -0.00046 -0.00033 -0.00081
Ga2 0.01755 0.00219 -0.01449
Ga3 -0.00544 -0.01065 0.00446
Ga4 0.01021 -0.00047 -0.00008
Ga5 -0.00010 0.00029 0.00282
Ga6 -0.00547 0.01587 0.01014

Mg2 moved by -0.01500 0.00000 0.00000; energy -62475.902005
B1 -0.00458 -0.00104 0.00016
B2 0.00250 0.03051 0.00270
B3 -0.00196 0.00070 -0.00329
B4 -0.03251 0.00453 -0.00811
B5 0.00676 0.00069 -0.00002
B6 -0.03807 0.00324 -0.00819
B7 0.00106 0.00210 0.00278
B8 -0.00158 0.02462 0.00155
B9 -0.00186 0.00077 0.00011
B10 0.00581 -0.01768 0.00633
B11 0.00038 -0.00144 0.00018
B12 0.00073 -0.01226 0.00679
O1 -0.00938 -0.00505 0.00033
O2 -0.00075 0.00037 -0.00119
O3 0.00379 -0.00169 -0.00285
O4 -0.01562 -0.00376 0.00266
O5 -0.03334 0.01072 0.01624
O6 -0.00057 -0.00203 0.00338
O7 0.00073 0.00059 -0.00095
O8 -0.01488 -0.00025 -0.00168
O9 0.00446 -0.00868 -0.00034
O10 0.00011 -0.00158 -0.00064
O11 0.00395 0.00170 0.00408
O12 -0.00995 -0.00211 0.00135
O13 0.01589 0.00287 0.00013
O14 0.00195 -0.00038 0.00069
O15 -0.00227 -0.00044 0.00281
O16 0.00045 0.00518 0.00031
O17 0.00766 -0.00929 0.00390
O18 0.00113 -0.00078 -0.00285
O19 -0.00445 -0.00004 0.00127
O20 0.01275 0.00358 0.00009
O21 -0.03863 -0.01308 -0.01906
O22 -0.00014 0.00128 -0.00200
O23 -0.00261 0.00082 -0.00373
O24 0.00513 -0.00605 -0.00047
O25 -0.01589 -0.00185 -0.00040
O26 -0.00283 -0.00010 -0.00141
O27 0.00053 0.00050 -0.00067
O28 0.00816 -0.00849 0.00163
O29 0.00021 0.00740 0.00001
O30 0.00010 0.00100 -0.00018
O31 0.00193 -0.00031 -0.00013
O32 -0.00443 -0.00651 0.00145
O33 0.00307 0.00714 -0.00464
O34 0.00082 0.00167 0.00391
O35 0.00056 -0.00123 0.00089
O36 0.00358 0.00340 -0.00318
Mg1 0.01329 0.00018 0.00023
Mg2 0.16258 0.00086 0.00127
Mg3 0.00262 0.00659 -0.00338
Mg4 -0.00272 -0.00197 0.00008
Mg5 -0.00728 -0.00008 0.00018
Mg6 -0.01002 -0.00085 0.00785
Mg7 -0.00009 0.00023 0.00140
Mg8 -0.00265 0.00181 0.00008
Mg9 0.00282 -0.00854 -0.00445
Ga1 0.00036 0.00024 0.00075
Ga2 -0.01755 -0.00235 0.01410
Ga3 0.00570 0.01057 -0.00495
Ga4 -0.01041 0.00050 -0.00009
Ga5 0.00008 -0.00045 -0.00274
Ga6 0.00542 -0.01600 -0.01013

Mg2 moved by 0.00750 0.01299 0.00000; energy -62475.902040
B1 0.00090 0.00428 0.00015
B2 -0.01824 0.00406 0.00617
B3 0.00128 -0.00132 0.00296
B4 0.02165 -0.01112 0.00101
B5 -0.00324 -0.00700 0.00015
B6 0.02548 -0.01760 0.00271
B7 -0.00084 0.00044 0.00010
B8 -0.01111 0.00569 0.00680
B9 0.00156 0.00092 0.00002
B10 0.02159 0.03024 -0.00823
B11 0.00170 0.00203 -0.00296
B12 0.02067 0.02596 -0.00837
O1 0.00472 -0.00589 -0.00433
O2 0.00100 -0.00141 0.00362
O3 0.00016 -0.00107 -0.00104
O4 0.00711 0.01308 -0.00147
O5 0.00602 0.01448 -0.00009
O6 0.00135 0.00244 -0.00127
O7 -0.00044 -0.00410 0.00380
O8 0.00327 0.00998 0.00068
O9 0.00618 -0.00408 -0.00034
O10 0.00065 -0.00053 -0.00020
O11 -0.00288 -0.00161 -0.00299
O12 0.00345 0.01515 0.00158
O13 -0.00977 0.00053 -0.00026
O14 -0.00114 0.00054 -0.00053
O15 0.00210 0.00360 0.00094
O16 -0.00348 -0.01290 0.00020
O17 0.00019 0.01109 0.00014
O18 0.00047 0.00017 -0.00082
O19 0.00217 0.00238 -0.00409
O20 -0.00778 -0.00156 -0.00034
O21 0.02691 0.02400 0.01662
O22 -0.00137 0.00091 0.00350
O23 0.00084 0.00248 0.00298
O24 0.00416 -0.00304 0.00031
O25 0.00784 0.03424 -0.01578
O26 0.00077 -0.00044 -0.00195
O27 -0.00133 -0.00143 -0.00001
O28 -0.00323 0.00700 0.00170
O29 -0.00564 -0.01484 0.00014
O30 -0.00128 -0.00170 0.00077
O31 -0.00130 0.00025 0.00055
O32 0.00132 -0.00494 -0.00329
O33 -0.01158 -0.00153 0.00396
O34 -0.00102 -0.00083 -0.00285
O35 0.00011 -0.00052 -0.00071
O36 -0.01139 -0.00291 0.00177
Mg1 -0.00652 -0.01159 -0.00025
Mg2 -0.07951 -0.13627 -0.00225
Mg3 -0.00883 0.00167 -0.00462
Mg4 -0.00017 0.00332 0.00007
Mg5 0.00360 0.00627 0.00019
Mg6 0.00411 -0.00555 -0.00326
Mg7 -0.00008 -0.00026 0.00039
Mg8 0.00282 0.00167 0.00000
Mg9 0.00432 0.00906 0.00822
Ga1 -0.00035 -0.00002 -0.00289
Ga2 0.00601 -0.01020 -0.00432
Ga3 -0.01630 0.00326 -0.00959
Ga4 0.00554 0.00878 -0.00008
Ga5 0.00031 -0.00012 0.00215
Ga6 0.00655 0.01646 0.01477

Mg2 moved by -0.00750 -0.01299 0.00000; energy -62475.902041
B1 -0.00109 -0.00435 0.00012
B2 0.01822 -0.00375 -0.00564
B3 -0.00109 0.00150 -0.00316
B4 -0.02197 0.01098 -0.00126
B5 0.00319 0.00700 0.00016
B6 -0.02543 0.01748 -0.00203
B7 0.00111 -0.00036 -0.00021
B8 0.01092 -0.00612 -0.00688
B9 -0.00161 -0.00098 0.00021
B10 -0.02166 -0.03018 0.00861
B11 -0.00155 -0.00210 0.00297
B12 -0.02031 -0.02586 0.00844
O1 -0.00485 0.00606 0.00429
O2 -0.00090 0.00155 -0.00383
O3 -0.00030 0.00104 0.00119
O4 -0.00700 -0.01300 0.00148
O5 -0.00613 -0.01411 0.00015
O6 -0.00143 -0.00250 0.00139
O7 0.00066 0.00425 -0.00402
O8 -0.00367 -0.01147 0.00078
O9 -0.00589 0.00374 -0.00011
O10 -0.00070 0.00048 0.00015
O11 0.00300 0.00190 0.00322
O12 -0.00259 -0.01485 -0.00056
O13 0.00967 -0.00050 0.00017
O14 0.00123 -0.00080 0.00048
O15 -0.00197 -0.00337 -0.00105
O16 0.00318 0.01295 -0.00016
O17 -0.00012 -0.01058 -0.00048
O18 -0.00054 -0.00014 0.00089
O19 -0.00224 -0.00239 0.00423
O20 0.00789 0.00152 0.00033
O21 -0.02918 -0.02506 -0.01894
O22 0.00147 -0.00104 -0.00368
O23 -0.00090 -0.00269 -0.00308
O24 -0.00436 0.00323 -0.00027
O25 -0.00803 -0.03165 0.01322
O26 -0.00084 0.00044 0.00191
O27 0.00121 0.00154 -0.00010
O28 0.00330 -0.00699 -0.00152
O29 0.00550 0.01529 -0.00012
O30 0.00131 0.00191 -0.00084
O31 0.00129 -0.00017 -0.00067
O32 -0.00111 0.00486 0.00311
O33 0.01195 0.00143 -0.00432
O34 0.00094 0.00085 0.00282
O35 -0.00025 0.00059 0.00093
O36 0.01135 0.00278 -0.00178
Mg1 0.00647 0.01169 0.00019
Mg2 0.08192 0.13491 0.00436
Mg3 0.00854 -0.00177 0.00465
Mg4 0.00046 -0.00343 0.00016
Mg5 -0.00350 -0.00633 0.00013
Mg6 -0.00420 0.00576 0.00331
Mg7 0.00011 0.00032 -0.00063
Mg8 -0.00271 -0.00135 0.00011
Mg9 -0.00437 -0.00940 -0.00786
Ga1 0.00026 -0.00008 0.00282
Ga2 -0.00611 0.00995 0.00411
Ga3 0.01638 -0.00340 0.00913
Ga4 -0.00583 -0.00860 -0.00009
Ga5 -0.00034 -0.00004 -0.00205
Ga6 -0.00671 -0.01659 -0.01498

Mg2 moved by 0.00560 0.00323 0.01354; energy -62475.901880
B1 0.00092 0.00164 0.00168
B2 -0.00790 0.01145 -0.00146
B3 0.00321 0.00030 0.00604
B4 0.03405 -0.01272 -0.00257
B5 -0.00258 -0.00304 0.01300
B6 0.03266 -0.01201 0.00029
B7 -0.00144 0.00210 0.00360
B8 -0.00532 0.01740 -0.00316
B9 0.00119 0.00024 0.00205
B10 -0.01070 0.00022 -0.00560
B11 -0.00043 -0.00267 0.00359
B12 -0.01259 -0.00351 -0.00838
O1 0.00190 -0.00667 0.00263
O2 -0.00019 0.00102 -0.00455
O3 0.00017 -0.00121 -0.00319
O4 0.00238 0.00004 0.01479
O5 -0.00687 0.00987 0.01836
O6 -0.00134 0.00235 -0.00749
O7 0.00090 -0.00010 -0.00316
O8 0.00992 0.00272 0.01539
O9 0.00378 -0.00212 0.00298
O10 0.00066 -0.00040 -0.00351
O11 -0.00301 -0.00033 -0.00583
O12 0.00113 0.00931 0.01549
O13 -0.01096 -0.00181 0.00299
O14 -0.00086 -0.00010 -0.00343
O15 -0.00189 0.00145 -0.00650
O16 0.00155 0.00202 0.00201
O17 -0.00667 0.00997 0.00277
O18 0.00086 -0.00079 -0.00476
O19 0.00214 -0.00125 -0.00716
O20 -0.01210 -0.00233 0.00214
O21 0.03142 0.01880 0.03064
O22 0.00138 0.00206 -0.00465
O23 0.00254 0.00290 -0.00444
O24 0.00398 -0.00467 0.00234
O25 0.00668 -0.00851 0.01794
O26 0.00068 -0.00236 -0.00642
O27 -0.00121 -0.00101 -0.00294
O28 -0.00777 0.00972 0.00438
O29 -0.00032 -0.00071 0.00308
O30 -0.00013 0.00040 -0.00339
O31 -0.00008 -0.00019 -0.00292
O32 -0.00107 -0.00690 0.00279
O33 0.00319 -0.00031 0.00545
O34 -0.00137 -0.00183 -0.00757
O35 -0.00068 0.00055 -0.00286
O36 0.00346 -0.00033 0.00543
Mg1 -0.00509 -0.00294 0.03493
Mg2 -0.05964 -0.03651 -0.16532
Mg3 0.00226 -0.00719 0.00575
Mg4 0.00064 0.00136 0.00434
Mg5 0.00270 0.00159 -0.01106
Mg6 -0.00406 -0.00282 0.00315
Mg7 -0.00133 0.00107 0.00669
Mg8 0.00141 0.00000 0.00343
Mg9 0.00286 0.01186 0.00946
Ga1 -0.00075 -0.00291 0.01010
Ga2 -0.00606 -0.00420 0.00474
Ga3 0.00257 -0.01074 0.00782
Ga4 0.00394 0.00212 -0.01782
Ga5 0.00274 0.00087 0.01229
Ga6 0.00458 0.01980 0.01550

Mg2 moved by -0.00560 -0.00323 -0.01354; energy -62475.901881
B1 -0.00112 -0.00173 -0.00138
B2 0.00772 -0.01127 0.00211
B3 -0.00299 -0.00013 -0.00623
B4 -0.03407 0.01256 0.00232
B5 0.00259 0.00311 -0.01296
B6 -0.03283 0.01178 0.00043
B7 0.00169 -0.00199 -0.00371
B8 0.00522 -0.01769 0.00300
B9 -0.00126 -0.00029 -0.00179
B10 0.01051 -0.00072 0.00634
B11 0.00058 0.00260 -0.00361
B12 0.01307 0.00399 0.00809
O1 -0.00196 0.00680 -0.00280
O2 0.00029 -0.00089 0.00437
O3 -0.00032 0.00118 0.00332
O4 -0.00282 0.00046 -0.01403
O5 0.00739 -0.00984 -0.01856
O6 0.00125 -0.00238 0.00757
O7 -0.00068 0.00026 0.00291
O8 -0.01003 -0.00314 -0.01483
O9 -0.00350 0.00181 -0.00341
O10 -0.00071 0.00035 0.00347
O11 0.00316 0.00064 0.00603
O12 0.00122 -0.00844 -0.01288
O13 0.01087 0.00185 -0.00308
O14 0.00094 -0.00015 0.00339
O15 0.00205 -0.00127 0.00641
O16 -0.00183 -0.00201 -0.00191
O17 0.00681 -0.00951 -0.00311
O18 -0.00093 0.00082 0.00484
O19 -0.00222 0.00129 0.00734
O20 0.01213 0.00227 -0.00214
O21 -0.03520 -0.02089 -0.03351
O22 -0.00128 -0.00217 0.00449
O23 -0.00266 -0.00318 0.00433
O24 -0.00416 0.00479 -0.00230
O25 -0.00690 0.00837 -0.01832
O26 -0.00074 0.00233 0.00634
O27 0.00109 0.00113 0.00279
O28 0.00774 -0.00960 -0.00419
O29 0.00015 0.00121 -0.00310
O30 0.00016 -0.00021 0.00335
O31 0.00010 0.00026 0.00278
O32 0.00122 0.00680 -0.00289
O33 -0.00265 0.00025 -0.00592
O34 0.00128 0.00185 0.00753
O35 0.00056 -0.00049 0.00307
O36 -0.00359 0.00018 -0.00538
Mg1 0.00490 0.00293 -0.03413
Mg2 0.06171 0.03752 0.16387
Mg3 -0.00258 0.00699 -0.00573
Mg4 -0.00036 -0.00144 -0.00413
Mg5 -0.00268 -0.00160 0.01132
Mg6 0.00398 0.00295 -0.00315
Mg7 0.00139 -0.00104 -0.00693
Mg8 -0.00126 0.00031 -0.00336
Mg9 -0.00288 -0.01207 -0.00915
Ga1 0.00066 0.00282 -0.01014
Ga2 0.00597 0.00410 -0.00480
Ga3 -0.00242 0.01075 -0.00821
Ga4 -0.00413 -0.00202 0.01762
Ga5 -0.00281 -0.00101 -0.01219
Ga6 -0.00479 -0.02015 -0.01555

Mg3 moved by 0.01500 0.00000 0.00000; energy -62475.901653
B1 -0.00042 -0.00259 -0.00007
B2 -0.00758 -0.00018 0.00025
B3 -0.00224 0.00920 0.00568
B4 -0.00320 0.03009 -0.00193
B5 -0.00206 0.00159 -0.00127
B6 0.00468 -0.00080 0.00044
B7 0.00168 -0.02019 0.00078
B8 -0.00506 -0.01869 -0.00551
B9 0.00221 0.00088 0.00151
B10 0.00069 0.00056 0.00043
B11 0.02539 -0.00220 -0.00732
B12 0.04097 0.00328 0.00905
O1 0.00252 -0.00011 -0.00383
O2 0.00525 0.00085 0.01099
O3 -0.00036 0.00110 0.00051
O4 0.00023 0.00820 -0.00025
O5 0.00321 0.00043 0.00047
O6 0.01552 0.00016 -0.00125
O7 0.00038 0.00271 0.00258
O8 0.04839 -0.02370 0.02285
O9 0.00266 0.00128 0.00389
O10 0.01130 0.00905 -0.00883
O11 -0.00004 0.00047 -0.00070
O12 0.00973 -0.00410 -0.00112
O13 -0.00339 -0.00152 0.00257
O14 -0.00238 -0.00414 -0.00420
O15 -0.00024 -0.00101 0.00220
O16 -0.01093 -0.01107 -0.00321
O17 -0.00079 0.00049 0.00030
O18 0.00403 0.00548 0.00062
O19 0.00043 -0.00060 -0.00067
O20 -0.00307 -0.00989 -0.00044
O21 -0.00291 0.00120 -0.00264
O22 -0.00751 0.00648 0.00379
O23 0.00323 -0.00033 0.00006
O24 0.01500 -0.00258 -0.00208
O25 -0.00024 0.00035 0.00075
O26 -0.00449 0.00459 0.00001
O27 -0.00063 -0.00118 -0.00248
O28 0.04471 0.01498 -0.01802
O29 -0.00161 -0.00012 -0.00038
O30 -0.01049 -0.00353 0.00013
O31 -0.00142 -0.00016 -0.00120
O32 -0.00550 0.00852 0.00447
O33 0.00037 -0.00100 -0.00081
O34 -0.00027 -0.00478 0.00015
O35 -0.00134 -0.00035 0.00069
O36 -0.01926 0.00234 -0.00117
Mg1 0.00127 -0.02971 -0.00821
Mg2 -0.00281 -0.00846 0.00587
Mg3 -0.20922 0.00537 -0.00076
Mg4 0.00043 0.02881 -0.00413
Mg5 -0.00286 0.00652 0.00323
Mg6 0.00758 -0.00303 0.00006
Mg7 0.00278 -0.00171 -0.00025
Mg8 0.05041 0.00012 0.01241
Mg9 0.00724 0.00265 -0.00002
Ga1 -0.02019 0.00024 -0.00036
Ga2 -0.00139 0.00020 -0.00075
Ga3 0.00080 -0.00172 -0.00312
Ga4 0.01578 -0.00235 -0.01251
Ga5 0.00401 0.00255 -0.00016
Ga6 0.00103 0.00104 0.00286

Mg3 moved by -0.01500 0.00000 0.00000; energy -62475.901653
B1 0.00025 0.00251 0.00035
B2 0.00731 0.00021 0.00040
B3 0.00221 -0.00905 -0.00584
B4 0.00292 -0.03021 0.00156
B5 0.00200 -0.00159 0.00151
B6 -0.00463 0.00067 0.00030
B7 -0.00142 0.02035 -0.00085
B8 0.00458 0.01839 0.00535
B9 -0.00230 -0.00093 -0.00125
B10 -0.00073 -0.00092 0.00028
B11 -0.02535 0.00202 0.00756
B12 -0.04096 -0.00262 -0.00960
O1 -0.00254 0.00022 0.00370
O2 -0.00606 -0.00090 -0.01049
O3 0.00020 -0.00113 -0.00035
O4 -0.00014 -0.00816 0.00036
O5 -0.00301 -0.00027 -0.00064
O6 -0.01553 -0.00025 0.00136
O7 -0.00018 -0.00256 -0.00278
O8 -0.05263 0.02596 -0.02537
O9 -0.00236 -0.00155 -0.00434
O10 -0.01085 -0.00946 0.00930
O11 0.00017 -0.00017 0.00095
O12 -0.00965 0.00425 0.00127
O13 0.00330 0.00154 -0.00271
O14 0.00252 0.00380 0.00411
O15 0.00038 0.00122 -0.00232
O16 0.01083 0.01124 0.00338
O17 0.00089 0.00002 -0.00062
O18 -0.00409 -0.00549 -0.00054
O19 -0.00049 0.00061 0.00081
O20 0.00314 0.00987 0.00050
O21 0.00319 -0.00139 0.00231
O22 0.00764 -0.00661 -0.00400
O23 -0.00330 0.00009 -0.00016
O24 -0.01518 0.00325 0.00240
O25 -0.00003 -0.00069 -0.00110
O26 0.00443 -0.00461 -0.00009
O27 0.00053 0.00128 0.00236
O28 -0.04185 -0.01277 0.01603
O29 0.00141 0.00056 0.00039
O30 0.01049 0.00376 -0.00025
O31 0.00144 0.00023 0.00108
O32 0.00560 -0.00840 -0.00448
O33 0.00010 0.00095 0.00035
O34 0.00021 0.00486 -0.00021
O35 0.00122 0.00041 -0.00049
O36 0.01913 -0.00256 0.00127
Mg1 -0.00114 0.02998 0.00837
Mg2 0.00280 0.00837 -0.00583
Mg3 0.20976 -0.01053 0.00395
Mg4 0.00006 -0.02909 0.00442
Mg5 0.00299 -0.00657 -0.00298
Mg6 -0.00769 0.00324 -0.00004
Mg7 -0.00275 0.00178 0.00004
Mg8 -0.04914 0.00021 -0.01196
Mg9 -0.00733 -0.00309 0.00030
Ga1 0.02015 -0.00028 0.00006
Ga2 0.00135 -0.00029 0.00057
Ga3 -0.00072 0.00160 0.00267
Ga4 -0.01597 0.00257 0.01221
Ga5 -0.00405 -0.00272 0.00028
Ga6 -0.00109 -0.00117 -0.00288

Mg3 moved by 0.00750 0.01299 0.00000; energy -62475.901668
B1 -0.00233 -0.00104 0.00134
B2 -0.00370 -0.00587 0.00041
B3 0.01442 0.02051 0.00696
B4 0.01790 0.03206 -0.00817
B5 0.00039 0.00253 -0.00136
B6 0.00337 0.00326 0.00048
B7 -0.00898 0.00295 -0.00624
B8 -0.02932 0.01399 0.00334
B9 0.00187 -0.00161 0.00019
B10 -0.00060 0.00089 0.00036
B11 0.01862 -0.00875 -0.00107
B12 0.01468 -0.01453 0.00579
O1 0.00048 0.00226 -0.00344
O2 -0.00225 0.01430 0.00898
O3 0.00063 0.00012 0.00102
O4 0.00747 -0.00863 0.00021
O5 0.00139 0.00177 0.00363
O6 0.00252 0.00723 -0.00852
O7 0.00177 0.00280 0.00004
O8 0.00959 0.01175 0.00215
O9 0.00197 0.00351 0.00015
O10 0.00785 0.01313 0.00221
O11 0.00082 -0.00064 -0.00190
O12 0.00297 -0.01463 0.00359
O13 -0.00320 -0.00249 0.00334
O14 -0.00922 -0.00315 -0.00348
O15 -0.00053 -0.00126 0.00125
O16 -0.01171 0.00022 -0.00401
O17 -0.00055 -0.00265 -0.00203
O18 0.00201 -0.00421 0.00436
O19 -0.00041 -0.00141 -0.00038
O20 -0.01082 -0.01334 -0.00051
O21 -0.00072 -0.00056 -0.00066
O22 -0.00279 0.00617 -0.00064
O23 0.00075 -0.00137 0.00261
O24 0.01120 0.05487 0.02300
O25 0.00080 -0.00044 0.00024
O26 0.00407 -0.00261 -0.00011
O27 -0.00211 0.00160 -0.00252
O28 0.03804 0.03014 -0.01844
O29 -0.00042 0.00053 -0.00112
O30 -0.00621 -0.00142 0.00013
O31 -0.00035 0.00009 0.00096
O32 0.00920 0.00734 -0.00038
O33 0.00010 -0.00134 0.00029
O34 -0.00207 -0.01074 -0.00020
O35 -0.00105 0.00035 -0.00006
O36 -0.00833 0.00440 -0.00049
Mg1 -0.02538 0.01510 0.00440
Mg2 -0.00721 0.00077 -0.00269
Mg3 -0.10013 -0.18155 -0.00707
Mg4 0.02504 0.04404 -0.01191
Mg5 0.00598 0.00830 0.00867
Mg6 0.00633 0.00510 0.00000
Mg7 0.00285 0.00155 -0.00025
Mg8 0.02482 -0.01325 0.00785
Mg9 0.00119 0.00784 0.00027
Ga1 -0.01035 -0.01740 -0.00049
Ga2 -0.00067 0.00146 -0.00337
Ga3 -0.00052 -0.00135 -0.00008
Ga4 0.00969 -0.01129 -0.00897
Ga5 -0.00028 0.00472 -0.00009
Ga6 0.00149 -0.00010 0.00241

Mg3 moved by -0.00750 -0.01299 0.00000; energy -62475.901670
B1 0.00215 0.00096 -0.00106
B2 0.00342 0.00587 0.00024
B3 -0.01428 -0.02022 -0.00691
B4 -0.01773 -0.03203 0.00756
B5 -0.00044 -0.00251 0.00160
B6 -0.00331 -0.00340 0.00026
B7 0.00935 -0.00264 0.00617
B8 0.02920 -0.01421 -0.00355
B9 -0.00194 0.00155 0.00006
B10 0.00053 -0.00122 0.00034
B11 -0.01842 0.00867 0.00111
B12 -0.01417 0.01531 -0.00608
O1 -0.00048 -0.00216 0.00330
O2 0.00178 -0.01442 -0.00865
O3 -0.00080 -0.00014 -0.00086
O4 -0.00740 0.00869 -0.00006
O5 -0.00118 -0.00159 -0.00379
O6 -0.00230 -0.00634 0.00946
O7 -0.00155 -0.00264 -0.00025
O8 -0.00921 -0.01211 -0.00172
O9 -0.00169 -0.00378 -0.00060
O10 -0.00796 -0.01325 -0.00225
O11 -0.00069 0.00094 0.00214
O12 -0.00290 0.01452 -0.00330
O13 0.00310 0.00252 -0.00348
O14 0.00929 0.00287 0.00338
O15 0.00067 0.00147 -0.00136
O16 0.01167 -0.00026 0.00422
O17 0.00065 0.00317 0.00172
O18 -0.00217 0.00422 -0.00436
O19 0.00036 0.00141 0.00051
O20 0.01085 0.01335 0.00059
O21 0.00100 0.00038 0.00032
O22 0.00286 -0.00627 0.00051
O23 -0.00083 0.00111 -0.00270
O24 -0.01051 -0.05885 -0.02535
O25 -0.00106 0.00008 -0.00060
O26 -0.00412 0.00254 0.00004
O27 0.00200 -0.00148 0.00238
O28 -0.03460 -0.02826 0.01627
O29 0.00023 -0.00010 0.00111
O30 0.00622 0.00161 -0.00022
O31 0.00035 -0.00002 -0.00108
O32 -0.00906 -0.00745 0.00020
O33 0.00037 0.00126 -0.00073
O34 0.00202 0.01078 0.00009
O35 0.00092 -0.00028 0.00027
O36 0.00819 -0.00460 0.00053
Mg1 0.02507 -0.01513 -0.00418
Mg2 0.00712 -0.00092 0.00271
Mg3 0.09552 0.18436 0.01000
Mg4 -0.02531 -0.04516 0.01252
Mg5 -0.00590 -0.00836 -0.00852
Mg6 -0.00638 -0.00500 0.00003
Mg7 -0.00280 -0.00152 0.00004
Mg8 -0.02461 0.01333 -0.00775
Mg9 -0.00136 -0.00814 0.00003
Ga1 0.01030 0.01725 0.00019
Ga2 0.00063 -0.00154 0.00317
Ga3 0.00060 0.00124 -0.00038
Ga4 -0.00990 0.01141 0.00883
Ga5 0.00022 -0.00484 0.00021
Ga6 -0.00154 -0.00003 -0.00240

Mg3 moved by 0.00560 0.00323 0.01354; energy -62475.902116
B1 -0.00271 0.00209 0.00329
B2 -0.00277 -0.00177 0.01220
B3 0.01915 0.02034 0.00177
B4 0.00084 -0.00060 -0.00533
B5 -0.00196 -0.00216 0.00239
B6 0.00144 0.00027 0.00206
B7 0.00080 -0.02451 -0.00304
B8 -0.02102 0.00968 -0.00204
B9 0.00445 0.00001 0.00346
B10 0.00011 0.00077 0.00255
B11 -0.00807 0.00508 -0.00397
B12 0.02918 0.00304 0.00222
O1 -0.00277 0.00026 -0.00846
O2 0.00859 0.00133 0.01163
O3 0.00149 -0.00099 -0.00287
O4 0.00410 -0.00382 0.00247
O5 0.00269 0.00384 -0.00553
O6 -0.00097 -0.00177 0.00585
O7 0.00343 -0.00080 -0.00547
O8 0.03487 -0.01531 0.03290
O9 0.00309 -0.00149 -0.00526
O10 0.00323 0.01347 0.00529
O11 0.00014 -0.00070 -0.00428
O12 0.00163 0.00168 0.00645
O13 -0.00077 0.00047 -0.00187
O14 -0.00984 -0.00298 0.00213
O15 0.00054 -0.00023 -0.00286
O16 -0.01013 -0.00761 0.00361
O17 0.00026 -0.00089 -0.00350
O18 0.00395 0.00649 0.00551
O19 0.00034 0.00138 -0.00351
O20 -0.00151 -0.00237 0.00249
O21 -0.00157 0.00012 -0.00389
O22 0.00157 -0.00211 0.00534
O23 0.00139 0.00311 -0.00539
O24 0.00699 0.03918 0.03270
O25 -0.00004 0.00000 -0.00262
O26 -0.00410 0.00523 0.00300
O27 -0.00401 -0.00128 -0.00740
O28 0.00116 0.00092 0.01552
O29 0.00010 -0.00028 -0.00321
O30 0.00177 -0.00007 0.00316
O31 -0.00097 0.00046 -0.00376
O32 0.00691 0.00220 0.00546
O33 0.00012 -0.00086 -0.00303
O34 -0.00262 -0.00969 0.00302
O35 -0.00230 -0.00059 -0.00303
O36 -0.00989 0.00152 0.00120
Mg1 -0.01337 0.00498 -0.01806
Mg2 0.00056 -0.00849 0.00688
Mg3 -0.07811 -0.05096 -0.11933
Mg4 0.00294 0.00805 -0.02100
Mg5 0.00483 0.00958 0.00906
Mg6 0.00368 0.00059 -0.00936
Mg7 0.00149 -0.00002 0.00341
Mg8 0.02982 -0.00143 -0.01163
Mg9 0.00210 0.00257 -0.00891
Ga1 -0.00759 -0.00449 0.04394
Ga2 -0.00133 -0.00252 0.00888
Ga3 -0.00181 0.00147 0.00894
Ga4 -0.00378 -0.00183 0.00389
Ga5 0.00084 0.00179 0.00458
Ga6 0.00346 0.00065 0.01128

Mg3 moved by -0.00560 -0.00323 -0.01354; energy -62475.902123
B1 0.00254 -0.00215 -0.00301
B2 0.00259 0.00183 -0.01181
B3 -0.01896 -0.01997 -0.00186
B4 -0.00119 0.00027 0.00505
B5 0.00188 0.00219 -0.00216
B6 -0.00140 -0.00042 -0.00130
B7 -0.00052 0.02459 0.00293
B8 0.02083 -0.00984 0.00196
B9 -0.00448 -0.00010 -0.00321
B10 -0.00017 -0.00112 -0.00181
B11 0.00836 -0.00518 0.00395
B12 -0.02896 -0.00242 -0.00242
O1 0.00282 -0.00015 0.00843
O2 -0.00866 -0.00120 -0.01155
O3 -0.00166 0.00096 0.00306
O4 -0.00405 0.00386 -0.00235
O5 -0.00253 -0.00374 0.00539
O6 0.00125 0.00309 -0.00422
O7 -0.00321 0.00096 0.00526
O8 -0.03751 0.01664 -0.03372
O9 -0.00289 0.00124 0.00481
O10 -0.00248 -0.01413 -0.00421
O11 -0.00002 0.00099 0.00452
O12 -0.00158 -0.00150 -0.00627
O13 0.00068 -0.00044 0.00170
O14 0.00986 0.00266 -0.00216
O15 -0.00040 0.00043 0.00275
O16 0.00999 0.00770 -0.00356
O17 -0.00016 0.00142 0.00317
O18 -0.00400 -0.00645 -0.00542
O19 -0.00039 -0.00139 0.00367
O20 0.00161 0.00237 -0.00245
O21 0.00188 -0.00032 0.00354
O22 -0.00150 0.00202 -0.00549
O23 -0.00144 -0.00335 0.00530
O24 -0.00664 -0.04165 -0.03345
O25 -0.00024 -0.00035 0.00224
O26 0.00401 -0.00522 -0.00304
O27 0.00388 0.00139 0.00724
O28 -0.00149 -0.00111 -0.01510
O29 -0.00028 0.00072 0.00317
O30 -0.00177 0.00025 -0.00322
O31 0.00097 -0.00037 0.00364
O32 -0.00674 -0.00231 -0.00562
O33 0.00035 0.00079 0.00254
O34 0.00253 0.00967 -0.00307
O35 0.00216 0.00067 0.00325
O36 0.00979 -0.00172 -0.00115
Mg1 0.01340 -0.00514 0.01801
Mg2 -0.00062 0.00848 -0.00678
Mg3 0.07905 0.05143 0.11751
Mg4 -0.00248 -0.00792 0.02123
Mg5 -0.00482 -0.00979 -0.00880
Mg6 -0.00377 -0.00044 0.00935
Mg7 -0.00144 0.00007 -0.00367
Mg8 -0.02943 0.00165 0.01146
Mg9 -0.00221 -0.00294 0.00912
Ga1 0.00733 0.00429 -0.04332
Ga2 0.00134 0.00247 -0.00907
Ga3 0.00191 -0.00164 -0.00940
Ga4 0.00357 0.00201 -0.00387
Ga5 -0.00087 -0.00192 -0.00451
Ga6 -0.00360 -0.00074 -0.01129

Mg4 moved by 0.01500 0.00000 0.00000; energy -62475.901690
B1 0.00456 -0.00081 0.00027
B2 -0.00232 0.00166 -0.00105
B3 -0.00326 0.02943 -0.00199
B4 -0.00122 0.01011 0.00562
B5 -0.00738 -0.00024 0.00015
B6 -0.00030 -0.00257 0.00015
B7 0.04050 0.00537 0.00980
B8 0.02966 -0.00396 -0.00823
B9 0.00088 0.00057 0.00016
B10 0.00208 0.00099 0.00172
B11 -0.00642 -0.01757 -0.00631
B12 0.00183 -0.02302 0.00177
O1 0.00258 -0.00001 -0.00011
O2 0.01713 -0.00147 -0.00036
O3 -0.00318 0.00132 -0.00233
O4 -0.00837 0.00804 0.00371
O5 0.00057 -0.00058 -0.00080
O6 -0.00302 -0.00982 0.00028
O7 -0.00091 0.00034 0.00066
O8 0.00501 0.00664 0.00078
O9 -0.00015 -0.00128 0.00213
O10 -0.00787 -0.01182 -0.00504
O11 -0.00327 -0.00147 0.00284
O12 -0.00276 -0.00393 -0.00390
O13 -0.00023 0.00033 -0.00101
O14 0.00922 -0.00432 -0.00097
O15 0.00265 0.00152 0.00382
O16 0.01442 0.00865 -0.00156
O17 0.00036 0.00236 0.00217
O18 0.04163 -0.02095 0.02074
O19 0.00318 0.00043 0.00046
O20 0.01634 0.00028 0.00050
O21 -0.00007 0.00104 0.00017
O22 0.00047 0.00783 -0.00016
O23 0.00267 -0.00068 -0.00362
O24 0.00750 0.00280 0.00226
O25 -0.00137 -0.00055 0.00052
O26 -0.01910 0.00190 -0.00109
O27 -0.00014 -0.00127 -0.00097
O28 -0.00068 -0.00544 0.00026
O29 -0.00153 -0.00013 -0.00117
O30 -0.00508 0.00834 0.00490
O31 -0.00149 -0.00027 -0.00045
O32 -0.01245 -0.00427 0.00005
O33 -0.00011 -0.00094 -0.00221
O34 0.03153 0.00584 -0.00981
O35 -0.00021 0.00055 0.00110
O36 -0.00547 0.00536 -0.00024
Mg1 0.00755 -0.00311 0.00006
Mg2 0.00284 -0.00206 -0.00014
Mg3 -0.00006 0.02898 -0.00400
Mg4 -0.20487 0.00871 -0.00941
Mg5 -0.01345 0.00014 0.00019
Mg6 0.00103 -0.03109 -0.00821
Mg7 -0.00281 -0.00825 0.00556
Mg8 0.00735 0.00290 0.00009
Mg9 0.05100 0.00015 0.01185
Ga1 -0.00506 0.00918 0.00357
Ga2 0.00100 0.00092 0.00258
Ga3 0.00083 -0.00164 -0.00332
Ga4 0.00447 0.00311 -0.00022
Ga5 0.01523 -0.00251 -0.01204
Ga6 -0.00139 0.00022 -0.00026

Mg4 moved by -0.01500 0.00000 0.00000; energy -62475.901690
B1 -0.00473 0.00071 0.00003
B2 0.00204 -0.00164 0.00162
B3 0.00348 -0.02928 0.00184
B4 0.00119 -0.01021 -0.00596
B5 0.00732 0.00024 0.00001
B6 0.00034 0.00242 0.00061
B7 -0.03987 -0.00553 -0.00960
B8 -0.02960 0.00388 0.00785
B9 -0.00095 -0.00060 0.00012
B10 -0.00211 -0.00132 -0.00100
B11 0.00693 0.01759 0.00635
B12 -0.00146 0.02330 -0.00207
O1 -0.00256 0.00012 -0.00003
O2 -0.01703 0.00127 -0.00003
O3 0.00302 -0.00133 0.00249
O4 0.00835 -0.00795 -0.00356
O5 -0.00038 0.00074 0.00064
O6 0.00295 0.00973 -0.00019
O7 0.00112 -0.00017 -0.00085
O8 -0.00506 -0.00670 -0.00063
O9 0.00042 0.00101 -0.00259
O10 0.00771 0.01167 0.00491
O11 0.00340 0.00177 -0.00259
O12 0.00275 0.00410 0.00414
O13 0.00014 -0.00032 0.00086
O14 -0.00915 0.00401 0.00097
O15 -0.00254 -0.00130 -0.00393
O16 -0.01536 -0.00796 0.00085
O17 -0.00025 -0.00184 -0.00248
O18 -0.03812 0.01905 -0.01827
O19 -0.00324 -0.00042 -0.00031
O20 -0.01632 -0.00026 -0.00040
O21 0.00036 -0.00122 -0.00049
O22 -0.00044 -0.00791 -0.00002
O23 -0.00270 0.00043 0.00352
O24 -0.00637 -0.00233 -0.00333
O25 0.00109 0.00018 -0.00087
O26 0.01906 -0.00185 0.00098
O27 0.00002 0.00136 0.00081
O28 0.00068 0.00540 -0.00010
O29 0.00133 0.00057 0.00114
O30 0.00514 -0.00833 -0.00508
O31 0.00149 0.00034 0.00028
O32 0.01260 0.00415 -0.00012
O33 0.00056 0.00086 0.00173
O34 -0.03389 -0.00753 0.01151
O35 0.00008 -0.00050 -0.00090
O36 0.00535 -0.00548 0.00031
Mg1 -0.00759 0.00311 0.00011
Mg2 -0.00286 0.00196 0.00015
Mg3 -0.00044 -0.02893 0.00397
Mg4 0.20421 -0.00543 0.00777
Mg5 0.01346 -0.00019 0.00029
Mg6 -0.00132 0.03100 0.00823
Mg7 0.00282 0.00830 -0.00581
Mg8 -0.00722 -0.00250 -0.00007
Mg9 -0.05227 -0.00051 -0.01201
Ga1 0.00483 -0.00924 -0.00361
Ga2 -0.00104 -0.00100 -0.00275
Ga3 -0.00073 0.00152 0.00286
Ga4 -0.00466 -0.00295 0.00006
Ga5 -0.01528 0.00228 0.01229
Ga6 0.00133 -0.00034 0.00027

Mg4 moved by 0.00750 0.01299 0.00000; energy -62475.901774
B1 0.00337 0.00382 0.00019
B2 -0.00005 0.00252 -0.00115
B3 0.01667 0.03201 -0.00845
B4 0.01791 0.02324 0.00754
B5 -0.00417 -0.00611 0.00019
B6 -0.00242 -0.00121 0.00161
B7 0.01412 -0.01321 0.00614
B8 0.02127 -0.01039 -0.00188
B9 -0.00026 0.00078 0.00008
B10 0.00185 -0.00158 0.00059
B11 -0.02758 0.01154 0.00195
B12 -0.00927 0.00409 -0.00576
O1 0.00066 -0.00075 0.00200
O2 0.00999 0.03630 0.01360
O3 -0.00092 -0.00064 -0.00040
O4 -0.00340 0.00759 -0.00062
O5 -0.00024 -0.00125 -0.00070
O6 -0.01090 -0.01437 0.00089
O7 -0.00034 -0.00378 -0.00271
O8 0.00214 -0.00437 0.00405
O9 -0.00035 -0.00161 0.00103
O10 -0.00966 -0.00037 -0.00470
O11 -0.00318 -0.00269 0.00370
O12 -0.01101 -0.00306 -0.00311
O13 0.00079 -0.00081 -0.00231
O14 0.00284 -0.01359 0.00362
O15 0.00213 0.00376 0.00037
O16 0.00793 0.01423 -0.00012
O17 0.00137 0.00253 0.00001
O18 0.00864 0.01281 0.00135
O19 0.00147 0.00198 0.00359
O20 0.00159 0.00870 -0.00113
O21 0.00093 0.00003 0.00074
O22 0.00716 -0.00765 0.00044
O23 0.00032 0.00286 -0.00416
O24 -0.00069 0.01708 0.00196
O25 -0.00108 0.00018 -0.00038
O26 -0.00802 0.00406 -0.00048
O27 -0.00057 -0.00141 0.00022
O28 -0.00269 -0.01274 -0.00017
O29 -0.00046 0.00014 0.00095
O30 0.00785 0.00698 0.00005
O31 -0.00046 0.00045 -0.00107
O32 -0.00749 -0.00205 0.00011
O33 -0.00136 0.00116 -0.00247
O34 0.02345 0.02100 -0.00957
O35 0.00080 -0.00021 0.00064
O36 0.00435 -0.00325 -0.00022
Mg1 0.00622 0.00496 0.00001
Mg2 0.00308 0.00137 0.00001
Mg3 0.02530 0.04506 -0.01206
Mg4 -0.09460 -0.16872 -0.00650
Mg5 -0.00687 -0.01157 0.00019
Mg6 -0.02609 0.01530 0.00383
Mg7 -0.00675 0.00067 -0.00285
Mg8 0.00136 0.00798 0.00025
Mg9 0.02606 -0.01386 0.00819
Ga1 0.00969 0.01188 0.01247
Ga2 0.00182 -0.00020 0.00279
Ga3 -0.00066 -0.00145 -0.00031
Ga4 -0.00038 0.00553 -0.00003
Ga5 0.00954 -0.01117 -0.00924
Ga6 -0.00068 0.00151 -0.00286

Mg4 moved by -0.00750 -0.01299 0.00000; energy -62475.901772
B1 -0.00356 -0.00390 0.00010
B2 -0.00022 -0.00252 0.00172
B3 -0.01688 -0.03200 0.00856
B4 -0.01812 -0.02352 -0.00810
B5 0.00412 0.00613 -0.00003
B6 0.00246 0.00107 -0.00086
B7 -0.01397 0.01293 -0.00622
B8 -0.02138 0.01021 0.00170
B9 0.00022 -0.00085 0.00019
B10 -0.00189 0.00125 0.00014
B11 0.02771 -0.01163 -0.00190
B12 0.00954 -0.00398 0.00549
O1 -0.00064 0.00087 -0.00214
O2 -0.01029 -0.03324 -0.01194
O3 0.00077 0.00061 0.00058
O4 0.00345 -0.00753 0.00069
O5 0.00043 0.00142 0.00056
O6 0.01087 0.01426 -0.00083
O7 0.00055 0.00394 0.00251
O8 -0.00208 0.00429 -0.00383
O9 0.00062 0.00136 -0.00149
O10 0.00944 0.00042 0.00455
O11 0.00332 0.00298 -0.00346
O12 0.01109 0.00317 0.00335
O13 -0.00089 0.00083 0.00217
O14 -0.00275 0.01350 -0.00375
O15 -0.00199 -0.00354 -0.00048
O16 -0.00809 -0.01412 0.00029
O17 -0.00127 -0.00201 -0.00032
O18 -0.00906 -0.01257 -0.00153
O19 -0.00154 -0.00199 -0.00345
O20 -0.00185 -0.01013 -0.00010
O21 -0.00063 -0.00021 -0.00106
O22 -0.00709 0.00753 -0.00065
O23 -0.00037 -0.00308 0.00407
O24 0.00137 -0.01665 -0.00269
O25 0.00080 -0.00054 0.00002
O26 0.00801 -0.00404 0.00043
O27 0.00045 0.00152 -0.00040
O28 0.00268 0.01275 0.00039
O29 0.00026 0.00030 -0.00099
O30 -0.00784 -0.00675 -0.00006
O31 0.00045 -0.00036 0.00092
O32 0.00763 0.00198 -0.00021
O33 0.00183 -0.00124 0.00199
O34 -0.02623 -0.02257 0.01143
O35 -0.00094 0.00027 -0.00044
O36 -0.00448 0.00317 0.00027
Mg1 -0.00633 -0.00486 0.00015
Mg2 -0.00312 -0.00143 0.00000
Mg3 -0.02503 -0.04415 0.01171
Mg4 0.09764 0.16713 0.00541
Mg5 0.00689 0.01157 0.00029
Mg6 0.02624 -0.01506 -0.00385
Mg7 0.00685 -0.00055 0.00262
Mg8 -0.00116 -0.00772 -0.00024
Mg9 -0.02624 0.01376 -0.00799
Ga1 -0.00984 -0.01193 -0.01237
Ga2 -0.00187 0.00013 -0.00298
Ga3 0.00075 0.00133 -0.00014
Ga4 0.00021 -0.00542 -0.00012
Ga5 -0.00957 0.01105 0.00934
Ga6 0.00061 -0.00164 0.00289

Mg4 moved by 0.00560 0.00323 0.01354; energy -62475.902042
B1 0.00139 0.00108 0.00177
B2 -0.00113 -0.00155 0.00263
B3 0.00155 -0.00056 -0.00561
B4 0.02072 0.02123 0.00299
B5 -0.00320 -0.00180 0.01236
B6 -0.00274 0.00087 0.00360
B7 0.02931 0.00405 0.00216
B8 -0.00685 0.00466 -0.00295
B9 0.00060 0.00049 0.00221
B10 0.00344 0.00061 0.00369
B11 -0.02129 0.00868 -0.00421
B12 0.00100 -0.02515 -0.00093
O1 0.00059 0.00231 -0.00504
O2 0.00762 0.02646 0.02618
O3 -0.00160 -0.00005 -0.00361
O4 0.00147 -0.00174 0.00502
O5 0.00033 0.00098 -0.00371
O6 -0.00219 -0.00335 0.00274
O7 0.00061 -0.00211 -0.00381
O8 0.00444 0.00741 0.00489
O9 0.00021 -0.00069 -0.00315
O10 -0.00876 -0.00748 0.00261
O11 -0.00074 0.00034 -0.00158
O12 -0.01080 -0.00278 0.00234
O13 0.00010 -0.00044 -0.00471
O14 0.00137 0.00153 0.00677
O15 0.00324 -0.00113 -0.00480
O16 0.00663 0.01103 0.01430
O17 0.00266 0.00023 -0.00500
O18 0.03105 -0.01385 0.03203
O19 0.00257 0.00381 -0.00531
O20 -0.00065 0.00062 0.01472
O21 0.00148 -0.00077 -0.00322
O22 0.00422 -0.00360 0.00328
O23 -0.00238 0.00008 -0.00800
O24 0.00632 0.00120 0.01573
O25 -0.00196 -0.00070 -0.00337
O26 -0.01026 0.00129 0.00172
O27 -0.00085 -0.00107 -0.00281
O28 -0.00306 -0.01079 0.00236
O29 -0.00075 0.00025 -0.00388
O30 0.00622 0.00194 0.00651
O31 0.00007 -0.00027 -0.00301
O32 0.00174 -0.00046 0.00229
O33 -0.00224 -0.00129 -0.00675
O34 0.00123 0.00081 0.01616
O35 -0.00016 0.00022 -0.00210
O36 -0.00464 0.00569 0.00205
Mg1 0.00358 0.00030 -0.00978
Mg2 0.00149 -0.00025 0.00422
Mg3 0.00221 0.00762 -0.02096
Mg4 -0.08282 -0.04185 -0.13033
Mg5 -0.00488 -0.00295 0.03454
Mg6 -0.01368 0.00470 -0.01864
Mg7 0.00050 -0.00829 0.00626
Mg8 0.00228 0.00280 -0.00951
Mg9 0.03045 -0.00154 -0.01178
Ga1 0.00752 0.01315 0.01266
Ga2 0.00343 0.00029 0.01097
Ga3 -0.00173 0.00138 0.00863
Ga4 0.00091 0.00226 0.00586
Ga5 -0.00357 -0.00167 0.00327
Ga6 -0.00159 -0.00218 0.00896

Mg4 moved by -0.00560 -0.00323 -0.01354; energy -62475.902030
B1 -0.00156 -0.00116 -0.00149
B2 0.00089 0.00156 -0.00205
B3 -0.00129 0.00092 0.00538
B4 -0.02097 -0.02159 -0.00341
B5 0.00306 0.00178 -0.01194
B6 0.00278 -0.00103 -0.00285
B7 -0.02886 -0.00422 -0.00230
B8 0.00662 -0.00483 0.00285
B9 -0.00065 -0.00053 -0.00197
B10 -0.00352 -0.00092 -0.00297
B11 0.02150 -0.00879 0.00417
B12 -0.00064 0.02549 0.00066
O1 -0.00059 -0.00220 0.00491
O2 -0.00782 -0.02406 -0.02535
O3 0.00143 0.00004 0.00380
O4 -0.00142 0.00177 -0.00494
O5 -0.00015 -0.00081 0.00354
O6 0.00209 0.00323 -0.00262
O7 -0.00040 0.00226 0.00363
O8 -0.00451 -0.00753 -0.00474
O9 0.00005 0.00043 0.00268
O10 0.00859 0.00741 -0.00262
O11 0.00087 -0.00005 0.00185
O12 0.01093 0.00293 -0.00217
O13 -0.00019 0.00046 0.00457
O14 -0.00126 -0.00187 -0.00680
O15 -0.00304 0.00133 0.00467
O16 -0.00797 -0.01001 -0.01561
O17 -0.00257 0.00029 0.00469
O18 -0.02864 0.01257 -0.03084
O19 -0.00259 -0.00374 0.00542
O20 0.00030 -0.00256 -0.01660
O21 -0.00118 0.00059 0.00288
O22 -0.00414 0.00349 -0.00348
O23 0.00228 -0.00033 0.00783
O24 -0.00635 -0.00109 -0.01588
O25 0.00170 0.00033 0.00299
O26 0.01019 -0.00126 -0.00179
O27 0.00073 0.00117 0.00268
O28 0.00310 0.01087 -0.00219
O29 0.00056 0.00018 0.00385
O30 -0.00622 -0.00171 -0.00654
O31 -0.00009 0.00034 0.00290
O32 -0.00158 0.00039 -0.00241
O33 0.00273 0.00121 0.00629
O34 -0.00105 -0.00064 -0.01641
O35 0.00004 -0.00016 0.00233
O36 0.00456 -0.00584 -0.00201
Mg1 -0.00364 -0.00023 0.00996
Mg2 -0.00154 0.00018 -0.00418
Mg3 -0.00268 -0.00797 0.02096
Mg4 0.08229 0.04164 0.13252
Mg5 0.00504 0.00300 -0.03493
Mg6 0.01348 -0.00432 0.01886
Mg7 -0.00043 0.00828 -0.00656
Mg8 -0.00212 -0.00247 0.00960
Mg9 -0.03079 0.00129 0.01225
Ga1 -0.00759 -0.01301 -0.01271
Ga2 -0.00342 -0.00040 -0.01114
Ga3 0.00181 -0.00145 -0.00909
Ga4 -0.00111 -0.00215 -0.00597
Ga5 0.00354 0.00148 -0.00332
Ga6 0.00148 0.00203 -0.00896

Mg5 moved by 0.01500 0.00000 0.00000; energy -62475.902053
B1 0.00101 -0.00099 0.00023
B2 -0.00377 0.01657 -0.00582
B3 -0.00018 0.00119 -0.00037
B4 -0.00144 0.01284 -0.00684
B5 0.00401 0.00152 0.00010
B6 -0.00197 -0.02957 -0.00156
B7 0.00273 -0.00031 0.00299
B8 0.03319 -0.00408 0.00847
B9 -0.00767 -0.00076 0.00009
B10 0.03603 -0.00531 0.00842
B11 -0.00061 -0.00188 -0.00299
B12 0.00142 -0.02514 -0.00138
O1 0.01501 0.00253 -0.00039
O2 0.00280 0.00010 0.00108
O3 -0.00035 -0.00041 0.00058
O4 -0.00781 0.00794 -0.00324
O5 -0.00047 -0.00744 0.00032
O6 -0.00009 -0.00095 0.00037
O7 -0.00144 0.00060 -0.00021
O8 0.00515 0.00660 -0.00078
O9 -0.00451 -0.00613 0.00275
O10 -0.00089 -0.00160 -0.00383
O11 -0.00005 0.00122 -0.00009
O12 -0.00234 -0.00380 0.00401
O13 0.00748 0.00503 -0.00100
O14 0.00047 -0.00051 0.00075
O15 -0.00276 0.00148 0.00273
O16 0.01360 0.00528 -0.00049
O17 0.03496 -0.01237 -0.01796
O18 0.00015 0.00158 -0.00346
O19 -0.00085 -0.00084 0.00129
O20 0.01500 0.00041 0.00148
O21 -0.00418 0.00927 0.00040
O22 -0.00003 0.00137 0.00033
O23 -0.00372 -0.00175 -0.00387
O24 0.01115 0.00200 0.00028
O25 -0.01692 -0.00244 -0.00091
O26 -0.00237 0.00009 -0.00089
O27 0.00256 0.00088 -0.00299
O28 -0.00032 -0.00530 -0.00073
O29 -0.00799 0.01005 -0.00213
O30 -0.00124 0.00060 0.00298
O31 0.00423 0.00007 -0.00104
O32 -0.01231 -0.00414 0.00061
O33 0.03134 0.00897 0.01308
O34 0.00001 -0.00093 0.00201
O35 0.00294 -0.00077 0.00422
O36 -0.00538 0.00555 0.00000
Mg1 0.00300 -0.00196 0.00016
Mg2 0.00728 -0.00018 -0.00001
Mg3 -0.00308 0.00848 0.00453
Mg4 -0.01333 -0.00024 0.00013
Mg5 -0.15611 0.00313 0.00438
Mg6 -0.00300 -0.00632 0.00342
Mg7 -0.00020 -0.00005 -0.00055
Mg8 0.00280 0.00180 0.00008
Mg9 0.01011 0.00084 -0.00779
Ga1 -0.00026 0.00025 0.00278
Ga2 -0.00476 0.01550 0.00952
Ga3 0.01782 0.00256 -0.01449
Ga4 0.01106 -0.00001 -0.00008
Ga5 0.00023 -0.00017 -0.00212
Ga6 -0.00506 -0.00991 0.00334

Mg5 moved by -0.01500 0.00000 0.00000; energy -62475.902051
B1 -0.00119 0.00093 0.00004
B2 0.00314 -0.01648 0.00633
B3 0.00041 -0.00101 0.00017
B4 0.00144 -0.01296 0.00658
B5 -0.00406 -0.00153 0.00012
B6 0.00202 0.02941 0.00224
B7 -0.00246 0.00042 -0.00309
B8 -0.03305 0.00400 -0.00828
B9 0.00761 0.00072 0.00025
B10 -0.03638 0.00477 -0.00803
B11 0.00074 0.00179 0.00298
B12 -0.00100 0.02544 0.00118
O1 -0.01504 -0.00275 0.00046
O2 -0.00269 0.00005 -0.00128
O3 0.00020 0.00037 -0.00040
O4 0.00779 -0.00784 0.00329
O5 0.00072 0.00765 -0.00048
O6 0.00000 0.00089 -0.00026
O7 0.00165 -0.00045 0.00003
O8 -0.00520 -0.00667 0.00099
O9 0.00479 0.00572 -0.00313
O10 0.00084 0.00154 0.00379
O11 0.00018 -0.00094 0.00033
O12 0.00234 0.00397 -0.00387
O13 -0.00756 -0.00504 0.00084
O14 -0.00038 0.00024 -0.00078
O15 0.00291 -0.00126 -0.00285
O16 -0.01450 -0.00460 0.00145
O17 -0.03298 0.01114 0.01577
O18 -0.00020 -0.00155 0.00350
O19 0.00080 0.00088 -0.00117
O20 -0.01496 -0.00038 -0.00155
O21 0.00446 -0.00947 -0.00069
O22 0.00014 -0.00148 -0.00050
O23 0.00365 0.00151 0.00376
O24 -0.00997 -0.00148 0.00102
O25 0.01661 0.00212 0.00060
O26 0.00228 -0.00011 0.00082
O27 -0.00271 -0.00077 0.00285
O28 0.00033 0.00526 0.00087
O29 0.00788 -0.00969 0.00218
O30 0.00126 -0.00040 -0.00302
O31 -0.00423 -0.00001 0.00091
O32 0.01246 0.00403 -0.00080
O33 -0.03357 -0.01038 -0.01578
O34 -0.00012 0.00096 -0.00204
O35 -0.00303 0.00083 -0.00402
O36 0.00527 -0.00569 0.00000
Mg1 -0.00304 0.00201 0.00001
Mg2 -0.00730 0.00004 0.00001
Mg3 0.00276 -0.00861 -0.00450
Mg4 0.01358 0.00011 -0.00011
Mg5 0.15637 -0.00061 -0.00208
Mg6 0.00281 0.00644 -0.00336
Mg7 0.00022 0.00009 0.00031
Mg8 -0.00267 -0.00147 0.00001
Mg9 -0.01021 -0.00116 0.00815
Ga1 0.00020 -0.00035 -0.00284
Ga2 0.00473 -0.01557 -0.00971
Ga3 -0.01769 -0.00275 0.01382
Ga4 -0.01127 0.00026 0.00002
Ga5 -0.00025 0.00004 0.00222
Ga6 0.00517 0.00980 -0.00335

Mg5 moved by 0.00750 0.01299 0.00000; energy -62475.902042
B1 0.00111 0.00056 0.00023
B2 0.02272 0.02934 -0.00790
B3 0.00219 0.00137 -0.00313
B4 0.01974 0.02681 -0.00847
B5 0.00087 0.00463 0.00009
B6 -0.01612 0.00518 0.00658
B7 0.00168 -0.00139 0.00271
B8 0.02263 -0.01191 0.00153
B9 -0.00359 -0.00627 0.00031
B10 0.02390 -0.01673 0.00229
B11 -0.00115 0.00019 0.00020
B12 -0.01187 0.00523 0.00682
O1 0.00831 0.03841 -0.01795
O2 0.00094 -0.00038 -0.00215
O3 -0.00124 -0.00118 0.00021
O4 -0.00323 0.00778 0.00072
O5 -0.00635 -0.01572 0.00079
O6 -0.00140 -0.00193 0.00090
O7 -0.00084 0.00039 0.00007
O8 0.00217 -0.00415 -0.00391
O9 -0.01245 -0.00206 0.00175
O10 -0.00104 -0.00073 -0.00281
O11 0.00027 -0.00038 -0.00009
O12 -0.01082 -0.00279 0.00329
O13 0.00292 -0.00702 -0.00292
O14 0.00027 -0.00197 0.00382
O15 0.00041 -0.00089 -0.00105
O16 0.00720 0.01319 -0.00173
O17 0.00515 0.01458 0.00039
O18 0.00118 0.00247 -0.00145
O19 -0.00025 -0.00469 0.00394
O20 0.00387 0.01067 -0.00009
O21 0.00637 -0.00426 -0.00044
O22 0.00089 -0.00046 -0.00045
O23 -0.00287 -0.00202 -0.00290
O24 0.00328 0.01484 0.00189
O25 -0.01017 0.00087 -0.00066
O26 -0.00149 0.00055 -0.00059
O27 0.00220 0.00353 0.00068
O28 -0.00260 -0.01268 -0.00059
O29 -0.00037 0.00905 0.00088
O30 0.00066 0.00062 -0.00099
O31 0.00237 0.00161 -0.00385
O32 -0.00761 -0.00179 -0.00018
O33 0.02208 0.02145 0.01317
O34 -0.00138 0.00137 0.00318
O35 0.00052 0.00319 0.00298
O36 0.00431 -0.00297 0.00076
Mg1 0.00318 0.00171 0.00013
Mg2 0.00370 0.00616 0.00000
Mg3 0.00407 0.00928 0.00808
Mg4 -0.00645 -0.01178 -0.00007
Mg5 -0.07559 -0.13850 0.00419
Mg6 -0.00885 0.00179 -0.00440
Mg7 -0.00019 0.00012 -0.00212
Mg8 0.00000 0.00342 0.00012
Mg9 0.00424 -0.00594 -0.00341
Ga1 0.00012 0.00016 0.00212
Ga2 0.00645 0.01628 0.01320
Ga3 0.00650 -0.00959 -0.00406
Ga4 0.00553 0.00975 -0.00008
Ga5 -0.00007 -0.00048 0.00061
Ga6 -0.01599 0.00411 -0.01027

Mg5 moved by -0.00750 -0.01299 0.00000; energy -62475.902046
B1 -0.00126 -0.00065 0.00004
B2 -0.02301 -0.02895 0.00815
B3 -0.00197 -0.00119 0.00294
B4 -0.02001 -0.02717 0.00850
B5 -0.00094 -0.00461 0.00013
B6 0.01640 -0.00505 -0.00588
B7 -0.00141 0.00150 -0.00283
B8 -0.02273 0.01168 -0.00161
B9 0.00353 0.00621 0.00003
B10 -0.02395 0.01640 -0.00163
B11 0.00128 -0.00030 -0.00021
B12 0.01212 -0.00514 -0.00702
O1 -0.00808 -0.03501 0.01545
O2 -0.00083 0.00054 0.00196
O3 0.00107 0.00116 -0.00002
O4 0.00327 -0.00772 -0.00059
O5 0.00659 0.01589 -0.00089
O6 0.00131 0.00188 -0.00080
O7 0.00104 -0.00023 -0.00027
O8 -0.00212 0.00407 0.00403
O9 0.01261 0.00177 -0.00213
O10 0.00099 0.00068 0.00278
O11 -0.00016 0.00067 0.00033
O12 0.01091 0.00289 -0.00316
O13 -0.00315 0.00710 0.00287
O14 -0.00018 0.00171 -0.00386
O15 -0.00026 0.00109 0.00092
O16 -0.00737 -0.01309 0.00175
O17 -0.00533 -0.01385 -0.00049
O18 -0.00125 -0.00245 0.00149
O19 0.00020 0.00471 -0.00381
O20 -0.00411 -0.01214 0.00142
O21 -0.00606 0.00399 0.00012
O22 -0.00079 0.00035 0.00027
O23 0.00280 0.00176 0.00279
O24 -0.00257 -0.01444 -0.00095
O25 0.00988 -0.00121 0.00033
O26 0.00141 -0.00057 0.00054
O27 -0.00233 -0.00342 -0.00082
O28 0.00261 0.01269 0.00068
O29 0.00014 -0.00860 -0.00093
O30 -0.00063 -0.00041 0.00096
O31 -0.00239 -0.00156 0.00372
O32 0.00775 0.00172 0.00000
O33 -0.02381 -0.02223 -0.01539
O34 0.00129 -0.00137 -0.00323
O35 -0.00063 -0.00309 -0.00276
O36 -0.00445 0.00289 -0.00074
Mg1 -0.00324 -0.00163 0.00004
Mg2 -0.00379 -0.00621 0.00001
Mg3 -0.00434 -0.00939 -0.00792
Mg4 0.00671 0.01171 0.00008
Mg5 0.07738 0.13663 -0.00200
Mg6 0.00874 -0.00163 0.00445
Mg7 0.00021 -0.00008 0.00187
Mg8 0.00015 -0.00312 -0.00003
Mg9 -0.00429 0.00566 0.00365
Ga1 -0.00019 -0.00027 -0.00218
Ga2 -0.00657 -0.01635 -0.01359
Ga3 -0.00648 0.00931 0.00358
Ga4 -0.00562 -0.00968 0.00002
Ga5 0.00005 0.00036 -0.00050
Ga6 0.01591 -0.00426 0.01027

Mg5 moved by 0.00560 0.00323 0.01354; energy -62475.901928
B1 0.00011 0.00008 0.00177
B2 -0.00999 0.00175 -0.00592
B3 -0.00087 -0.00150 0.00332
B4 -0.01282 -0.00501 -0.00794
B5 0.00107 0.00107 0.00190
B6 -0.00552 0.01142 -0.00127
B7 0.00459 0.00075 0.00571
B8 0.03531 -0.01180 -0.00172
B9 -0.00179 -0.00123 0.01363
B10 0.03067 -0.01359 0.00046
B11 -0.00226 0.00104 0.00377
B12 -0.00656 0.01756 -0.00318
O1 0.00638 -0.00894 0.01825
O2 0.00083 -0.00216 -0.00663
O3 -0.00032 -0.00107 -0.00224
O4 -0.00767 0.00915 0.00190
O5 0.00055 -0.00196 0.00199
O6 -0.00026 0.00011 -0.00331
O7 0.00032 0.00015 -0.00304
O8 -0.00032 -0.00643 0.00153
O9 0.00242 -0.00066 0.00634
O10 -0.00141 -0.00194 -0.00728
O11 -0.00008 0.00097 -0.00291
O12 0.00390 0.00009 0.00414
O13 0.00047 -0.00693 0.00430
O14 0.00055 0.00083 -0.00409
O15 -0.00019 -0.00116 -0.00384
O16 0.00330 -0.00051 0.01339
O17 -0.00727 0.01003 0.01886
O18 -0.00238 0.00126 -0.00713
O19 0.00033 0.00024 -0.00246
O20 0.00975 0.00258 0.01559
O21 0.00286 -0.00272 0.00158
O22 0.00062 0.00033 -0.00320
O23 -0.00302 -0.00053 -0.00599
O24 0.00110 0.00864 0.01558
O25 -0.01138 -0.00044 0.00104
O26 -0.00190 -0.00033 -0.00402
O27 -0.00207 0.00136 -0.00669
O28 0.00082 0.00251 0.00335
O29 -0.00673 0.00991 0.00478
O30 0.00142 0.00022 -0.00529
O31 0.00285 -0.00249 -0.00726
O32 -0.01187 -0.00363 0.00366
O33 0.02635 0.01618 0.02748
O34 0.00160 0.00110 -0.00490
O35 0.00230 0.00205 -0.00404
O36 0.00506 -0.00431 0.00397
Mg1 0.00165 0.00000 0.00404
Mg2 0.00272 0.00150 -0.01120
Mg3 0.00300 0.01179 0.00919
Mg4 -0.00497 -0.00308 0.03521
Mg5 -0.05417 -0.03183 -0.16172
Mg6 0.00195 -0.00711 0.00567
Mg7 -0.00050 -0.00176 0.00635
Mg8 0.00074 0.00123 0.00388
Mg9 -0.00426 -0.00258 0.00335
Ga1 0.00270 0.00093 0.01226
Ga2 0.00338 0.01894 0.01452
Ga3 -0.00591 -0.00443 0.00426
Ga4 0.00408 0.00242 -0.01785
Ga5 -0.00201 0.00182 0.01067
Ga6 0.00282 -0.00991 0.00737

Mg5 moved by -0.00560 -0.00323 -0.01354; energy -62475.901927
B1 -0.00029 -0.00016 -0.00147
B2 0.00955 -0.00188 0.00650
B3 0.00108 0.00168 -0.00352
B4 0.01266 0.00504 0.00759
B5 -0.00114 -0.00108 -0.00166
B6 0.00565 -0.01142 0.00209
B7 -0.00429 -0.00064 -0.00581
B8 -0.03510 0.01159 0.00165
B9 0.00179 0.00123 -0.01358
B10 -0.03093 0.01317 0.00023
B11 0.00237 -0.00112 -0.00378
B12 0.00690 -0.01732 0.00290
O1 -0.00630 0.00919 -0.01832
O2 -0.00070 0.00228 0.00641
O3 0.00016 0.00105 0.00239
O4 0.00761 -0.00901 -0.00178
O5 -0.00032 0.00220 -0.00215
O6 0.00018 -0.00018 0.00344
O7 -0.00010 0.00000 0.00281
O8 0.00031 0.00633 -0.00133
O9 -0.00208 0.00039 -0.00677
O10 0.00135 0.00189 0.00724
O11 0.00020 -0.00067 0.00313
O12 -0.00390 -0.00001 -0.00393
O13 -0.00062 0.00696 -0.00446
O14 -0.00046 -0.00110 0.00408
O15 0.00034 0.00138 0.00369
O16 -0.00397 0.00099 -0.01267
O17 0.00772 -0.00966 -0.01921
O18 0.00230 -0.00122 0.00714
O19 -0.00038 -0.00021 0.00257
O20 -0.00973 -0.00300 -0.01515
O21 -0.00257 0.00250 -0.00190
O22 -0.00051 -0.00045 0.00304
O23 0.00296 0.00030 0.00586
O24 0.00105 -0.00767 -0.01315
O25 0.01112 0.00011 -0.00136
O26 0.00179 0.00032 0.00397
O27 0.00197 -0.00128 0.00659
O28 -0.00079 -0.00253 -0.00320
O29 0.00657 -0.00953 -0.00485
O30 -0.00139 -0.00001 0.00527
O31 -0.00288 0.00259 0.00716
O32 0.01192 0.00353 -0.00381
O33 -0.02966 -0.01791 -0.03042
O34 -0.00168 -0.00107 0.00486
O35 -0.00247 -0.00201 0.00424
O36 -0.00516 0.00417 -0.00394
Mg1 -0.00167 0.00007 -0.00390
Mg2 -0.00274 -0.00160 0.01120
Mg3 -0.00324 -0.01178 -0.00908
Mg4 0.00510 0.00290 -0.03433
Mg5 0.05590 0.03271 0.16044
Mg6 -0.00209 0.00717 -0.00564
Mg7 0.00052 0.00181 -0.00658
Mg8 -0.00059 -0.00091 -0.00382
Mg9 0.00422 0.00223 -0.00317
Ga1 -0.00281 -0.00104 -0.01231
Ga2 -0.00355 -0.01921 -0.01475
Ga3 0.00595 0.00427 -0.00459
Ga4 -0.00430 -0.00227 0.01770
Ga5 0.00203 -0.00198 -0.01058
Ga6 -0.00282 0.00990 -0.00728

Mg6 moved by 0.01500 0.00000 0.00000; energy -62475.901578
B1 0.00207 0.00116 0.00155
B2 0.00081 0.00100 0.00021
B3 0.02907 -0.00541 -0.00760
B4 0.03968 0.00533 0.00899
B5 -0.00057 -0.00245 0.00003
B6 -0.00670 -0.00066 0.00055
B7 0.00029 0.00968 0.00596
B8 -0.00272 0.03155 -0.00344
B9 -0.00226 0.00179 -0.00118
B10 0.00402 -0.00106 0.00039
B11 0.00176 -0.02231 0.00216
B12 -0.00840 -0.01853 -0.00660
O1 -0.00011 0.00045 0.00106
O2 -0.00523 0.00535 -0.00062
O3 -0.00047 -0.00092 -0.00189
O4 0.04754 0.01329 -0.01940
O5 -0.00114 -0.00043 -0.00059
O6 -0.01255 -0.00414 -0.00002
O7 -0.00142 -0.00035 -0.00125
O8 -0.00538 0.01041 0.00477
O9 0.00010 -0.00154 -0.00096
O10 -0.00084 -0.00531 0.00011
O11 -0.00138 -0.00030 0.00087
O12 -0.01832 0.00219 0.00058
O13 0.00225 -0.00051 -0.00371
O14 0.00271 0.00177 0.00589
O15 -0.00001 0.00142 0.00036
O16 0.00070 0.00841 0.00009
O17 0.00313 0.00089 0.00017
O18 0.01547 -0.00070 -0.00079
O19 0.00027 0.00215 0.00229
O20 0.04505 -0.02196 0.02178
O21 0.00220 0.00081 0.00296
O22 0.01376 0.00898 -0.00210
O23 -0.00010 0.00026 -0.00115
O24 0.00993 -0.00485 -0.00062
O25 -0.00260 -0.00116 0.00176
O26 -0.00387 -0.00321 -0.00464
O27 -0.00024 -0.00123 0.00220
O28 -0.00779 -0.01193 -0.00485
O29 -0.00102 0.00052 0.00076
O30 0.00460 0.00674 0.00006
O31 0.00073 -0.00079 -0.00119
O32 -0.00373 -0.01064 0.00054
O33 -0.00248 0.00123 -0.00255
O34 -0.00821 0.00892 0.00444
O35 0.00241 0.00002 -0.00011
O36 0.01709 -0.00125 0.00001
Mg1 0.05506 0.00048 0.01277
Mg2 0.00995 -0.00096 -0.00839
Mg3 0.00749 0.00283 0.00032
Mg4 0.00139 -0.03082 -0.00804
Mg5 -0.00288 -0.00850 0.00560
Mg6 -0.21928 -0.00115 -0.00625
Mg7 -0.01311 0.00021 -0.00035
Mg8 0.00078 0.02950 -0.00401
Mg9 0.00765 -0.00311 0.00005
Ga1 0.00445 0.00304 0.00004
Ga2 0.00091 0.00074 0.00287
Ga3 -0.00105 0.00009 -0.00053
Ga4 -0.00478 0.00959 0.00324
Ga5 0.00474 -0.00335 0.00006
Ga6 0.00061 -0.00128 -0.00272

Mg6 moved by -0.01500 0.00000 0.00000; energy -62475.901577
B1 -0.00227 -0.00124 -0.00125
B2 -0.00108 -0.00100 0.00034
B3 -0.02900 0.00549 0.00763
B4 -0.04032 -0.00519 -0.00959
B5 0.00053 0.00246 0.00020
B6 0.00675 0.00052 0.00027
B7 -0.00024 -0.00961 -0.00605
B8 0.00268 -0.03177 0.00325
B9 0.00220 -0.00184 0.00143
B10 -0.00407 0.00074 0.00032
B11 -0.00162 0.02229 -0.00211
B12 0.00837 0.01875 0.00631
O1 0.00013 -0.00033 -0.00117
O2 0.00536 -0.00522 0.00038
O3 0.00032 0.00089 0.00208
O4 -0.04473 -0.01084 0.01745
O5 0.00133 0.00059 0.00046
O6 0.01243 0.00411 0.00007
O7 0.00164 0.00051 0.00105
O8 0.00530 -0.01026 -0.00449
O9 0.00017 0.00129 0.00052
O10 0.00082 0.00534 -0.00017
O11 0.00152 0.00060 -0.00065
O12 0.01833 -0.00217 -0.00032
O13 -0.00238 0.00053 0.00359
O14 -0.00379 -0.00230 -0.00496
O15 0.00015 -0.00121 -0.00048
O16 -0.00089 -0.00834 0.00002
O17 -0.00302 -0.00036 -0.00048
O18 -0.01545 0.00066 0.00078
O19 -0.00033 -0.00214 -0.00214
O20 -0.04887 0.02409 -0.02436
O21 -0.00188 -0.00100 -0.00329
O22 -0.01306 -0.00964 0.00266
O23 0.00003 -0.00051 0.00107
O24 -0.01007 0.00501 0.00063
O25 0.00233 0.00080 -0.00213
O26 0.00385 0.00313 0.00455
O27 0.00012 0.00134 -0.00234
O28 0.00794 0.01207 0.00510
O29 0.00082 -0.00010 -0.00081
O30 -0.00457 -0.00657 -0.00008
O31 -0.00072 0.00086 0.00106
O32 0.00383 0.01061 -0.00064
O33 0.00294 -0.00131 0.00207
O34 0.00815 -0.00893 -0.00453
O35 -0.00254 0.00004 0.00032
O36 -0.01716 0.00146 0.00020
Mg1 -0.05383 -0.00038 -0.01223
Mg2 -0.00996 0.00094 0.00831
Mg3 -0.00778 -0.00304 -0.00023
Mg4 -0.00095 0.03094 0.00829
Mg5 0.00293 0.00846 -0.00532
Mg6 0.21977 -0.00324 0.00885
Mg7 0.01316 -0.00014 -0.00009
Mg8 -0.00045 -0.02938 0.00415
Mg9 -0.00773 0.00282 0.00016
Ga1 -0.00453 -0.00317 -0.00008
Ga2 -0.00094 -0.00080 -0.00308
Ga3 0.00113 -0.00022 0.00007
Ga4 0.00474 -0.00949 -0.00339
Ga5 -0.00478 0.00325 0.00007
Ga6 -0.00069 0.00115 0.00273

Mg6 moved by 0.00750 0.01299 0.00000; energy -62475.901674
B1 0.00172 -0.00168 0.00034
B2 -0.00043 0.00105 0.00020
B3 0.02060 -0.00992 -0.00190
B4 0.01351 -0.01329 0.00584
B5 -0.00278 -0.00111 0.00151
B6 -0.00343 -0.00656 0.00046
B7 0.01934 0.02276 0.00808
B8 0.01742 0.03655 -0.00981
B9 0.00000 0.00252 -0.00123
B10 0.00286 0.00342 0.00029
B11 -0.00782 0.00533 -0.00533
B12 -0.02712 0.01206 0.00147
O1 0.00098 -0.00036 0.00055
O2 0.00437 -0.00341 -0.00044
O3 -0.00178 0.00126 -0.00225
O4 0.04133 0.02735 -0.02106
O5 -0.00040 0.00027 -0.00103
O6 -0.00750 -0.00209 0.00020
O7 -0.00022 0.00015 0.00088
O8 0.00818 0.00593 0.00106
O9 -0.00034 -0.00164 0.00020
O10 -0.00283 -0.01278 -0.00027
O11 -0.00108 0.00076 -0.00043
O12 -0.00699 0.00431 0.00025
O13 -0.00001 0.00289 -0.00417
O14 -0.00393 0.01549 0.00458
O15 0.00112 0.00034 0.00103
O16 0.00685 -0.00766 0.00069
O17 0.00147 0.00243 0.00352
O18 0.00026 0.00553 -0.00396
O19 0.00133 0.00228 0.00019
O20 0.00994 0.01224 0.00201
O21 0.00136 0.00278 -0.00065
O22 0.00789 0.01310 -0.00006
O23 0.00107 -0.00094 -0.00244
O24 0.00411 -0.01454 0.00365
O25 -0.00262 -0.00211 0.00224
O26 -0.01198 -0.00271 -0.00466
O27 -0.00046 -0.00153 0.00104
O28 -0.00961 -0.00068 -0.00443
O29 -0.00038 -0.00333 -0.00267
O30 0.00082 -0.00464 0.00413
O31 -0.00026 -0.00145 -0.00094
O32 -0.01175 -0.01553 0.00120
O33 -0.00035 -0.00065 -0.00071
O34 -0.00361 0.00727 0.00004
O35 0.00050 -0.00079 0.00201
O36 0.01022 0.03558 0.01251
Mg1 0.02750 -0.01468 0.00854
Mg2 0.00577 -0.00664 -0.00580
Mg3 0.00091 0.00805 0.00022
Mg4 -0.02630 0.01516 0.00418
Mg5 -0.00700 0.00061 -0.00287
Mg6 -0.11087 -0.17478 0.00299
Mg7 -0.00669 -0.01131 -0.00024
Mg8 0.02533 0.04467 -0.01186
Mg9 0.00648 0.00473 0.00008
Ga1 -0.00050 0.00547 0.00019
Ga2 0.00172 -0.00027 0.00294
Ga3 -0.00022 0.00131 -0.00305
Ga4 0.00989 0.01224 0.01207
Ga5 0.00527 0.00223 0.00032
Ga6 -0.00085 -0.00105 0.00048

Mg6 moved by -0.00750 -0.01299 0.00000; energy -62475.901677
B1 -0.00189 0.00158 -0.00006
B2 0.00013 -0.00102 0.00035
B3 -0.02036 0.01006 0.00174
B4 -0.01366 0.01356 -0.00617
B5 0.00273 0.00111 -0.00128
B6 0.00348 0.00641 0.00036
B7 -0.01909 -0.02250 -0.00795
B8 -0.01704 -0.03658 0.00938
B9 -0.00007 -0.00256 0.00149
B10 -0.00289 -0.00376 0.00043
B11 0.00805 -0.00520 0.00535
B12 0.02752 -0.01173 -0.00177
O1 -0.00094 0.00047 -0.00067
O2 -0.00422 0.00349 0.00022
O3 0.00161 -0.00127 0.00242
O4 -0.03764 -0.02507 0.01875
O5 0.00060 -0.00013 0.00088
O6 0.00739 0.00202 -0.00012
O7 0.00043 0.00000 -0.00108
O8 -0.00820 -0.00607 -0.00092
O9 0.00061 0.00138 -0.00061
O10 0.00281 0.01275 0.00016
O11 0.00120 -0.00046 0.00066
O12 0.00698 -0.00426 -0.00006
O13 -0.00011 -0.00290 0.00403
O14 0.00329 -0.01602 -0.00397
O15 -0.00099 -0.00012 -0.00115
O16 -0.00707 0.00774 -0.00056
O17 -0.00135 -0.00188 -0.00382
O18 0.00002 -0.00434 0.00502
O19 -0.00139 -0.00226 -0.00005
O20 -0.00943 -0.01254 -0.00173
O21 -0.00107 -0.00297 0.00032
O22 -0.00788 -0.01326 -0.00017
O23 -0.00114 0.00069 0.00235
O24 -0.00427 0.01448 -0.00352
O25 0.00234 0.00176 -0.00261
O26 0.01185 0.00268 0.00457
O27 0.00033 0.00163 -0.00117
O28 0.00983 0.00063 0.00469
O29 0.00018 0.00376 0.00264
O30 -0.00087 0.00483 -0.00423
O31 0.00027 0.00151 0.00079
O32 0.01181 0.01551 -0.00127
O33 0.00081 0.00058 0.00022
O34 0.00350 -0.00724 -0.00005
O35 -0.00063 0.00085 -0.00178
O36 -0.00991 -0.03887 -0.01440
Mg1 -0.02744 0.01449 -0.00837
Mg2 -0.00580 0.00655 0.00584
Mg3 -0.00129 -0.00812 -0.00013
Mg4 0.02630 -0.01535 -0.00389
Mg5 0.00696 -0.00071 0.00313
Mg6 0.10678 0.17628 -0.00075
Mg7 0.00673 0.01132 -0.00020
Mg8 -0.02577 -0.04541 0.01232
Mg9 -0.00650 -0.00511 0.00012
Ga1 0.00039 -0.00555 -0.00023
Ga2 -0.00176 0.00021 -0.00312
Ga3 0.00031 -0.00144 0.00257
Ga4 -0.01002 -0.01217 -0.01236
Ga5 -0.00526 -0.00238 -0.00019
Ga6 0.00078 0.00092 -0.00048

Mg6 moved by 0.00560 0.00323 0.01354; energy -62475.902075
B1 0.00314 0.00062 0.00350
B2 0.00038 0.00020 0.00229
B3 -0.00636 0.00452 -0.00287
B4 0.02872 0.00379 0.00177
B5 -0.00269 0.00062 0.00350
B6 -0.00280 -0.00172 0.01192
B7 0.02188 0.02086 0.00288
B8 0.00124 0.00073 -0.00490
B9 -0.00096 -0.00111 0.00249
B10 0.00174 0.00117 0.00200
B11 0.00126 -0.02487 -0.00081
B12 -0.02141 0.00839 -0.00440
O1 0.00001 0.00030 -0.00223
O2 -0.00462 0.00579 0.00214
O3 -0.00260 -0.00125 -0.00640
O4 0.00237 -0.00031 0.01672
O5 -0.00014 0.00007 -0.00304
O6 0.00177 -0.00049 0.00253
O7 -0.00063 0.00020 -0.00389
O8 0.00671 0.00217 0.00742
O9 -0.00069 -0.00121 -0.00295
O10 -0.00331 -0.01097 0.00254
O11 -0.00175 0.00007 -0.00311
O12 -0.01074 0.00139 0.00281
O13 -0.00248 0.00025 -0.00793
O14 0.00712 0.00106 0.01461
O15 0.00101 -0.00044 -0.00297
O16 0.00401 -0.00314 0.00307
O17 0.00257 0.00396 -0.00560
O18 -0.00216 -0.00206 0.01242
O19 0.00263 0.00010 -0.00475
O20 0.03334 -0.01475 0.03298
O21 0.00294 -0.00191 -0.00578
O22 0.00655 0.01115 0.01388
O23 0.00017 -0.00060 -0.00469
O24 0.00152 0.00150 0.00638
O25 -0.00097 -0.00029 -0.00205
O26 -0.01069 -0.00224 0.00086
O27 0.00011 -0.00060 -0.00295
O28 -0.00876 -0.00727 0.00249
O29 0.00040 -0.00211 -0.00379
O30 0.00412 0.00714 0.00365
O31 0.00054 0.00039 -0.00380
O32 -0.00247 -0.00368 0.00204
O33 -0.00129 -0.00010 -0.00390
O34 0.00099 -0.00125 0.00399
O35 0.00047 0.00221 -0.00489
O36 0.00796 0.02517 0.02571
Mg1 0.03187 -0.00126 -0.01248
Mg2 -0.00310 -0.00128 0.00244
Mg3 0.00205 0.00263 -0.00924
Mg4 -0.01349 0.00422 -0.01867
Mg5 0.00059 -0.00831 0.00669
Mg6 -0.08797 -0.03728 -0.12470
Mg7 -0.00512 -0.00295 0.03405
Mg8 0.00283 0.00809 -0.02104
Mg9 0.00339 0.00006 -0.00917
Ga1 0.00103 0.00220 0.00544
Ga2 0.00344 0.00026 0.01093
Ga3 -0.00162 -0.00211 0.00858
Ga4 0.00744 0.01312 0.01285
Ga5 0.00245 -0.00045 0.00634
Ga6 -0.00185 0.00159 0.00903

Mg6 moved by -0.00560 -0.00323 -0.01354; energy -62475.902081
B1 -0.00329 -0.00073 -0.00322
B2 -0.00067 -0.00019 -0.00170
B3 0.00672 -0.00438 0.00265
B4 -0.02916 -0.00364 -0.00204
B5 0.00264 -0.00059 -0.00327
B6 0.00292 0.00161 -0.01135
B7 -0.02160 -0.02053 -0.00288
B8 -0.00137 -0.00114 0.00482
B9 0.00086 0.00108 -0.00225
B10 -0.00179 -0.00151 -0.00127
B11 -0.00109 0.02478 0.00084
B12 0.02172 -0.00801 0.00420
O1 0.00001 -0.00018 0.00208
O2 0.00472 -0.00564 -0.00235
O3 0.00242 0.00123 0.00655
O4 -0.00277 0.00014 -0.01631
O5 0.00036 0.00008 0.00287
O6 -0.00191 0.00041 -0.00242
O7 0.00084 -0.00003 0.00369
O8 -0.00672 -0.00230 -0.00726
O9 0.00096 0.00095 0.00249
O10 0.00325 0.01088 -0.00259
O11 0.00187 0.00023 0.00337
O12 0.01078 -0.00135 -0.00260
O13 0.00242 -0.00022 0.00787
O14 -0.00716 -0.00130 -0.01445
O15 -0.00087 0.00066 0.00287
O16 -0.00425 0.00320 -0.00295
O17 -0.00250 -0.00350 0.00533
O18 0.00251 0.00368 -0.01066
O19 -0.00267 -0.00008 0.00489
O20 -0.03585 0.01611 -0.03406
O21 -0.00270 0.00175 0.00549
O22 -0.00546 -0.01216 -0.01270
O23 -0.00024 0.00034 0.00460
O24 -0.00170 -0.00130 -0.00634
O25 0.00068 -0.00006 0.00166
O26 0.01054 0.00218 -0.00089
O27 -0.00022 0.00070 0.00283
O28 0.00891 0.00732 -0.00238
O29 -0.00059 0.00257 0.00373
O30 -0.00408 -0.00692 -0.00367
O31 -0.00053 -0.00033 0.00369
O32 0.00261 0.00366 -0.00217
O33 0.00176 0.00001 0.00341
O34 -0.00111 0.00132 -0.00400
O35 -0.00057 -0.00214 0.00511
O36 -0.00777 -0.02758 -0.02664
Mg1 -0.03165 0.00124 0.01236
Mg2 0.00308 0.00123 -0.00232
Mg3 -0.00238 -0.00277 0.00926
Mg4 0.01384 -0.00456 0.01870
Mg5 -0.00061 0.00834 -0.00636
Mg6 0.08903 0.03777 0.12286
Mg7 0.00501 0.00291 -0.03365
Mg8 -0.00252 -0.00755 0.02113
Mg9 -0.00345 -0.00041 0.00936
Ga1 -0.00110 -0.00228 -0.00553
Ga2 -0.00353 -0.00029 -0.01113
Ga3 0.00175 0.00201 -0.00905
Ga4 -0.00764 -0.01323 -0.01300
Ga5 -0.00244 0.00031 -0.00627
Ga6 0.00179 -0.00178 -0.00904

Mg7 moved by 0.01500 0.00000 0.00000; energy -62475.901989
B1 0.03770 -0.00476 0.00842
B2 -0.00758 -0.00110 0.00038
B3 0.03379 -0.00469 0.00792
B4 0.00234 -0.00043 0.00297
B5 -0.00207 -0.03030 -0.00186
B6 0.00435 0.00096 0.00036
B7 -0.00047 0.01316 -0.00693
B8 -0.00021 0.00123 -0.00027
B9 -0.00393 0.01680 -0.00591
B10 0.00129 -0.00093 0.00047
B11 0.00158 -0.02541 -0.00132
B12 -0.00077 -0.00175 -0.00306
O1 0.00298 -0.00059 0.00396
O2 -0.00537 0.00571 0.00002
O3 0.03673 0.01215 0.01784
O4 0.00018 -0.00127 0.00197
O5 0.00465 0.00040 -0.00145
O6 -0.01260 -0.00420 0.00079
O7 -0.00845 0.01013 -0.00196
O8 -0.00127 0.00073 0.00312
O9 0.00252 0.00063 -0.00302
O10 -0.00042 -0.00529 -0.00077
O11 -0.01586 -0.00269 -0.00013
O12 -0.00203 0.00023 -0.00054
O13 -0.00378 -0.00150 -0.00397
O14 0.01003 0.00210 -0.00016
O15 -0.00474 0.00863 0.00000
O16 -0.00012 0.00150 0.00046
O17 -0.00074 -0.00036 0.00096
O18 0.01467 0.00034 0.00150
O19 0.03487 -0.01205 -0.01732
O20 0.00027 0.00169 -0.00347
O21 -0.00348 0.00140 0.00265
O22 0.01573 0.00376 -0.00336
O23 0.00775 0.00548 -0.00106
O24 0.00036 -0.00034 0.00084
O25 -0.00047 0.00098 -0.00070
O26 -0.00343 -0.00362 0.00313
O27 -0.00441 -0.00610 0.00269
O28 -0.00081 -0.00162 -0.00377
O29 -0.00177 0.00054 -0.00001
O30 0.00470 0.00687 -0.00165
O31 -0.00066 -0.00698 0.00020
O32 -0.00005 -0.00099 0.00010
O33 -0.00009 -0.00050 0.00036
O34 -0.00838 0.00857 -0.00162
O35 0.01503 0.00227 -0.00004
O36 0.00273 -0.00006 0.00128
Mg1 0.00969 0.00104 -0.00769
Mg2 0.00010 -0.00022 -0.00150
Mg3 0.00261 0.00159 0.00009
Mg4 -0.00265 -0.00627 0.00327
Mg5 -0.00019 -0.00012 -0.00032
Mg6 -0.01318 -0.00008 -0.00002
Mg7 -0.16473 0.00100 0.00168
Mg8 -0.00286 0.00841 0.00457
Mg9 0.00264 -0.00188 0.00013
Ga1 0.01136 -0.00040 -0.00013
Ga2 -0.00499 0.01506 0.00985
Ga3 -0.00503 -0.00940 0.00314
Ga4 -0.00026 0.00038 0.00261
Ga5 0.01052 -0.00054 0.00006
Ga6 0.01672 0.00271 -0.01388

Mg7 moved by -0.01500 0.00000 0.00000; energy -62475.901990
B1 -0.03754 0.00490 -0.00779
B2 0.00729 0.00112 0.00011
B3 -0.03381 0.00475 -0.00844
B4 -0.00260 0.00029 -0.00328
B5 0.00202 0.03032 0.00216
B6 -0.00431 -0.00108 0.00040
B7 0.00048 -0.01306 0.00678
B8 0.00013 -0.00145 0.00015
B9 0.00422 -0.01692 0.00621
B10 -0.00133 0.00057 0.00027
B11 -0.00149 0.02536 0.00126
B12 0.00116 0.00209 0.00282
O1 -0.00300 0.00071 -0.00408
O2 0.00549 -0.00557 -0.00019
O3 -0.03401 -0.01069 -0.01533
O4 -0.00014 0.00135 -0.00188
O5 -0.00445 -0.00023 0.00128
O6 0.01248 0.00416 -0.00061
O7 0.00857 -0.00989 0.00168
O8 0.00123 -0.00083 -0.00296
O9 -0.00222 -0.00089 0.00257
O10 0.00040 0.00531 0.00074
O11 0.01603 0.00295 0.00031
O12 0.00209 -0.00013 0.00075
O13 0.00369 0.00152 0.00384
O14 -0.01135 -0.00276 -0.00118
O15 0.00489 -0.00840 -0.00015
O16 -0.00014 -0.00142 -0.00036
O17 0.00084 0.00085 -0.00124
O18 -0.01469 -0.00041 -0.00134
O19 -0.03694 0.01392 0.01943
O20 -0.00020 -0.00175 0.00351
O21 0.00376 -0.00159 -0.00297
O22 -0.01498 -0.00453 0.00229
O23 -0.00783 -0.00569 0.00099
O24 -0.00051 0.00047 -0.00081
O25 0.00019 -0.00132 0.00032
O26 0.00339 0.00353 -0.00314
O27 0.00427 0.00635 -0.00291
O28 0.00085 0.00166 0.00392
O29 0.00157 -0.00009 -0.00004
O30 -0.00466 -0.00670 0.00157
O31 0.00060 0.00699 -0.00034
O32 0.00017 0.00090 -0.00023
O33 0.00055 0.00044 -0.00084
O34 0.00833 -0.00858 0.00162
O35 -0.01512 -0.00187 0.00005
O36 -0.00282 -0.00010 -0.00125
Mg1 -0.00971 -0.00099 0.00770
Mg2 -0.00013 0.00013 0.00153
Mg3 -0.00291 -0.00173 -0.00007
Mg4 0.00299 0.00618 -0.00306
Mg5 0.00023 0.00010 0.00059
Mg6 0.01309 0.00025 0.00026
Mg7 0.16452 -0.00373 -0.00406
Mg8 0.00302 -0.00810 -0.00450
Mg9 -0.00272 0.00156 0.00007
Ga1 -0.01143 0.00018 -0.00001
Ga2 0.00493 -0.01514 -0.01003
Ga3 0.00495 0.00926 -0.00359
Ga4 0.00004 -0.00024 -0.00275
Ga5 -0.01055 0.00050 0.00008
Ga6 -0.01682 -0.00277 0.01408

Mg7 moved by 0.00750 0.01299 0.00000; energy -62475.902014
B1 0.02495 -0.01704 0.00207
B2 -0.00375 -0.00697 0.00044
B3 0.02282 -0.01167 0.00105
B4 0.00122 -0.00139 0.00281
B5 -0.01693 0.00495 0.00624
B6 0.00105 0.00452 0.00036
B7 0.02125 0.02740 -0.00867
B8 0.00203 0.00167 -0.00299
B9 0.02298 0.02951 -0.00778
B10 0.00105 0.00052 0.00040
B11 -0.01147 0.00627 0.00693
B12 -0.00081 0.00060 0.00002
O1 0.00075 0.00325 0.00286
O2 0.00449 -0.00301 0.00064
O3 0.02722 0.02377 0.01749
O4 -0.00139 0.00106 0.00354
O5 0.00240 0.00230 -0.00421
O6 -0.00781 -0.00197 0.00005
O7 -0.00066 0.00959 0.00085
O8 0.00052 0.00009 -0.00074
O9 0.00222 0.00338 0.00068
O10 -0.00273 -0.01298 -0.00056
O11 -0.00968 0.00035 0.00001
O12 -0.00119 0.00070 -0.00036
O13 -0.00295 -0.00179 -0.00307
O14 0.00274 0.01479 0.00171
O15 0.00575 -0.00380 -0.00030
O16 0.00062 -0.00043 -0.00016
O17 -0.00024 -0.00451 0.00381
O18 0.00362 0.01264 -0.00264
O19 0.00540 0.01389 0.00026
O20 0.00138 0.00251 -0.00151
O21 0.00040 -0.00123 -0.00130
O22 0.00693 0.01288 -0.00139
O23 0.00334 -0.00692 -0.00277
O24 0.00023 -0.00172 0.00368
O25 0.00022 -0.00058 -0.00071
O26 -0.01170 -0.00301 0.00173
O27 -0.01273 -0.00203 0.00170
O28 -0.00093 -0.00077 -0.00273
O29 -0.00112 0.00044 0.00031
O30 0.00134 -0.00476 -0.00315
O31 -0.00563 -0.01515 0.00019
O32 -0.00133 -0.00190 0.00066
O33 -0.00078 -0.00143 -0.00014
O34 -0.00353 0.00735 0.00148
O35 0.00763 0.03373 -0.01467
O36 0.00075 -0.00058 -0.00197
Mg1 0.00398 -0.00559 -0.00318
Mg2 -0.00013 -0.00032 0.00039
Mg3 -0.00029 0.00318 0.00006
Mg4 -0.00845 0.00158 -0.00443
Mg5 -0.00015 0.00007 -0.00181
Mg6 -0.00647 -0.01144 -0.00011
Mg7 -0.08128 -0.13935 -0.00110
Mg8 0.00410 0.00920 0.00784
Mg9 0.00276 0.00129 0.00007
Ga1 0.00571 0.00969 -0.00008
Ga2 0.00597 0.01578 0.01370
Ga3 -0.01539 0.00362 -0.01019
Ga4 0.00013 0.00014 0.00201
Ga5 0.00576 0.00868 0.00008
Ga6 0.00583 -0.00908 -0.00347

Mg7 moved by -0.00750 -0.01299 0.00000; energy -62475.902012
B1 -0.02512 0.01694 -0.00172
B2 0.00347 0.00700 0.00005
B3 -0.02257 0.01186 -0.00129
B4 -0.00149 0.00125 -0.00311
B5 0.01664 -0.00523 -0.00595
B6 -0.00099 -0.00468 0.00039
B7 -0.02097 -0.02706 0.00824
B8 -0.00211 -0.00188 0.00286
B9 -0.02302 -0.02996 0.00837
B10 -0.00112 -0.00085 0.00034
B11 0.01174 -0.00612 -0.00698
B12 0.00119 -0.00024 -0.00026
O1 -0.00075 -0.00317 -0.00299
O2 -0.00433 0.00308 -0.00082
O3 -0.02496 -0.02300 -0.01544
O4 0.00141 -0.00096 -0.00343
O5 -0.00219 -0.00212 0.00405
O6 0.00771 0.00190 0.00011
O7 0.00091 -0.00944 -0.00103
O8 -0.00056 -0.00019 0.00090
O9 -0.00194 -0.00366 -0.00114
O10 0.00270 0.01296 0.00058
O11 0.00982 -0.00006 0.00019
O12 0.00124 -0.00061 0.00055
O13 0.00285 0.00182 0.00295
O14 -0.00353 -0.01530 -0.00264
O15 -0.00563 0.00410 0.00018
O16 -0.00089 0.00050 0.00027
O17 0.00034 0.00502 -0.00410
O18 -0.00333 -0.01112 0.00131
O19 -0.00515 -0.01411 -0.00035
O20 -0.00130 -0.00256 0.00154
O21 -0.00013 0.00105 0.00100
O22 -0.00693 -0.01301 0.00131
O23 -0.00328 0.00662 0.00261
O24 -0.00039 0.00184 -0.00364
O25 -0.00048 0.00022 0.00034
O26 0.01158 0.00298 -0.00173
O27 0.01273 0.00218 -0.00191
O28 0.00097 0.00080 0.00287
O29 0.00093 -0.00001 -0.00035
O30 -0.00140 0.00495 0.00314
O31 0.00558 0.01522 -0.00037
O32 0.00144 0.00181 -0.00078
O33 0.00126 0.00135 -0.00036
O34 0.00342 -0.00732 -0.00155
O35 -0.00792 -0.03684 0.01718
O36 -0.00085 0.00042 0.00199
Mg1 -0.00405 0.00560 0.00331
Mg2 0.00011 0.00023 -0.00036
Mg3 -0.00003 -0.00329 -0.00004
Mg4 0.00871 -0.00170 0.00465
Mg5 0.00019 -0.00009 0.00208
Mg6 0.00636 0.01154 0.00035
Mg7 0.07919 0.14093 -0.00105
Mg8 -0.00400 -0.00889 -0.00790
Mg9 -0.00282 -0.00164 0.00013
Ga1 -0.00589 -0.00973 -0.00006
Ga2 -0.00593 -0.01585 -0.01370
Ga3 0.01548 -0.00372 0.00973
Ga4 -0.00034 0.00000 -0.00215
Ga5 -0.00570 -0.00887 0.00005
Ga6 -0.00583 0.00910 0.00350

Mg7 moved by 0.00560 0.00323 0.01354; energy -62475.901898
B1 0.03226 -0.01314 -0.00027
B2 -0.00198 -0.00266 0.01407
B3 0.03530 -0.01253 -0.00257
B4 0.00388 0.00089 0.00572
B5 -0.00641 0.01171 -0.00198
B6 0.00090 0.00124 0.00184
B7 -0.01276 -0.00435 -0.00823
B8 -0.00093 -0.00251 0.00327
B9 -0.01020 0.00116 -0.00626
B10 0.00057 0.00024 0.00189
B11 -0.00596 0.01802 -0.00324
B12 -0.00150 0.00170 0.00345
O1 0.00268 0.00237 -0.00419
O2 0.00506 -0.00422 0.00376
O3 0.03305 0.01972 0.03218
O4 0.00140 0.00201 -0.00435
O5 0.00213 -0.00166 -0.00723
O6 -0.01207 -0.00357 0.00385
O7 -0.00688 0.01008 0.00489
O8 0.00106 -0.00074 -0.00459
O9 -0.00215 0.00145 -0.00668
O10 0.00091 0.00243 0.00311
O11 -0.01105 -0.00152 0.00297
O12 -0.00116 -0.00006 -0.00304
O13 -0.00303 -0.00043 -0.00586
O14 -0.00084 0.00853 0.01415
O15 0.00342 -0.00213 0.00295
O16 0.00027 0.00014 -0.00276
O17 0.00041 0.00044 -0.00249
O18 0.00988 0.00240 0.01577
O19 -0.00820 0.01007 0.01891
O20 -0.00207 0.00139 -0.00708
O21 0.00042 -0.00124 -0.00328
O22 0.00268 -0.00061 0.01418
O23 0.00069 -0.00688 0.00442
O24 0.00023 0.00115 -0.00387
O25 -0.00055 0.00033 -0.00266
O26 0.00356 -0.00021 0.00508
O27 0.00231 -0.00052 0.00627
O28 -0.00130 -0.00206 -0.00720
O29 0.00002 0.00005 -0.00265
O30 -0.00098 -0.00668 0.00281
O31 -0.00018 -0.00111 0.00308
O32 -0.00001 0.00029 -0.00326
O33 -0.00019 -0.00124 -0.00230
O34 -0.00781 0.00953 0.00411
O35 0.00651 -0.00883 0.01810
O36 0.00053 -0.00232 -0.00632
Mg1 -0.00431 -0.00260 0.00310
Mg2 -0.00140 0.00117 0.00679
Mg3 0.00037 0.00107 0.00367
Mg4 0.00244 -0.00697 0.00545
Mg5 -0.00046 -0.00188 0.00660
Mg6 -0.00496 -0.00274 0.03350
Mg7 -0.05932 -0.03631 -0.16256
Mg8 0.00293 0.01189 0.00901
Mg9 0.00141 -0.00033 0.00326
Ga1 0.00422 0.00224 -0.01708
Ga2 0.00414 0.01932 0.01403
Ga3 0.00282 -0.01008 0.00650
Ga4 0.00280 0.00101 0.01215
Ga5 0.00404 0.00205 -0.01693
Ga6 -0.00660 -0.00401 0.00398

Mg7 moved by -0.00560 -0.00323 -0.01354; energy -62475.901898
B1 -0.03222 0.01315 0.00058
B2 0.00163 0.00262 -0.01329
B3 -0.03537 0.01272 0.00233
B4 -0.00418 -0.00103 -0.00603
B5 0.00628 -0.01186 0.00214
B6 -0.00083 -0.00137 -0.00110
B7 0.01292 0.00429 0.00817
B8 0.00085 0.00230 -0.00338
B9 0.01030 -0.00105 0.00650
B10 -0.00061 -0.00058 -0.00117
B11 0.00613 -0.01801 0.00328
B12 0.00190 -0.00137 -0.00368
O1 -0.00261 -0.00223 0.00407
O2 -0.00494 0.00436 -0.00396
O3 -0.02924 -0.01796 -0.02953
O4 -0.00139 -0.00194 0.00444
O5 -0.00191 0.00178 0.00702
O6 0.01205 0.00353 -0.00371
O7 0.00705 -0.00987 -0.00506
O8 -0.00111 0.00064 0.00474
O9 0.00240 -0.00168 0.00619
O10 -0.00095 -0.00242 -0.00315
O11 0.01116 0.00180 -0.00278
O12 0.00124 0.00014 0.00322
O13 0.00291 0.00044 0.00575
O14 -0.00144 -0.00962 -0.01661
O15 -0.00329 0.00238 -0.00308
O16 -0.00054 -0.00006 0.00285
O17 -0.00032 0.00007 0.00222
O18 -0.00988 -0.00203 -0.01610
O19 0.00782 -0.00993 -0.01876
O20 0.00217 -0.00147 0.00714
O21 -0.00014 0.00106 0.00299
O22 -0.00212 0.00007 -0.01500
O23 -0.00071 0.00664 -0.00448
O24 -0.00038 -0.00103 0.00389
O25 0.00027 -0.00068 0.00231
O26 -0.00359 0.00020 -0.00514
O27 -0.00250 0.00063 -0.00643
O28 0.00134 0.00209 0.00733
O29 -0.00022 0.00039 0.00264
O30 0.00098 0.00689 -0.00289
O31 0.00014 0.00111 -0.00322
O32 0.00012 -0.00037 0.00312
O33 0.00065 0.00115 0.00184
O34 0.00779 -0.00959 -0.00419
O35 -0.00669 0.00873 -0.01792
O36 -0.00064 0.00219 0.00638
Mg1 0.00424 0.00268 -0.00291
Mg2 0.00134 -0.00124 -0.00676
Mg3 -0.00068 -0.00121 -0.00362
Mg4 -0.00215 0.00694 -0.00522
Mg5 0.00050 0.00185 -0.00634
Mg6 0.00500 0.00296 -0.03410
Mg7 0.05744 0.03539 0.16392
Mg8 -0.00286 -0.01172 -0.00901
Mg9 -0.00150 -0.00001 -0.00302
Ga1 -0.00428 -0.00236 0.01703
Ga2 -0.00404 -0.01919 -0.01417
Ga3 -0.00279 0.00983 -0.00704
Ga4 -0.00296 -0.00088 -0.01229
Ga5 -0.00408 -0.00217 0.01707
Ga6 0.00657 0.00391 -0.00411

Mg8 moved by 0.01500 0.00000 0.00000; energy -62475.901760
B1 0.00052 0.00060 0.00022
B2 0.00216 0.00103 0.00164
B3 -0.00403 -0.01859 -0.00567
B4 0.00167 -0.02054 0.00057
B5 0.00508 -0.00112 0.00008
B6 -0.00211 0.00145 -0.00082
B7 -0.00329 0.03000 -0.00219
B8 -0.00206 0.00932 0.00564
B9 -0.00725 0.00053 -0.00006
B10 -0.00037 -0.00263 0.00018
B11 0.03680 0.00062 0.00847
B12 0.02549 -0.00188 -0.00715
O1 -0.00135 -0.00030 0.00046
O2 -0.01770 0.00254 -0.00105
O3 0.00015 -0.00092 -0.00051
O4 -0.00020 -0.00494 0.00036
O5 -0.00093 -0.00019 -0.00149
O6 -0.00531 0.00826 0.00452
O7 -0.00147 -0.00021 -0.00042
O8 -0.01092 -0.00313 -0.00023
O9 -0.00045 -0.00147 -0.00275
O10 0.03901 0.01105 -0.01484
O11 0.00018 0.00075 0.00115
O12 -0.00424 0.00529 0.00062
O13 0.00323 -0.00005 -0.00026
O14 0.01494 -0.00254 -0.00206
O15 -0.00405 0.00157 -0.00356
O16 -0.00752 0.00668 0.00350
O17 0.00051 -0.00035 -0.00101
O18 -0.00317 -0.00994 -0.00034
O19 -0.00101 0.00046 0.00056
O20 0.00409 0.00543 0.00059
O21 0.00015 -0.00098 0.00200
O22 -0.01083 -0.00951 -0.00369
O23 -0.00364 -0.00166 0.00251
O24 -0.00271 -0.00391 -0.00406
O25 -0.00015 0.00008 -0.00095
O26 0.01015 -0.00343 -0.00015
O27 0.00253 0.00122 0.00403
O28 0.01330 0.00741 -0.00695
O29 0.00009 0.00276 0.00272
O30 0.03990 -0.01524 0.01585
O31 0.00404 0.00005 -0.00041
O32 0.01592 0.00049 -0.00127
O33 0.00003 0.00099 0.00006
O34 -0.00055 0.00892 0.00030
O35 0.00230 -0.00025 -0.00344
O36 0.01078 0.00217 0.00615
Mg1 0.00729 0.00293 -0.00023
Mg2 0.00271 0.00160 -0.00002
Mg3 0.04906 -0.00025 0.01211
Mg4 0.00742 -0.00284 0.00021
Mg5 0.00275 -0.00169 0.00012
Mg6 0.00045 0.02930 -0.00426
Mg7 -0.00298 0.00641 0.00279
Mg8 -0.19528 0.00370 0.00362
Mg9 0.00078 -0.02851 -0.00790
Ga1 0.01539 -0.00251 -0.01250
Ga2 -0.00165 -0.00019 -0.00019
Ga3 0.00099 0.00144 0.00269
Ga4 -0.02070 0.00035 0.00007
Ga5 -0.00483 -0.01393 0.00936
Ga6 0.00091 -0.00172 -0.00278

Mg8 moved by -0.01500 0.00000 0.00000; energy -62475.901758
B1 -0.00069 -0.00065 0.00009
B2 -0.00242 -0.00100 -0.00107
B3 0.00465 0.01886 0.00550
B4 -0.00191 0.02035 -0.00091
B5 -0.00513 0.00111 0.00016
B6 0.00216 -0.00160 0.00158
B7 0.00356 -0.02988 0.00215
B8 0.00222 -0.00951 -0.00580
B9 0.00717 -0.00059 0.00024
B10 0.00031 0.00229 0.00054
B11 -0.03631 -0.00100 -0.00817
B12 -0.02504 0.00232 0.00664
O1 0.00136 0.00041 -0.00058
O2 0.01782 -0.00232 0.00079
O3 -0.00031 0.00087 0.00067
O4 0.00018 0.00495 -0.00024
O5 0.00112 0.00034 0.00132
O6 0.00523 -0.00853 -0.00453
O7 0.00168 0.00036 0.00018
O8 0.01091 0.00302 0.00048
O9 0.00070 0.00120 0.00229
O10 -0.04165 -0.01316 0.01685
O11 -0.00005 -0.00047 -0.00092
O12 0.00427 -0.00519 -0.00039
O13 -0.00332 0.00007 0.00013
O14 -0.01485 0.00181 0.00177
O15 0.00419 -0.00135 0.00345
O16 0.00723 -0.00659 -0.00335
O17 -0.00041 0.00087 0.00071
O18 0.00311 0.00993 0.00035
O19 0.00095 -0.00044 -0.00040
O20 -0.00401 -0.00544 -0.00060
O21 0.00014 0.00080 -0.00233
O22 0.01077 0.00930 0.00343
O23 0.00356 0.00141 -0.00260
O24 0.00250 0.00411 0.00416
O25 -0.00013 -0.00044 0.00057
O26 -0.01025 0.00338 0.00014
O27 -0.00268 -0.00111 -0.00417
O28 -0.01382 -0.00693 0.00646
O29 -0.00027 -0.00231 -0.00275
O30 -0.03677 0.01363 -0.01373
O31 -0.00404 0.00002 0.00028
O32 -0.01588 -0.00053 0.00116
O33 0.00044 -0.00107 -0.00053
O34 0.00039 -0.00886 -0.00034
O35 -0.00239 0.00032 0.00365
O36 -0.00976 -0.00204 -0.00710
Mg1 -0.00732 -0.00277 0.00031
Mg2 -0.00273 -0.00165 0.00004
Mg3 -0.05049 0.00012 -0.01247
Mg4 -0.00715 0.00266 0.00004
Mg5 -0.00272 0.00163 0.00012
Mg6 -0.00078 -0.02898 0.00423
Mg7 0.00290 -0.00634 -0.00301
Mg8 0.19533 0.00065 -0.00570
Mg9 -0.00103 0.02797 0.00810
Ga1 -0.01548 0.00233 0.01261
Ga2 0.00161 0.00012 0.00000
Ga3 -0.00091 -0.00156 -0.00313
Ga4 0.02047 -0.00027 0.00003
Ga5 0.00478 0.01379 -0.00926
Ga6 -0.00097 0.00159 0.00278

Mg8 moved by 0.00750 0.01299 0.00000; energy -62475.901687
B1 -0.00042 0.00111 0.00023
B2 0.00180 -0.00161 0.00034
B3 -0.02870 0.01379 0.00375
B4 -0.00957 0.00275 -0.00663
B5 0.00338 0.00335 0.00020
B6 0.00035 0.00242 -0.00101
B7 0.01535 0.03259 -0.00781
B8 0.01446 0.02061 0.00629
B9 -0.00348 -0.00562 0.00002
B10 -0.00231 -0.00122 0.00147
B11 0.01244 -0.01693 0.00621
B12 0.01831 -0.00843 -0.00117
O1 -0.00101 0.00041 -0.00023
O2 -0.00766 0.00474 -0.00062
O3 -0.00026 -0.00131 0.00051
O4 -0.00262 -0.01106 0.00077
O5 -0.00015 0.00027 0.00080
O6 0.00900 0.00743 -0.00024
O7 -0.00027 0.00038 -0.00137
O8 -0.00649 -0.00092 -0.00004
O9 -0.00196 0.00138 -0.00282
O10 0.03178 0.02648 -0.01516
O11 0.00119 -0.00041 0.00081
O12 0.00414 -0.00259 0.00000
O13 0.00081 -0.00116 0.00254
O14 0.01115 0.05178 0.02214
O15 -0.00093 -0.00059 -0.00089
O16 -0.00264 0.00634 -0.00072
O17 -0.00037 -0.00114 -0.00058
O18 -0.01015 -0.01337 -0.00054
O19 -0.00060 -0.00298 -0.00182
O20 0.00212 -0.00446 0.00446
O21 -0.00016 -0.00107 0.00128
O22 -0.01208 0.00095 -0.00480
O23 -0.00336 -0.00270 0.00323
O24 -0.00942 -0.00290 -0.00332
O25 0.00056 -0.00058 -0.00224
O26 0.00507 -0.01229 0.00476
O27 0.00173 0.00368 0.00041
O28 0.00777 0.01400 0.00183
O29 0.00142 0.00293 0.00031
O30 0.00916 0.01402 0.00005
O31 0.00157 0.00153 0.00344
O32 0.00307 0.00865 -0.00782
O33 0.00097 0.00005 0.00064
O34 0.00723 -0.00853 -0.00083
O35 0.00043 0.00222 -0.00300
O36 0.00204 0.01563 0.00535
Mg1 0.00146 0.00765 -0.00013
Mg2 -0.00008 0.00311 -0.00012
Mg3 0.02465 -0.01330 0.00785
Mg4 0.00609 0.00509 0.00018
Mg5 0.00278 0.00161 -0.00002
Mg6 0.02604 0.04548 -0.01257
Mg7 0.00568 0.00815 0.00859
Mg8 -0.09435 -0.18240 -0.00346
Mg9 -0.02373 0.01521 0.00436
Ga1 0.00973 -0.01136 -0.00882
Ga2 -0.00075 0.00138 -0.00313
Ga3 0.00155 0.00010 0.00228
Ga4 -0.01063 -0.01754 -0.00009
Ga5 -0.01053 0.00067 -0.00307
Ga6 -0.00055 -0.00146 -0.00009

Mg8 moved by -0.00750 -0.01299 0.00000; energy -62475.901682
B1 0.00026 -0.00120 0.00008
B2 -0.00208 0.00164 0.00024
B3 0.02896 -0.01360 -0.00388
B4 0.00920 -0.00309 0.00629
B5 -0.00345 -0.00333 0.00004
B6 -0.00030 -0.00258 0.00175
B7 -0.01547 -0.03264 0.00801
B8 -0.01447 -0.02094 -0.00667
B9 0.00341 0.00558 0.00016
B10 0.00227 0.00088 -0.00074
B11 -0.01241 0.01642 -0.00616
B12 -0.01801 0.00877 0.00087
O1 0.00102 -0.00030 0.00011
O2 0.00781 -0.00454 0.00041
O3 0.00009 0.00128 -0.00038
O4 0.00260 0.01110 -0.00060
O5 0.00033 -0.00011 -0.00097
O6 -0.00911 -0.00746 0.00039
O7 0.00047 -0.00021 0.00114
O8 0.00646 0.00084 0.00026
O9 0.00223 -0.00166 0.00237
O10 -0.03503 -0.02836 0.01740
O11 -0.00108 0.00072 -0.00059
O12 -0.00411 0.00273 0.00021
O13 -0.00089 0.00120 -0.00269
O14 -0.01184 -0.04833 -0.02000
O15 0.00109 0.00080 0.00080
O16 0.00242 -0.00627 0.00079
O17 0.00047 0.00166 0.00029
O18 0.01012 0.01331 0.00053
O19 0.00055 0.00299 0.00197
O20 -0.00193 0.00442 -0.00439
O21 0.00045 0.00090 -0.00162
O22 0.01194 -0.00095 0.00451
O23 0.00329 0.00244 -0.00333
O24 0.00928 0.00304 0.00343
O25 -0.00084 0.00022 0.00187
O26 -0.00520 0.01244 -0.00493
O27 -0.00186 -0.00357 -0.00055
O28 -0.00765 -0.01393 -0.00165
O29 -0.00163 -0.00249 -0.00034
O30 -0.00944 -0.01362 -0.00028
O31 -0.00159 -0.00149 -0.00358
O32 -0.00327 -0.00983 0.00673
O33 -0.00050 -0.00013 -0.00111
O34 -0.00737 0.00856 0.00075
O35 -0.00054 -0.00213 0.00322
O36 -0.00144 -0.01553 -0.00598
Mg1 -0.00142 -0.00762 0.00021
Mg2 0.00008 -0.00319 0.00013
Mg3 -0.02503 0.01342 -0.00785
Mg4 -0.00588 -0.00516 0.00006
Mg5 -0.00278 -0.00163 0.00026
Mg6 -0.02558 -0.04430 0.01222
Mg7 -0.00569 -0.00806 -0.00871
Mg8 0.09825 0.18039 0.00111
Mg9 0.02391 -0.01548 -0.00420
Ga1 -0.00979 0.01128 0.00877
Ga2 0.00071 -0.00144 0.00297
Ga3 -0.00146 -0.00022 -0.00274
Ga4 0.01041 0.01773 0.00020
Ga5 0.01062 -0.00069 0.00319
Ga6 0.00049 0.00132 0.00010

Mg8 moved by 0.00560 0.00323 0.01354; energy -62475.902130
B1 -0.00040 0.00075 0.00240
B2 0.00428 -0.00026 0.00355
B3 -0.02063 0.00937 -0.00176
B4 0.00097 -0.02483 -0.00351
B5 0.00208 -0.00007 0.00183
B6 -0.00230 -0.00205 0.00260
B7 0.00039 -0.00027 -0.00505
B8 0.01883 0.02006 0.00156
B9 -0.00242 -0.00138 0.01218
B10 -0.00216 0.00201 0.00342
B11 0.02726 0.00180 0.00114
B12 -0.00834 0.00477 -0.00362
O1 -0.00219 -0.00044 -0.00325
O2 -0.00934 0.00167 0.00166
O3 -0.00004 -0.00089 -0.00273
O4 -0.00302 -0.01015 0.00407
O5 -0.00086 0.00082 -0.00396
O6 0.00699 0.00236 0.00565
O7 0.00034 -0.00029 -0.00326
O8 0.00205 0.00011 0.00377
O9 -0.00383 -0.00155 -0.00771
O10 0.00096 0.00055 0.01551
O11 0.00037 0.00086 -0.00224
O12 -0.00416 0.00575 0.00409
O13 0.00143 0.00330 -0.00566
O14 0.00681 0.03688 0.03201
O15 -0.00277 0.00035 -0.00442
O16 0.00179 -0.00210 0.00488
O17 0.00051 0.00156 -0.00381
O18 -0.00133 -0.00206 0.00271
O19 0.00006 -0.00099 -0.00328
O20 0.00387 0.00631 0.00562
O21 0.00107 -0.00033 -0.00303
O22 -0.01035 -0.00685 0.00367
O23 -0.00110 0.00026 -0.00187
O24 -0.00976 -0.00279 0.00202
O25 -0.00031 -0.00115 -0.00461
O26 0.00259 0.00201 0.00601
O27 0.00298 -0.00134 -0.00511
O28 0.00519 0.01175 0.00764
O29 0.00315 -0.00068 -0.00549
O30 0.02855 -0.01053 0.02731
O31 0.00266 0.00343 -0.00528
O32 -0.00044 -0.00046 0.00673
O33 0.00159 -0.00092 -0.00324
O34 0.00348 -0.00273 0.00167
O35 -0.00294 0.00015 -0.00812
O36 0.00692 0.00088 0.01310
Mg1 0.00214 0.00271 -0.00954
Mg2 0.00062 0.00111 0.00340
Mg3 0.02928 -0.00161 -0.01138
Mg4 0.00350 0.00075 -0.00946
Mg5 0.00140 0.00004 0.00393
Mg6 0.00273 0.00790 -0.02119
Mg7 0.00480 0.00955 0.00870
Mg8 -0.06862 -0.04966 -0.12127
Mg9 -0.01293 0.00551 -0.01720
Ga1 -0.00371 -0.00198 0.00356
Ga2 -0.00120 -0.00248 0.00908
Ga3 0.00331 0.00115 0.01118
Ga4 -0.00769 -0.00405 0.04456
Ga5 -0.00035 -0.01278 0.01051
Ga6 -0.00175 0.00116 0.00924

Mg8 moved by -0.00560 -0.00323 -0.01354; energy -62475.902120
B1 0.00024 -0.00082 -0.00213
B2 -0.00458 0.00032 -0.00298
B3 0.02095 -0.00923 0.00151
B4 -0.00124 0.02471 0.00320
B5 -0.00212 0.00009 -0.00161
B6 0.00237 0.00188 -0.00184
B7 -0.00005 0.00058 0.00492
B8 -0.01888 -0.02046 -0.00179
B9 0.00226 0.00128 -0.01175
B10 0.00211 -0.00237 -0.00269
B11 -0.02695 -0.00215 -0.00117
B12 0.00856 -0.00443 0.00338
O1 0.00222 0.00055 0.00311
O2 0.00944 -0.00148 -0.00188
O3 -0.00013 0.00086 0.00291
O4 0.00304 0.01027 -0.00396
O5 0.00105 -0.00068 0.00379
O6 -0.00712 -0.00240 -0.00551
O7 -0.00015 0.00044 0.00307
O8 -0.00207 -0.00018 -0.00358
O9 0.00412 0.00127 0.00728
O10 -0.00068 -0.00040 -0.01582
O11 -0.00025 -0.00057 0.00250
O12 0.00422 -0.00568 -0.00390
O13 -0.00154 -0.00328 0.00553
O14 -0.00721 -0.03471 -0.03125
O15 0.00290 -0.00012 0.00434
O16 -0.00202 0.00214 -0.00480
O17 -0.00041 -0.00102 0.00349
O18 0.00123 0.00202 -0.00267
O19 -0.00012 0.00099 0.00344
O20 -0.00380 -0.00638 -0.00563
O21 -0.00079 0.00016 0.00269
O22 0.01031 0.00671 -0.00379
O23 0.00103 -0.00052 0.00181
O24 0.00966 0.00296 -0.00198
O25 0.00003 0.00080 0.00424
O26 -0.00266 -0.00210 -0.00603
O27 -0.00304 0.00143 0.00496
O28 -0.00612 -0.01094 -0.00880
O29 -0.00336 0.00112 0.00546
O30 -0.02631 0.00947 -0.02627
O31 -0.00264 -0.00329 0.00514
O32 0.00016 -0.00121 -0.00850
O33 -0.00112 0.00085 0.00275
O34 -0.00360 0.00278 -0.00173
O35 0.00278 -0.00007 0.00824
O36 -0.00682 -0.00100 -0.01333
Mg1 -0.00215 -0.00262 0.00969
Mg2 -0.00064 -0.00119 -0.00336
Mg3 -0.02984 0.00157 0.01164
Mg4 -0.00324 -0.00086 0.00973
Mg5 -0.00140 -0.00007 -0.00364
Mg6 -0.00304 -0.00800 0.02122
Mg7 -0.00475 -0.00933 -0.00891
Mg8 0.06808 0.04944 0.12341
Mg9 0.01278 -0.00564 0.01761
Ga1 0.00365 0.00183 -0.00377
Ga2 0.00112 0.00240 -0.00927
Ga3 -0.00316 -0.00132 -0.01163
Ga4 0.00768 0.00428 -0.04540
Ga5 0.00038 0.01257 -0.01052
Ga6 0.00167 -0.00125 -0.00924

Mg9 moved by 0.01500 0.00000 0.00000; energy -62475.901648
B1 -0.00227 0.00166 -0.00103
B2 0.00437 -0.00125 0.00017
B3 0.00178 -0.01972 0.00095
B4 -0.00626 -0.02003 -0.00591
B5 0.00230 0.00108 0.00152
B6 0.00071 0.00098 0.00035
B7 0.02483 -0.00362 -0.00640
B8 0.03610 0.00038 0.00762
B9 -0.00054 -0.00243 0.00012
B10 -0.00654 -0.00002 0.00030
B11 -0.00070 0.00878 0.00599
B12 -0.00228 0.03230 -0.00379
O1 -0.00276 -0.00086 0.00176
O2 -0.00356 -0.00316 -0.00469
O3 0.00007 -0.00104 0.00214
O4 -0.01101 -0.00962 -0.00340
O5 -0.00074 0.00059 0.00039
O6 0.00369 0.00541 0.00008
O7 0.00079 -0.00072 -0.00133
O8 -0.00399 -0.01077 0.00008
O9 -0.00359 0.00131 -0.00358
O10 -0.00721 0.00745 0.00409
O11 0.00324 0.00018 -0.00031
O12 0.01506 -0.00197 -0.00176
O13 0.00007 0.00046 0.00114
O14 -0.00408 0.00506 0.00020
O15 -0.00056 -0.00123 -0.00258
O16 0.05622 0.02046 -0.02499
O17 -0.00123 -0.00028 -0.00065
O18 -0.01092 -0.00289 -0.00043
O19 -0.00113 -0.00033 -0.00136
O20 -0.00559 0.01038 0.00418
O21 0.00038 -0.00110 -0.00064
O22 -0.00034 -0.00488 0.00012
O23 -0.00156 -0.00051 0.00047
O24 -0.01702 0.00291 0.00053
O25 0.00182 -0.00041 -0.00381
O26 0.00706 0.00155 0.00863
O27 -0.00015 0.00122 0.00026
O28 -0.00012 0.00933 0.00060
O29 0.00378 0.00046 -0.00040
O30 0.01515 -0.00016 -0.00243
O31 0.00018 0.00263 0.00254
O32 0.04239 -0.01626 0.01640
O33 0.00228 0.00060 0.00307
O34 0.01235 0.00796 -0.00737
O35 0.00002 0.00034 -0.00082
O36 0.01095 -0.00418 0.00039
Mg1 0.00101 0.02957 -0.00429
Mg2 -0.00283 0.00662 0.00278
Mg3 0.00713 -0.00276 0.00004
Mg4 0.05236 0.00036 0.01279
Mg5 0.01018 -0.00093 -0.00860
Mg6 0.00763 0.00307 -0.00006
Mg7 0.00270 0.00168 -0.00001
Mg8 0.00106 -0.02778 -0.00788
Mg9 -0.21010 -0.00896 0.00915
Ga1 0.00443 -0.00272 0.00025
Ga2 0.00076 -0.00133 -0.00250
Ga3 0.00092 0.00124 0.00297
Ga4 -0.00509 -0.01404 0.00879
Ga5 -0.02017 0.00028 0.00016
Ga6 -0.00139 -0.00034 -0.00006

Mg9 moved by -0.01500 0.00000 0.00000; energy -62475.901651
B1 0.00210 -0.00174 0.00132
B2 -0.00465 0.00129 0.00039
B3 -0.00161 0.01995 -0.00111
B4 0.00553 0.01979 0.00558
B5 -0.00238 -0.00107 -0.00128
B6 -0.00067 -0.00115 0.00038
B7 -0.02462 0.00365 0.00653
B8 -0.03653 -0.00029 -0.00805
B9 0.00048 0.00238 0.00013
B10 0.00651 -0.00031 0.00049
B11 0.00063 -0.00890 -0.00597
B12 0.00271 -0.03201 0.00347
O1 0.00278 0.00097 -0.00189
O2 0.00371 0.00324 0.00445
O3 -0.00024 0.00101 -0.00197
O4 0.01119 0.00980 0.00359
O5 0.00094 -0.00044 -0.00057
O6 -0.00377 -0.00551 0.00008
O7 -0.00058 0.00087 0.00112
O8 0.00393 0.01073 0.00014
O9 0.00386 -0.00158 0.00313
O10 0.00718 -0.00753 -0.00418
O11 -0.00311 0.00012 0.00054
O12 -0.01499 0.00256 0.00220
O13 -0.00017 -0.00042 -0.00126
O14 0.00420 -0.00532 -0.00029
O15 0.00072 0.00144 0.00248
O16 -0.05333 -0.01758 0.02273
O17 0.00133 0.00080 0.00038
O18 0.01080 0.00291 0.00040
O19 0.00109 0.00035 0.00151
O20 0.00567 -0.01017 -0.00404
O21 -0.00010 0.00093 0.00033
O22 0.00046 0.00483 -0.00031
O23 0.00150 0.00027 -0.00058
O24 0.01683 -0.00287 -0.00043
O25 -0.00213 0.00005 0.00345
O26 -0.00819 -0.00178 -0.00780
O27 0.00003 -0.00112 -0.00040
O28 0.00023 -0.00931 -0.00045
O29 -0.00398 -0.00001 0.00037
O30 -0.01503 0.00033 0.00237
O31 -0.00019 -0.00256 -0.00267
O32 -0.04561 0.01822 -0.01884
O33 -0.00179 -0.00068 -0.00355
O34 -0.01193 -0.00833 0.00789
O35 -0.00015 -0.00027 0.00105
O36 -0.01103 0.00407 -0.00040
Mg1 -0.00083 -0.02970 0.00450
Mg2 0.00291 -0.00672 -0.00277
Mg3 -0.00744 0.00271 -0.00002
Mg4 -0.05091 -0.00042 -0.01219
Mg5 -0.01015 0.00096 0.00876
Mg6 -0.00775 -0.00303 0.00017
Mg7 -0.00267 -0.00166 -0.00022
Mg8 -0.00076 0.02827 0.00798
Mg9 0.20969 0.00340 -0.00617
Ga1 -0.00451 0.00267 -0.00027
Ga2 -0.00081 0.00126 0.00232
Ga3 -0.00082 -0.00135 -0.00345
Ga4 0.00490 0.01416 -0.00893
Ga5 0.02018 -0.00037 -0.00031
Ga6 0.00132 0.00020 0.00006

Mg9 moved by 0.00750 0.01299 0.00000; energy -62475.901549
B1 0.00015 0.00245 -0.00118
B2 0.00271 0.00312 0.00025
B3 -0.00781 0.00399 -0.00628
B4 -0.02875 0.01376 0.00345
B5 0.00187 -0.00177 0.00014
B6 -0.00033 0.00127 0.00044
B7 0.01762 -0.00834 -0.00110
B8 0.01191 -0.01712 0.00590
B9 -0.00264 -0.00100 0.00140
B10 -0.00283 -0.00611 0.00022
B11 0.01573 0.02014 0.00682
B12 0.01637 0.03728 -0.00922
O1 -0.00254 -0.00171 0.00220
O2 -0.01023 -0.00259 -0.00466
O3 -0.00028 -0.00108 0.00139
O4 -0.01220 0.00072 -0.00451
O5 -0.00033 -0.00266 -0.00202
O6 0.00079 -0.00490 0.00473
O7 -0.00029 -0.00143 -0.00071
O8 -0.01117 -0.01462 -0.00020
O9 -0.00062 -0.00080 -0.00099
O10 -0.00271 0.00602 -0.00018
O11 0.00085 -0.00101 0.00253
O12 0.01172 0.05231 0.02088
O13 0.00117 -0.00075 0.00075
O14 0.00395 -0.00301 -0.00013
O15 -0.00214 0.00167 -0.00275
O16 0.05182 0.03487 -0.02750
O17 -0.00037 0.00035 -0.00131
O18 -0.00641 -0.00088 -0.00009
O19 -0.00025 0.00034 0.00096
O20 0.00944 0.00642 0.00069
O21 -0.00005 -0.00144 0.00036
O22 -0.00268 -0.01113 0.00057
O23 -0.00119 0.00046 -0.00054
O24 -0.00684 0.00498 0.00009
O25 0.00008 0.00195 -0.00326
O26 -0.00047 0.01457 0.00699
O27 0.00097 0.00021 0.00098
O28 0.00726 -0.00860 -0.00071
O29 0.00140 0.00187 0.00368
O30 0.00197 0.00586 -0.01031
O31 0.00157 0.00274 0.00023
O32 0.01003 0.01350 0.00041
O33 0.00118 0.00275 -0.00060
O34 0.00756 0.01315 0.00202
O35 0.00090 -0.00037 -0.00209
O36 0.00641 -0.01327 0.00491
Mg1 0.02577 0.04489 -0.01250
Mg2 0.00582 0.00833 0.00862
Mg3 0.00601 0.00512 0.00007
Mg4 0.02627 -0.01395 0.00823
Mg5 0.00595 -0.00679 -0.00536
Mg6 0.00118 0.00801 -0.00025
Mg7 -0.00014 0.00319 -0.00016
Mg8 -0.02407 0.01557 0.00454
Mg9 -0.11286 -0.19270 0.00800
Ga1 0.00468 0.00258 0.00000
Ga2 -0.00067 -0.00103 0.00028
Ga3 0.00146 0.00000 0.00237
Ga4 -0.01093 0.00082 -0.00365
Ga5 -0.01030 -0.01739 0.00007
Ga6 -0.00038 0.00117 -0.00297

Mg9 moved by -0.00750 -0.01299 0.00000; energy -62475.901557
B1 -0.00032 -0.00251 0.00147
B2 -0.00297 -0.00311 0.00032
B3 0.00809 -0.00363 0.00612
B4 0.02844 -0.01390 -0.00382
B5 -0.00193 0.00177 0.00008
B6 0.00036 -0.00141 0.00029
B7 -0.01727 0.00843 0.00104
B8 -0.01186 0.01734 -0.00608
B9 0.00258 0.00095 -0.00115
B10 0.00279 0.00575 0.00057
B11 -0.01561 -0.02010 -0.00660
B12 -0.01556 -0.03679 0.00868
O1 0.00255 0.00183 -0.00233
O2 0.01029 0.00272 0.00441
O3 0.00011 0.00104 -0.00121
O4 0.01246 -0.00074 0.00473
O5 0.00051 0.00281 0.00185
O6 -0.00095 0.00483 -0.00466
O7 0.00050 0.00157 0.00048
O8 0.01108 0.01461 0.00044
O9 0.00087 0.00053 0.00052
O10 0.00263 -0.00606 0.00017
O11 -0.00072 0.00130 -0.00228
O12 -0.01086 -0.05626 -0.02292
O13 -0.00125 0.00077 -0.00086
O14 -0.00381 0.00269 0.00007
O15 0.00228 -0.00144 0.00264
O16 -0.04777 -0.03225 0.02480
O17 0.00048 0.00016 0.00102
O18 0.00632 0.00088 0.00009
O19 0.00020 -0.00033 -0.00080
O20 -0.00932 -0.00651 -0.00070
O21 0.00034 0.00127 -0.00065
O22 0.00281 0.01105 -0.00080
O23 0.00112 -0.00070 0.00043
O24 0.00663 -0.00493 -0.00003
O25 -0.00038 -0.00232 0.00290
O26 -0.00022 -0.01481 -0.00646
O27 -0.00109 -0.00010 -0.00113
O28 -0.00716 0.00862 0.00089
O29 -0.00158 -0.00139 -0.00370
O30 -0.00162 -0.00473 0.01099
O31 -0.00157 -0.00266 -0.00036
O32 -0.00955 -0.01381 -0.00034
O33 -0.00070 -0.00284 0.00011
O34 -0.00772 -0.01318 -0.00209
O35 -0.00102 0.00044 0.00230
O36 -0.00645 0.01296 -0.00477
Mg1 -0.02639 -0.04588 0.01304
Mg2 -0.00580 -0.00844 -0.00871
Mg3 -0.00625 -0.00526 -0.00006
Mg4 -0.02591 0.01361 -0.00798
Mg5 -0.00595 0.00676 0.00564
Mg6 -0.00138 -0.00784 0.00035
Mg7 0.00015 -0.00313 -0.00007
Mg8 0.02394 -0.01533 -0.00440
Mg9 0.10768 0.19451 -0.00450
Ga1 -0.00472 -0.00269 -0.00002
Ga2 0.00062 0.00096 -0.00047
Ga3 -0.00136 -0.00011 -0.00282
Ga4 0.01061 -0.00082 0.00350
Ga5 0.01029 0.01718 -0.00021
Ga6 0.00032 -0.00132 0.00295

Mg9 moved by 0.00560 0.00323 0.01354; energy -62475.902168
B1 -0.00235 -0.00161 0.00236
B2 0.00225 0.00011 0.00198
B3 0.00148 -0.02433 -0.00337
B4 -0.02104 0.00857 -0.00183
B5 0.00416 -0.00027 0.00342
B6 -0.00037 0.00037 0.00255
B7 -0.00822 0.00442 -0.00336
B8 0.02677 0.00145 0.00086
B9 -0.00213 0.00184 0.00336
B10 -0.00209 -0.00133 0.01150
B11 0.01983 0.01963 0.00131
B12 0.00042 0.00138 -0.00447
O1 -0.00116 0.00014 -0.00202
O2 -0.00947 -0.00225 0.00074
O3 0.00094 -0.00037 -0.00276
O4 -0.01051 -0.00667 0.00368
O5 0.00015 -0.00113 -0.00340
O6 0.00345 0.00581 0.00459
O7 0.00077 0.00083 -0.00373
O8 -0.00176 -0.00251 0.00217
O9 -0.00270 0.00010 -0.00454
O10 0.00155 -0.00177 0.00381
O11 0.00154 0.00340 -0.00548
O12 0.00720 0.03622 0.03149
O13 0.00033 0.00076 -0.00238
O14 -0.00417 0.00558 0.00401
O15 -0.00391 -0.00129 -0.00744
O16 0.00239 -0.00006 0.01541
O17 -0.00003 0.00021 -0.00332
O18 0.00223 0.00013 0.00376
O19 -0.00103 0.00081 -0.00378
O20 0.00748 0.00262 0.00647
O21 0.00012 -0.00088 -0.00291
O22 -0.00318 -0.01028 0.00407
O23 -0.00214 -0.00025 -0.00322
O24 -0.00996 0.00181 0.00268
O25 -0.00304 -0.00004 -0.00825
O26 0.00731 0.00087 0.01230
O27 0.00094 -0.00068 -0.00287
O28 0.00351 -0.00232 0.00139
O29 0.00250 0.00349 -0.00530
O30 -0.00181 -0.00293 0.00463
O31 0.00329 -0.00076 -0.00545
O32 0.03016 -0.01152 0.02804
O33 0.00293 -0.00199 -0.00608
O34 0.00472 0.01224 0.00713
O35 -0.00022 -0.00093 -0.00435
O36 0.00284 0.00168 0.00569
Mg1 0.00307 0.00800 -0.02115
Mg2 0.00482 0.00962 0.00902
Mg3 0.00305 0.00076 -0.00899
Mg4 0.03036 -0.00121 -0.01189
Mg5 -0.00317 -0.00145 0.00278
Mg6 0.00211 0.00279 -0.00934
Mg7 0.00067 0.00118 0.00303
Mg8 -0.01286 0.00554 -0.01740
Mg9 -0.07227 -0.04698 -0.11519
Ga1 0.00218 0.00004 0.00563
Ga2 -0.00176 0.00146 0.00921
Ga3 0.00333 0.00113 0.01102
Ga4 -0.00037 -0.01255 0.01061
Ga5 -0.00775 -0.00412 0.04453
Ga6 -0.00134 -0.00249 0.00898

Mg9 moved by -0.00560 -0.00323 -0.01354; energy -62475.902173
B1 0.00214 0.00155 -0.00209
B2 -0.00253 -0.00010 -0.00140
B3 -0.00128 0.02448 0.00318
B4 0.02066 -0.00866 0.00159
B5 -0.00418 0.00023 -0.00319
B6 0.00040 -0.00053 -0.00178
B7 0.00865 -0.00433 0.00324
B8 -0.02700 -0.00137 -0.00096
B9 0.00207 -0.00187 -0.00311
B10 0.00213 0.00104 -0.01095
B11 -0.01968 -0.01952 -0.00122
B12 -0.00011 -0.00127 0.00427
O1 0.00117 -0.00002 0.00186
O2 0.00950 0.00235 -0.00093
O3 -0.00109 0.00033 0.00295
O4 0.01067 0.00677 -0.00363
O5 0.00005 0.00131 0.00321
O6 -0.00352 -0.00585 -0.00443
O7 -0.00056 -0.00070 0.00354
O8 0.00173 0.00248 -0.00198
O9 0.00297 -0.00039 0.00405
O10 -0.00164 0.00175 -0.00382
O11 -0.00139 -0.00310 0.00572
O12 -0.00666 -0.03851 -0.03198
O13 -0.00042 -0.00072 0.00222
O14 0.00426 -0.00582 -0.00405
O15 0.00403 0.00151 0.00731
O16 -0.00318 -0.00017 -0.01495
O17 0.00015 0.00031 0.00300
O18 -0.00234 -0.00013 -0.00372
O19 0.00098 -0.00077 0.00393
O20 -0.00734 -0.00271 -0.00646
O21 0.00017 0.00071 0.00258
O22 0.00327 0.01012 -0.00424
O23 0.00206 0.00001 0.00314
O24 0.00979 -0.00175 -0.00261
O25 0.00280 -0.00033 0.00798
O26 -0.00758 -0.00090 -0.01208
O27 -0.00106 0.00078 0.00274
O28 -0.00343 0.00232 -0.00123
O29 -0.00272 -0.00311 0.00529
O30 0.00222 0.00445 -0.00325
O31 -0.00328 0.00084 0.00533
O32 -0.03233 0.01281 -0.02924
O33 -0.00251 0.00194 0.00564
O34 -0.00392 -0.01293 -0.00595
O35 0.00009 0.00099 0.00456
O36 -0.00295 -0.00175 -0.00568
Mg1 -0.00292 -0.00769 0.02131
Mg2 -0.00487 -0.00989 -0.00902
Mg3 -0.00333 -0.00087 0.00897
Mg4 -0.02984 0.00103 0.01186
Mg5 0.00320 0.00145 -0.00241
Mg6 -0.00226 -0.00268 0.00937
Mg7 -0.00064 -0.00112 -0.00328
Mg8 0.01306 -0.00545 0.01729
Mg9 0.07322 0.04734 0.11342
Ga1 -0.00222 -0.00012 -0.00572
Ga2 0.00173 -0.00158 -0.00940
Ga3 -0.00331 -0.00119 -0.01149
Ga4 0.00011 0.01275 -0.01063
Ga5 0.00754 0.00387 -0.04375
Ga6 0.00131 0.00236 -0.00898

Ga1 moved by 0.01500 0.00000 0.00000; energy -62475.901490
B1 -0.00547 -0.04904 -0.00145
B2 0.00707 0.00288 0.00026
B3 -0.00163 0.01927 -0.01067
B4 -0.00045 0.00167 -0.00053
B5 -0.00358 0.02492 -0.00908
B6 0.00137 -0.00127 0.00037
B7 0.00090 -0.04287 0.00013
B8 -0.00090 -0.00307 -0.00416
B9 0.05865 -0.01363 0.01119
B10 -0.01218 -0.00075 -0.00010
B11 0.05375 -0.00959 0.01074
B12 0.00415 -0.00153 0.00424
O1 -0.00669 -0.00347 -0.00616
O2 0.01059 0.00229 -0.00552
O3 -0.00739 0.01565 0.00122
O4 -0.00009 0.00226 0.00070
O5 -0.00141 -0.00151 0.00203
O6 0.02348 -0.00046 0.00453
O7 0.04955 -0.01210 -0.02116
O8 0.00033 0.00251 -0.00519
O9 -0.00453 0.00194 0.00394
O10 0.01897 0.01219 0.00138
O11 0.01295 0.00857 -0.00092
O12 0.00063 -0.00054 0.00133
O13 -0.00013 0.00149 -0.00013
O14 -0.00401 -0.00594 0.00622
O15 -0.00626 -0.00799 0.00388
O16 -0.00249 -0.00162 -0.00594
O17 -0.00224 0.00092 -0.00045
O18 0.00854 0.01093 -0.00105
O19 -0.00111 -0.01165 0.00040
O20 0.00002 -0.00150 0.00050
O21 -0.00007 -0.00076 0.00030
O22 -0.01233 0.01344 -0.00543
O23 0.02557 0.00158 0.00202
O24 0.00435 0.00024 0.00218
O25 0.00448 -0.00167 0.00660
O26 -0.00914 0.00972 -0.00017
O27 0.05009 0.01506 0.01957
O28 0.00004 -0.00153 0.00330
O29 0.00655 0.00018 -0.00139
O30 -0.02046 -0.00638 0.00101
O31 -0.01094 0.01661 -0.00296
O32 -0.00177 0.00084 0.00450
O33 0.00524 0.00186 -0.00503
O34 -0.00067 -0.00831 -0.00105
O35 -0.02755 -0.00333 -0.00123
O36 -0.00381 0.00034 -0.00124
Mg1 -0.00502 -0.00916 0.00404
Mg2 -0.00041 -0.00016 -0.00057
Mg3 -0.02030 -0.00031 0.00025
Mg4 -0.00480 0.01407 0.00715
Mg5 -0.00022 0.00030 0.00321
Mg6 0.00443 -0.00302 0.00007
Mg7 0.01140 0.00019 -0.00013
Mg8 0.01552 0.00251 -0.01107
Mg9 0.00443 0.00266 0.00001
Ga1 -0.23134 -0.00190 -0.00082
Ga2 -0.00842 -0.01370 0.00186
Ga3 0.02587 0.00547 -0.01894
Ga4 0.00038 0.00010 -0.00335
Ga5 0.01610 0.00031 0.00006
Ga6 -0.00758 0.02580 0.01662

Ga1 moved by -0.01500 0.00000 0.00000; energy -62475.901496
B1 0.00524 0.04901 0.00183
B2 -0.00734 -0.00283 0.00032
B3 0.00143 -0.01911 0.01041
B4 0.00014 -0.00180 0.00023
B5 0.00402 -0.02501 0.00938
B6 -0.00133 0.00110 0.00040
B7 -0.00065 0.04294 -0.00028
B8 0.00084 0.00288 0.00404
B9 -0.05815 0.01388 -0.01044
B10 0.01214 0.00040 0.00071
B11 -0.05401 0.00936 -0.01123
B12 -0.00376 0.00185 -0.00449
O1 0.00671 0.00358 0.00605
O2 -0.01254 -0.00281 0.00342
O3 0.00724 -0.01563 -0.00108
O4 0.00010 -0.00219 -0.00059
O5 0.00160 0.00163 -0.00216
O6 -0.02348 0.00023 -0.00427
O7 -0.05242 0.01512 0.02395
O8 -0.00041 -0.00262 0.00537
O9 0.00478 -0.00221 -0.00437
O10 -0.01804 -0.01312 -0.00271
O11 -0.01284 -0.00826 0.00118
O12 -0.00056 0.00064 -0.00117
O13 0.00004 -0.00145 -0.00002
O14 0.00421 0.00558 -0.00620
O15 0.00635 0.00838 -0.00408
O16 0.00223 0.00171 0.00604
O17 0.00234 -0.00039 0.00011
O18 -0.00860 -0.01092 0.00105
O19 0.00096 0.01157 -0.00026
O20 0.00008 0.00144 -0.00046
O21 0.00035 0.00060 -0.00063
O22 0.01249 -0.01362 0.00535
O23 -0.02557 -0.00119 -0.00250
O24 -0.00452 -0.00012 -0.00212
O25 -0.00480 0.00132 -0.00695
O26 0.00907 -0.00975 0.00017
O27 -0.04543 -0.01272 -0.01610
O28 0.00003 0.00156 -0.00316
O29 -0.00675 0.00028 0.00136
O30 0.02045 0.00661 -0.00099
O31 0.01085 -0.01641 0.00274
O32 0.00189 -0.00093 -0.00465
O33 -0.00473 -0.00192 0.00456
O34 0.00064 0.00845 0.00102
O35 0.02748 0.00334 0.00137
O36 0.00373 -0.00048 0.00130
Mg1 0.00508 0.00925 -0.00391
Mg2 0.00041 0.00008 0.00059
Mg3 0.02004 0.00025 -0.00003
Mg4 0.00510 -0.01420 -0.00694
Mg5 0.00024 -0.00032 -0.00294
Mg6 -0.00456 0.00319 -0.00006
Mg7 -0.01138 -0.00005 -0.00007
Mg8 -0.01535 -0.00221 0.01098
Mg9 -0.00451 -0.00304 0.00020
Ga1 0.23036 -0.00253 -0.00256
Ga2 0.00815 0.01360 -0.00204
Ga3 -0.02583 -0.00549 0.01872
Ga4 -0.00060 0.00001 0.00320
Ga5 -0.01613 -0.00061 -0.00006
Ga6 0.00752 -0.02588 -0.01658

Ga1 moved by 0.00750 0.01299 0.00000; energy -62475.901454
B1 -0.02359 0.00883 0.00954
B2 0.00180 0.00764 0.00027
B3 0.03489 0.04206 -0.01083
B4 0.00327 0.00158 -0.00463
B5 0.04143 0.04475 -0.01062
B6 0.00172 0.00079 0.00049
B7 -0.01738 0.00815 0.01060
B8 -0.00225 0.00063 0.00031
B9 0.03907 -0.02930 0.00190
B10 -0.00478 -0.00987 0.00014
B11 0.03811 -0.02053 0.00043
B12 0.00246 -0.00285 0.00377
O1 -0.00491 -0.00401 -0.00411
O2 -0.00035 0.02299 -0.00072
O3 0.00942 -0.00657 -0.00009
O4 0.00139 -0.00075 -0.00039
O5 -0.00033 -0.00724 0.00592
O6 0.00374 0.01225 0.00415
O7 0.01226 0.02268 -0.00262
O8 0.00197 0.00387 -0.00204
O9 0.00046 -0.00172 -0.00191
O10 0.01227 0.01999 -0.00487
O11 0.00421 -0.00954 -0.00383
O12 0.00023 -0.00300 0.00649
O13 0.00033 -0.00083 -0.00021
O14 -0.01807 -0.00394 0.00509
O15 -0.01999 -0.00140 0.00269
O16 -0.00231 -0.00074 -0.00470
O17 -0.00144 0.00085 0.00012
O18 0.00290 -0.00653 -0.00622
O19 -0.01086 -0.02579 0.00140
O20 -0.00206 -0.00268 0.00109
O21 -0.00150 -0.00171 -0.00003
O22 -0.00538 0.01288 0.00072
O23 0.01191 0.05243 -0.02013
O24 0.00198 -0.00076 -0.00315
O25 0.00029 0.00452 0.00437
O26 0.00681 -0.00476 0.00101
O27 0.03585 0.03656 0.02183
O28 -0.00208 0.00224 0.00491
O29 0.00337 0.00269 -0.00601
O30 -0.01291 -0.00275 -0.00011
O31 -0.00067 0.01506 0.00114
O32 0.00107 0.00077 -0.00162
O33 0.00385 0.00638 0.00161
O34 -0.00451 -0.02080 -0.00106
O35 -0.01684 0.00157 -0.00090
O36 -0.00237 0.00098 -0.00084
Mg1 -0.01473 0.00282 -0.00687
Mg2 -0.00046 0.00008 -0.00297
Mg3 -0.00999 -0.01769 0.00004
Mg4 0.00562 0.01431 0.01106
Mg5 0.00016 0.00021 0.00249
Mg6 0.00490 0.00246 0.00013
Mg7 0.00550 0.00992 -0.00015
Mg8 0.00567 -0.00883 -0.00403
Mg9 -0.00015 0.00524 0.00015
Ga1 -0.11669 -0.20472 0.00228
Ga2 -0.02633 0.00626 -0.01753
Ga3 0.00798 -0.01405 -0.00258
Ga4 0.00006 -0.00054 0.00088
Ga5 0.00774 0.01430 -0.00002
Ga6 0.00830 0.02513 0.01869

Ga1 moved by -0.00750 -0.01299 0.00000; energy -62475.901449
B1 0.02307 -0.00929 -0.00918
B2 -0.00205 -0.00764 0.00031
B3 -0.03462 -0.04147 0.01015
B4 -0.00356 -0.00172 0.00432
B5 -0.04150 -0.04542 0.01137
B6 -0.00170 -0.00092 0.00028
B7 0.01785 -0.00769 -0.01078
B8 0.00219 -0.00079 -0.00043
B9 -0.03907 0.02927 -0.00156
B10 0.00473 0.00955 0.00047
B11 -0.03798 0.02049 -0.00048
B12 -0.00208 0.00317 -0.00400
O1 0.00493 0.00414 0.00400
O2 -0.00089 -0.02326 -0.00088
O3 -0.00962 0.00667 0.00026
O4 -0.00138 0.00081 0.00050
O5 0.00051 0.00739 -0.00606
O6 -0.00336 -0.01023 -0.00591
O7 -0.01155 -0.02287 0.00205
O8 -0.00202 -0.00396 0.00222
O9 -0.00021 0.00147 0.00148
O10 -0.01250 -0.02005 0.00496
O11 -0.00391 0.00980 0.00397
O12 -0.00017 0.00309 -0.00630
O13 -0.00041 0.00085 0.00008
O14 0.01809 0.00366 -0.00504
O15 0.02030 0.00163 -0.00289
O16 0.00205 0.00081 0.00478
O17 0.00155 -0.00035 -0.00044
O18 -0.00310 0.00651 0.00633
O19 0.01073 0.02578 -0.00133
O20 0.00215 0.00262 -0.00104
O21 0.00179 0.00153 -0.00032
O22 0.00546 -0.01300 -0.00094
O23 -0.01242 -0.05843 0.02393
O24 -0.00216 0.00085 0.00318
O25 -0.00058 -0.00492 -0.00473
O26 -0.00682 0.00463 -0.00105
O27 -0.03213 -0.03524 -0.01910
O28 0.00213 -0.00218 -0.00475
O29 -0.00355 -0.00223 0.00600
O30 0.01292 0.00294 0.00010
O31 0.00069 -0.01499 -0.00124
O32 -0.00095 -0.00086 0.00147
O33 -0.00337 -0.00646 -0.00209
O34 0.00447 0.02083 0.00109
O35 0.01674 -0.00154 0.00107
O36 0.00228 -0.00112 0.00088
Mg1 0.01465 -0.00275 0.00700
Mg2 0.00044 -0.00014 0.00300
Mg3 0.00973 0.01750 0.00018
Mg4 -0.00538 -0.01442 -0.01100
Mg5 -0.00013 -0.00022 -0.00223
Mg6 -0.00498 -0.00234 -0.00012
Mg7 -0.00539 -0.00992 -0.00005
Mg8 -0.00557 0.00904 0.00410
Mg9 0.00005 -0.00557 0.00006
Ga1 0.11356 0.20816 -0.00574
Ga2 0.02633 -0.00635 0.01739
Ga3 -0.00781 0.01414 0.00214
Ga4 -0.00027 0.00063 -0.00103
Ga5 -0.00792 -0.01437 0.00002
Ga6 -0.00826 -0.02527 -0.01845

Ga1 moved by 0.00560 0.00323 0.01354; energy -62475.901418
B1 -0.00619 0.01886 -0.00178
B2 0.00271 0.00207 0.00296
B3 -0.02094 -0.00649 -0.01299
B4 -0.00107 -0.00192 0.00477
B5 -0.01594 0.00409 -0.00910
B6 0.00024 -0.00046 0.00269
B7 -0.00778 0.02737 -0.00521
B8 -0.00471 0.00221 0.00525
B9 0.04876 -0.02617 -0.00057
B10 -0.00423 -0.00103 0.01899
B11 0.05612 -0.02204 -0.00459
B12 0.00680 -0.00065 0.00798
O1 -0.00533 -0.00203 -0.00838
O2 -0.00366 0.01390 0.02004
O3 0.00433 -0.00519 0.00218
O4 0.00099 0.00023 -0.00448
O5 0.00050 0.00012 -0.00376
O6 0.01627 0.00355 0.02471
O7 -0.00856 0.01297 0.02602
O8 -0.00338 0.00214 -0.01043
O9 -0.00071 -0.00202 -0.00603
O10 0.00503 -0.00184 0.01947
O11 0.00078 -0.01014 0.00731
O12 0.00075 0.00146 -0.00608
O13 -0.00038 0.00139 -0.00463
O14 0.00568 -0.00010 0.00713
O15 0.00363 -0.00042 0.01027
O16 -0.00359 -0.00145 -0.01039
O17 0.00016 0.00123 -0.00395
O18 -0.00057 -0.00940 0.00285
O19 0.00133 -0.00256 0.00267
O20 -0.00047 -0.00071 -0.00421
O21 -0.00024 -0.00160 -0.00378
O22 -0.01185 0.01470 0.00296
O23 0.01224 -0.01349 0.02745
O24 0.00307 -0.00364 -0.00906
O25 0.00386 0.00275 -0.00628
O26 0.00751 -0.00710 0.00545
O27 0.04221 0.02833 0.04177
O28 0.00243 0.00145 -0.00722
O29 0.00433 -0.00390 -0.01125
O30 -0.01934 -0.00507 0.00533
O31 -0.00973 0.01579 0.00799
O32 0.00233 0.00024 -0.00795
O33 -0.00091 0.00294 -0.01017
O34 0.00172 0.00383 0.00481
O35 -0.01916 -0.00002 0.00146
O36 -0.00315 -0.00007 -0.00601
Mg1 0.00301 -0.00996 0.00810
Mg2 -0.00092 -0.00261 0.01015
Mg3 -0.00770 -0.00470 0.04343
Mg4 0.00347 0.01801 0.01325
Mg5 0.00254 0.00090 0.01254
Mg6 0.00232 0.00009 0.00549
Mg7 0.00414 0.00255 -0.01715
Mg8 -0.00605 -0.00410 0.00529
Mg9 0.00127 0.00174 0.00572
Ga1 -0.08679 -0.04845 -0.21921
Ga2 0.00380 -0.01336 0.00911
Ga3 -0.00714 -0.00727 0.00725
Ga4 -0.00294 0.00290 0.01659
Ga5 0.00601 0.00361 -0.02687
Ga6 0.00310 0.02853 0.02204

Ga1 moved by -0.00560 -0.00323 -0.01354; energy -62475.901413
B1 0.00589 -0.01914 0.00198
B2 -0.00296 -0.00203 -0.00240
B3 0.02096 0.00643 0.01285
B4 0.00077 0.00178 -0.00505
B5 0.01612 -0.00387 0.00933
B6 -0.00019 0.00032 -0.00195
B7 0.00812 -0.02711 0.00515
B8 0.00469 -0.00242 -0.00537
B9 -0.04843 0.02623 0.00089
B10 0.00407 0.00063 -0.01803
B11 -0.05645 0.02199 0.00450
B12 -0.00646 0.00097 -0.00824
O1 0.00533 0.00213 0.00829
O2 -0.00008 -0.01525 -0.02394
O3 -0.00450 0.00523 -0.00202
O4 -0.00098 -0.00015 0.00458
O5 -0.00031 0.00002 0.00364
O6 -0.01624 -0.00292 -0.02521
O7 0.00833 -0.01267 -0.02630
O8 0.00336 -0.00226 0.01066
O9 0.00097 0.00175 0.00562
O10 -0.00435 0.00115 -0.02036
O11 -0.00057 0.01043 -0.00702
O12 -0.00068 -0.00135 0.00622
O13 0.00029 -0.00136 0.00451
O14 -0.00550 -0.00015 -0.00719
O15 -0.00358 0.00064 -0.01043
O16 0.00334 0.00153 0.01047
O17 -0.00007 -0.00072 0.00366
O18 0.00043 0.00941 -0.00285
O19 -0.00144 0.00247 -0.00253
O20 0.00056 0.00066 0.00423
O21 0.00053 0.00140 0.00348
O22 0.01205 -0.01493 -0.00316
O23 -0.01237 0.01323 -0.02784
O24 -0.00329 0.00379 0.00914
O25 -0.00407 -0.00308 0.00595
O26 -0.00757 0.00706 -0.00549
O27 -0.03630 -0.02562 -0.03845
O28 -0.00239 -0.00143 0.00736
O29 -0.00448 0.00429 0.01117
O30 0.01947 0.00530 -0.00535
O31 0.00967 -0.01561 -0.00807
O32 -0.00221 -0.00032 0.00778
O33 0.00137 -0.00295 0.00963
O34 -0.00179 -0.00371 -0.00485
O35 0.01902 0.00005 -0.00130
O36 0.00309 -0.00009 0.00603
Mg1 -0.00300 0.01014 -0.00793
Mg2 0.00091 0.00253 -0.01013
Mg3 0.00762 0.00469 -0.04415
Mg4 -0.00328 -0.01831 -0.01315
Mg5 -0.00248 -0.00092 -0.01227
Mg6 -0.00247 0.00006 -0.00544
Mg7 -0.00412 -0.00248 0.01696
Mg8 0.00613 0.00441 -0.00515
Mg9 -0.00137 -0.00212 -0.00547
Ga1 0.08394 0.04682 0.22194
Ga2 -0.00394 0.01311 -0.00943
Ga3 0.00729 0.00721 -0.00787
Ga4 0.00267 -0.00275 -0.01673
Ga5 -0.00602 -0.00379 0.02697
Ga6 -0.00298 -0.02841 -0.02196

Ga2 moved by 0.01500 0.00000 0.00000; energy -62475.901557
B1 0.00005 -0.02380 -0.00986
B2 -0.00156 0.05132 -0.00056
B3 0.00044 0.00054 0.00017
B4 -0.00959 0.00070 -0.00066
B5 0.05301 0.01079 0.00912
B6 0.05333 0.01123 0.00864
B7 -0.01011 0.00154 -0.00032
B8 0.00006 0.00095 -0.00004
B9 -0.00434 0.04640 0.00138
B10 -0.00028 -0.02472 -0.00940
B11 0.00836 -0.00140 -0.00008
B12 0.00789 -0.00148 -0.00042
O1 -0.01001 -0.01361 -0.00057
O2 -0.00627 0.00282 -0.00546
O3 0.02252 -0.00084 0.00037
O4 -0.00123 -0.00017 -0.00021
O5 0.05189 0.01040 -0.03083
O6 0.00060 0.00097 0.00105
O7 -0.00170 0.01143 -0.00008
O8 -0.00465 -0.00098 0.00211
O9 0.01312 -0.01055 -0.00162
O10 0.00652 -0.00073 -0.00214
O11 -0.00560 0.00699 0.00403
O12 0.00238 0.00078 0.00488
O13 0.02554 -0.00117 0.00520
O14 0.00049 -0.00127 -0.00110
O15 -0.02418 0.00483 0.00029
O16 -0.00187 0.00085 0.00125
O17 -0.01292 -0.01387 -0.00159
O18 0.00332 -0.00178 -0.00379
O19 -0.01315 -0.01337 -0.00166
O20 0.00301 -0.00176 -0.00388
O21 -0.02309 0.00579 0.00210
O22 -0.00170 0.00062 0.00085
O23 0.01170 0.00282 -0.00370
O24 0.00042 -0.00131 -0.00071
O25 -0.00627 0.00743 0.00335
O26 0.00315 0.00122 0.00580
O27 0.01134 -0.00814 -0.00197
O28 0.00670 -0.00030 -0.00188
O29 -0.00200 0.01201 0.00041
O30 -0.00545 -0.00163 0.00288
O31 0.02273 -0.00498 -0.00580
O32 0.00083 0.00072 0.00120
O33 0.02314 -0.00045 0.00114
O34 -0.00179 0.00016 -0.00026
O35 -0.00827 -0.01279 -0.00099
O36 -0.00571 0.00267 -0.00519
Mg1 0.00078 -0.00136 -0.00170
Mg2 0.01752 -0.00319 -0.01306
Mg3 -0.00152 -0.00002 -0.00091
Mg4 0.00116 0.00150 0.00311
Mg5 -0.00480 0.01026 0.00350
Mg6 0.00087 0.00154 0.00315
Mg7 -0.00488 0.00975 0.00414
Mg8 -0.00156 0.00026 -0.00059
Mg9 0.00075 -0.00138 -0.00187
Ga1 -0.00831 -0.02561 0.01378
Ga2 -0.22222 -0.01411 0.03379
Ga3 0.01700 0.00129 0.00001
Ga4 -0.00930 -0.02671 0.01360
Ga5 0.02586 -0.00636 -0.01777
Ga6 0.01793 -0.00074 -0.00067

Ga2 moved by -0.01500 0.00000 0.00000; energy -62475.901557
B1 -0.00071 0.02368 0.01007
B2 0.00127 -0.05128 0.00125
B3 -0.00024 -0.00040 -0.00038
B4 0.00929 -0.00081 0.00027
B5 -0.05359 -0.01059 -0.00936
B6 -0.05277 -0.01159 -0.00741
B7 0.01040 -0.00146 0.00030
B8 -0.00012 -0.00113 -0.00007
B9 0.00426 -0.04635 -0.00119
B10 0.00074 0.02442 0.01020
B11 -0.00823 0.00134 0.00007
B12 -0.00750 0.00179 0.00018
O1 0.00999 0.01368 0.00037
O2 0.00637 -0.00268 0.00525
O3 -0.02268 0.00120 0.00009
O4 0.00124 0.00025 0.00029
O5 -0.05419 -0.01297 0.03388
O6 -0.00067 -0.00102 -0.00092
O7 0.00199 -0.01142 -0.00012
O8 0.00458 0.00089 -0.00193
O9 -0.01285 0.01026 0.00120
O10 -0.00659 0.00068 0.00212
O11 0.00585 -0.00657 -0.00373
O12 -0.00233 -0.00070 -0.00466
O13 -0.02271 0.00000 -0.00285
O14 -0.00041 0.00103 0.00107
O15 0.02432 -0.00465 -0.00035
O16 0.00161 -0.00076 -0.00113
O17 0.01292 0.01429 0.00122
O18 -0.00342 0.00181 0.00383
O19 0.01319 0.01348 0.00186
O20 -0.00289 0.00170 0.00392
O21 0.02343 -0.00592 -0.00249
O22 0.00179 -0.00076 -0.00104
O23 -0.01407 -0.00218 0.00167
O24 -0.00058 0.00141 0.00075
O25 0.00587 -0.00795 -0.00378
O26 -0.00322 -0.00123 -0.00587
O27 -0.01143 0.00825 0.00179
O28 -0.00664 0.00033 0.00203
O29 0.00173 -0.01144 -0.00045
O30 0.00550 0.00183 -0.00294
O31 -0.02110 0.00636 0.00384
O32 -0.00073 -0.00082 -0.00134
O33 -0.02268 -0.00010 -0.00194
O34 0.00171 -0.00014 0.00025
O35 0.00815 0.01286 0.00125
O36 0.00563 -0.00281 0.00523
Mg1 -0.00082 0.00143 0.00185
Mg2 -0.01758 0.00307 0.01329
Mg3 0.00122 -0.00010 0.00093
Mg4 -0.00088 -0.00159 -0.00290
Mg5 0.00469 -0.01026 -0.00322
Mg6 -0.00098 -0.00141 -0.00310
Mg7 0.00504 -0.00972 -0.00438
Mg8 0.00170 0.00005 0.00067
Mg9 -0.00082 0.00103 0.00208
Ga1 0.00826 0.02561 -0.01387
Ga2 0.22238 0.01582 -0.03585
Ga3 -0.01688 -0.00124 -0.00056
Ga4 0.00908 0.02675 -0.01369
Ga5 -0.02585 0.00628 0.01762
Ga6 -0.01802 0.00044 0.00076

Ga2 moved by 0.00750 0.01299 0.00000; energy -62475.901208
B1 -0.04374 0.02282 0.00108
B2 0.01949 0.06272 -0.01145
B3 -0.00034 0.00081 0.00020
B4 -0.00473 -0.00831 -0.00077
B5 0.01663 -0.01602 0.01009
B6 0.01562 -0.01519 0.00967
B7 -0.00546 -0.00729 0.00003
B8 -0.00077 0.00110 -0.00002
B9 0.01624 0.05301 -0.00909
B10 -0.04304 0.02345 0.00061
B11 0.00550 0.00531 0.00009
B12 0.00486 0.00499 -0.00047
O1 -0.01792 -0.01911 -0.00153
O2 -0.00209 -0.00087 -0.00214
O3 0.01964 0.03202 0.01763
O4 -0.00031 0.00070 -0.00095
O5 0.04286 0.03207 -0.03051
O6 0.00141 -0.00050 0.00080
O7 0.00761 -0.01498 0.00001
O8 -0.00415 -0.00237 0.00339
O9 0.01027 -0.01946 0.00248
O10 0.00351 0.00104 0.00346
O11 0.01519 0.00612 0.00117
O12 0.00180 0.00466 0.00089
O13 0.01366 0.02239 -0.00300
O14 -0.00041 -0.00129 0.00019
O15 -0.00962 0.00496 0.00024
O16 -0.00157 -0.00389 -0.00180
O17 -0.00915 0.00057 -0.00445
O18 0.00057 0.00250 -0.00431
O19 -0.00964 0.00074 -0.00471
O20 0.00029 0.00246 -0.00419
O21 -0.00787 0.00451 0.00085
O22 -0.00139 -0.00437 -0.00213
O23 0.01106 0.02264 -0.00401
O24 -0.00050 -0.00134 0.00050
O25 0.01668 0.00304 0.00265
O26 0.00345 0.00538 0.00213
O27 0.00748 -0.01599 0.00275
O28 0.00373 0.00144 0.00418
O29 0.00676 -0.01441 -0.00001
O30 -0.00518 -0.00341 0.00484
O31 0.01035 0.01716 -0.00214
O32 0.00169 -0.00086 0.00104
O33 0.01837 0.04409 0.02385
O34 -0.00053 0.00110 -0.00137
O35 -0.01562 -0.01728 -0.00199
O36 -0.00162 -0.00101 -0.00184
Mg1 -0.00069 -0.00111 0.00108
Mg2 0.01073 -0.01281 -0.00869
Mg3 -0.00062 0.00134 -0.00326
Mg4 0.00148 0.00008 0.00176
Mg5 0.01108 0.01370 0.01262
Mg6 0.00107 0.00018 0.00172
Mg7 0.01062 0.01313 0.01301
Mg8 -0.00088 0.00169 -0.00293
Mg9 -0.00077 -0.00112 0.00113
Ga1 -0.01607 0.00019 -0.00407
Ga2 -0.12295 -0.23905 0.00391
Ga3 0.00763 0.01517 -0.00025
Ga4 -0.01777 0.00033 -0.00475
Ga5 0.01772 -0.02105 -0.01337
Ga6 0.01038 0.01348 0.00011

Ga2 moved by -0.00750 -0.01299 0.00000; energy -62475.901201
B1 0.04356 -0.02294 -0.00087
B2 -0.02026 -0.06305 0.01261
B3 0.00052 -0.00063 -0.00041
B4 0.00447 0.00817 0.00038
B5 -0.01650 0.01645 -0.00994
B6 -0.01575 0.01461 -0.00883
B7 0.00571 0.00740 -0.00006
B8 0.00072 -0.00131 -0.00009
B9 -0.01589 -0.05268 0.00886
B10 0.04299 -0.02374 0.00021
B11 -0.00534 -0.00540 -0.00010
B12 -0.00451 -0.00465 0.00023
O1 0.01792 0.01913 0.00132
O2 0.00216 0.00103 0.00191
O3 -0.01899 -0.03470 -0.01985
O4 0.00032 -0.00061 0.00104
O5 -0.04690 -0.03491 0.03470
O6 -0.00147 0.00044 -0.00067
O7 -0.00738 0.01512 -0.00018
O8 0.00410 0.00227 -0.00321
O9 -0.01006 0.01929 -0.00301
O10 -0.00353 -0.00108 -0.00351
O11 -0.01506 -0.00582 -0.00097
O12 -0.00175 -0.00458 -0.00069
O13 -0.01401 -0.02222 0.00267
O14 0.00049 0.00103 -0.00020
O15 0.00964 -0.00476 -0.00034
O16 0.00132 0.00397 0.00190
O17 0.00914 0.00009 0.00407
O18 -0.00064 -0.00250 0.00434
O19 0.00970 -0.00086 0.00492
O20 -0.00021 -0.00249 0.00424
O21 0.00829 -0.00467 -0.00119
O22 0.00148 0.00425 0.00197
O23 -0.01099 -0.02304 0.00407
O24 0.00035 0.00146 -0.00048
O25 -0.01696 -0.00338 -0.00297
O26 -0.00353 -0.00538 -0.00216
O27 -0.00752 0.01600 -0.00281
O28 -0.00371 -0.00142 -0.00401
O29 -0.00698 0.01487 -0.00007
O30 0.00521 0.00362 -0.00489
O31 -0.00816 -0.01540 -0.00023
O32 -0.00160 0.00077 -0.00118
O33 -0.01884 -0.04083 -0.02161
O34 0.00045 -0.00109 0.00134
O35 0.01548 0.01740 0.00227
O36 0.00156 0.00084 0.00191
Mg1 0.00065 0.00118 -0.00094
Mg2 -0.01075 0.01275 0.00874
Mg3 0.00032 -0.00145 0.00329
Mg4 -0.00121 -0.00017 -0.00153
Mg5 -0.01107 -0.01365 -0.01215
Mg6 -0.00119 -0.00005 -0.00169
Mg7 -0.01057 -0.01315 -0.01345
Mg8 0.00102 -0.00138 0.00299
Mg9 0.00069 0.00077 -0.00091
Ga1 0.01585 -0.00046 0.00400
Ga2 0.12520 0.23961 -0.00658
Ga3 -0.00741 -0.01534 -0.00028
Ga4 0.01770 -0.00002 0.00461
Ga5 -0.01769 0.02085 0.01340
Ga6 -0.01057 -0.01355 -0.00001

Ga2 moved by 0.00560 0.00323 0.01354; energy -62475.901565
B1 -0.03921 0.01721 -0.00639
B2 0.00194 -0.00638 -0.00830
B3 -0.00092 0.00089 0.00411
B4 -0.00361 -0.00091 0.01583
B5 0.04437 0.01628 -0.00266
B6 0.04497 0.01535 -0.00249
B7 -0.00327 -0.00126 0.01603
B8 -0.00097 -0.00015 0.00392
B9 0.00232 -0.00754 -0.00981
B10 -0.03940 0.01623 -0.00681
B11 0.00394 -0.00054 0.00311
B12 0.00462 0.00015 0.00302
O1 0.00115 0.00106 0.00430
O2 -0.00476 0.00138 -0.00868
O3 0.01593 0.02756 0.03969
O4 0.00041 -0.00021 -0.00541
O5 -0.00803 -0.00195 0.02739
O6 0.00111 0.00166 -0.00475
O7 0.00477 -0.00993 0.00392
O8 -0.00153 -0.00018 -0.00413
O9 0.00241 0.00416 0.00749
O10 0.00280 0.00358 -0.00892
O11 0.01443 0.00071 0.00829
O12 0.00434 -0.00049 -0.00812
O13 0.01677 -0.00308 0.02417
O14 -0.00034 -0.00116 -0.00533
O15 -0.01603 0.00366 0.00474
O16 -0.00103 -0.00151 -0.00582
O17 -0.01253 -0.01207 0.00652
O18 -0.00234 -0.00190 -0.01127
O19 -0.01235 -0.01250 0.00713
O20 -0.00234 -0.00205 -0.01140
O21 -0.01809 0.00425 0.00627
O22 -0.00090 -0.00139 -0.00589
O23 0.00495 0.00071 0.01676
O24 -0.00058 -0.00085 -0.00520
O25 0.01522 0.00099 0.00959
O26 0.00427 -0.00018 -0.00745
O27 0.00199 0.00399 0.00829
O28 0.00292 0.00350 -0.00910
O29 0.00418 -0.00842 0.00368
O30 -0.00098 0.00071 -0.00452
O31 -0.00134 0.00327 0.01987
O32 0.00119 0.00178 -0.00484
O33 0.01615 0.03509 0.04216
O34 0.00072 -0.00099 -0.00560
O35 0.00120 0.00089 0.00537
O36 -0.00489 0.00127 -0.00856
Mg1 -0.00233 0.00100 0.00950
Mg2 -0.00585 -0.00097 0.00389
Mg3 -0.00122 -0.00276 0.00892
Mg4 0.00312 0.00200 0.01094
Mg5 0.01028 0.01503 0.01300
Mg6 0.00315 0.00205 0.01076
Mg7 0.01037 0.01468 0.01241
Mg8 -0.00065 -0.00257 0.00911
Mg9 -0.00220 0.00095 0.00968
Ga1 -0.00432 -0.02546 0.01554
Ga2 -0.05518 -0.07603 -0.20407
Ga3 0.00582 0.00419 -0.02640
Ga4 -0.00339 -0.02638 0.01671
Ga5 -0.00722 -0.00008 0.00620
Ga6 0.00602 0.00362 -0.02642

Ga2 moved by -0.00560 -0.00323 -0.01354; energy -62475.901567
B1 0.03895 -0.01728 0.00669
B2 -0.00211 0.00675 0.00884
B3 0.00110 -0.00073 -0.00428
B4 0.00325 0.00073 -0.01597
B5 -0.04480 -0.01611 0.00284
B6 -0.04459 -0.01566 0.00330
B7 0.00365 0.00141 -0.01630
B8 0.00093 -0.00003 -0.00407
B9 -0.00245 0.00719 0.01008
B10 0.03944 -0.01660 0.00751
B11 -0.00383 0.00045 -0.00310
B12 -0.00423 0.00019 -0.00327
O1 -0.00121 -0.00104 -0.00445
O2 0.00488 -0.00125 0.00846
O3 -0.01531 -0.03102 -0.04166
O4 -0.00041 0.00029 0.00553
O5 0.00845 0.00227 -0.02804
O6 -0.00118 -0.00172 0.00485
O7 -0.00453 0.01002 -0.00411
O8 0.00147 0.00008 0.00433
O9 -0.00207 -0.00451 -0.00792
O10 -0.00288 -0.00368 0.00889
O11 -0.01429 -0.00041 -0.00807
O12 -0.00422 0.00057 0.00830
O13 -0.01381 0.00173 -0.02208
O14 0.00044 0.00093 0.00527
O15 0.01623 -0.00348 -0.00482
O16 0.00078 0.00157 0.00594
O17 0.01249 0.01253 -0.00676
O18 0.00227 0.00193 0.01140
O19 0.01244 0.01258 -0.00707
O20 0.00241 0.00198 0.01135
O21 0.01834 -0.00440 -0.00663
O22 0.00100 0.00129 0.00570
O23 -0.00756 0.00017 -0.01888
O24 0.00042 0.00094 0.00527
O25 -0.01551 -0.00135 -0.00994
O26 -0.00442 0.00015 0.00739
O27 -0.00218 -0.00382 -0.00845
O28 -0.00286 -0.00341 0.00924
O29 -0.00441 0.00893 -0.00373
O30 0.00103 -0.00050 0.00443
O31 0.00134 -0.00323 -0.01994
O32 -0.00109 -0.00187 0.00473
O33 -0.01640 -0.03164 -0.04072
O34 -0.00079 0.00100 0.00554
O35 -0.00126 -0.00075 -0.00513
O36 0.00479 -0.00141 0.00862
Mg1 0.00229 -0.00095 -0.00935
Mg2 0.00587 0.00084 -0.00397
Mg3 0.00089 0.00265 -0.00890
Mg4 -0.00287 -0.00205 -0.01072
Mg5 -0.01022 -0.01479 -0.01266
Mg6 -0.00324 -0.00196 -0.01072
Mg7 -0.01037 -0.01490 -0.01273
Mg8 0.00081 0.00287 -0.00902
Mg9 0.00212 -0.00127 -0.00946
Ga1 0.00422 0.02554 -0.01559
Ga2 0.05435 0.07593 0.20435
Ga3 -0.00571 -0.00423 0.02589
Ga4 0.00322 0.02634 -0.01687
Ga5 0.00710 0.00004 -0.00595
Ga6 -0.00611 -0.00383 0.02649

Ga3 moved by 0.01500 0.00000 0.00000; energy -62475.901192
B1 -0.00445 0.04406 0.00156
B2 -0.00621 -0.02177 -0.00991
B3 0.00713 -0.00098 0.00020
B4 0.00630 -0.00140 -0.00009
B5 -0.00433 -0.02129 -0.01036
B6 -0.00185 0.04912 -0.00047
B7 0.00098 0.00063 -0.00005
B8 -0.00932 -0.00033 0.00022
B9 0.06333 0.01381 0.01198
B10 0.06351 0.01415 0.01086
B11 -0.00994 0.00050 0.00040
B12 0.00073 0.00124 -0.00042
O1 -0.00461 0.00861 0.00443
O2 0.00310 0.00166 0.00532
O3 0.00992 -0.01021 -0.00275
O4 0.00496 0.00069 -0.00038
O5 0.00019 0.00915 -0.00101
O6 -0.00519 -0.00168 0.00321
O7 0.01462 -0.01128 0.00261
O8 0.00046 0.00062 0.00145
O9 0.02647 -0.00051 0.00362
O10 -0.00181 0.00000 -0.00030
O11 -0.00750 -0.01243 -0.00050
O12 -0.00386 0.00225 -0.00283
O13 -0.00929 -0.01351 0.00004
O14 -0.00441 0.00214 -0.00308
O15 0.02561 -0.00055 0.00273
O16 -0.00142 -0.00024 -0.00020
O17 0.04523 0.00518 -0.02320
O18 0.00027 0.00085 0.00117
O19 -0.00004 0.00888 -0.00120
O20 -0.00413 -0.00091 0.00229
O21 0.01179 -0.01286 -0.00290
O22 0.00492 0.00023 -0.00073
O23 -0.00472 0.00704 0.00488
O24 0.00217 0.00123 0.00448
O25 0.05312 -0.02210 0.03152
O26 0.00006 -0.00153 -0.00118
O27 -0.02687 0.00494 -0.00036
O28 -0.00163 0.00086 0.00218
O29 -0.01179 -0.01819 -0.00246
O30 0.00346 -0.00230 -0.00376
O31 -0.01166 -0.01759 -0.00286
O32 0.00309 -0.00236 -0.00395
O33 -0.02573 0.00606 0.00144
O34 -0.00161 0.00080 0.00182
O35 0.03225 -0.01577 0.01954
O36 0.00014 -0.00180 -0.00073
Mg1 -0.00137 0.00045 -0.00118
Mg2 -0.00559 -0.01569 0.00883
Mg3 0.00061 -0.00115 -0.00210
Mg4 0.00092 -0.00132 -0.00187
Mg5 0.01773 -0.00279 -0.01302
Mg6 -0.00115 0.00039 -0.00147
Mg7 -0.00497 -0.01492 0.00861
Mg8 0.00101 0.00135 0.00294
Mg9 0.00083 0.00095 0.00317
Ga1 0.02585 -0.00583 -0.01745
Ga2 0.01692 -0.00119 -0.00041
Ga3 -0.27101 0.01643 -0.03858
Ga4 -0.00825 0.01544 0.00411
Ga5 -0.00882 0.01424 0.00521
Ga6 0.01590 0.00053 0.00086

Ga3 moved by -0.01500 0.00000 0.00000; energy -62475.901192
B1 0.00427 -0.04398 -0.00132
B2 0.00640 0.02185 0.01056
B3 -0.00693 0.00117 -0.00040
B4 -0.00657 0.00125 -0.00020
B5 0.00385 0.02124 0.01051
B6 0.00186 -0.04928 0.00131
B7 -0.00071 -0.00054 -0.00007
B8 0.00925 0.00014 -0.00044
B9 -0.06393 -0.01362 -0.01229
B10 -0.06301 -0.01475 -0.00959
B11 0.01007 -0.00061 -0.00033
B12 -0.00035 -0.00090 0.00018
O1 0.00456 -0.00866 -0.00462
O2 -0.00298 -0.00150 -0.00553
O3 -0.01005 0.01018 0.00288
O4 -0.00494 -0.00062 0.00049
O5 -0.00008 -0.00889 0.00083
O6 0.00511 0.00162 -0.00310
O7 -0.01308 0.01235 -0.00412
O8 -0.00052 -0.00073 -0.00129
O9 -0.02621 -0.00012 -0.00432
O10 0.00176 -0.00006 0.00029
O11 0.00761 0.01271 0.00077
O12 0.00392 -0.00216 0.00302
O13 0.00919 0.01350 -0.00023
O14 0.00451 -0.00241 0.00304
O15 -0.02546 0.00105 -0.00264
O16 0.00116 0.00032 0.00028
O17 -0.04738 -0.00707 0.02563
O18 -0.00033 -0.00082 -0.00110
O19 0.00006 -0.00898 0.00136
O20 0.00421 0.00086 -0.00226
O21 -0.01150 0.01266 0.00260
O22 -0.00482 -0.00034 0.00056
O23 0.00471 -0.00717 -0.00490
O24 -0.00236 -0.00112 -0.00441
O25 -0.04838 0.01960 -0.02763
O26 -0.00015 0.00153 0.00115
O27 0.02669 -0.00486 0.00029
O28 0.00168 -0.00079 -0.00200
O29 0.01154 0.01854 0.00236
O30 -0.00345 0.00252 0.00369
O31 0.01171 0.01775 0.00280
O32 -0.00295 0.00226 0.00383
O33 0.02630 -0.00609 -0.00200
O34 0.00152 -0.00082 -0.00189
O35 -0.03628 0.01756 -0.02291
O36 -0.00022 0.00164 0.00076
Mg1 0.00133 -0.00038 0.00132
Mg2 0.00555 0.01561 -0.00878
Mg3 -0.00090 0.00103 0.00212
Mg4 -0.00065 0.00121 0.00210
Mg5 -0.01777 0.00272 0.01350
Mg6 0.00103 -0.00025 0.00151
Mg7 0.00501 0.01497 -0.00887
Mg8 -0.00088 -0.00103 -0.00287
Mg9 -0.00091 -0.00130 -0.00293
Ga1 -0.02584 0.00579 0.01714
Ga2 -0.01696 0.00099 0.00030
Ga3 0.27088 -0.01458 0.03610
Ga4 0.00783 -0.01529 -0.00424
Ga5 0.00900 -0.01439 -0.00512
Ga6 -0.01597 -0.00054 -0.00094

Ga3 moved by 0.00750 0.01299 0.00000; energy -62475.901577
B1 0.01627 0.05036 -0.00739
B2 -0.04267 0.02003 -0.00096
B3 0.00511 0.00668 0.00027
B4 0.00421 0.00599 -0.00024
B5 -0.04228 0.01864 -0.00064
B6 0.01985 0.06130 -0.01028
B7 0.00007 0.00040 -0.00005
B8 -0.00540 -0.00912 -0.00016
B9 0.02100 -0.01295 0.01122
B10 0.02006 -0.01168 0.01025
B11 -0.00623 -0.00793 0.00045
B12 -0.00031 0.00099 -0.00042
O1 0.01455 0.00398 0.00309
O2 0.00396 0.00531 0.00170
O3 0.00484 -0.01779 0.00149
O4 0.00323 0.00249 0.00426
O5 0.00666 -0.01344 0.00090
O6 -0.00532 -0.00398 0.00506
O7 0.00044 0.00910 0.00651
O8 0.00136 -0.00045 0.00111
O9 0.01497 0.02512 0.01034
O10 -0.00060 0.00111 -0.00135
O11 -0.01625 -0.01865 -0.00056
O12 -0.00092 -0.00122 -0.00101
O13 -0.01882 -0.02098 0.00022
O14 -0.00139 -0.00135 -0.00129
O15 0.01571 0.01562 0.00460
O16 -0.00049 0.00079 -0.00097
O17 0.03404 0.02568 -0.02257
O18 0.00106 -0.00012 0.00079
O19 0.00712 -0.01346 0.00097
O20 -0.00416 -0.00277 0.00337
O21 0.00805 -0.02183 0.00093
O22 0.00311 0.00195 0.00346
O23 0.01264 0.00598 0.00168
O24 0.00224 0.00471 0.00049
O25 0.01518 0.01752 0.00044
O26 -0.00102 -0.00132 -0.00007
O27 -0.01051 0.00419 -0.00011
O28 -0.00120 -0.00541 -0.00307
O29 -0.00895 -0.00190 -0.00357
O30 0.00042 0.00354 -0.00605
O31 -0.00922 -0.00149 -0.00438
O32 0.00008 0.00341 -0.00615
O33 -0.00871 0.00383 0.00055
O34 -0.00115 -0.00573 -0.00333
O35 0.01118 0.01950 -0.00169
O36 -0.00095 -0.00163 0.00040
Mg1 -0.00092 0.00166 -0.00271
Mg2 -0.01195 0.00083 -0.00415
Mg3 -0.00120 -0.00107 0.00115
Mg4 -0.00084 -0.00128 0.00118
Mg5 0.01119 -0.01216 -0.00904
Mg6 -0.00047 0.00153 -0.00307
Mg7 -0.01060 0.00083 -0.00396
Mg8 0.00184 0.00016 0.00229
Mg9 0.00151 -0.00021 0.00242
Ga1 0.01768 -0.01983 -0.01360
Ga2 0.00949 0.01410 -0.00012
Ga3 -0.12076 -0.18341 -0.00532
Ga4 0.01966 0.02070 0.01773
Ga5 0.01818 0.01937 0.01882
Ga6 0.00640 0.01573 0.00006

Ga3 moved by -0.00750 -0.01299 0.00000; energy -62475.901568
B1 -0.01604 -0.05008 0.00725
B2 0.04229 -0.01997 0.00162
B3 -0.00488 -0.00651 -0.00047
B4 -0.00450 -0.00611 -0.00006
B5 0.04230 -0.01866 0.00082
B6 -0.02032 -0.06177 0.01157
B7 0.00019 -0.00028 -0.00007
B8 0.00536 0.00891 -0.00006
B9 -0.02084 0.01333 -0.01104
B10 -0.02031 0.01090 -0.00944
B11 0.00633 0.00784 -0.00037
B12 0.00070 -0.00067 0.00019
O1 -0.01453 -0.00383 -0.00318
O2 -0.00385 -0.00516 -0.00188
O3 -0.00496 0.01763 -0.00126
O4 -0.00323 -0.00243 -0.00414
O5 -0.00648 0.01361 -0.00112
O6 0.00522 0.00392 -0.00494
O7 0.00145 -0.00747 -0.00833
O8 -0.00142 0.00035 -0.00094
O9 -0.01509 -0.02283 -0.00862
O10 0.00055 -0.00118 0.00131
O11 0.01634 0.01897 0.00085
O12 0.00100 0.00129 0.00122
O13 0.01873 0.02092 -0.00043
O14 0.00147 0.00110 0.00123
O15 -0.01522 -0.01733 -0.00651
O16 0.00023 -0.00070 0.00106
O17 -0.03783 -0.02815 0.02614
O18 -0.00111 0.00015 -0.00072
O19 -0.00717 0.01347 -0.00078
O20 0.00425 0.00271 -0.00334
O21 -0.00779 0.02178 -0.00131
O22 -0.00299 -0.00205 -0.00364
O23 -0.01272 -0.00624 -0.00182
O24 -0.00241 -0.00459 -0.00044
O25 -0.01600 -0.01767 -0.00119
O26 0.00093 0.00130 0.00005
O27 0.01022 -0.00407 -0.00002
O28 0.00125 0.00546 0.00324
O29 0.00871 0.00250 0.00347
O30 -0.00039 -0.00336 0.00598
O31 0.00927 0.00140 0.00432
O32 0.00003 -0.00347 0.00604
O33 0.00935 -0.00391 -0.00104
O34 0.00106 0.00573 0.00328
O35 -0.01089 -0.01970 0.00228
O36 0.00087 0.00149 -0.00040
Mg1 0.00089 -0.00158 0.00283
Mg2 0.01200 -0.00079 0.00419
Mg3 0.00091 0.00095 -0.00113
Mg4 0.00111 0.00118 -0.00097
Mg5 -0.01116 0.01215 0.00932
Mg6 0.00035 -0.00139 0.00311
Mg7 0.01054 -0.00089 0.00370
Mg8 -0.00170 0.00015 -0.00220
Mg9 -0.00159 -0.00015 -0.00221
Ga1 -0.01766 0.01965 0.01349
Ga2 -0.00964 -0.01406 0.00003
Ga3 0.12327 0.18422 0.00213
Ga4 -0.01988 -0.02048 -0.01762
Ga5 -0.01819 -0.01958 -0.01898
Ga6 -0.00635 -0.01597 -0.00013

Ga3 moved by 0.00560 0.00323 0.01354; energy -62475.901289
B1 0.00464 -0.00744 -0.00839
B2 -0.04067 0.01578 -0.01054
B3 0.00181 0.00218 0.00317
B4 0.00204 0.00267 0.00314
B5 -0.03979 0.01601 -0.01035
B6 0.00445 -0.00660 -0.00692
B7 0.00113 0.00085 0.00399
B8 -0.00412 -0.00267 0.01631
B9 0.05132 0.01620 0.00073
B10 0.05056 0.01487 0.00049
B11 -0.00426 -0.00287 0.01625
B12 0.00119 0.00008 0.00372
O1 0.01361 0.00170 0.01069
O2 0.00472 -0.00001 -0.00743
O3 -0.00077 0.00331 0.00806
O4 0.00179 0.00453 -0.00859
O5 0.00547 -0.01073 0.00534
O6 -0.00072 0.00027 -0.00460
O7 0.00239 0.00461 0.01814
O8 0.00031 0.00085 -0.00440
O9 0.01504 0.01863 0.02804
O10 0.00040 -0.00096 -0.00569
O11 -0.00114 -0.00170 0.00461
O12 -0.00182 0.00046 -0.00646
O13 -0.00134 -0.00163 0.00356
O14 -0.00177 0.00031 -0.00663
O15 0.01461 0.01165 0.02420
O16 -0.00002 -0.00011 -0.00546
O17 -0.00405 -0.00001 0.02607
O18 0.00025 0.00079 -0.00456
O19 0.00544 -0.01173 0.00600
O20 -0.00098 -0.00054 -0.00426
O21 -0.00031 0.00351 0.00718
O22 0.00188 0.00443 -0.00855
O23 0.01212 0.00064 0.00926
O24 0.00450 -0.00036 -0.00826
O25 0.04357 -0.02114 0.04864
O26 -0.00204 -0.00126 -0.00553
O27 -0.01874 0.00402 0.00377
O28 0.00021 -0.00414 -0.00698
O29 -0.01362 -0.01322 0.00556
O30 -0.00202 -0.00086 -0.01203
O31 -0.01343 -0.01395 0.00591
O32 -0.00218 -0.00107 -0.01216
O33 -0.02014 0.00485 0.00539
O34 0.00005 -0.00392 -0.00687
O35 0.02741 -0.01635 0.04173
O36 -0.00216 -0.00123 -0.00545
Mg1 -0.00031 -0.00231 0.00862
Mg2 -0.00011 -0.01598 0.01032
Mg3 -0.00283 0.00110 0.00963
Mg4 -0.00271 0.00084 0.00954
Mg5 -0.00555 -0.00036 0.00340
Mg6 -0.00072 -0.00225 0.00847
Mg7 -0.00084 -0.01557 0.00953
Mg8 0.00335 0.00158 0.01138
Mg9 0.00347 0.00111 0.01126
Ga1 -0.00623 0.00100 0.00521
Ga2 0.00682 0.00304 -0.02640
Ga3 -0.13180 -0.02657 -0.22485
Ga4 0.01819 0.02129 0.02015
Ga5 0.01794 0.02095 0.01988
Ga6 0.00656 0.00346 -0.02604

Ga3 moved by -0.00560 -0.00323 -0.01354; energy -62475.901294
B1 -0.00488 0.00710 0.00869
B2 0.04035 -0.01577 0.01106
B3 -0.00163 -0.00202 -0.00336
B4 -0.00230 -0.00280 -0.00345
B5 0.03979 -0.01600 0.01065
B6 -0.00431 0.00676 0.00764
B7 -0.00087 -0.00074 -0.00407
B8 0.00399 0.00243 -0.01627
B9 -0.05175 -0.01599 -0.00056
B10 -0.05029 -0.01546 0.00031
B11 0.00448 0.00283 -0.01641
B12 -0.00080 0.00026 -0.00399
O1 -0.01357 -0.00158 -0.01080
O2 -0.00468 0.00014 0.00722
O3 0.00056 -0.00326 -0.00790
O4 -0.00175 -0.00440 0.00867
O5 -0.00528 0.01089 -0.00552
O6 0.00065 -0.00032 0.00468
O7 -0.00219 -0.00450 -0.01834
O8 -0.00037 -0.00095 0.00460
O9 -0.01505 -0.01593 -0.02652
O10 -0.00045 0.00089 0.00562
O11 0.00133 0.00208 -0.00436
O12 0.00186 -0.00037 0.00666
O13 0.00118 0.00156 -0.00370
O14 0.00188 -0.00057 0.00658
O15 -0.01411 -0.01415 -0.02636
O16 -0.00025 0.00020 0.00557
O17 0.00438 0.00073 -0.02681
O18 -0.00031 -0.00077 0.00459
O19 -0.00550 0.01175 -0.00584
O20 0.00106 0.00048 0.00432
O21 0.00066 -0.00379 -0.00749
O22 -0.00180 -0.00458 0.00840
O23 -0.01221 -0.00089 -0.00938
O24 -0.00461 0.00048 0.00829
O25 -0.03900 0.01863 -0.04609
O26 0.00196 0.00126 0.00547
O27 0.01863 -0.00394 -0.00388
O28 -0.00016 0.00417 0.00717
O29 0.01330 0.01362 -0.00554
O30 0.00206 0.00108 0.01204
O31 0.01355 0.01407 -0.00609
O32 0.00228 0.00096 0.01196
O33 0.02062 -0.00490 -0.00592
O34 -0.00013 0.00395 0.00680
O35 -0.03190 0.01842 -0.04453
O36 0.00207 0.00106 0.00550
Mg1 0.00030 0.00238 -0.00846
Mg2 0.00012 0.01581 -0.01032
Mg3 0.00254 -0.00119 -0.00960
Mg4 0.00297 -0.00096 -0.00931
Mg5 0.00560 0.00027 -0.00324
Mg6 0.00057 0.00239 -0.00843
Mg7 0.00083 0.01570 -0.00975
Mg8 -0.00325 -0.00122 -0.01130
Mg9 -0.00352 -0.00150 -0.01103
Ga1 0.00609 -0.00099 -0.00511
Ga2 -0.00688 -0.00315 0.02626
Ga3 0.13113 0.02615 0.22502
Ga4 -0.01834 -0.02082 -0.02021
Ga5 -0.01802 -0.02144 -0.01989
Ga6 -0.00660 -0.00354 0.02602

Ga4 moved by 0.01500 0.00000 0.00000; energy -62475.901520
B1 -0.01115 0.00004 -0.00010
B2 0.05837 -0.01194 0.01126
B3 -0.00066 -0.00308 -0.00407
B4 0.00068 -0.04180 -0.00062
B5 0.00195 -0.00119 -0.00002
B6 -0.00709 0.02591 -0.00875
B7 -0.00034 0.00189 -0.00036
B8 -0.00138 0.01799 -0.01058
B9 0.00747 0.00260 0.00014
B10 -0.00667 -0.04953 -0.00204
B11 0.00330 -0.00222 0.00443
B12 0.05212 -0.00907 0.01106
O1 -0.02744 -0.00337 -0.00118
O2 -0.00354 0.00060 -0.00147
O3 0.00474 0.00151 -0.00471
O4 -0.00096 -0.00820 -0.00024
O5 -0.00938 0.01623 -0.00572
O6 -0.00175 0.00086 0.00433
O7 0.00643 -0.00036 -0.00110
O8 -0.02074 -0.00567 -0.00023
O9 0.04866 0.01329 0.01713
O10 0.00000 -0.00163 0.00321
O11 0.00410 -0.00185 0.00630
O12 -0.00876 0.01053 0.00072
O13 0.02644 0.00046 0.00285
O14 0.00439 0.00022 0.00235
O15 -0.00050 -0.00057 0.00036
O16 -0.01200 0.01359 -0.00530
O17 -0.00033 -0.01142 -0.00023
O18 -0.00001 -0.00137 0.00049
O19 -0.00263 0.00066 -0.00006
O20 0.00821 0.01039 -0.00078
O21 -0.00409 -0.00996 0.00576
O22 -0.00231 -0.00160 -0.00622
O23 -0.00045 0.00148 -0.00044
O24 -0.00459 -0.00537 0.00625
O25 0.01542 0.00727 -0.00032
O26 0.00111 -0.00044 0.00159
O27 -0.00514 0.00248 0.00432
O28 0.01851 0.01259 0.00338
O29 0.04850 -0.01157 -0.02076
O30 0.00091 0.00307 -0.00498
O31 -0.00122 -0.00127 0.00156
O32 0.02372 -0.00048 0.00472
O33 -0.00636 0.01553 0.00094
O34 -0.00034 0.00244 0.00098
O35 -0.00704 -0.00352 -0.00616
O36 0.01297 0.00256 -0.00517
Mg1 0.00463 0.00337 -0.00005
Mg2 0.01029 0.00063 0.00010
Mg3 0.01571 0.00210 -0.01105
Mg4 0.00471 -0.00304 0.00007
Mg5 0.01118 -0.00007 0.00014
Mg6 -0.00482 0.01432 0.00695
Mg7 -0.00013 0.00037 0.00305
Mg8 -0.02054 -0.00014 0.00000
Mg9 -0.00509 -0.00973 0.00420
Ga1 0.00046 -0.00013 -0.00332
Ga2 -0.00909 -0.01518 0.00365
Ga3 -0.00800 0.02739 0.01676
Ga4 -0.22696 -0.00141 -0.00235
Ga5 -0.00069 -0.00036 -0.00098
Ga6 0.02725 0.00515 -0.01980

Ga4 moved by -0.01500 0.00000 0.00000; energy -62475.901517
B1 0.01098 -0.00011 0.00049
B2 -0.05922 0.01164 -0.01119
B3 0.00085 0.00324 0.00386
B4 -0.00094 0.04170 0.00037
B5 -0.00200 0.00123 0.00023
B6 0.00661 -0.02594 0.00944
B7 0.00066 -0.00177 0.00024
B8 0.00171 -0.01819 0.01053
B9 -0.00755 -0.00267 0.00010
B10 0.00666 0.04913 0.00268
B11 -0.00319 0.00215 -0.00442
B12 -0.05138 0.00954 -0.01083
O1 0.02740 0.00355 0.00112
O2 0.00364 -0.00047 0.00124
O3 -0.00495 -0.00155 0.00488
O4 0.00091 0.00816 0.00033
O5 0.00965 -0.01620 0.00569
O6 0.00166 -0.00092 -0.00420
O7 -0.00621 0.00051 0.00090
O8 0.02073 0.00554 0.00033
O9 -0.05319 -0.01596 -0.02129
O10 -0.00009 0.00158 -0.00323
O11 -0.00393 0.00214 -0.00607
O12 0.00880 -0.01043 -0.00057
O13 -0.02659 -0.00108 -0.00260
O14 -0.00430 -0.00047 -0.00240
O15 0.00066 0.00077 -0.00047
O16 0.01170 -0.01345 0.00531
O17 0.00053 0.01201 -0.00008
O18 -0.00007 0.00139 -0.00045
O19 0.00258 -0.00065 0.00025
O20 -0.00814 -0.01043 0.00085
O21 0.00445 0.00960 -0.00596
O22 0.00241 0.00148 0.00604
O23 0.00037 -0.00175 0.00035
O24 0.00433 0.00559 -0.00627
O25 -0.01568 -0.00763 -0.00008
O26 -0.00120 0.00040 -0.00161
O27 0.00504 -0.00237 -0.00447
O28 -0.01941 -0.01172 -0.00196
O29 -0.04570 0.00939 0.01781
O30 -0.00085 -0.00285 0.00492
O31 0.00122 0.00137 -0.00172
O32 -0.02369 0.00054 -0.00496
O33 0.00681 -0.01565 -0.00138
O34 0.00026 -0.00241 -0.00103
O35 0.00691 0.00359 0.00636
O36 -0.01110 -0.00210 0.00705
Mg1 -0.00467 -0.00326 0.00021
Mg2 -0.01032 -0.00060 -0.00001
Mg3 -0.01604 -0.00220 0.01124
Mg4 -0.00442 0.00291 0.00019
Mg5 -0.01115 -0.00005 0.00009
Mg6 0.00469 -0.01416 -0.00689
Mg7 0.00017 -0.00034 -0.00329
Mg8 0.02063 0.00039 -0.00012
Mg9 0.00490 0.00937 -0.00397
Ga1 -0.00052 0.00005 0.00327
Ga2 0.00930 0.01516 -0.00386
Ga3 0.00809 -0.02755 -0.01726
Ga4 0.22787 0.00597 0.00560
Ga5 0.00062 0.00022 0.00109
Ga6 -0.02726 -0.00540 0.01954

Ga4 moved by 0.00750 0.01299 0.00000; energy -62475.901470
B1 -0.00422 -0.00970 -0.00017
B2 0.03964 -0.03037 0.00259
B3 -0.00207 0.00073 0.00028
B4 -0.01676 0.00727 0.01042
B5 0.00226 0.00130 0.00012
B6 0.03973 0.04612 -0.01125
B7 0.00270 0.00221 -0.00457
B8 0.03361 0.03923 -0.01022
B9 0.00181 0.00715 0.00010
B10 -0.02514 0.00688 0.00927
B11 0.00200 -0.00330 0.00403
B12 0.03694 -0.01947 0.00045
O1 -0.01678 0.00205 -0.00109
O2 -0.00225 0.00116 -0.00104
O3 0.00344 0.00630 0.00213
O4 -0.00549 -0.02079 0.00017
O5 0.00103 0.01726 0.00015
O6 0.00092 0.00084 -0.00155
O7 0.00332 0.00270 -0.00604
O8 -0.01320 -0.00230 -0.00061
O9 0.03499 0.03663 0.02033
O10 -0.00218 0.00211 0.00495
O11 0.00086 0.00384 0.00478
O12 0.00657 -0.00469 0.00045
O13 0.01283 0.05693 -0.02277
O14 0.00210 -0.00085 -0.00312
O15 -0.00189 -0.00172 -0.00010
O16 -0.00513 0.01258 0.00099
O17 -0.01057 -0.02533 0.00101
O18 -0.00190 -0.00248 0.00122
O19 -0.00188 0.00050 0.00078
O20 0.00268 -0.00651 -0.00629
O21 -0.01898 -0.00044 0.00572
O22 -0.00217 -0.00081 -0.00491
O23 0.00010 -0.00115 -0.00057
O24 -0.01766 -0.00337 0.00510
O25 0.00591 -0.00873 -0.00606
O26 0.00125 -0.00250 0.00624
O27 0.00023 -0.00145 -0.00173
O28 0.01251 0.02030 -0.00491
O29 0.01295 0.02390 -0.00295
O30 0.00215 0.00389 -0.00181
O31 -0.00081 -0.00640 0.00590
O32 0.00337 0.00845 0.00924
O33 0.01023 -0.00650 -0.00014
O34 0.00119 -0.00084 -0.00040
O35 -0.00509 -0.00403 -0.00410
O36 0.00099 0.02317 -0.00092
Mg1 -0.00037 0.00563 0.00000
Mg2 0.00477 0.00918 0.00010
Mg3 0.00568 -0.00906 -0.00410
Mg4 0.00503 0.00242 0.00019
Mg5 0.00544 0.00978 0.00009
Mg6 0.00584 0.01462 0.01102
Mg7 0.00021 0.00010 0.00228
Mg8 -0.00997 -0.01773 0.00011
Mg9 -0.01473 0.00292 -0.00681
Ga1 0.00025 -0.00068 0.00117
Ga2 -0.02778 0.00592 -0.01718
Ga3 0.00927 0.02659 0.01976
Ga4 -0.11521 -0.20374 0.00233
Ga5 -0.00072 0.00003 -0.00431
Ga6 0.00820 -0.01579 -0.00380

Ga4 moved by -0.00750 -0.01299 0.00000; energy -62475.901475
B1 0.00405 0.00960 0.00056
B2 -0.03998 0.03039 -0.00211
B3 0.00227 -0.00059 -0.00049
B4 0.01630 -0.00774 -0.01065
B5 -0.00229 -0.00130 0.00009
B6 -0.03967 -0.04558 0.01149
B7 -0.00241 -0.00209 0.00448
B8 -0.03374 -0.03982 0.01056
B9 -0.00189 -0.00719 0.00014
B10 0.02546 -0.00683 -0.00861
B11 -0.00187 0.00323 -0.00404
B12 -0.03656 0.01977 -0.00065
O1 0.01677 -0.00190 0.00100
O2 0.00235 -0.00103 0.00083
O3 -0.00361 -0.00632 -0.00195
O4 0.00546 0.02084 -0.00014
O5 -0.00085 -0.01712 -0.00035
O6 -0.00101 -0.00089 0.00170
O7 -0.00314 -0.00258 0.00582
O8 0.01318 0.00221 0.00074
O9 -0.03877 -0.03824 -0.02383
O10 0.00212 -0.00219 -0.00500
O11 -0.00071 -0.00349 -0.00454
O12 -0.00658 0.00489 -0.00027
O13 -0.01264 -0.05139 0.01881
O14 -0.00199 0.00061 0.00310
O15 0.00203 0.00194 0.00002
O16 0.00489 -0.01250 -0.00084
O17 0.01076 0.02587 -0.00124
O18 0.00182 0.00251 -0.00119
O19 0.00181 -0.00047 -0.00062
O20 -0.00247 0.00649 0.00625
O21 0.01912 0.00025 -0.00591
O22 0.00227 0.00070 0.00475
O23 -0.00019 0.00090 0.00049
O24 0.01758 0.00350 -0.00514
O25 -0.00638 0.00840 0.00582
O26 -0.00134 0.00248 -0.00630
O27 -0.00033 0.00154 0.00156
O28 -0.01229 -0.02028 0.00494
O29 -0.01362 -0.02315 0.00326
O30 -0.00212 -0.00370 0.00176
O31 0.00083 0.00647 -0.00605
O32 -0.00371 -0.01042 -0.00766
O33 -0.00975 0.00631 -0.00033
O34 -0.00127 0.00087 0.00035
O35 0.00496 0.00407 0.00430
O36 0.00016 -0.02295 0.00226
Mg1 0.00036 -0.00558 0.00016
Mg2 -0.00470 -0.00930 -0.00001
Mg3 -0.00594 0.00904 0.00414
Mg4 -0.00479 -0.00251 0.00007
Mg5 -0.00550 -0.00977 0.00014
Mg6 -0.00593 -0.01448 -0.01081
Mg7 -0.00018 -0.00008 -0.00252
Mg8 0.01007 0.01811 -0.00023
Mg9 0.01469 -0.00327 0.00705
Ga1 -0.00031 0.00062 -0.00121
Ga2 0.02771 -0.00598 0.01697
Ga3 -0.00931 -0.02670 -0.02048
Ga4 0.11853 0.20058 0.00133
Ga5 0.00067 -0.00017 0.00440
Ga6 -0.00835 0.01541 0.00379

Ga4 moved by 0.00560 0.00323 0.01354; energy -62475.901382
B1 -0.00531 -0.00141 0.01762
B2 0.04885 -0.02435 0.00004
B3 -0.00443 0.00313 0.00545
B4 -0.00702 0.02648 -0.00495
B5 0.00102 -0.00063 0.00304
B6 -0.01622 0.00298 -0.00839
B7 -0.00008 -0.00219 0.00525
B8 -0.02089 -0.00571 -0.01294
B9 0.00307 0.00265 0.00298
B10 -0.00829 0.01792 -0.00103
B11 0.00522 -0.00206 0.00845
B12 0.05471 -0.02184 -0.00441
O1 -0.01869 -0.00032 0.00164
O2 -0.00271 0.00025 -0.00647
O3 -0.00069 0.00253 -0.00983
O4 0.00287 0.00322 0.00303
O5 -0.00907 0.01562 0.00497
O6 0.00201 0.00015 -0.00802
O7 0.00458 -0.00350 -0.01135
O8 -0.01963 -0.00338 0.00280
O9 0.03997 0.02657 0.03982
O10 0.00233 0.00162 -0.00756
O11 0.00394 0.00423 -0.00658
O12 0.00629 -0.00763 0.00302
O13 0.01226 -0.01391 0.02830
O14 0.00344 -0.00402 -0.00923
O15 -0.00142 -0.00131 -0.00489
O16 -0.01189 0.01512 0.00307
O17 0.00126 -0.00195 0.00230
O18 -0.00076 -0.00072 -0.00455
O19 -0.00026 0.00092 -0.00405
O20 -0.00078 -0.00948 0.00273
O21 0.00436 -0.00013 0.00911
O22 -0.00335 -0.00098 -0.01103
O23 -0.00055 0.00132 -0.00520
O24 0.00541 -0.00001 0.00744
O25 0.00235 -0.01037 0.00418
O26 -0.00018 0.00123 -0.00705
O27 -0.00097 -0.00189 -0.00609
O28 0.00420 -0.00057 0.02077
O29 -0.00646 0.01276 0.02504
O30 -0.00204 0.00365 -0.01117
O31 0.00112 -0.00055 -0.00481
O32 0.01639 0.00418 0.02367
O33 0.00519 -0.00481 0.00195
O34 0.00134 -0.00058 -0.00568
O35 -0.00567 -0.00219 -0.00850
O36 0.00014 0.01476 0.02244
Mg1 0.00128 0.00240 0.00669
Mg2 0.00373 0.00243 -0.01768
Mg3 -0.00589 -0.00462 0.00536
Mg4 0.00238 -0.00006 0.00604
Mg5 0.00411 0.00237 -0.01764
Mg6 0.00326 0.01834 0.01358
Mg7 0.00243 0.00090 0.01230
Mg8 -0.00764 -0.00459 0.04550
Mg9 0.00303 -0.01018 0.00871
Ga1 -0.00277 0.00246 0.01669
Ga2 0.00315 -0.01422 0.01122
Ga3 0.00402 0.02951 0.02371
Ga4 -0.08789 -0.04779 -0.22451
Ga5 -0.00135 -0.00401 0.01594
Ga6 -0.00678 -0.00773 0.00873

Ga4 moved by -0.00560 -0.00323 -0.01354; energy -62475.901389
B1 0.00524 0.00138 -0.01754
B2 -0.04953 0.02425 0.00046
B3 0.00459 -0.00296 -0.00565
B4 0.00667 -0.02675 0.00461
B5 -0.00108 0.00063 -0.00280
B6 0.01605 -0.00334 0.00915
B7 0.00038 0.00230 -0.00538
B8 0.02099 0.00572 0.01277
B9 -0.00316 -0.00271 -0.00272
B10 0.00838 -0.01806 0.00185
B11 -0.00506 0.00198 -0.00844
B12 -0.05387 0.02213 0.00426
O1 0.01873 0.00047 -0.00172
O2 0.00279 -0.00009 0.00627
O3 0.00054 -0.00262 0.01005
O4 -0.00288 -0.00325 -0.00293
O5 0.00933 -0.01557 -0.00517
O6 -0.00210 -0.00020 0.00817
O7 -0.00442 0.00370 0.01120
O8 0.01949 0.00326 -0.00266
O9 -0.04592 -0.02965 -0.04384
O10 -0.00238 -0.00167 0.00753
O11 -0.00387 -0.00396 0.00679
O12 -0.00625 0.00774 -0.00284
O13 -0.01230 0.01403 -0.02819
O14 -0.00330 0.00373 0.00916
O15 0.00157 0.00154 0.00476
O16 0.01153 -0.01492 -0.00295
O17 -0.00111 0.00257 -0.00260
O18 0.00069 0.00073 0.00461
O19 0.00022 -0.00090 0.00418
O20 0.00093 0.00942 -0.00266
O21 -0.00396 -0.00004 -0.00941
O22 0.00345 0.00086 0.01087
O23 0.00048 -0.00157 0.00510
O24 -0.00565 0.00012 -0.00738
O25 -0.00272 0.01003 -0.00459
O26 0.00009 -0.00126 0.00704
O27 0.00086 0.00199 0.00591
O28 -0.00490 0.00126 -0.01972
O29 0.00671 -0.01248 -0.02505
O30 0.00206 -0.00341 0.01106
O31 -0.00111 0.00063 0.00463
O32 -0.01637 -0.00491 -0.02316
O33 -0.00472 0.00468 -0.00242
O34 -0.00141 0.00059 0.00564
O35 0.00556 0.00227 0.00867
O36 0.00352 -0.01349 -0.01868
Mg1 -0.00131 -0.00230 -0.00657
Mg2 -0.00376 -0.00248 0.01771
Mg3 0.00564 0.00449 -0.00539
Mg4 -0.00208 -0.00004 -0.00583
Mg5 -0.00408 -0.00242 0.01786
Mg6 -0.00329 -0.01799 -0.01341
Mg7 -0.00243 -0.00087 -0.01254
Mg8 0.00756 0.00479 -0.04465
Mg9 -0.00316 0.00972 -0.00850
Ga1 0.00276 -0.00258 -0.01675
Ga2 -0.00310 0.01434 -0.01128
Ga3 -0.00413 -0.02990 -0.02425
Ga4 0.09075 0.04961 0.22165
Ga5 0.00130 0.00387 -0.01581
Ga6 0.00663 0.00754 -0.00857

Ga5 moved by 0.01500 0.00000 0.00000; energy -62475.901426
B1 -0.00709 0.02618 -0.00872
B2 0.00222 -0.00087 0.00019
B3 0.00134 -0.04211 -0.00044
B4 -0.00141 -0.00341 -0.00409
B5 0.06151 -0.01101 0.01172
B6 -0.01065 -0.00057 0.00037
B7 0.05272 -0.01031 0.01018
B8 0.00307 -0.00229 0.00436
B9 -0.00641 -0.05077 -0.00226
B10 0.00804 0.00171 0.00039
B11 -0.00039 0.01843 -0.01093
B12 -0.00015 0.00238 -0.00036
O1 -0.00084 0.00176 -0.00097
O2 -0.00596 -0.00518 0.00512
O3 -0.00364 -0.01008 0.00561
O4 -0.00233 -0.00164 -0.00618
O5 -0.00265 0.00034 -0.00006
O6 0.00742 0.01065 -0.00198
O7 -0.00037 -0.01082 -0.00049
O8 -0.00010 -0.00151 0.00034
O9 -0.00056 -0.00089 0.00034
O10 -0.01293 0.01452 -0.00282
O11 0.02633 0.00048 0.00303
O12 0.00454 0.00038 0.00258
O13 0.00389 -0.00170 0.00591
O14 -0.00883 0.01044 0.00071
O15 0.05775 0.01913 0.02472
O16 0.00010 -0.00213 0.00310
O17 0.00698 0.00020 -0.00180
O18 -0.02109 -0.00564 -0.00020
O19 -0.01042 0.01631 -0.00543
O20 -0.00167 0.00129 0.00443
O21 0.00460 0.00133 -0.00472
O22 -0.00102 -0.00815 -0.00032
O23 -0.02602 -0.00459 -0.00024
O24 -0.00320 0.00076 -0.00097
O25 -0.00729 -0.00358 -0.00658
O26 0.01076 0.00321 -0.00580
O27 -0.00739 0.01430 0.00022
O28 -0.00014 0.00248 0.00108
O29 -0.00130 -0.00078 0.00151
O30 0.02335 -0.00041 0.00476
O31 0.04800 -0.01052 -0.02011
O32 0.00094 0.00313 -0.00504
O33 -0.00625 0.00270 0.00429
O34 0.02148 0.01079 -0.00113
O35 0.01575 0.00843 -0.00008
O36 0.00114 -0.00051 0.00168
Mg1 -0.00472 0.01390 0.00702
Mg2 -0.00010 0.00039 0.00302
Mg3 0.00387 -0.00266 -0.00010
Mg4 0.01540 0.00216 -0.01075
Mg5 0.00025 -0.00022 -0.00216
Mg6 0.00470 0.00338 -0.00004
Mg7 0.01055 0.00050 -0.00013
Mg8 -0.00468 -0.00928 0.00387
Mg9 -0.02020 -0.00038 0.00014
Ga1 0.01607 -0.00024 0.00007
Ga2 0.02581 0.00554 -0.01992
Ga3 -0.00887 0.02610 0.01715
Ga4 -0.00073 -0.00036 -0.00117
Ga5 -0.23986 -0.00610 -0.00601
Ga6 -0.00925 -0.01461 0.00401

Ga5 moved by -0.01500 0.00000 0.00000; energy -62475.901432
B1 0.00744 -0.02638 0.00906
B2 -0.00249 0.00086 0.00040
B3 -0.00116 0.04226 0.00019
B4 0.00115 0.00329 0.00379
B5 -0.06095 0.01137 -0.01096
B6 0.01069 0.00041 0.00027
B7 -0.05283 0.01029 -0.01077
B8 -0.00311 0.00209 -0.00450
B9 0.00632 0.05078 0.00260
B10 -0.00808 -0.00203 0.00034
B11 0.00014 -0.01851 0.01085
B12 0.00049 -0.00207 0.00013
O1 0.00086 -0.00162 0.00082
O2 0.00614 0.00523 -0.00526
O3 0.00340 0.01024 -0.00556
O4 0.00235 0.00172 0.00629
O5 0.00285 -0.00018 -0.00014
O6 -0.00750 -0.01074 0.00206
O7 0.00050 0.01089 0.00028
O8 0.00007 0.00141 -0.00016
O9 0.00082 0.00064 -0.00080
O10 0.01293 -0.01465 0.00285
O11 -0.02616 0.00045 -0.00317
O12 -0.00448 -0.00030 -0.00239
O13 -0.00403 0.00172 -0.00604
O14 0.00895 -0.01072 -0.00071
O15 -0.05258 -0.01627 -0.02096
O16 -0.00033 0.00221 -0.00302
O17 -0.00687 0.00033 0.00149
O18 0.02098 0.00569 0.00032
O19 0.01029 -0.01618 0.00544
O20 0.00177 -0.00135 -0.00441
O21 -0.00426 -0.00150 0.00440
O22 0.00118 0.00816 0.00016
O23 0.02600 0.00427 0.00007
O24 0.00304 -0.00064 0.00105
O25 0.00702 0.00321 0.00624
O26 -0.01290 -0.00383 0.00385
O27 0.00728 -0.01416 -0.00040
O28 0.00017 -0.00245 -0.00093
O29 0.00110 0.00119 -0.00150
O30 -0.02323 0.00045 -0.00468
O31 -0.05122 0.01336 0.02304
O32 -0.00086 -0.00322 0.00491
O33 0.00670 -0.00278 -0.00474
O34 -0.02060 -0.01172 -0.00027
O35 -0.01589 -0.00836 0.00033
O36 -0.00122 0.00037 -0.00167
Mg1 0.00470 -0.01387 -0.00690
Mg2 0.00007 -0.00046 -0.00299
Mg3 -0.00418 0.00256 0.00009
Mg4 -0.01511 -0.00228 0.01081
Mg5 -0.00023 0.00019 0.00242
Mg6 -0.00482 -0.00328 0.00007
Mg7 -0.01052 -0.00056 -0.00017
Mg8 0.00492 0.00960 -0.00380
Mg9 0.02016 0.00009 0.00028
Ga1 -0.01616 0.00028 -0.00006
Ga2 -0.02590 -0.00550 0.01998
Ga3 0.00895 -0.02619 -0.01758
Ga4 0.00057 0.00049 0.00102
Ga5 0.23879 0.00122 0.00255
Ga6 0.00894 0.01443 -0.00398

Ga5 moved by 0.00750 0.01299 0.00000; energy -62475.901425
B1 0.04005 0.04629 -0.01075
B2 0.00203 0.00147 0.00016
B3 -0.01593 0.00944 0.01062
B4 -0.00195 0.00088 0.00017
B5 0.04181 -0.03078 0.00258
B6 -0.00418 -0.01085 0.00004
B7 0.03682 -0.01943 -0.00038
B8 0.00166 -0.00319 0.00416
B9 -0.02639 0.00664 0.00885
B10 0.00211 0.00702 0.00039
B11 0.03561 0.04033 -0.01088
B12 0.00271 0.00312 -0.00453
O1 0.00030 -0.00084 -0.00108
O2 -0.01894 -0.00394 0.00297
O3 -0.01906 -0.00066 0.00555
O4 -0.00212 -0.00090 -0.00481
O5 -0.00182 0.00036 0.00086
O6 0.00139 -0.00774 -0.00509
O7 -0.00916 -0.02459 -0.00012
O8 -0.00198 -0.00255 0.00115
O9 -0.00164 -0.00228 -0.00035
O10 -0.00547 0.01190 0.00226
O11 0.01205 0.04920 -0.01814
O12 0.00194 -0.00079 -0.00291
O13 0.00093 0.00375 0.00461
O14 0.00670 -0.00521 0.00030
O15 0.04410 0.04092 0.02744
O16 -0.00239 0.00172 0.00554
O17 0.00327 0.00393 -0.00670
O18 -0.01332 -0.00246 -0.00047
O19 0.00012 0.01823 0.00028
O20 0.00084 0.00022 -0.00137
O21 0.00335 0.00621 0.00207
O22 -0.00560 -0.02128 0.00020
O23 -0.01630 0.00043 -0.00044
O24 -0.00197 0.00132 -0.00070
O25 -0.00533 -0.00413 -0.00467
O26 -0.00031 0.02356 -0.00124
O27 0.00921 -0.00604 0.00011
O28 0.00115 -0.00094 -0.00014
O29 -0.00106 -0.00641 0.00616
O30 0.00302 0.01166 0.00501
O31 0.01361 0.02277 -0.00360
O32 0.00230 0.00383 -0.00194
O33 0.00045 -0.00172 -0.00207
O34 0.01174 0.02009 -0.00433
O35 0.00684 -0.00809 -0.00562
O36 0.00136 -0.00242 0.00603
Mg1 0.00572 0.01429 0.01066
Mg2 0.00026 -0.00004 0.00234
Mg3 0.00416 0.00210 -0.00004
Mg4 0.00567 -0.00890 -0.00357
Mg5 0.00004 -0.00049 0.00093
Mg6 -0.00055 0.00570 -0.00014
Mg7 0.00478 0.00935 -0.00009
Mg8 -0.01436 0.00305 -0.00707
Mg9 -0.00983 -0.01778 0.00039
Ga1 0.00848 0.01390 0.00005
Ga2 0.00747 -0.01495 -0.00361
Ga3 0.00805 0.02533 0.02085
Ga4 -0.00067 0.00010 -0.00435
Ga5 -0.12482 -0.20473 -0.00524
Ga6 -0.02688 0.00500 -0.01635

Ga5 moved by -0.00750 -0.01299 0.00000; energy -62475.901425
B1 -0.04024 -0.04707 0.01156
B2 -0.00233 -0.00144 0.00043
B3 0.01632 -0.00893 -0.01089
B4 0.00169 -0.00097 -0.00046
B5 -0.04180 0.03080 -0.00226
B6 0.00422 0.01072 0.00061
B7 -0.03655 0.01957 0.00022
B8 -0.00171 0.00297 -0.00428
B9 0.02596 -0.00709 -0.00854
B10 -0.00213 -0.00738 0.00035
B11 -0.03539 -0.04000 0.01040
B12 -0.00235 -0.00280 0.00428
O1 -0.00026 0.00095 0.00094
O2 0.01894 0.00407 -0.00310
O3 0.01903 0.00065 -0.00551
O4 0.00213 0.00097 0.00490
O5 0.00203 -0.00022 -0.00104
O6 -0.00159 0.00765 0.00526
O7 0.00928 0.02473 -0.00015
O8 0.00193 0.00245 -0.00095
O9 0.00191 0.00201 -0.00014
O10 0.00539 -0.01194 -0.00235
O11 -0.01215 -0.05424 0.02210
O12 -0.00189 0.00085 0.00308
O13 -0.00104 -0.00378 -0.00475
O14 -0.00653 0.00484 -0.00033
O15 -0.03954 -0.03922 -0.02426
O16 0.00213 -0.00161 -0.00542
O17 -0.00315 -0.00338 0.00640
O18 0.01322 0.00247 0.00056
O19 -0.00016 -0.01820 -0.00010
O20 -0.00074 -0.00028 0.00136
O21 -0.00305 -0.00640 -0.00239
O22 0.00575 0.02119 -0.00029
O23 0.01626 -0.00070 0.00030
O24 0.00181 -0.00119 0.00076
O25 0.00506 0.00379 0.00432
O26 -0.00101 -0.02392 -0.00010
O27 -0.00936 0.00626 -0.00025
O28 -0.00111 0.00096 0.00029
O29 0.00084 0.00686 -0.00617
O30 -0.00249 -0.00942 -0.00690
O31 -0.01311 -0.02301 0.00311
O32 -0.00219 -0.00391 0.00181
O33 -0.00001 0.00166 0.00163
O34 -0.01201 -0.02005 0.00444
O35 -0.00677 0.00813 0.00572
O36 -0.00144 0.00227 -0.00599
Mg1 -0.00579 -0.01423 -0.01068
Mg2 -0.00029 -0.00002 -0.00231
Mg3 -0.00443 -0.00223 0.00003
Mg4 -0.00544 0.00870 0.00379
Mg5 -0.00002 0.00044 -0.00067
Mg6 0.00041 -0.00554 0.00017
Mg7 -0.00485 -0.00926 -0.00022
Mg8 0.01445 -0.00274 0.00713
Mg9 0.00978 0.01736 0.00004
Ga1 -0.00843 -0.01405 -0.00005
Ga2 -0.00743 0.01512 0.00343
Ga3 -0.00784 -0.02545 -0.02106
Ga4 0.00049 0.00003 0.00422
Ga5 0.12078 0.20736 0.00152
Ga6 0.02685 -0.00515 0.01638

Ga5 moved by 0.00560 0.00323 0.01354; energy -62475.901342
B1 -0.01680 0.00212 -0.00874
B2 0.00156 -0.00017 0.00302
B3 -0.00559 0.02788 -0.00547
B4 -0.00364 0.00370 0.00511
B5 0.05212 -0.02386 -0.00066
B6 -0.00532 -0.00371 0.01802
B7 0.05424 -0.02347 -0.00591
B8 0.00448 -0.00173 0.00832
B9 -0.00947 0.01852 -0.00219
B10 0.00276 0.00290 0.00265
B11 -0.02133 -0.00492 -0.01369
B12 -0.00001 -0.00341 0.00509
O1 -0.00102 0.00099 -0.00445
O2 0.00524 -0.00033 0.00903
O3 0.00440 -0.00005 0.00896
O4 -0.00327 -0.00121 -0.01089
O5 -0.00026 0.00051 -0.00375
O6 -0.00191 -0.01014 0.00502
O7 0.00053 -0.00065 0.00406
O8 -0.00042 -0.00042 -0.00418
O9 -0.00157 -0.00174 -0.00472
O10 -0.01211 0.01565 0.00671
O11 0.01244 -0.01349 0.02785
O12 0.00302 -0.00393 -0.00876
O13 0.00416 0.00444 -0.00666
O14 0.00597 -0.00795 0.00308
O15 0.05092 0.03286 0.04686
O16 0.00180 0.00306 -0.00674
O17 0.00353 -0.00192 -0.01139
O18 -0.01968 -0.00307 0.00302
O19 -0.00990 0.01601 0.00536
O20 0.00160 -0.00118 -0.00708
O21 -0.00095 0.00297 -0.00972
O22 0.00316 0.00306 0.00286
O23 -0.01868 -0.00271 0.00420
O24 -0.00169 0.00065 -0.00495
O25 -0.00570 -0.00248 -0.00848
O26 -0.00394 0.01475 0.01989
O27 0.00581 -0.00413 0.00431
O28 0.00119 -0.00098 -0.00516
O29 0.00096 -0.00041 -0.00447
O30 0.01671 0.00393 0.02418
O31 -0.00717 0.01235 0.02440
O32 -0.00179 0.00371 -0.01113
O33 0.00017 -0.00182 -0.00524
O34 0.00306 -0.00074 0.02212
O35 0.00290 -0.00992 0.00489
O36 -0.00045 0.00134 -0.00681
Mg1 0.00291 0.01816 0.01308
Mg2 0.00256 0.00081 0.01237
Mg3 0.00171 -0.00021 0.00462
Mg4 -0.00569 -0.00502 0.00517
Mg5 -0.00190 0.00154 0.01079
Mg6 0.00100 0.00255 0.00622
Mg7 0.00383 0.00247 -0.01710
Mg8 0.00372 -0.00953 0.00822
Mg9 -0.00719 -0.00452 0.04381
Ga1 0.00612 0.00333 -0.02689
Ga2 -0.00767 -0.00710 0.00780
Ga3 0.00456 0.02991 0.02324
Ga4 -0.00133 -0.00404 0.01579
Ga5 -0.09578 -0.05453 -0.22536
Ga6 0.00314 -0.01466 0.01038

Ga5 moved by -0.00560 -0.00323 -0.01354; energy -62475.901338
B1 0.01684 -0.00198 0.00901
B2 -0.00183 0.00020 -0.00246
B3 0.00586 -0.02757 0.00532
B4 0.00342 -0.00383 -0.00540
B5 -0.05177 0.02400 0.00094
B6 0.00525 0.00349 -0.01705
B7 -0.05442 0.02363 0.00572
B8 -0.00457 0.00153 -0.00846
B9 0.00927 -0.01878 0.00234
B10 -0.00277 -0.00323 -0.00194
B11 0.02129 0.00462 0.01374
B12 0.00037 0.00373 -0.00532
O1 0.00103 -0.00087 0.00433
O2 -0.00506 0.00047 -0.00924
O3 -0.00467 0.00002 -0.00882
O4 0.00330 0.00128 0.01098
O5 0.00044 -0.00036 0.00360
O6 0.00176 0.01009 -0.00495
O7 -0.00037 0.00071 -0.00428
O8 0.00037 0.00034 0.00434
O9 0.00184 0.00146 0.00429
O10 0.01216 -0.01583 -0.00681
O11 -0.01237 0.01365 -0.02782
O12 -0.00301 0.00405 0.00898
O13 -0.00419 -0.00439 0.00655
O14 -0.00584 0.00766 -0.00311
O15 -0.04424 -0.02960 -0.04333
O16 -0.00206 -0.00299 0.00682
O17 -0.00339 0.00240 0.01102
O18 0.01970 0.00310 -0.00293
O19 0.00978 -0.01589 -0.00518
O20 -0.00151 0.00111 0.00707
O21 0.00123 -0.00309 0.00935
O22 -0.00303 -0.00307 -0.00303
O23 0.01859 0.00243 -0.00435
O24 0.00155 -0.00054 0.00499
O25 0.00540 0.00211 0.00816
O26 0.00005 -0.01613 -0.02365
O27 -0.00593 0.00430 -0.00447
O28 -0.00116 0.00102 0.00530
O29 -0.00117 0.00085 0.00449
O30 -0.01657 -0.00309 -0.02483
O31 0.00677 -0.01217 -0.02461
O32 0.00191 -0.00383 0.01106
O33 0.00028 0.00176 0.00481
O34 -0.00234 0.00006 -0.02307
O35 -0.00292 0.00998 -0.00461
O36 0.00037 -0.00148 0.00680
Mg1 -0.00303 -0.01830 -0.01306
Mg2 -0.00255 -0.00088 -0.01234
Mg3 -0.00203 0.00009 -0.00458
Mg4 0.00591 0.00493 -0.00489
Mg5 0.00189 -0.00155 -0.01052
Mg6 -0.00113 -0.00244 -0.00615
Mg7 -0.00379 -0.00245 0.01686
Mg8 -0.00353 0.00995 -0.00812
Mg9 0.00732 0.00429 -0.04434
Ga1 -0.00621 -0.00339 0.02691
Ga2 0.00769 0.00709 -0.00815
Ga3 -0.00427 -0.02974 -0.02362
Ga4 0.00115 0.00416 -0.01596
Ga5 0.09230 0.05256 0.22809
Ga6 -0.00330 0.01434 -0.01050

Ga6 moved by 0.01500 0.00000 0.00000; energy -62475.901401
B1 0.05209 0.01319 0.00788
B2 0.06453 0.01189 0.01254
B3 -0.00892 0.00104 -0.00020
B4 0.00057 0.00084 0.00016
B5 -0.00272 0.05010 -0.00123
B6 0.00115 -0.02363 -0.00976
B7 0.00769 -0.00174 -0.00031
B8 0.00709 -0.00109 0.00016
B9 -0.00610 -0.02207 -0.00987
B10 -0.00345 0.04518 0.00255
B11 0.00025 0.00068 -0.00029
B12 -0.01031 0.00050 -0.00013
O1 0.04520 -0.02090 0.02769
O2 0.00046 -0.00142 -0.00076
O3 -0.02342 0.00501 0.00269
O4 -0.00140 0.00041 0.00106
O5 -0.01551 -0.01762 -0.00130
O6 0.00262 -0.00247 -0.00335
O7 -0.00933 -0.01414 -0.00290
O8 0.00377 -0.00167 -0.00414
O9 -0.02661 0.00551 -0.00092
O10 -0.00203 0.00119 0.00211
O11 0.01496 0.00223 -0.00178
O12 0.00033 -0.00132 -0.00098
O13 -0.00639 0.00635 0.00369
O14 0.00243 0.00073 0.00441
O15 0.01319 -0.00989 -0.00148
O16 0.00482 0.00038 -0.00052
O17 -0.00099 0.01033 -0.00118
O18 -0.00458 -0.00101 0.00225
O19 0.04217 0.00253 -0.02370
O20 0.00037 0.00070 0.00089
O21 0.02351 -0.00637 -0.00293
O22 -0.00105 -0.00023 -0.00017
O23 -0.00889 -0.01413 0.00040
O24 -0.00450 0.00238 -0.00335
O25 -0.00890 -0.01255 -0.00174
O26 -0.00569 0.00272 -0.00481
O27 0.02506 0.00268 0.00508
O28 -0.00191 0.00000 -0.00039
O29 0.02225 -0.00484 -0.00355
O30 0.00080 0.00099 0.00147
O31 -0.00080 0.01048 -0.00006
O32 -0.00507 -0.00153 0.00286
O33 0.01029 -0.01077 -0.00317
O34 0.00653 -0.00036 -0.00192
O35 -0.00435 0.00887 0.00467
O36 0.00290 0.00145 0.00590
Mg1 0.00080 0.00157 0.00289
Mg2 -0.00553 0.01077 0.00489
Mg3 0.00091 0.00107 0.00322
Mg4 -0.00122 0.00000 -0.00104
Mg5 -0.00511 -0.01548 0.00908
Mg6 0.00060 -0.00125 -0.00195
Mg7 0.01681 -0.00291 -0.01375
Mg8 0.00101 -0.00099 -0.00197
Mg9 -0.00140 0.00021 -0.00088
Ga1 -0.00748 0.01386 0.00314
Ga2 0.01797 0.00176 -0.00126
Ga3 0.01597 -0.00197 0.00096
Ga4 0.02712 -0.00615 -0.01717
Ga5 -0.00909 -0.02579 0.01349
Ga6 -0.24336 0.00670 -0.00130

Ga6 moved by -0.01500 0.00000 0.00000; energy -62475.901414
B1 -0.05278 -0.01312 -0.00804
B2 -0.06424 -0.01218 -0.01140
B3 0.00914 -0.00089 0.00008
B4 -0.00084 -0.00095 -0.00045
B5 0.00268 -0.05010 0.00138
B6 -0.00062 0.02354 0.01060
B7 -0.00742 0.00187 0.00020
B8 -0.00715 0.00087 -0.00028
B9 0.00558 0.02198 0.01005
B10 0.00340 -0.04564 -0.00176
B11 -0.00011 -0.00079 0.00027
B12 0.01068 -0.00015 -0.00020
O1 -0.04077 0.01895 -0.02391
O2 -0.00037 0.00158 0.00057
O3 0.02322 -0.00507 -0.00246
O4 0.00143 -0.00032 -0.00094
O5 0.01561 0.01769 0.00108
O6 -0.00273 0.00243 0.00346
O7 0.00959 0.01441 0.00277
O8 -0.00379 0.00157 0.00433
O9 0.02694 -0.00573 0.00039
O10 0.00198 -0.00127 -0.00218
O11 -0.01735 -0.00101 -0.00010
O12 -0.00026 0.00140 0.00116
O13 0.00618 -0.00645 -0.00390
O14 -0.00232 -0.00098 -0.00448
O15 -0.01305 0.01012 0.00133
O16 -0.00508 -0.00031 0.00062
O17 0.00101 -0.00967 0.00086
O18 0.00453 0.00102 -0.00220
O19 -0.04029 -0.00044 0.02126
O20 -0.00029 -0.00077 -0.00088
O21 -0.02308 0.00563 0.00220
O22 0.00115 0.00011 0.00003
O23 0.00884 0.01391 -0.00045
O24 0.00434 -0.00226 0.00340
O25 0.00862 0.01219 0.00133
O26 0.00561 -0.00275 0.00476
O27 -0.02510 -0.00237 -0.00508
O28 0.00195 0.00004 0.00051
O29 -0.02428 0.00383 0.00537
O30 -0.00076 -0.00078 -0.00152
O31 0.00087 -0.01052 -0.00006
O32 0.00517 0.00144 -0.00298
O33 -0.00985 0.01069 0.00274
O34 -0.00663 0.00038 0.00189
O35 0.00430 -0.00865 -0.00439
O36 -0.00301 -0.00161 -0.00585
Mg1 -0.00084 -0.00150 -0.00276
Mg2 0.00537 -0.01083 -0.00485
Mg3 -0.00121 -0.00120 -0.00319
Mg4 0.00150 -0.00009 0.00127
Mg5 0.00512 0.01545 -0.00879
Mg6 -0.00071 0.00138 0.00198
Mg7 -0.01674 0.00299 0.01331
Mg8 -0.00088 0.00130 0.00205
Mg9 0.00131 -0.00055 0.00110
Ga1 0.00762 -0.01399 -0.00320
Ga2 -0.01798 -0.00168 0.00099
Ga3 -0.01590 0.00171 -0.00133
Ga4 -0.02739 0.00621 0.01728
Ga5 0.00909 0.02575 -0.01346
Ga6 0.24106 -0.00586 0.00039

Ga6 moved by 0.00750 0.01299 0.00000; energy -62475.901419
B1 0.01530 -0.01307 0.00922
B2 0.02118 -0.01483 0.01133
B3 -0.00533 -0.00858 -0.00065
B4 -0.00071 0.00053 0.00016
B5 0.01928 0.06273 -0.01260
B6 -0.04392 0.02355 0.00141
B7 0.00481 0.00581 -0.00052
B8 0.00495 0.00550 0.00038
B9 -0.04135 0.01896 -0.00131
B10 0.01653 0.05096 -0.00619
B11 -0.00023 0.00098 -0.00029
B12 -0.00528 -0.00745 0.00031
O1 0.01102 0.02034 -0.00237
O2 -0.00081 -0.00146 0.00043
O3 -0.00797 0.00407 0.00120
O4 -0.00138 -0.00432 -0.00217
O5 -0.01021 -0.00080 -0.00433
O6 0.00007 0.00340 -0.00532
O7 -0.00800 -0.00037 -0.00434
O8 0.00053 0.00243 -0.00472
O9 -0.01052 0.00446 -0.00043
O10 -0.00126 -0.00535 -0.00293
O11 0.01317 0.02167 -0.00254
O12 -0.00040 -0.00110 0.00013
O13 0.01525 0.00605 0.00102
O14 0.00224 0.00445 0.00078
O15 0.01002 -0.01858 0.00304
O16 0.00270 0.00170 0.00385
O17 0.00679 -0.01549 0.00057
O18 -0.00444 -0.00281 0.00339
O19 0.03231 0.02287 -0.02384
O20 0.00128 -0.00027 0.00047
O21 0.01448 0.05009 0.03122
O22 -0.00037 0.00058 -0.00097
O23 -0.01806 -0.02116 0.00024
O24 -0.00163 -0.00094 -0.00130
O25 -0.01660 -0.01744 -0.00250
O26 -0.00146 -0.00107 -0.00168
O27 0.01708 0.01041 -0.00002
O28 -0.00041 0.00114 -0.00140
O29 0.00895 0.01741 0.00063
O30 0.00155 -0.00063 0.00144
O31 0.00724 -0.01251 0.00021
O32 -0.00487 -0.00341 0.00484
O33 0.00568 -0.01854 0.00067
O34 0.00389 0.00181 0.00395
O35 0.01399 0.00365 0.00328
O36 0.00347 0.00535 0.00184
Mg1 0.00137 0.00014 0.00194
Mg2 0.01106 0.01395 0.01397
Mg3 0.00134 -0.00009 0.00202
Mg4 -0.00030 0.00141 -0.00293
Mg5 -0.01103 0.00142 -0.00354
Mg6 -0.00078 -0.00097 0.00118
Mg7 0.01078 -0.01193 -0.00918
Mg8 -0.00090 -0.00098 0.00091
Mg9 -0.00095 0.00139 -0.00294
Ga1 0.01857 0.01915 0.01657
Ga2 0.00851 0.01459 -0.00022
Ga3 0.00841 0.01464 -0.00018
Ga4 0.01807 -0.02123 -0.01352
Ga5 -0.01720 -0.00071 -0.00488
Ga6 -0.11545 -0.21153 -0.00288

Ga6 moved by -0.00750 -0.01299 0.00000; energy -62475.901428
B1 -0.01530 0.01339 -0.00902
B2 -0.02167 0.01438 -0.01069
B3 0.00552 0.00876 0.00054
B4 0.00045 -0.00067 -0.00044
B5 -0.01889 -0.06238 0.01226
B6 0.04401 -0.02368 -0.00057
B7 -0.00451 -0.00572 0.00040
B8 -0.00504 -0.00570 -0.00051
B9 0.04140 -0.01907 0.00150
B10 -0.01704 -0.05165 0.00736
B11 0.00035 -0.00105 0.00028
B12 0.00569 0.00779 -0.00064
O1 -0.01152 -0.01994 0.00181
O2 0.00091 0.00160 -0.00061
O3 0.00766 -0.00410 -0.00101
O4 0.00141 0.00440 0.00227
O5 0.01031 0.00113 0.00410
O6 -0.00016 -0.00348 0.00543
O7 0.00827 0.00041 0.00420
O8 -0.00058 -0.00251 0.00492
O9 0.01094 -0.00472 -0.00002
O10 0.00120 0.00529 0.00288
O11 -0.01287 -0.02150 0.00292
O12 0.00046 0.00119 0.00004
O13 -0.01536 -0.00602 -0.00112
O14 -0.00214 -0.00471 -0.00082
O15 -0.00982 0.01871 -0.00308
O16 -0.00298 -0.00163 -0.00374
O17 -0.00671 0.01606 -0.00094
O18 0.00437 0.00283 -0.00335
O19 -0.02903 -0.02029 0.02034
O20 -0.00121 0.00021 -0.00045
O21 -0.01534 -0.04709 -0.02861
O22 0.00048 -0.00071 0.00081
O23 0.01800 0.02098 -0.00025
O24 0.00149 0.00104 0.00137
O25 0.01635 0.01701 0.00208
O26 0.00135 0.00107 0.00160
O27 -0.01701 -0.01224 -0.00174
O28 0.00044 -0.00109 0.00154
O29 -0.01160 -0.01886 0.00161
O30 -0.00150 0.00084 -0.00148
O31 -0.00724 0.01259 -0.00030
O32 0.00499 0.00332 -0.00497
O33 -0.00524 0.01861 -0.00119
O34 -0.00395 -0.00178 -0.00401
O35 -0.01413 -0.00361 -0.00311
O36 -0.00357 -0.00551 -0.00182
Mg1 -0.00141 -0.00006 -0.00178
Mg2 -0.01110 -0.01397 -0.01373
Mg3 -0.00164 -0.00004 -0.00201
Mg4 0.00058 -0.00151 0.00315
Mg5 0.01115 -0.00134 0.00383
Mg6 0.00067 0.00110 -0.00114
Mg7 -0.01075 0.01195 0.00893
Mg8 0.00103 0.00129 -0.00083
Mg9 0.00087 -0.00174 0.00318
Ga1 -0.01863 -0.01933 -0.01687
Ga2 -0.00844 -0.01475 -0.00007
Ga3 -0.00844 -0.01468 -0.00022
Ga4 -0.01833 0.02142 0.01344
Ga5 0.01705 0.00039 0.00498
Ga6 0.11582 0.20940 0.00331

Ga6 moved by 0.00560 0.00323 0.01354; energy -62475.901410
B1 0.04377 0.01524 -0.00284
B2 0.05198 0.01617 0.00095
B3 -0.00372 -0.00101 0.01588
B4 -0.00030 0.00145 0.00401
B5 0.00293 -0.00715 -0.00817
B6 -0.03924 0.01906 -0.00642
B7 0.00397 0.00180 0.00284
B8 0.00215 0.00029 0.00338
B9 -0.04008 0.01383 -0.01052
B10 0.00374 -0.00706 -0.00844
B11 0.00023 -0.00073 0.00393
B12 -0.00358 -0.00257 0.01630
O1 0.03719 -0.02063 0.04720
O2 -0.00174 -0.00084 -0.00539
O3 -0.01868 0.00433 0.00725
O4 -0.00060 -0.00193 -0.00581
O5 -0.01429 -0.01539 0.00711
O6 -0.00243 -0.00138 -0.01118
O7 -0.01163 -0.01066 0.00537
O8 -0.00211 -0.00168 -0.01197
O9 -0.01796 0.00385 0.00291
O10 -0.00014 -0.00348 -0.00691
O11 0.00817 0.00038 0.01807
O12 -0.00064 -0.00122 -0.00533
O13 0.01420 0.00025 0.00775
O14 0.00456 -0.00081 -0.00808
O15 0.00154 0.00498 0.00766
O16 0.00176 0.00452 -0.00852
O17 0.00541 -0.01298 0.00474
O18 -0.00161 -0.00065 -0.00409
O19 -0.00676 -0.00209 0.02888
O20 0.00057 0.00071 -0.00484
O21 0.01202 0.04597 0.05123
O22 0.00030 -0.00012 -0.00546
O23 -0.00029 -0.00127 0.00400
O24 -0.00246 0.00093 -0.00685
O25 -0.00008 0.00032 0.00455
O26 -0.00421 0.00103 -0.00804
O27 0.01637 0.00456 0.01873
O28 0.00068 -0.00113 -0.00580
O29 0.00083 0.00510 0.01859
O30 0.00094 0.00191 -0.00448
O31 0.00442 -0.00751 0.00465
O32 -0.00051 0.00080 -0.00483
O33 0.00020 0.00271 0.00774
O34 0.00271 0.00354 -0.00898
O35 0.01356 0.00197 0.01121
O36 0.00431 0.00003 -0.00757
Mg1 0.00320 0.00211 0.01080
Mg2 0.01055 0.01648 0.01402
Mg3 0.00309 0.00121 0.01128
Mg4 -0.00053 -0.00253 0.00881
Mg5 -0.00098 -0.01600 0.01047
Mg6 -0.00253 0.00141 0.00941
Mg7 -0.00577 0.00000 0.00271
Mg8 -0.00245 0.00092 0.00971
Mg9 -0.00067 -0.00274 0.00883
Ga1 0.01767 0.01874 0.01813
Ga2 0.00592 0.00451 -0.02670
Ga3 0.00691 0.00273 -0.02619
Ga4 -0.00650 -0.00054 0.00669
Ga5 -0.00294 -0.02567 0.01569
Ga6 -0.09038 -0.05406 -0.21814

Ga6 moved by -0.00560 -0.00323 -0.01354; energy -62475.901421
B1 -0.04430 -0.01519 0.00307
B2 -0.05191 -0.01643 -0.00030
B3 0.00399 0.00122 -0.01625
B4 0.00004 -0.00157 -0.00434
B5 -0.00306 0.00681 0.00845
B6 0.03938 -0.01922 0.00716
B7 -0.00371 -0.00169 -0.00294
B8 -0.00219 -0.00048 -0.00352
B9 0.04007 -0.01388 0.01084
B10 -0.00372 0.00700 0.00917
B11 -0.00011 0.00063 -0.00391
B12 0.00385 0.00286 -0.01639
O1 -0.03262 0.01855 -0.04441
O2 0.00184 0.00101 0.00517
O3 0.01857 -0.00438 -0.00704
O4 0.00062 0.00198 0.00593
O5 0.01433 0.01550 -0.00720
O6 0.00236 0.00134 0.01136
O7 0.01196 0.01088 -0.00563
O8 0.00206 0.00158 0.01206
O9 0.01824 -0.00408 -0.00341
O10 0.00009 0.00344 0.00684
O11 -0.01078 0.00106 -0.01993
O12 0.00069 0.00129 0.00554
O13 -0.01430 -0.00023 -0.00787
O14 -0.00451 0.00055 0.00806
O15 -0.00148 -0.00469 -0.00780
O16 -0.00199 -0.00440 0.00860
O17 -0.00534 0.01355 -0.00507
O18 0.00156 0.00067 0.00411
O19 0.00665 0.00208 -0.02843
O20 -0.00050 -0.00077 0.00489
O21 -0.01277 -0.04202 -0.04917
O22 -0.00019 0.00000 0.00527
O23 0.00029 0.00113 -0.00409
O24 0.00228 -0.00081 0.00691
O25 -0.00027 -0.00075 -0.00494
O26 0.00413 -0.00106 0.00798
O27 -0.01634 -0.00674 -0.02055
O28 -0.00066 0.00118 0.00597
O29 -0.00092 -0.00454 -0.01874
O30 -0.00089 -0.00170 0.00441
O31 -0.00442 0.00756 -0.00477
O32 0.00061 -0.00089 0.00474
O33 0.00032 -0.00287 -0.00821
O34 -0.00282 -0.00357 0.00895
O35 -0.01371 -0.00190 -0.01103
O36 -0.00433 -0.00017 0.00762
Mg1 -0.00327 -0.00200 -0.01066
Mg2 -0.01054 -0.01628 -0.01390
Mg3 -0.00336 -0.00137 -0.01126
Mg4 0.00084 0.00243 -0.00858
Mg5 0.00104 0.01589 -0.01024
Mg6 0.00242 -0.00125 -0.00938
Mg7 0.00576 0.00011 -0.00284
Mg8 0.00258 -0.00064 -0.00964
Mg9 0.00056 0.00240 -0.00862
Ga1 -0.01779 -0.01917 -0.01827
Ga2 -0.00595 -0.00451 0.02648
Ga3 -0.00685 -0.00291 0.02579
Ga4 0.00638 0.00056 -0.00700
Ga5 0.00289 0.02570 -0.01560
Ga6 0.08922 0.05320 0.21648
```

The force constants are Φ(iα, jβ) = −ΔF(jβ)/Δu(iα), with the forces at rest taken off. In the first cell the force on B1 changes by -0.77594 eV/Å along its shift, so its spring that way is 0.77594/0.015 = 51.729 eV/Å² from this one sense. The two senses are averaged, and symmetry supplies the other atoms.

An exact Φ is symmetric, and each row sums to zero over the atoms, since moving the whole crystal costs nothing. The raw one is asymmetric by 0.0013 eV/Å² in root mean square and 0.023 at most, and its sums miss zero by up to 0.00062. Both faults were taken out. That repair, weighted by the masses and applied to a mode's eigenvector, measures the mode's noise, which is taken as no less than the root-mean-square asymmetry divided by the mode's mean mass, weighted by the squared displacements. For the lowest mode its size is 6.19e-05 eV/Å²/amu, which is worth 521.47 × √6.19e-05 = 4.1 cm⁻¹. A mode whose frequency is under its own noise can't be told from zero.

Each site's own block of Φ gives the springs that hold it when all other atoms stand still, and the frequencies at which it would rattle alone:

| Site | Atoms | Principal springs (eV/Å²) | Lone frequencies (cm⁻¹) |
| --- | --- | --- | --- |
| B1 | 1 | 16.51 47.09 53.41 | 644 1088 1159 |
| B2 | 1 | 16.58 47.08 54.12 | 646 1088 1167 |
| B3 | 1 | 17.56 44.50 50.37 | 665 1058 1126 |
| B4 | 1 | 17.94 45.97 51.35 | 672 1075 1137 |
| B5 | 1 | 16.13 47.11 53.73 | 637 1089 1163 |
| B6 | 1 | 16.81 47.98 54.98 | 650 1099 1176 |
| B7 | 1 | 17.60 43.93 50.95 | 665 1051 1132 |
| B8 | 1 | 17.99 45.13 52.13 | 673 1065 1145 |
| B9 | 1 | 16.21 46.21 52.53 | 639 1078 1149 |
| B10 | 1 | 16.93 46.83 53.52 | 653 1085 1160 |
| B11 | 1 | 17.56 44.78 50.17 | 665 1061 1123 |
| B12 | 1 | 17.95 45.77 51.49 | 672 1073 1138 |
| O1 | 1 | 7.78 18.79 41.76 | 364 565 843 |
| O2 | 1 | 9.37 16.33 36.95 | 399 527 792 |
| O3 | 1 | 7.89 17.51 43.65 | 366 546 861 |
| O4 | 1 | 9.12 16.30 40.87 | 394 526 833 |
| O5 | 1 | 7.77 19.11 43.46 | 363 570 859 |
| O6 | 1 | 9.11 16.47 36.49 | 394 529 788 |
| O7 | 1 | 7.97 17.17 38.63 | 368 540 810 |
| O8 | 1 | 9.13 16.64 41.02 | 394 532 835 |
| O9 | 1 | 7.87 18.92 37.69 | 366 567 800 |
| O10 | 1 | 9.04 16.53 36.60 | 392 530 789 |
| O11 | 1 | 8.03 17.79 39.78 | 369 550 822 |
| O12 | 1 | 8.74 16.77 40.54 | 385 534 830 |
| O13 | 1 | 7.77 18.68 38.71 | 363 564 811 |
| O14 | 1 | 9.01 16.29 41.42 | 391 526 839 |
| O15 | 1 | 8.26 18.71 39.83 | 375 564 823 |
| O16 | 1 | 8.83 16.78 40.89 | 387 534 834 |
| O17 | 1 | 7.61 18.41 42.91 | 360 559 854 |
| O18 | 1 | 9.35 15.96 41.71 | 399 521 842 |
| O19 | 1 | 8.10 18.28 43.86 | 371 557 863 |
| O20 | 1 | 9.19 16.47 41.25 | 395 529 837 |
| O21 | 1 | 7.65 18.73 44.53 | 361 564 870 |
| O22 | 1 | 9.05 16.14 41.27 | 392 524 838 |
| O23 | 1 | 8.25 18.04 38.61 | 374 554 810 |
| O24 | 1 | 9.14 16.68 41.34 | 394 532 838 |
| O25 | 1 | 7.58 18.19 43.22 | 359 556 857 |
| O26 | 1 | 9.02 16.47 36.04 | 392 529 783 |
| O27 | 1 | 8.16 17.47 37.55 | 372 545 799 |
| O28 | 1 | 9.14 16.96 36.28 | 394 537 785 |
| O29 | 1 | 7.63 17.82 37.57 | 360 550 799 |
| O30 | 1 | 9.01 16.71 36.24 | 391 533 785 |
| O31 | 1 | 8.17 18.03 38.88 | 373 554 813 |
| O32 | 1 | 8.76 17.04 35.80 | 386 538 780 |
| O33 | 1 | 7.57 17.87 41.52 | 359 551 840 |
| O34 | 1 | 9.39 16.30 36.52 | 399 526 788 |
| O35 | 1 | 8.09 17.98 42.61 | 371 553 851 |
| O36 | 1 | 9.16 16.64 36.19 | 394 532 784 |
| Mg1 | 1 | 9.48 13.25 14.17 | 326 385 398 |
| Mg2 | 1 | 10.42 10.83 12.13 | 341 348 368 |
| Mg3 | 1 | 8.49 13.64 14.77 | 308 391 407 |
| Mg4 | 1 | 9.36 12.94 13.98 | 324 381 395 |
| Mg5 | 1 | 10.33 10.71 12.05 | 340 346 367 |
| Mg6 | 1 | 8.96 13.58 14.69 | 317 390 405 |
| Mg7 | 1 | 10.76 11.05 12.16 | 347 352 369 |
| Mg8 | 1 | 9.03 13.03 14.06 | 318 382 397 |
| Mg9 | 1 | 8.65 13.83 14.89 | 311 393 408 |
| Ga1 | 1 | 15.38 15.79 16.51 | 245 248 254 |
| Ga2 | 1 | 12.59 17.68 18.22 | 222 263 267 |
| Ga3 | 1 | 13.90 14.67 20.10 | 233 239 280 |
| Ga4 | 1 | 14.94 15.57 16.49 | 241 246 254 |
| Ga5 | 1 | 15.56 15.97 16.75 | 246 250 256 |
| Ga6 | 1 | 15.73 16.08 16.76 | 248 250 256 |

### The modes

Dividing Φ by the square roots of the two masses gives the dynamical matrix, whose eigenvalues are the squared frequencies. Three are the crystal's rigid translations, which leaves 186 optical modes. The matrix was first split by the point group's representations, so that each mode has a label however close two frequencies lie. By symmetry the optical modes are 186A, allowed in both Raman and infrared spectra.

For the highest mode the eigenvalue is 6.9591 eV/Å²/amu, and 521.47 × √6.9591 = 1375.6 cm⁻¹. These are transverse frequencies, without the field of a long polar wave. The number of atoms that take part is the inverse of the sum of the squares of their shares of the kinetic energy.

| Mode | cm⁻¹ | THz | Symmetry | Allowed in | Atoms taking part | Kinetic energy and motion |
| --- | --- | --- | --- | --- | --- | --- |
| 1 | 127.3 | 3.82 | A | Raman and infrared | 29.6 | O 43%, Ga 25%, Mg 23% |
| 2 | 127.7 | 3.83 | A | Raman and infrared | 30.0 | O 43%, Ga 25%, Mg 23% |
| 3 | 141.6 | 4.25 | A | Raman and infrared | 10.0 | Ga 60%, O 28% |
| 4 | 144.0 | 4.32 | A | Raman and infrared | 9.9 | Ga 58%, O 29% |
| 5 | 160.5 | 4.81 | A | Raman and infrared | 4.6 | Ga 81% |
| 6 | 161.6 | 4.85 | A | Raman and infrared | 5.9 | Ga 82% |
| 7 | 165.0 | 4.95 | A | Raman and infrared | 8.7 | Ga 72% |
| 8 | 167.5 | 5.02 | A | Raman and infrared | 10.0 | Ga 69%, O 20% |
| 9 | 171.2 | 5.13 | A | Raman and infrared | 8.9 | Ga 69%, O 16% |
| 10 | 173.0 | 5.19 | A | Raman and infrared | 8.5 | Ga 67%, O 17% |
| 11 | 176.6 | 5.29 | A | Raman and infrared | 12.7 | Ga 64%, O 20% |
| 12 | 182.3 | 5.46 | A | Raman and infrared | 5.0 | Ga 55%, Mg 22%, O 21% |
| 13 | 186.2 | 5.58 | A | Raman and infrared | 19.6 | Mg 54%, O 28% |
| 14 | 186.8 | 5.60 | A | Raman and infrared | 20.6 | Mg 53%, O 30% |
| 15 | 188.9 | 5.66 | A | Raman and infrared | 16.7 | Mg 39%, Ga 30%, O 28% |
| 16 | 203.8 | 6.11 | A | Raman and infrared | 21.1 | O 43%, Mg 30%, Ga 22% |
| 17 | 208.0 | 6.24 | A | Raman and infrared | 20.6 | O 41%, Mg 29%, Ga 25% |
| 18 | 209.8 | 6.29 | A | Raman and infrared | 26.1 | O 45%, Ga 36% |
| 19 | 213.3 | 6.40 | A | Raman and infrared | 16.5 | Ga 51%, O 32% |
| 20 | 218.8 | 6.56 | A | Raman and infrared | 13.4 | Ga 47%, O 35% |
| 21 | 223.3 | 6.70 | A | Raman and infrared | 12.4 | Ga 55%, O 26% |
| 22 | 226.7 | 6.80 | A | Raman and infrared | 12.2 | O 56%, Mg 25% |
| 23 | 229.4 | 6.88 | A | Raman and infrared | 15.7 | O 45%, Mg 36% |
| 24 | 232.3 | 6.96 | A | Raman and infrared | 17.6 | O 55%, Mg 34% |
| 25 | 232.6 | 6.97 | A | Raman and infrared | 27.7 | O 47%, Mg 25%, Ga 21% |
| 26 | 235.1 | 7.05 | A | Raman and infrared | 22.5 | O 41%, Mg 33%, Ga 21% |
| 27 | 237.7 | 7.13 | A | Raman and infrared | 19.7 | O 40%, Ga 38% |
| 28 | 240.8 | 7.22 | A | Raman and infrared | 29.9 | O 62%, Mg 16% |
| 29 | 245.4 | 7.36 | A | Raman and infrared | 29.8 | O 39%, Ga 32%, Mg 23% |
| 30 | 247.5 | 7.42 | A | Raman and infrared | 27.7 | O 46%, Ga 25%, Mg 21% |
| 31 | 250.9 | 7.52 | A | Raman and infrared | 18.3 | O 43%, Mg 32%, Ga 18% |
| 32 | 252.8 | 7.58 | A | Raman and infrared | 21.2 | O 49%, Ga 23%, Mg 21% |
| 33 | 256.6 | 7.69 | A | Raman and infrared | 35.3 | O 63%, Mg 16% |
| 34 | 257.8 | 7.73 | A | Raman and infrared | 27.2 | O 63%, Mg 15% |
| 35 | 259.2 | 7.77 | A | Raman and infrared | 29.8 | O 62%, Ga 17% |
| 36 | 263.7 | 7.91 | A | Raman and infrared | 18.4 | O 57%, Ga 24% |
| 37 | 265.1 | 7.95 | A | Raman and infrared | 23.2 | O 52%, Mg 21%, Ga 20% |
| 38 | 272.9 | 8.18 | A | Raman and infrared | 21.7 | O 45%, Mg 36% |
| 39 | 273.2 | 8.19 | A | Raman and infrared | 29.9 | O 49%, Mg 35% |
| 40 | 278.2 | 8.34 | A | Raman and infrared | 31.8 | O 51%, Mg 34% |
| 41 | 279.2 | 8.37 | A | Raman and infrared | 22.8 | O 51%, Mg 28% |
| 42 | 283.1 | 8.49 | A | Raman and infrared | 33.5 | O 46%, Mg 36% |
| 43 | 288.7 | 8.65 | A | Raman and infrared | 26.6 | O 46%, Mg 35% |
| 44 | 290.5 | 8.71 | A | Raman and infrared | 22.2 | O 49%, Mg 35% |
| 45 | 293.8 | 8.81 | A | Raman and infrared | 19.1 | O 61%, Mg 22% |
| 46 | 299.6 | 8.98 | A | Raman and infrared | 25.9 | O 66%, Mg 19% |
| 47 | 301.4 | 9.03 | A | Raman and infrared | 28.1 | O 65%, Mg 22% |
| 48 | 302.9 | 9.08 | A | Raman and infrared | 30.6 | O 67%, Mg 20% |
| 49 | 304.6 | 9.13 | A | Raman and infrared | 16.1 | O 54%, Mg 32% |
| 50 | 305.4 | 9.15 | A | Raman and infrared | 28.7 | O 60%, Mg 29% |
| 51 | 307.3 | 9.21 | A | Raman and infrared | 24.5 | O 52%, Mg 36% |
| 52 | 309.1 | 9.27 | A | Raman and infrared | 25.4 | O 62%, Mg 25% |
| 53 | 318.7 | 9.55 | A | Raman and infrared | 27.2 | O 74%, Mg 17% |
| 54 | 319.9 | 9.59 | A | Raman and infrared | 24.1 | O 68%, Mg 25% |
| 55 | 324.6 | 9.73 | A | Raman and infrared | 19.5 | O 73% |
| 56 | 324.7 | 9.74 | A | Raman and infrared | 19.9 | O 68% |
| 57 | 330.0 | 9.89 | A | Raman and infrared | 19.2 | O 76%, Mg 15% |
| 58 | 333.2 | 9.99 | A | Raman and infrared | 33.2 | O 72% |
| 59 | 333.7 | 10.00 | A | Raman and infrared | 19.7 | O 74%, Mg 16% |
| 60 | 336.3 | 10.08 | A | Raman and infrared | 26.7 | O 72%, Mg 18% |
| 61 | 336.9 | 10.10 | A | Raman and infrared | 28.1 | O 73% |
| 62 | 338.4 | 10.14 | A | Raman and infrared | 28.9 | O 77%, Mg 15% |
| 63 | 340.6 | 10.21 | A | Raman and infrared | 32.7 | O 82%; shifts BO₃ groups |
| 64 | 341.9 | 10.25 | A | Raman and infrared | 19.1 | O 68%, Mg 21% |
| 65 | 346.3 | 10.38 | A | Raman and infrared | 30.7 | O 73% |
| 66 | 352.9 | 10.58 | A | Raman and infrared | 26.7 | O 67%, Mg 16% |
| 67 | 354.7 | 10.63 | A | Raman and infrared | 28.9 | O 69%, Mg 19% |
| 68 | 360.7 | 10.81 | A | Raman and infrared | 30.1 | O 77% |
| 69 | 361.5 | 10.84 | A | Raman and infrared | 31.7 | O 79% |
| 70 | 364.6 | 10.93 | A | Raman and infrared | 32.8 | O 76%, Mg 16% |
| 71 | 366.4 | 10.99 | A | Raman and infrared | 36.2 | O 72%, Mg 15% |
| 72 | 367.9 | 11.03 | A | Raman and infrared | 40.1 | O 69%, Mg 19% |
| 73 | 369.9 | 11.09 | A | Raman and infrared | 35.7 | O 70%, Mg 17% |
| 74 | 371.6 | 11.14 | A | Raman and infrared | 32.8 | O 70%, Mg 16% |
| 75 | 375.8 | 11.27 | A | Raman and infrared | 29.5 | O 71%, Mg 19% |
| 76 | 378.7 | 11.35 | A | Raman and infrared | 39.8 | O 70% |
| 77 | 384.1 | 11.52 | A | Raman and infrared | 34.0 | O 67%, Mg 16% |
| 78 | 387.0 | 11.60 | A | Raman and infrared | 37.0 | O 67%, Mg 18% |
| 79 | 387.9 | 11.63 | A | Raman and infrared | 37.4 | O 75%; stretches Mg–O |
| 80 | 394.0 | 11.81 | A | Raman and infrared | 14.4 | O 72%; stretches Ga–O |
| 81 | 395.3 | 11.85 | A | Raman and infrared | 28.6 | O 74% |
| 82 | 398.4 | 11.94 | A | Raman and infrared | 27.6 | O 65%, Mg 24% |
| 83 | 402.8 | 12.08 | A | Raman and infrared | 34.5 | O 62%, Mg 29%; stretches Mg–O |
| 84 | 404.8 | 12.14 | A | Raman and infrared | 27.6 | O 65%, Mg 25% |
| 85 | 406.9 | 12.20 | A | Raman and infrared | 29.6 | O 58%, Mg 32%; stretches Mg–O |
| 86 | 410.6 | 12.31 | A | Raman and infrared | 31.7 | O 63%, Mg 26%; stretches Mg–O and Ga–O |
| 87 | 412.2 | 12.36 | A | Raman and infrared | 38.2 | O 64%, Mg 22%; stretches Mg–O |
| 88 | 415.8 | 12.46 | A | Raman and infrared | 30.7 | O 62%, Mg 26%; stretches Mg–O |
| 89 | 418.7 | 12.55 | A | Raman and infrared | 27.0 | O 64%, Mg 26%; stretches Mg–O |
| 90 | 421.7 | 12.64 | A | Raman and infrared | 33.6 | O 67%, Mg 22%; stretches Mg–O |
| 91 | 422.2 | 12.66 | A | Raman and infrared | 19.3 | O 55%, Mg 37%; stretches Mg–O |
| 92 | 422.4 | 12.66 | A | Raman and infrared | 32.0 | O 65%, Mg 21% |
| 93 | 428.2 | 12.84 | A | Raman and infrared | 19.2 | O 59%, Mg 35%; stretches Mg–O |
| 94 | 431.4 | 12.93 | A | Raman and infrared | 24.7 | O 67%, Mg 24%; stretches Mg–O |
| 95 | 438.5 | 13.15 | A | Raman and infrared | 17.0 | O 49%, Mg 46%; stretches Mg–O |
| 96 | 440.9 | 13.22 | A | Raman and infrared | 19.1 | Mg 50%, O 41%; stretches Mg–O |
| 97 | 446.3 | 13.38 | A | Raman and infrared | 33.9 | O 56%, Mg 29% |
| 98 | 448.1 | 13.43 | A | Raman and infrared | 38.1 | O 68%, Mg 22%; stretches Mg–O |
| 99 | 448.7 | 13.45 | A | Raman and infrared | 35.1 | O 65%, Mg 25%; stretches Mg–O |
| 100 | 450.2 | 13.50 | A | Raman and infrared | 31.4 | O 66%, Mg 24%; stretches Mg–O |
| 101 | 454.0 | 13.61 | A | Raman and infrared | 33.3 | O 61%, Mg 32%; stretches Mg–O |
| 102 | 455.5 | 13.66 | A | Raman and infrared | 33.1 | O 64%, Mg 26%; stretches Mg–O |
| 103 | 457.4 | 13.71 | A | Raman and infrared | 37.6 | O 70%, Mg 15%; stretches Mg–O and Ga–O |
| 104 | 458.6 | 13.75 | A | Raman and infrared | 35.0 | O 67%, Mg 20%; stretches Mg–O |
| 105 | 461.6 | 13.84 | A | Raman and infrared | 31.6 | O 69%, Mg 15%; stretches Mg–O and Ga–O |
| 106 | 463.9 | 13.91 | A | Raman and infrared | 30.8 | O 68%, Mg 17%; stretches Mg–O and Ga–O |
| 107 | 465.9 | 13.97 | A | Raman and infrared | 33.4 | O 66%, Mg 18%; stretches Mg–O |
| 108 | 468.0 | 14.03 | A | Raman and infrared | 23.0 | O 64%, Mg 19%; stretches Mg–O |
| 109 | 471.6 | 14.14 | A | Raman and infrared | 19.7 | O 57%, Mg 33%; stretches Mg–O |
| 110 | 479.6 | 14.38 | A | Raman and infrared | 34.0 | O 65%, B 18%, Mg 16%; stretches Mg–O |
| 111 | 501.9 | 15.05 | A | Raman and infrared | 39.2 | O 50%, Mg 26%, B 21%; stretches Mg–O |
| 112 | 507.4 | 15.21 | A | Raman and infrared | 11.1 | Mg 68%, O 28%; stretches Mg–O |
| 113 | 508.3 | 15.24 | A | Raman and infrared | 10.5 | Mg 71%, O 27%; stretches Mg–O |
| 114 | 510.9 | 15.32 | A | Raman and infrared | 26.2 | O 62%, B 24% |
| 115 | 628.1 | 18.83 | A | Raman and infrared | 10.0 | O 92%; bends BO₃ groups |
| 116 | 632.3 | 18.96 | A | Raman and infrared | 10.1 | O 92%; bends BO₃ groups |
| 117 | 637.2 | 19.10 | A | Raman and infrared | 15.6 | O 91%; bends BO₃ groups |
| 118 | 641.3 | 19.22 | A | Raman and infrared | 14.7 | O 92%; bends BO₃ groups |
| 119 | 645.4 | 19.35 | A | Raman and infrared | 22.8 | O 91%; bends BO₃ groups |
| 120 | 647.1 | 19.40 | A | Raman and infrared | 12.0 | O 92%; bends BO₃ groups |
| 121 | 649.8 | 19.48 | A | Raman and infrared | 16.2 | O 91%; bends BO₃ groups |
| 122 | 651.4 | 19.53 | A | Raman and infrared | 15.3 | O 91%; bends BO₃ groups |
| 123 | 654.0 | 19.61 | A | Raman and infrared | 14.6 | O 91%; bends BO₃ groups |
| 124 | 658.9 | 19.75 | A | Raman and infrared | 21.3 | O 90%; bends BO₃ groups |
| 125 | 662.4 | 19.86 | A | Raman and infrared | 10.8 | O 91%; bends BO₃ groups |
| 126 | 663.7 | 19.90 | A | Raman and infrared | 11.9 | O 91%; bends BO₃ groups |
| 127 | 664.5 | 19.92 | A | Raman and infrared | 15.9 | O 90%; bends BO₃ groups |
| 128 | 666.6 | 19.99 | A | Raman and infrared | 19.6 | O 91%; bends BO₃ groups |
| 129 | 668.3 | 20.04 | A | Raman and infrared | 22.1 | O 90%; bends BO₃ groups |
| 130 | 669.6 | 20.07 | A | Raman and infrared | 21.1 | O 91%; bends BO₃ groups |
| 131 | 671.7 | 20.14 | A | Raman and infrared | 21.4 | O 91%; bends BO₃ groups |
| 132 | 672.8 | 20.17 | A | Raman and infrared | 15.8 | O 90%; bends BO₃ groups |
| 133 | 673.1 | 20.18 | A | Raman and infrared | 22.7 | O 91%; bends BO₃ groups |
| 134 | 675.6 | 20.25 | A | Raman and infrared | 23.4 | O 91%; bends BO₃ groups |
| 135 | 677.4 | 20.31 | A | Raman and infrared | 18.0 | O 89%; bends BO₃ groups |
| 136 | 680.7 | 20.41 | A | Raman and infrared | 15.1 | O 91%; bends BO₃ groups |
| 137 | 689.1 | 20.66 | A | Raman and infrared | 17.3 | O 90%; bends BO₃ groups |
| 138 | 692.4 | 20.76 | A | Raman and infrared | 13.6 | O 91%; bends BO₃ groups |
| 139 | 700.7 | 21.01 | A | Raman and infrared | 20.9 | B 72%, O 28%; bends BO₃ groups |
| 140 | 706.3 | 21.18 | A | Raman and infrared | 8.3 | B 68%, O 31%; bends BO₃ groups |
| 141 | 706.6 | 21.18 | A | Raman and infrared | 8.0 | B 68%, O 31%; bends BO₃ groups |
| 142 | 727.2 | 21.80 | A | Raman and infrared | 4.2 | B 67%, O 33%; bends BO₃ groups |
| 143 | 728.7 | 21.85 | A | Raman and infrared | 4.3 | B 68%, O 31%; bends BO₃ groups |
| 144 | 736.5 | 22.08 | A | Raman and infrared | 4.0 | B 67%, O 32%; bends BO₃ groups |
| 145 | 737.6 | 22.11 | A | Raman and infrared | 4.0 | B 69%, O 31%; bends BO₃ groups |
| 146 | 756.1 | 22.67 | A | Raman and infrared | 18.1 | B 59%, O 40%; bends BO₃ groups |
| 147 | 784.2 | 23.51 | A | Raman and infrared | 29.5 | B 54%, O 41%; bends BO₃ groups |
| 148 | 785.4 | 23.55 | A | Raman and infrared | 7.1 | B 74%, O 26%; bends BO₃ groups |
| 149 | 785.8 | 23.56 | A | Raman and infrared | 7.2 | B 74%, O 26%; bends BO₃ groups |
| 150 | 810.8 | 24.31 | A | Raman and infrared | 15.7 | B 65%, O 33%; bends BO₃ groups |
| 151 | 918.0 | 27.52 | A | Raman and infrared | 5.9 | O 97%; stretches B–O symmetrically |
| 152 | 919.1 | 27.55 | A | Raman and infrared | 8.5 | O 97%; stretches B–O symmetrically |
| 153 | 921.2 | 27.62 | A | Raman and infrared | 10.2 | O 97%; stretches B–O symmetrically |
| 154 | 932.9 | 27.97 | A | Raman and infrared | 5.4 | O 99%; stretches B–O symmetrically |
| 155 | 934.8 | 28.03 | A | Raman and infrared | 5.7 | O 97%; stretches B–O symmetrically |
| 156 | 935.7 | 28.05 | A | Raman and infrared | 7.3 | O 97%; stretches B–O symmetrically |
| 157 | 936.2 | 28.07 | A | Raman and infrared | 6.9 | O 96%; stretches B–O symmetrically |
| 158 | 941.8 | 28.23 | A | Raman and infrared | 11.1 | O 98%; stretches B–O symmetrically |
| 159 | 945.1 | 28.33 | A | Raman and infrared | 5.2 | O 98%; stretches B–O symmetrically |
| 160 | 946.8 | 28.39 | A | Raman and infrared | 7.0 | O 99%; stretches B–O symmetrically |
| 161 | 947.5 | 28.41 | A | Raman and infrared | 5.2 | O 98%; stretches B–O symmetrically |
| 162 | 957.6 | 28.71 | A | Raman and infrared | 3.3 | O 98%; stretches B–O symmetrically |
| 163 | 1167.3 | 34.99 | A | Raman and infrared | 3.1 | B 76%, O 24%; stretches B–O out of phase |
| 164 | 1171.6 | 35.12 | A | Raman and infrared | 3.8 | B 75%, O 24%; stretches B–O out of phase |
| 165 | 1189.8 | 35.67 | A | Raman and infrared | 5.1 | B 74%, O 26%; stretches B–O out of phase |
| 166 | 1194.0 | 35.80 | A | Raman and infrared | 4.6 | B 74%, O 26%; stretches B–O out of phase |
| 167 | 1206.2 | 36.16 | A | Raman and infrared | 3.6 | B 74%, O 25%; stretches B–O out of phase |
| 168 | 1215.2 | 36.43 | A | Raman and infrared | 5.1 | B 74%, O 26%; stretches B–O out of phase |
| 169 | 1216.4 | 36.47 | A | Raman and infrared | 15.0 | B 73%, O 27%; stretches B–O out of phase |
| 170 | 1225.9 | 36.75 | A | Raman and infrared | 4.8 | B 73%, O 27%; stretches B–O out of phase |
| 171 | 1227.9 | 36.81 | A | Raman and infrared | 6.1 | B 73%, O 27%; stretches B–O out of phase |
| 172 | 1234.3 | 37.00 | A | Raman and infrared | 5.8 | B 73%, O 27%; stretches B–O out of phase |
| 173 | 1262.1 | 37.84 | A | Raman and infrared | 5.5 | B 73%, O 26%; stretches B–O out of phase |
| 174 | 1267.4 | 38.00 | A | Raman and infrared | 13.3 | B 73%, O 27%; stretches B–O out of phase |
| 175 | 1272.2 | 38.14 | A | Raman and infrared | 14.4 | B 73%, O 26%; stretches B–O out of phase |
| 176 | 1279.0 | 38.34 | A | Raman and infrared | 7.7 | B 74%, O 26%; stretches B–O out of phase |
| 177 | 1303.1 | 39.06 | A | Raman and infrared | 6.2 | B 73%, O 27%; stretches B–O out of phase |
| 178 | 1306.7 | 39.17 | A | Raman and infrared | 15.8 | B 72%, O 27%; stretches B–O out of phase |
| 179 | 1311.9 | 39.33 | A | Raman and infrared | 8.3 | B 73%, O 26%; stretches B–O out of phase |
| 180 | 1312.2 | 39.34 | A | Raman and infrared | 7.1 | B 73%, O 26%; stretches B–O out of phase |
| 181 | 1320.4 | 39.59 | A | Raman and infrared | 12.7 | B 73%, O 26%; stretches B–O out of phase |
| 182 | 1328.1 | 39.82 | A | Raman and infrared | 12.0 | B 73%, O 26%; stretches B–O out of phase |
| 183 | 1360.0 | 40.77 | A | Raman and infrared | 12.6 | B 73%, O 27%; stretches B–O out of phase |
| 184 | 1364.0 | 40.89 | A | Raman and infrared | 14.8 | B 73%, O 27%; stretches B–O out of phase |
| 185 | 1368.1 | 41.01 | A | Raman and infrared | 6.6 | B 73%, O 27%; stretches B–O out of phase |
| 186 | 1375.6 | 41.24 | A | Raman and infrared | 4.9 | B 73%, O 27%; stretches B–O out of phase |

The eigenvectors of the lowest and highest modes follow, weighted by mass and of unit length, with one partner of any degenerate set:

| Atom | 127 cm⁻¹ (A) | 128 cm⁻¹ (A) | 142 cm⁻¹ (A) | 1368 cm⁻¹ (A) | 1376 cm⁻¹ (A) |
| --- | --- | --- | --- | --- | --- |
| B1 | 0.053 0.028 0.002 | -0.034 0.057 0.004 | -0.020 -0.083 0.000 | -0.352 0.241 0.013 | -0.157 -0.050 0.008 |
| B2 | 0.074 0.041 0.001 | -0.036 0.069 -0.004 | 0.009 0.063 0.000 | 0.216 0.520 -0.004 | 0.176 -0.004 0.008 |
| B3 | -0.084 -0.040 0.001 | 0.046 -0.084 -0.001 | -0.001 -0.060 -0.007 | 0.039 -0.036 -0.009 | -0.003 0.013 -0.019 |
| B4 | -0.096 -0.044 0.002 | 0.047 -0.089 -0.004 | -0.004 0.079 -0.004 | -0.098 -0.040 -0.023 | 0.109 0.025 -0.004 |
| B5 | 0.056 0.033 -0.003 | -0.030 0.057 0.000 | -0.031 -0.090 0.020 | 0.159 0.016 0.008 | -0.003 0.393 -0.023 |
| B6 | 0.069 0.041 -0.005 | -0.036 0.074 0.001 | 0.025 0.090 -0.022 | -0.142 -0.132 0.011 | -0.347 0.531 -0.003 |
| B7 | -0.087 -0.047 0.003 | 0.040 -0.080 -0.001 | 0.008 -0.059 0.013 | -0.013 -0.047 0.019 | -0.006 0.034 0.009 |
| B8 | -0.088 -0.042 0.002 | 0.049 -0.095 0.002 | 0.009 0.067 0.014 | 0.089 -0.117 0.010 | -0.092 0.107 -0.019 |
| B9 | 0.061 0.032 0.003 | -0.033 0.055 -0.003 | -0.004 -0.069 -0.014 | -0.109 -0.170 -0.012 | 0.143 -0.051 0.009 |
| B10 | 0.071 0.036 0.004 | -0.041 0.070 0.003 | -0.002 0.066 0.017 | 0.198 -0.117 -0.004 | -0.053 -0.134 -0.006 |
| B11 | -0.081 -0.045 -0.002 | 0.042 -0.087 0.004 | -0.004 -0.048 -0.004 | -0.019 0.102 -0.019 | 0.015 -0.091 0.015 |
| B12 | -0.092 -0.049 -0.003 | 0.042 -0.093 0.003 | -0.001 0.059 -0.010 | 0.024 0.139 0.013 | -0.037 -0.142 0.022 |
| O1 | 0.092 0.043 0.016 | -0.046 0.086 0.006 | 0.019 0.056 0.015 | -0.159 -0.116 0.003 | -0.090 -0.003 -0.016 |
| O2 | -0.103 -0.041 -0.010 | 0.047 -0.110 0.005 | 0.006 -0.054 0.003 | 0.011 -0.013 0.001 | -0.014 0.017 -0.004 |
| O3 | 0.062 0.031 -0.008 | -0.033 0.076 0.011 | -0.008 -0.084 0.011 | 0.190 -0.130 -0.015 | 0.049 -0.023 -0.005 |
| O4 | -0.127 -0.055 -0.006 | 0.059 -0.121 0.015 | 0.008 0.077 0.012 | -0.016 0.064 -0.010 | 0.019 -0.067 0.010 |
| O5 | 0.085 0.051 -0.001 | -0.031 0.083 -0.017 | -0.007 0.079 -0.006 | -0.037 -0.258 0.011 | -0.028 -0.003 0.005 |
| O6 | -0.109 -0.044 0.008 | 0.049 -0.107 0.002 | 0.007 -0.075 -0.043 | -0.004 -0.003 0.010 | 0.002 0.006 0.002 |
| O7 | 0.064 0.029 0.005 | -0.040 0.069 -0.012 | -0.013 -0.106 -0.021 | 0.016 -0.086 -0.002 | 0.021 0.036 -0.006 |
| O8 | -0.123 -0.054 -0.008 | 0.059 -0.125 -0.002 | 0.003 0.071 -0.017 | -0.038 -0.047 -0.005 | 0.027 0.041 -0.011 |
| O9 | 0.087 0.046 -0.012 | -0.044 0.082 0.004 | 0.023 0.101 0.002 | 0.010 -0.067 -0.007 | -0.045 0.039 0.002 |
| O10 | -0.108 -0.050 0.006 | 0.042 -0.105 -0.014 | 0.016 -0.071 0.025 | -0.002 0.022 -0.009 | 0.004 -0.006 -0.001 |
| O11 | 0.064 0.027 0.011 | -0.032 0.061 0.011 | -0.011 -0.128 0.019 | 0.083 0.009 0.002 | 0.076 0.022 0.011 |
| O12 | -0.124 -0.063 0.018 | 0.054 -0.128 0.004 | -0.001 0.086 -0.008 | 0.030 0.002 0.012 | -0.045 0.006 0.004 |
| O13 | 0.082 0.049 0.011 | -0.039 0.086 0.007 | 0.007 0.141 -0.026 | 0.085 0.029 0.007 | 0.044 -0.028 0.008 |
| O14 | -0.109 -0.054 -0.001 | 0.048 -0.123 -0.007 | 0.007 -0.051 -0.008 | -0.026 0.011 0.005 | 0.000 0.003 0.010 |
| O15 | 0.062 0.029 -0.011 | -0.034 0.066 0.005 | -0.014 -0.088 0.003 | -0.052 0.030 0.000 | 0.060 -0.077 -0.003 |
| O16 | -0.132 -0.057 -0.004 | 0.045 -0.117 0.008 | -0.006 0.075 -0.001 | 0.010 -0.056 -0.001 | -0.008 0.071 -0.011 |
| O17 | 0.093 0.049 -0.006 | -0.039 0.088 -0.018 | 0.048 0.104 -0.007 | 0.018 0.082 -0.006 | 0.014 -0.242 0.003 |
| O18 | -0.119 -0.044 -0.005 | 0.054 -0.111 0.002 | -0.005 -0.052 0.006 | 0.002 0.017 -0.012 | -0.006 -0.015 0.001 |
| O19 | 0.072 0.038 -0.006 | -0.026 0.068 -0.011 | -0.041 -0.107 0.018 | -0.029 -0.024 0.005 | -0.018 -0.202 0.020 |
| O20 | -0.128 -0.041 -0.006 | 0.058 -0.120 -0.007 | 0.007 0.077 0.015 | 0.045 0.039 0.008 | -0.041 -0.033 0.005 |
| O21 | 0.075 0.036 -0.016 | -0.040 0.093 0.014 | 0.000 0.066 -0.021 | 0.032 -0.018 -0.010 | 0.233 -0.177 -0.008 |
| O22 | -0.124 -0.056 -0.007 | 0.047 -0.111 0.010 | 0.003 -0.057 -0.010 | 0.007 -0.062 0.011 | -0.004 0.048 -0.012 |
| O23 | 0.066 0.038 0.009 | -0.033 0.070 0.008 | -0.022 -0.118 0.017 | -0.070 -0.002 -0.017 | -0.046 -0.051 0.007 |
| O24 | -0.113 -0.049 0.002 | 0.050 -0.134 -0.006 | -0.001 0.062 0.007 | -0.057 0.028 -0.005 | 0.049 -0.019 0.006 |
| O25 | 0.090 0.036 0.018 | -0.046 0.078 0.009 | 0.003 0.079 0.002 | -0.068 -0.001 -0.010 | 0.060 0.024 0.010 |
| O26 | -0.113 -0.055 0.008 | 0.049 -0.107 0.012 | 0.005 -0.077 0.030 | 0.011 0.006 -0.005 | 0.009 -0.012 -0.005 |
| O27 | 0.073 0.037 -0.011 | -0.037 0.066 0.002 | -0.019 -0.110 -0.016 | 0.005 0.027 0.010 | -0.046 0.048 0.005 |
| O28 | -0.111 -0.048 -0.003 | 0.050 -0.117 -0.012 | -0.006 0.092 -0.030 | 0.006 -0.001 0.011 | -0.007 -0.001 0.004 |
| O29 | 0.082 0.042 0.004 | -0.047 0.085 -0.015 | -0.023 0.087 0.024 | -0.001 0.039 -0.002 | 0.022 0.066 -0.006 |
| O30 | -0.107 -0.054 0.008 | 0.049 -0.111 0.000 | 0.007 -0.069 -0.013 | 0.000 -0.012 0.003 | 0.004 0.013 -0.007 |
| O31 | 0.066 0.036 0.004 | -0.032 0.066 -0.012 | 0.018 -0.090 -0.001 | 0.028 0.079 -0.009 | -0.010 0.016 -0.005 |
| O32 | -0.113 -0.051 0.015 | 0.050 -0.116 -0.004 | -0.007 0.096 0.046 | -0.006 0.006 -0.006 | 0.015 -0.002 0.004 |
| O33 | 0.087 0.046 -0.014 | -0.045 0.091 0.012 | -0.001 0.084 0.002 | -0.084 0.085 0.011 | -0.016 0.023 0.002 |
| O34 | -0.105 -0.048 -0.003 | 0.051 -0.111 -0.003 | 0.005 -0.069 0.018 | -0.003 0.019 0.005 | -0.001 -0.018 0.010 |
| O35 | 0.076 0.030 0.012 | -0.040 0.067 0.002 | -0.015 -0.061 -0.020 | 0.074 0.040 0.012 | -0.061 0.000 -0.015 |
| O36 | -0.116 -0.047 -0.003 | 0.051 -0.111 0.008 | 0.000 0.087 -0.020 | 0.013 -0.021 -0.004 | 0.007 0.012 -0.008 |
| Mg1 | -0.187 -0.076 0.007 | 0.073 -0.176 0.005 | 0.007 -0.012 -0.011 | -0.004 0.002 -0.005 | 0.001 0.003 0.006 |
| Mg2 | 0.019 0.011 0.003 | -0.005 0.019 0.005 | -0.014 0.127 -0.016 | 0.019 -0.007 0.002 | 0.012 0.018 -0.001 |
| Mg3 | -0.172 -0.069 -0.011 | 0.078 -0.193 0.000 | 0.001 0.059 -0.035 | 0.003 0.012 -0.003 | 0.005 -0.014 0.002 |
| Mg4 | -0.174 -0.060 -0.005 | 0.072 -0.180 0.006 | 0.001 0.002 -0.001 | 0.006 -0.007 0.007 | 0.002 0.005 -0.007 |
| Mg5 | 0.036 0.008 -0.004 | -0.010 0.031 0.002 | 0.030 0.093 -0.001 | -0.013 -0.017 -0.003 | 0.012 -0.017 0.003 |
| Mg6 | -0.187 -0.063 0.001 | 0.078 -0.173 0.007 | 0.010 0.047 0.014 | 0.007 -0.002 0.003 | -0.009 0.008 -0.002 |
| Mg7 | 0.015 0.001 -0.001 | -0.003 0.014 0.003 | -0.027 -0.094 0.006 | 0.014 0.014 -0.001 | 0.013 -0.008 0.000 |
| Mg8 | -0.173 -0.085 -0.002 | 0.075 -0.183 -0.010 | 0.016 -0.027 0.019 | -0.002 0.005 -0.002 | -0.002 -0.006 0.002 |
| Mg9 | -0.183 -0.087 0.009 | 0.067 -0.180 -0.006 | -0.008 0.070 0.015 | -0.009 -0.011 -0.002 | 0.004 0.007 0.001 |
| Ga1 | 0.071 0.013 -0.009 | -0.024 0.076 0.001 | 0.017 -0.376 -0.053 | 0.006 -0.014 0.002 | -0.010 -0.011 -0.001 |
| Ga2 | 0.258 0.097 0.018 | -0.103 0.260 -0.026 | -0.018 0.077 -0.061 | -0.006 -0.014 0.003 | 0.004 0.006 -0.006 |
| Ga3 | 0.269 0.109 -0.025 | -0.092 0.255 0.014 | 0.086 0.138 -0.092 | 0.003 0.000 0.005 | -0.009 -0.006 0.006 |
| Ga4 | 0.090 0.052 -0.002 | -0.042 0.103 -0.011 | -0.049 0.467 0.019 | -0.005 0.018 0.002 | -0.017 -0.001 -0.002 |
| Ga5 | 0.046 0.019 0.011 | -0.021 0.045 -0.003 | 0.050 -0.385 0.050 | -0.016 0.003 0.000 | 0.001 0.017 0.000 |
| Ga6 | 0.255 0.088 0.001 | -0.100 0.260 0.009 | -0.086 -0.109 0.137 | -0.002 0.006 -0.006 | -0.001 -0.016 -0.001 |

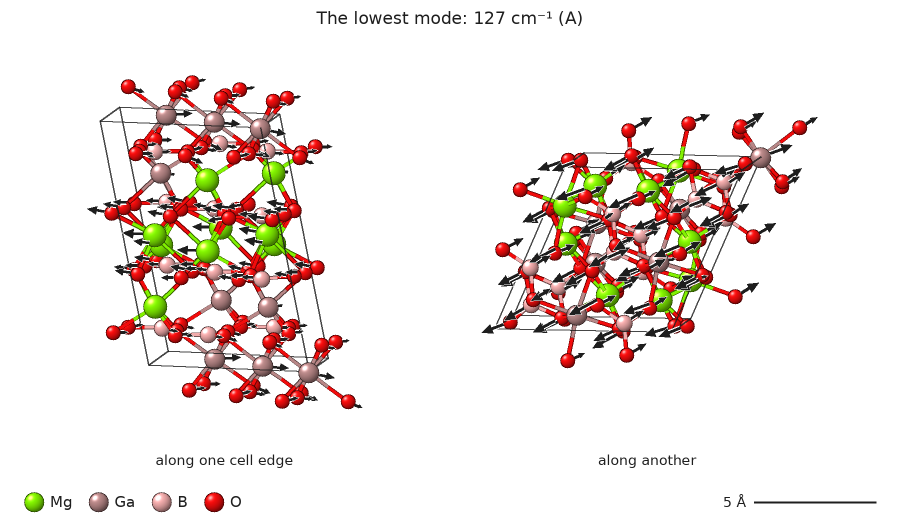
The lowest mode of polymorph F2 of Mg3Ga2B4O12, at 127 cm⁻¹ (A). Its kinetic energy and motion: O 43%, Ga 25%, Mg 23%. The arrows give the atoms' displacements, much enlarged and seen along two edges of the cell. Those under 15% of the largest are left out.

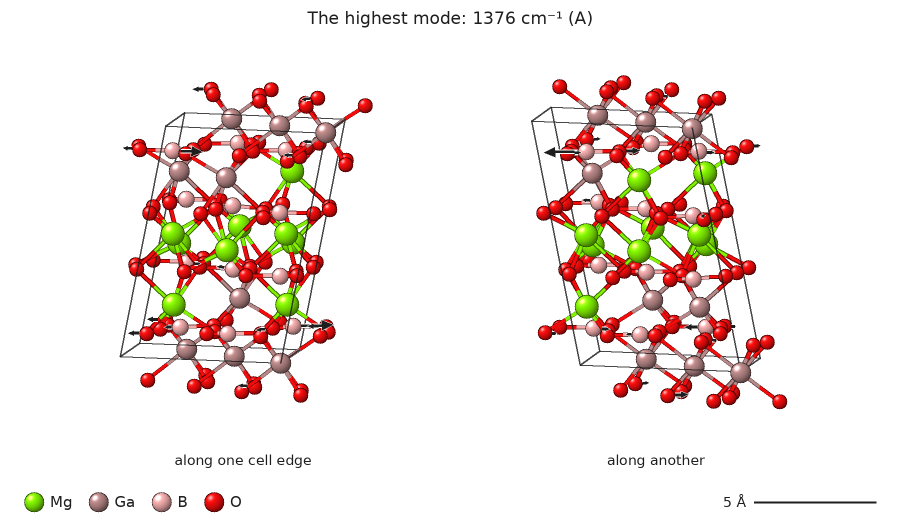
The highest mode of polymorph F2 of Mg3Ga2B4O12, at 1376 cm⁻¹ (A). Its kinetic energy and motion: B 73%, O 27%; stretches B–O out of phase. The arrows give the atoms' displacements, much enlarged and seen along two edges of the cell. Those under 15% of the largest are left out.

### Convergence and error bars

To test the settings, a mode was frozen in, by 0.03 Å for the atom that moves most, in both senses. The table has its normal coordinate Q in Å √amu, and the returned forces projected on it, in eV/(Å √amu). The frequency is 521.47 times the root of (F₋ − F₊)/2Q.

| Mode | k-mesh | Cutoff (eV) | Q | F₊ | F₋ | cm⁻¹ |
| --- | --- | --- | --- | --- | --- | --- |
| 273 cm⁻¹ (A) | 4×4×3 | 500 | 0.44545 | -0.121936 | 0.122774 | 273.30 |
| 273 cm⁻¹ (A) | 5×5×4 | 500 | 0.44545 | -0.121936 | 0.122774 | 273.30 |
| 273 cm⁻¹ (A) | 4×4×3 | 650 | 0.44545 | -0.121871 | 0.122766 | 273.26 |
| 1376 cm⁻¹ (A) | 4×4×3 | 500 | 0.15539 | -1.057160 | 1.112850 | 1377.95 |
| 1376 cm⁻¹ (A) | 5×5×4 | 500 | 0.15539 | -1.057160 | 1.112850 | 1377.95 |
| 1376 cm⁻¹ (A) | 4×4×3 | 650 | 0.15539 | -1.057355 | 1.113094 | 1378.09 |

So the mode at 273 cm⁻¹ (A) moves by 0.00 for the finer mesh, 0.04 for the higher cutoff, 0.06 for freezing the mode in place of single atoms and 0.11 for the noise in the force constants, which add in quadrature to ±0.2 cm⁻¹.

So the mode at 1376 cm⁻¹ (A) moves by 0.00 for the finer mesh, 0.14 for the higher cutoff, 2.30 for freezing the mode in place of single atoms and 0.10 for the noise in the force constants, which add in quadrature to ±2.4 cm⁻¹.

The error bars are numerical, and rounded up. They leave out the functional's own error, which is usually the larger, and all effects of temperature.

### Against the learned potential

The search for structures calculated the same modes in its learned interatomic potential, which is neither PET-MAD nor PET-OMat, and returned the frequencies in the last column.

| Place | DFT (cm⁻¹) | Potential (cm⁻¹) |
| --- | --- | --- |
| 1 | 127 | 128 |
| 2 | 128 | 128 |
| 3 | 142 | 143 |
| 4 | 144 | 145 |
| 5 | 160 | 162 |
| 6 | 162 | 164 |
| 7 | 165 | 167 |
| 8 | 168 | 170 |
| 9 | 171 | 174 |
| 10 | 173 | 175 |
| 11 | 177 | 178 |
| 12 | 182 | 185 |
| 13 | 186 | 189 |
| 14 | 187 | 190 |
| 15 | 189 | 192 |
| 16 | 204 | 206 |
| 17 | 208 | 210 |
| 18 | 210 | 212 |
| 19 | 213 | 215 |
| 20 | 219 | 221 |
| 21 | 223 | 226 |
| 22 | 227 | 230 |
| 23 | 229 | 232 |
| 24 | 232 | 235 |
| 25 | 233 | 236 |
| 26 | 235 | 239 |
| 27 | 238 | 241 |
| 28 | 241 | 245 |
| 29 | 245 | 249 |
| 30 | 248 | 251 |
| 31 | 251 | 255 |
| 32 | 253 | 256 |
| 33 | 257 | 260 |
| 34 | 258 | 261 |
| 35 | 259 | 263 |
| 36 | 264 | 267 |
| 37 | 265 | 269 |
| 38 | 273 | 277 |
| 39 | 273 | 278 |
| 40 | 278 | 281 |
| 41 | 279 | 283 |
| 42 | 283 | 287 |
| 43 | 289 | 293 |
| 44 | 291 | 294 |
| 45 | 294 | 298 |
| 46 | 300 | 303 |
| 47 | 301 | 305 |
| 48 | 303 | 306 |
| 49 | 305 | 308 |
| 50 | 305 | 309 |
| 51 | 307 | 311 |
| 52 | 309 | 312 |
| 53 | 319 | 321 |
| 54 | 320 | 322 |
| 55 | 325 | 329 |
| 56 | 325 | 329 |
| 57 | 330 | 334 |
| 58 | 333 | 337 |
| 59 | 334 | 337 |
| 60 | 336 | 340 |
| 61 | 337 | 341 |
| 62 | 338 | 342 |
| 63 | 341 | 344 |
| 64 | 342 | 346 |
| 65 | 346 | 350 |
| 66 | 353 | 357 |
| 67 | 355 | 359 |
| 68 | 361 | 365 |
| 69 | 361 | 365 |
| 70 | 365 | 369 |
| 71 | 366 | 371 |
| 72 | 368 | 372 |
| 73 | 370 | 375 |
| 74 | 372 | 376 |
| 75 | 376 | 381 |
| 76 | 379 | 385 |
| 77 | 384 | 390 |
| 78 | 387 | 392 |
| 79 | 388 | 393 |
| 80 | 394 | 400 |
| 81 | 395 | 402 |
| 82 | 398 | 403 |
| 83 | 403 | 408 |
| 84 | 405 | 410 |
| 85 | 407 | 412 |
| 86 | 411 | 415 |
| 87 | 412 | 417 |
| 88 | 416 | 420 |
| 89 | 419 | 424 |
| 90 | 422 | 426 |
| 91 | 422 | 427 |
| 92 | 422 | 428 |
| 93 | 428 | 432 |
| 94 | 431 | 437 |
| 95 | 439 | 443 |
| 96 | 441 | 446 |
| 97 | 446 | 453 |
| 98 | 448 | 454 |
| 99 | 449 | 455 |
| 100 | 450 | 455 |
| 101 | 454 | 459 |
| 102 | 456 | 461 |
| 103 | 457 | 464 |
| 104 | 459 | 465 |
| 105 | 462 | 468 |
| 106 | 464 | 471 |
| 107 | 466 | 472 |
| 108 | 468 | 474 |
| 109 | 472 | 477 |
| 110 | 480 | 486 |
| 111 | 502 | 510 |
| 112 | 507 | 512 |
| 113 | 508 | 513 |
| 114 | 511 | 521 |
| 115 | 628 | 636 |
| 116 | 632 | 640 |
| 117 | 637 | 645 |
| 118 | 641 | 649 |
| 119 | 645 | 655 |
| 120 | 647 | 656 |
| 121 | 650 | 659 |
| 122 | 651 | 661 |
| 123 | 654 | 664 |
| 124 | 659 | 667 |
| 125 | 662 | 671 |
| 126 | 664 | 672 |
| 127 | 664 | 675 |
| 128 | 667 | 678 |
| 129 | 668 | 679 |
| 130 | 670 | 680 |
| 131 | 672 | 682 |
| 132 | 673 | 682 |
| 133 | 673 | 684 |
| 134 | 676 | 686 |
| 135 | 677 | 688 |
| 136 | 681 | 693 |
| 137 | 689 | 701 |
| 138 | 692 | 705 |
| 139 | 701 | 717 |
| 140 | 706 | 722 |
| 141 | 707 | 722 |
| 142 | 727 | 746 |
| 143 | 729 | 747 |
| 144 | 736 | 755 |
| 145 | 738 | 756 |
| 146 | 756 | 777 |
| 147 | 784 | 804 |
| 148 | 785 | 811 |
| 149 | 786 | 812 |
| 150 | 811 | 835 |
| 151 | 918 | 927 |
| 152 | 919 | 928 |
| 153 | 921 | 931 |
| 154 | 933 | 942 |
| 155 | 935 | 945 |
| 156 | 936 | 946 |
| 157 | 936 | 946 |
| 158 | 942 | 951 |
| 159 | 945 | 955 |
| 160 | 947 | 956 |
| 161 | 947 | 957 |
| 162 | 958 | 968 |
| 163 | 1167 | 1179 |
| 164 | 1172 | 1184 |
| 165 | 1190 | 1203 |
| 166 | 1194 | 1208 |
| 167 | 1206 | 1219 |
| 168 | 1215 | 1229 |
| 169 | 1216 | 1231 |
| 170 | 1226 | 1240 |
| 171 | 1228 | 1242 |
| 172 | 1234 | 1249 |
| 173 | 1262 | 1274 |
| 174 | 1267 | 1281 |
| 175 | 1272 | 1286 |
| 176 | 1279 | 1293 |
| 177 | 1303 | 1316 |
| 178 | 1307 | 1322 |
| 179 | 1312 | 1326 |
| 180 | 1312 | 1327 |
| 181 | 1320 | 1335 |
| 182 | 1328 | 1344 |
| 183 | 1360 | 1376 |
| 184 | 1364 | 1380 |
| 185 | 1368 | 1384 |
| 186 | 1376 | 1392 |

Paired in order of frequency, the learned potential's 186 optical modes differ from DFT's by 9 cm⁻¹ in root mean square, and by 26 at most. Above 100 cm⁻¹ the potential is 1.2% higher at the median. Its lowest is 128 cm⁻¹ and its highest 1392. Each method is on its own relaxed cell.

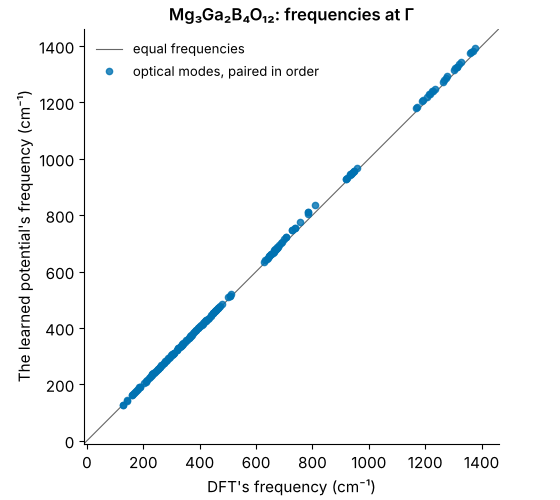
The optical frequencies at Γ of polymorph F2 of Mg3Ga2B4O12, in the learned potential against DFT, paired in order of frequency and not by symmetry. An imaginary frequency is drawn as negative.

```
Our DFT code, r²SCAN+rVV10, a relaxation of the cell and the atoms: 63 atoms (P1 at rest), 4×4×3 k-points, 500 eV, 8 s on one NVIDIA H100 GPU
Our DFT code, r²SCAN+rVV10, the forces and stress at rest: 63 atoms (P1 at rest), 4×4×3 k-points, 500 eV, 4 s on one NVIDIA H100 GPU
Our DFT code, r²SCAN+rVV10, the forces of a displaced cell: 63 atoms (P1 at rest), 4×4×3 k-points, 500 eV, 4 s (median of 378 runs) on one NVIDIA H100 GPU
Our DFT code, r²SCAN+rVV10, the forces of a frozen mode: 63 atoms (P1 at rest), 4×4×3 k-points, 500 eV, 4 s (median of 4 runs) on one NVIDIA H100 GPU
Our DFT code, r²SCAN+rVV10, the forces of a frozen mode: 63 atoms (P1 at rest), 5×5×4 k-points, 500 eV, 6 s (median of 4 runs) on one NVIDIA H100 GPU
Our DFT code, r²SCAN+rVV10, the forces of a frozen mode: 63 atoms (P1 at rest), 4×4×3 k-points, 650 eV, 5 s (median of 4 runs) on one NVIDIA H100 GPU
```

### Limits

Only Γ was calculated, so these modes say nothing of distortions that enlarge the cell. They are harmonic, at 0 K.

## Permittivity and Born charges: polymorph F2 of Mg3Ga2B4O12

The state of this polymorph that was run is F2-1.

### The electrons' response

A steady field polarises the electrons while the nuclei stay where they are. Density-functional perturbation theory gives that response, local fields included, here in r²SCAN in our DFT code, starting from a mesh of 3×3×2 k-points. The cell is the one that was relaxed for the vibrations, in r²SCAN+rVV10, and the axes are its Cartesian ones. The gap in this run is 4.98 eV.

It returned the following, as our script lays it out, with the sites numbered from 0 in the order B1, B2, B3, B4, B5, B6, B7, B8, B9, B10, B11, B12, O1, O2, O3, O4, O5, O6, O7, O8, O9, O10, O11, O12, O13, O14, O15, O16, O17, O18, O19, O20, O21, O22, O23, O24, O25, O26, O27, O28, O29, O30, O31, O32, O33, O34, O35, O36, Mg1, Mg2, Mg3, Mg4, Mg5, Mg6, Mg7, Mg8, Mg9, Ga1, Ga2, Ga3, Ga4, Ga5, Ga6.

```
  ε∞ (high-frequency dielectric tensor):
        3.204035    -0.000012    -0.000247
       -0.000012     3.203764     0.000822
       -0.000247     0.000822     2.923550
  Born effective charges Z* (e; rows j = field, columns β = displacement):
    site 0:
          2.662649     0.019093    -0.027399
         -0.028520     2.952268     0.045539
         -0.159655     0.138402     0.897877
    site 1:
          2.992642     0.168398     0.026156
         -0.149053     2.721613    -0.039467
          0.160364    -0.135753     0.914581
    site 2:
          2.639910    -0.141944    -0.032738
          0.144466     2.866098     0.048338
         -0.198878     0.125338     1.241530
    site 3:
          2.623651    -0.143632    -0.008279
          0.030508     2.748062     0.049692
         -0.028155     0.250637     1.253361
    site 4:
          2.915718     0.145880    -0.023736
          0.111420     2.778860    -0.036155
         -0.036969    -0.194908     0.914720
    site 5:
          2.701111     0.241942    -0.051202
         -0.016984     2.848405    -0.006259
         -0.200036    -0.068517     0.908199
    site 6:
          2.792859    -0.209742     0.030746
          0.075779     2.709737    -0.007165
          0.175009     0.104809     1.233418
    site 7:
          2.646685    -0.030065    -0.033586
          0.138024     2.730057     0.002926
         -0.183694    -0.119548     1.244930
    site 8:
          2.967920    -0.070534     0.047064
         -0.176203     2.812127    -0.002539
          0.195019     0.071197     0.910785
    site 9:
          2.765662     0.039575     0.022725
         -0.282369     2.883771     0.052101
          0.040934     0.219668     0.898557
    site 10:
          2.823381    -0.082500    -0.000553
          0.209779     2.675257    -0.040786
          0.020990    -0.238563     1.240031
    site 11:
          2.797669    -0.081984     0.037057
          0.086691     2.582713    -0.053578
          0.206716    -0.142449     1.253458
    site 12:
         -2.506245    -0.378134    -0.236588
         -0.281113    -1.660766     0.138838
         -0.214651     0.116330    -1.321857
    site 13:
         -2.465623     0.264912    -0.170614
          0.215437    -1.542722    -0.109040
         -0.173249    -0.058611    -1.529362
    site 14:
         -2.115515     0.461718     0.015861
          0.510427    -1.929692    -0.237760
          0.064002    -0.233866    -1.298562
    site 15:
         -1.498210     0.100602     0.025696
          0.141165    -2.459161     0.044497
          0.040149     0.108509    -1.463493
    site 16:
         -1.600860    -0.169451     0.224113
         -0.098955    -2.433490     0.149587
          0.152132     0.119366    -1.312593
    site 17:
         -1.988965    -0.488283     0.004035
         -0.526236    -2.024437     0.178528
          0.030565     0.170352    -1.549751
    site 18:
         -1.653346    -0.012946     0.356995
         -0.023149    -2.597800    -0.042063
          0.314832    -0.089253    -1.402330
    site 19:
         -2.114593    -0.489041    -0.084223
         -0.458786    -1.817212     0.026329
         -0.124801    -0.006829    -1.457092
    site 20:
         -2.313787     0.349423    -0.206964
          0.359032    -1.916213    -0.336425
         -0.267362    -0.206328    -1.435181
    site 21:
         -1.570430     0.284554     0.194409
          0.235563    -2.429597    -0.079376
          0.146784    -0.094209    -1.546847
    site 22:
         -2.218697    -0.337947    -0.161453
         -0.371551    -1.907503     0.315547
         -0.059745     0.280741    -1.397880
    site 23:
         -2.301919     0.339364     0.037545
          0.373637    -1.649749    -0.063249
          0.086862    -0.106085    -1.482516
    site 24:
         -2.272796    -0.351264    -0.146252
         -0.361365    -1.872486     0.339814
         -0.042771     0.332458    -1.442113
    site 25:
         -2.307543     0.339142     0.056298
          0.334990    -1.642007    -0.087757
          0.137880    -0.114983    -1.433255
    site 26:
         -2.299969     0.318348    -0.177234
          0.274879    -1.849400    -0.315074
         -0.204165    -0.200174    -1.386368
    site 27:
         -1.523481     0.146430     0.017976
          0.142218    -2.358109     0.073274
          0.004248     0.124850    -1.473155
    site 28:
         -1.541155    -0.227244     0.208905
         -0.159930    -2.535446     0.105435
          0.205911     0.125031    -1.329957
    site 29:
         -2.089817    -0.471827    -0.080435
         -0.472463    -1.864985    -0.005332
         -0.141031    -0.057622    -1.412092
    site 30:
         -1.588637    -0.180849     0.209388
         -0.135925    -2.484697     0.148873
          0.174890     0.172174    -1.289759
    site 31:
         -2.012722    -0.451988    -0.047655
         -0.453509    -1.873478    -0.022154
         -0.080458    -0.050869    -1.453119
    site 32:
         -2.072280     0.400583     0.004970
          0.445882    -1.870783    -0.224170
          0.028806    -0.187477    -1.318605
    site 33:
         -1.532398     0.130369     0.008473
          0.135295    -2.438565     0.073944
          0.011657     0.165240    -1.438132
    site 34:
         -2.377097    -0.376997    -0.162718
         -0.394803    -1.900528     0.324780
         -0.090463     0.313647    -1.390276
    site 35:
         -2.280037     0.303428     0.038131
          0.291735    -1.587538    -0.073228
          0.088705    -0.063453    -1.449058
    site 36:
         -2.346386    -0.348230    -0.215586
         -0.276177    -1.667575     0.114714
         -0.170555     0.064597    -1.320004
    site 37:
         -2.475895     0.311673    -0.176270
          0.314441    -1.599562    -0.088098
         -0.171929    -0.087516    -1.553667
    site 38:
         -2.378009     0.412509    -0.201502
          0.427166    -1.957763    -0.327703
         -0.230368    -0.235321    -1.400111
    site 39:
         -1.531492     0.249474     0.210929
          0.234508    -2.435826    -0.114844
          0.173983    -0.164159    -1.590896
    site 40:
         -1.677505    -0.018052     0.386702
         -0.002851    -2.531215    -0.034418
          0.307439    -0.142586    -1.451275
    site 41:
         -2.084829    -0.527303    -0.019511
         -0.534853    -1.969611     0.225140
         -0.005728     0.203014    -1.548798
    site 42:
         -1.720375     0.041126     0.380767
          0.025991    -2.487690     0.015104
          0.276040    -0.086495    -1.395316
    site 43:
         -2.008920    -0.498109     0.006247
         -0.504788    -1.967864     0.215080
          0.048537     0.223459    -1.610345
    site 44:
         -2.154392     0.506538    -0.011857
          0.603168    -1.991243    -0.254217
          0.008562    -0.238197    -1.332114
    site 45:
         -1.535373     0.234041     0.193420
          0.229434    -2.528851    -0.109068
          0.168769    -0.114680    -1.532835
    site 46:
         -2.446445    -0.357393    -0.254340
         -0.281826    -1.686706     0.116415
         -0.238349     0.062064    -1.293998
    site 47:
         -2.436383     0.268932    -0.194591
          0.265642    -1.547906    -0.084955
         -0.230238    -0.053149    -1.595582
    site 48:
          2.117041     0.044953     0.026883
         -0.039272     2.216257    -0.010780
          0.041252     0.027045     2.070502
    site 49:
          2.169115     0.106546     0.012902
         -0.114862     2.170197    -0.012441
          0.002394    -0.007524     2.261092
    site 50:
          2.130467    -0.013451    -0.030001
          0.011886     2.034335     0.008078
         -0.044468    -0.027561     2.139524
    site 51:
          2.187067     0.060885    -0.006031
          0.022116     2.133488     0.031261
         -0.042034     0.020158     2.073282
    site 52:
          2.184827     0.115720     0.006377
         -0.113016     2.193006     0.016411
          0.005141     0.004172     2.257232
    site 53:
          2.158733     0.064509     0.020853
          0.023986     2.205508     0.020855
         -0.003281     0.054859     2.061889
    site 54:
          2.217457     0.128446     0.017248
         -0.130664     2.224089     0.004919
          0.006221    -0.001536     2.110949
    site 55:
          2.090698    -0.034093    -0.024176
         -0.052007     2.045393    -0.018979
          0.000939    -0.046893     2.157268
    site 56:
          2.063852    -0.033794     0.005973
         -0.048753     2.115372    -0.027780
          0.047798    -0.026987     2.132609
    site 57:
          3.363976     0.176318    -0.014888
         -0.163834     3.360719     0.021233
         -0.000245     0.010968     3.283570
    site 58:
          3.468607    -0.363045    -0.080269
          0.006451     3.467407    -0.127826
          0.068657    -0.090696     3.122930
    site 59:
          3.457881    -0.012365     0.078831
          0.356869     3.475182     0.124517
         -0.069524     0.095819     3.120941
    site 60:
          3.290248     0.149152    -0.026239
         -0.144435     3.275795    -0.002565
         -0.012859     0.004767     3.522728
    site 61:
          3.337863     0.158073    -0.008175
         -0.170889     3.331763    -0.024864
         -0.008750    -0.009124     3.289293
    site 62:
          3.474435    -0.180451     0.001390
          0.190554     3.460695    -0.011654
         -0.007776    -0.007749     3.123041
  Z* charge neutrality: 0.02251946 e pre-enforcement
  ε∞ is read to err by 0.005607, Z* by 0.001174 e
```

This build chooses its own k-points for the field. Its relative estimates, times the values, put the error of ε∞ at 0.00561 and that of the charges at 0.00117 e.

The principal values of the electronic permittivity ε∞ are 2.924, 3.204 and 3.204, with a mean of 3.110. Their square roots, 1.710, 1.790 and 1.790, are the refractive indices well below the gap and above the vibrations.

### Born charges

A Born charge Z*(αβ) is the dipole along α that appears for each Å that the atom moves along β, which is also the force along β in a field along α. The charges have to sum to zero over the cell. Our DFT code's raw ones missed that by 0.023 e, which it took off itself. The printed tensors come to the following in e, for one atom of each site:

| Site | Atoms | Mean | Principal values of the symmetric part |
| --- | --- | --- | --- |
| B1 | 1 | 2.171 | 0.89 2.67 2.96 |
| B2 | 1 | 2.210 | 0.91 2.73 3.00 |
| B3 | 1 | 2.249 | 1.23 2.65 2.87 |
| B4 | 1 | 2.208 | 1.24 2.60 2.78 |
| B5 | 1 | 2.203 | 0.91 2.71 3.00 |
| B6 | 1 | 2.153 | 0.90 2.65 2.91 |
| B7 | 1 | 2.245 | 1.22 2.68 2.83 |
| B8 | 1 | 2.207 | 1.23 2.62 2.76 |
| B9 | 1 | 2.230 | 0.90 2.75 3.04 |
| B10 | 1 | 2.183 | 0.89 2.70 2.96 |
| B11 | 1 | 2.246 | 1.23 2.66 2.85 |
| B12 | 1 | 2.211 | 1.24 2.59 2.81 |
| O1 | 1 | -1.830 | -2.64 -1.65 -1.19 |
| O2 | 1 | -1.846 | -2.55 -1.62 -1.37 |
| O3 | 1 | -1.781 | -2.54 -1.60 -1.20 |
| O4 | 1 | -1.807 | -2.48 -1.51 -1.43 |
| O5 | 1 | -1.782 | -2.48 -1.65 -1.22 |
| O6 | 1 | -1.854 | -2.53 -1.62 -1.41 |
| O7 | 1 | -1.884 | -2.60 -1.89 -1.17 |
| O8 | 1 | -1.796 | -2.47 -1.53 -1.39 |
| O9 | 1 | -1.888 | -2.53 -1.95 -1.19 |
| O10 | 1 | -1.849 | -2.52 -1.65 -1.37 |
| O11 | 1 | -1.841 | -2.46 -1.87 -1.19 |
| O12 | 1 | -1.811 | -2.47 -1.54 -1.43 |
| O13 | 1 | -1.862 | -2.49 -1.90 -1.19 |
| O14 | 1 | -1.794 | -2.46 -1.53 -1.39 |
| O15 | 1 | -1.845 | -2.45 -1.90 -1.19 |
| O16 | 1 | -1.785 | -2.39 -1.51 -1.45 |
| O17 | 1 | -1.802 | -2.59 -1.61 -1.20 |
| O18 | 1 | -1.789 | -2.47 -1.51 -1.38 |
| O19 | 1 | -1.788 | -2.54 -1.63 -1.19 |
| O20 | 1 | -1.780 | -2.41 -1.49 -1.44 |
| O21 | 1 | -1.754 | -2.42 -1.61 -1.23 |
| O22 | 1 | -1.803 | -2.47 -1.52 -1.42 |
| O23 | 1 | -1.889 | -2.59 -1.91 -1.17 |
| O24 | 1 | -1.772 | -2.40 -1.50 -1.41 |
| O25 | 1 | -1.778 | -2.49 -1.62 -1.23 |
| O26 | 1 | -1.876 | -2.60 -1.65 -1.38 |
| O27 | 1 | -1.912 | -2.64 -1.93 -1.17 |
| O28 | 1 | -1.853 | -2.53 -1.67 -1.36 |
| O29 | 1 | -1.887 | -2.54 -1.93 -1.19 |
| O30 | 1 | -1.868 | -2.58 -1.68 -1.34 |
| O31 | 1 | -1.868 | -2.49 -1.92 -1.19 |
| O32 | 1 | -1.862 | -2.52 -1.68 -1.39 |
| O33 | 1 | -1.826 | -2.65 -1.62 -1.20 |
| O34 | 1 | -1.866 | -2.60 -1.65 -1.35 |
| O35 | 1 | -1.809 | -2.59 -1.64 -1.19 |
| O36 | 1 | -1.860 | -2.55 -1.64 -1.39 |
| Mg1 | 1 | 2.135 | 2.05 2.13 2.22 |
| Mg2 | 1 | 2.200 | 2.17 2.17 2.26 |
| Mg3 | 1 | 2.101 | 2.03 2.10 2.17 |
| Mg4 | 1 | 2.131 | 2.05 2.13 2.21 |
| Mg5 | 1 | 2.212 | 2.18 2.19 2.26 |
| Mg6 | 1 | 2.142 | 2.05 2.13 2.24 |
| Mg7 | 1 | 2.184 | 2.11 2.22 2.22 |
| Mg8 | 1 | 2.098 | 2.01 2.12 2.17 |
| Mg9 | 1 | 2.104 | 2.04 2.10 2.17 |
| Ga1 | 1 | 3.336 | 3.28 3.36 3.37 |
| Ga2 | 1 | 3.353 | 3.08 3.32 3.66 |
| Ga3 | 1 | 3.351 | 3.08 3.32 3.65 |
| Ga4 | 1 | 3.363 | 3.28 3.29 3.52 |
| Ga5 | 1 | 3.320 | 3.28 3.34 3.34 |
| Ga6 | 1 | 3.353 | 3.12 3.46 3.48 |

The mean Born charges are +2.21 on B (nominally +3), -1.83 on O (nominally -2), +2.15 on Mg (nominally +2) and +3.35 on Ga (nominally +3). A Born charge differs from the ion's own charge because electrons shift along the bonds as their lengths change. The nominal charges are only those assumed for the formula, and needn't be the ions' own.

### The lattice's part

In a slow field the ions move too, along the modes that were calculated for the vibrations at Γ. A mode with the mass-weighted eigenvector e has the dipole p(α) = Σ Z*(αβ) e(β)/√m, summed over the atoms, and adds 4π(e²/4πε₀) p(α) p(β)/(V ω²) to the permittivity, where e²/4πε₀ = 14.400 eV Å.

For the mode that adds most, at 273 cm⁻¹ (A), |p|² is 1.11540 e²/amu, ω² is 0.27456 eV/Å²/amu and V is 552.87 Å³. So it adds 4π × 14.400 × 1.11540/(552.87 × 0.27456) = 1.330 to the trace, or 0.443 to the mean. All the real modes that carry a dipole follow.

| cm⁻¹ | Symmetry | Dipole p (e/√amu) | Δε xx | yy | zz | yz | xz | xy | Mean |
| --- | --- | --- | --- | --- | --- | --- | --- | --- | --- |
| 127.3 | A | 0.1896 0.0295 -0.0085 | 0.197 | 0.005 | 0.000 | -0.001 | -0.009 | 0.031 | 0.068 |
| 127.7 | A | -0.0314 0.1878 -0.0055 | 0.005 | 0.192 | 0.000 | -0.006 | 0.001 | -0.032 | 0.066 |
| 141.6 | A | -0.0021 0.0329 -0.0064 | 0.000 | 0.005 | 0.000 | -0.001 | 0.000 | 0.000 | 0.002 |
| 144.0 | A | -0.0333 -0.0088 0.0065 | 0.005 | 0.000 | 0.000 | 0.000 | -0.001 | 0.001 | 0.002 |
| 160.5 | A | 0.0617 -0.0503 0.0574 | 0.013 | 0.009 | 0.011 | -0.010 | 0.012 | -0.011 | 0.011 |
| 161.6 | A | 0.0232 -0.0203 0.0926 | 0.002 | 0.001 | 0.029 | -0.006 | 0.007 | -0.002 | 0.011 |
| 165.0 | A | 0.0214 0.0764 -0.0639 | 0.001 | 0.019 | 0.013 | -0.016 | -0.004 | 0.005 | 0.011 |
| 167.5 | A | 0.0651 -0.0014 0.1604 | 0.013 | 0.000 | 0.082 | -0.001 | 0.033 | 0.000 | 0.032 |
| 171.2 | A | 0.0011 0.0682 -0.0517 | 0.000 | 0.014 | 0.008 | -0.011 | 0.000 | 0.000 | 0.007 |
| 173.0 | A | -0.0503 0.0036 -0.0613 | 0.008 | 0.000 | 0.011 | -0.001 | 0.009 | -0.001 | 0.006 |
| 176.6 | A | -0.1067 -0.0139 -0.1043 | 0.032 | 0.001 | 0.031 | 0.004 | 0.032 | 0.004 | 0.021 |
| 182.3 | A | -0.0065 0.0098 0.1879 | 0.000 | 0.000 | 0.095 | 0.005 | -0.003 | 0.000 | 0.032 |
| 186.2 | A | 0.0398 0.0220 -0.0842 | 0.004 | 0.001 | 0.018 | -0.005 | -0.009 | 0.002 | 0.008 |
| 186.8 | A | 0.0538 -0.0053 0.0147 | 0.007 | 0.000 | 0.001 | 0.000 | 0.002 | -0.001 | 0.003 |
| 188.9 | A | 0.0068 0.0265 0.2562 | 0.000 | 0.002 | 0.164 | 0.017 | 0.004 | 0.000 | 0.055 |
| 203.8 | A | -0.0678 -0.0870 0.0113 | 0.010 | 0.016 | 0.000 | -0.002 | -0.002 | 0.013 | 0.009 |
| 208.0 | A | -0.1037 -0.0082 0.0118 | 0.022 | 0.000 | 0.000 | 0.000 | -0.003 | 0.002 | 0.008 |
| 209.8 | A | -0.0460 0.1336 -0.1017 | 0.004 | 0.036 | 0.021 | -0.027 | 0.009 | -0.012 | 0.020 |
| 213.3 | A | 0.0865 -0.0765 -0.2563 | 0.015 | 0.011 | 0.128 | 0.038 | -0.043 | -0.013 | 0.052 |
| 218.8 | A | -0.0076 -0.0808 0.1836 | 0.000 | 0.012 | 0.063 | -0.028 | -0.003 | 0.001 | 0.025 |
| 223.3 | A | -0.0517 -0.0527 -0.0352 | 0.005 | 0.005 | 0.002 | 0.003 | 0.003 | 0.005 | 0.004 |
| 226.7 | A | -0.1113 -0.0424 0.0976 | 0.021 | 0.003 | 0.016 | -0.007 | -0.019 | 0.008 | 0.014 |
| 229.4 | A | 0.0519 -0.1203 -0.4662 | 0.005 | 0.024 | 0.368 | 0.095 | -0.041 | -0.011 | 0.132 |
| 232.3 | A | 0.0099 -0.0407 0.0000 | 0.000 | 0.003 | 0.000 | 0.000 | 0.000 | -0.001 | 0.001 |
| 232.6 | A | 0.0346 -0.0945 0.1828 | 0.002 | 0.015 | 0.055 | -0.028 | 0.010 | -0.005 | 0.024 |
| 235.1 | A | -0.0627 0.0899 0.1725 | 0.006 | 0.013 | 0.048 | 0.025 | -0.017 | -0.009 | 0.022 |
| 237.7 | A | 0.0551 0.0582 0.0259 | 0.005 | 0.005 | 0.001 | 0.002 | 0.002 | 0.005 | 0.004 |
| 240.8 | A | -0.1176 -0.0866 0.0115 | 0.021 | 0.012 | 0.000 | -0.002 | -0.002 | 0.016 | 0.011 |
| 245.4 | A | 0.0848 -0.1910 -0.0300 | 0.011 | 0.054 | 0.001 | 0.008 | -0.004 | -0.024 | 0.022 |
| 247.5 | A | 0.2266 0.1796 -0.2731 | 0.075 | 0.047 | 0.108 | -0.071 | -0.090 | 0.059 | 0.077 |
| 250.9 | A | 0.1745 -0.0152 -0.0966 | 0.043 | 0.000 | 0.013 | 0.002 | -0.024 | -0.004 | 0.019 |
| 252.8 | A | 0.0441 -0.2196 0.7207 | 0.003 | 0.067 | 0.723 | -0.220 | 0.044 | -0.013 | 0.264 |
| 256.6 | A | 0.0407 0.2936 -0.2279 | 0.002 | 0.116 | 0.070 | -0.090 | -0.013 | 0.016 | 0.063 |
| 257.8 | A | -0.3997 -0.0018 -0.4260 | 0.214 | 0.000 | 0.243 | 0.001 | 0.228 | 0.001 | 0.152 |
| 259.2 | A | -0.1059 0.4466 0.6722 | 0.015 | 0.264 | 0.598 | 0.398 | -0.094 | -0.063 | 0.292 |
| 263.7 | A | 0.6848 -0.0668 -0.2563 | 0.600 | 0.006 | 0.084 | 0.022 | -0.225 | -0.059 | 0.230 |
| 265.1 | A | -0.1005 -0.4655 0.3060 | 0.013 | 0.275 | 0.119 | -0.180 | -0.039 | 0.059 | 0.135 |
| 272.9 | A | -0.0164 0.3357 0.1069 | 0.000 | 0.135 | 0.014 | 0.043 | -0.002 | -0.007 | 0.050 |
| 273.2 | A | -0.2736 0.0200 -1.0199 | 0.089 | 0.000 | 1.240 | -0.024 | 0.333 | -0.007 | 0.443 |
| 278.2 | A | 0.2321 0.1366 -0.0886 | 0.062 | 0.021 | 0.009 | -0.014 | -0.024 | 0.036 | 0.031 |
| 279.2 | A | 0.2019 -0.2110 -0.2253 | 0.047 | 0.051 | 0.058 | 0.054 | -0.052 | -0.049 | 0.052 |
| 283.1 | A | -0.2293 -0.0227 -0.1485 | 0.058 | 0.001 | 0.024 | 0.004 | 0.038 | 0.006 | 0.028 |
| 288.7 | A | -0.0706 0.1943 0.3017 | 0.005 | 0.040 | 0.097 | 0.063 | -0.023 | -0.015 | 0.048 |
| 290.5 | A | 0.0475 0.0708 0.1710 | 0.002 | 0.005 | 0.031 | 0.013 | 0.009 | 0.004 | 0.013 |
| 293.8 | A | 0.2524 0.5115 -0.1293 | 0.066 | 0.270 | 0.017 | -0.068 | -0.034 | 0.133 | 0.118 |
| 299.6 | A | -0.2628 0.2721 0.0027 | 0.068 | 0.073 | 0.000 | 0.001 | -0.001 | -0.071 | 0.047 |
| 301.4 | A | 0.1889 -0.2121 -0.0814 | 0.035 | 0.044 | 0.006 | 0.017 | -0.015 | -0.039 | 0.029 |
| 302.9 | A | -0.1180 0.1108 0.0668 | 0.014 | 0.012 | 0.004 | 0.007 | -0.008 | -0.013 | 0.010 |
| 304.6 | A | -0.2825 -0.1001 0.0718 | 0.077 | 0.010 | 0.005 | -0.007 | -0.019 | 0.027 | 0.030 |
| 305.4 | A | 0.0406 -0.0431 0.0733 | 0.002 | 0.002 | 0.005 | -0.003 | 0.003 | -0.002 | 0.003 |
| 307.3 | A | -0.0853 -0.0127 0.0015 | 0.007 | 0.000 | 0.000 | 0.000 | 0.000 | 0.001 | 0.002 |
| 309.1 | A | -0.2290 -0.2021 -0.0117 | 0.049 | 0.038 | 0.000 | 0.002 | 0.002 | 0.043 | 0.029 |
| 318.7 | A | -0.1658 0.1305 0.0237 | 0.024 | 0.015 | 0.000 | 0.003 | -0.003 | -0.019 | 0.013 |
| 319.9 | A | -0.0637 -0.3111 -0.0090 | 0.004 | 0.084 | 0.000 | 0.002 | 0.000 | 0.017 | 0.029 |
| 324.6 | A | -0.1953 0.0976 0.0225 | 0.032 | 0.008 | 0.000 | 0.002 | -0.004 | -0.016 | 0.014 |
| 324.7 | A | 0.1458 -0.2015 0.0242 | 0.018 | 0.034 | 0.000 | -0.004 | 0.003 | -0.025 | 0.018 |
| 330.0 | A | -0.1970 -0.2722 0.0832 | 0.032 | 0.061 | 0.006 | -0.018 | -0.013 | 0.044 | 0.033 |
| 333.2 | A | 0.0700 0.0719 -0.0165 | 0.004 | 0.004 | 0.000 | -0.001 | -0.001 | 0.004 | 0.003 |
| 333.7 | A | -0.0062 0.0783 0.0325 | 0.000 | 0.005 | 0.001 | 0.002 | 0.000 | 0.000 | 0.002 |
| 336.3 | A | 0.2282 0.1106 0.0601 | 0.041 | 0.010 | 0.003 | 0.005 | 0.011 | 0.020 | 0.018 |
| 336.9 | A | -0.2965 -0.0740 -0.1449 | 0.069 | 0.004 | 0.016 | 0.008 | 0.034 | 0.017 | 0.030 |
| 338.4 | A | -0.0327 -0.3038 0.0370 | 0.001 | 0.072 | 0.001 | -0.009 | -0.001 | 0.008 | 0.025 |
| 340.6 | A | 0.0355 0.0518 -0.0235 | 0.001 | 0.002 | 0.000 | -0.001 | -0.001 | 0.001 | 0.001 |
| 341.9 | A | -0.2717 0.2275 0.1198 | 0.056 | 0.039 | 0.011 | 0.021 | -0.025 | -0.047 | 0.036 |
| 346.3 | A | 0.0405 0.1422 -0.1122 | 0.001 | 0.015 | 0.009 | -0.012 | -0.003 | 0.004 | 0.009 |
| 352.9 | A | -0.1067 0.0356 0.1959 | 0.008 | 0.001 | 0.027 | 0.005 | -0.015 | -0.003 | 0.012 |
| 354.7 | A | -0.1094 0.0131 -0.1611 | 0.008 | 0.000 | 0.018 | -0.001 | 0.012 | -0.001 | 0.009 |
| 360.7 | A | 0.0914 0.1163 -0.0709 | 0.006 | 0.009 | 0.003 | -0.006 | -0.004 | 0.007 | 0.006 |
| 361.5 | A | -0.1256 0.1135 0.0113 | 0.011 | 0.009 | 0.000 | 0.001 | -0.001 | -0.010 | 0.007 |
| 364.6 | A | 0.0877 -0.2097 0.0366 | 0.005 | 0.029 | 0.001 | -0.005 | 0.002 | -0.012 | 0.012 |
| 366.4 | A | 0.1252 0.1876 -0.0806 | 0.010 | 0.023 | 0.004 | -0.010 | -0.007 | 0.016 | 0.013 |
| 367.9 | A | -0.1898 -0.1321 0.1726 | 0.024 | 0.011 | 0.020 | -0.015 | -0.022 | 0.016 | 0.018 |
| 369.9 | A | -0.2290 -0.1310 -0.0770 | 0.034 | 0.011 | 0.004 | 0.007 | 0.011 | 0.020 | 0.016 |
| 371.6 | A | 0.3394 0.3660 0.0307 | 0.074 | 0.086 | 0.001 | 0.007 | 0.007 | 0.080 | 0.054 |
| 375.8 | A | -0.4269 -0.3314 -0.0618 | 0.115 | 0.069 | 0.002 | 0.013 | 0.017 | 0.089 | 0.062 |
| 378.7 | A | -0.3852 0.3544 -0.0358 | 0.092 | 0.078 | 0.001 | -0.008 | 0.009 | -0.085 | 0.057 |
| 384.1 | A | 0.6935 -0.6782 0.0611 | 0.290 | 0.277 | 0.002 | -0.025 | 0.026 | -0.284 | 0.190 |
| 387.0 | A | 0.4456 0.5653 -0.0576 | 0.118 | 0.190 | 0.002 | -0.019 | -0.015 | 0.150 | 0.103 |
| 387.9 | A | 0.3246 0.1249 0.1000 | 0.062 | 0.009 | 0.006 | 0.007 | 0.019 | 0.024 | 0.026 |
| 394.0 | A | -0.0265 -0.1646 -0.0226 | 0.000 | 0.016 | 0.000 | 0.002 | 0.000 | 0.003 | 0.005 |
| 395.3 | A | -0.0502 0.0370 0.1044 | 0.001 | 0.001 | 0.006 | 0.002 | -0.003 | -0.001 | 0.003 |
| 398.4 | A | -0.5226 -0.0558 -0.0897 | 0.153 | 0.002 | 0.005 | 0.003 | 0.026 | 0.016 | 0.053 |
| 402.8 | A | 0.3619 -0.3603 -0.3043 | 0.072 | 0.071 | 0.051 | 0.060 | -0.060 | -0.072 | 0.065 |
| 404.8 | A | -0.1027 0.3763 0.1267 | 0.006 | 0.077 | 0.009 | 0.026 | -0.007 | -0.021 | 0.030 |
| 406.9 | A | -0.0173 0.4290 -0.2032 | 0.000 | 0.099 | 0.022 | -0.047 | 0.002 | -0.004 | 0.040 |
| 410.6 | A | 0.7060 0.1195 0.0911 | 0.263 | 0.008 | 0.004 | 0.006 | 0.034 | 0.045 | 0.092 |
| 412.2 | A | -0.1957 -0.3767 -0.0219 | 0.020 | 0.074 | 0.000 | 0.004 | 0.002 | 0.039 | 0.032 |
| 415.8 | A | -0.2122 -0.6194 0.0052 | 0.023 | 0.198 | 0.000 | -0.002 | -0.001 | 0.068 | 0.074 |
| 418.7 | A | 0.5419 -0.1699 0.0767 | 0.149 | 0.015 | 0.003 | -0.007 | 0.021 | -0.047 | 0.056 |
| 421.7 | A | -0.2327 -0.0876 0.0724 | 0.027 | 0.004 | 0.003 | -0.003 | -0.008 | 0.010 | 0.011 |
| 422.2 | A | 0.0166 0.8401 -0.0088 | 0.000 | 0.352 | 0.000 | -0.004 | 0.000 | 0.007 | 0.118 |
| 422.4 | A | -0.0069 0.2169 0.0077 | 0.000 | 0.023 | 0.000 | 0.001 | 0.000 | -0.001 | 0.008 |
| 428.2 | A | -0.9717 0.2579 0.0485 | 0.458 | 0.032 | 0.001 | 0.006 | -0.023 | -0.122 | 0.164 |
| 431.4 | A | -0.2145 -0.6050 0.0085 | 0.022 | 0.175 | 0.000 | -0.002 | -0.001 | 0.062 | 0.066 |
| 438.5 | A | -0.1269 0.5092 -0.0386 | 0.007 | 0.120 | 0.001 | -0.009 | 0.002 | -0.030 | 0.043 |
| 440.9 | A | -0.3767 -0.0390 0.0407 | 0.065 | 0.001 | 0.001 | -0.001 | -0.007 | 0.007 | 0.022 |
| 446.3 | A | -0.1000 0.1322 0.0450 | 0.004 | 0.008 | 0.001 | 0.003 | -0.002 | -0.006 | 0.004 |
| 448.1 | A | -0.1411 -0.1671 0.1850 | 0.009 | 0.012 | 0.015 | -0.014 | -0.012 | 0.010 | 0.012 |
| 448.7 | A | 0.1478 0.1059 0.2809 | 0.010 | 0.005 | 0.035 | 0.013 | 0.018 | 0.007 | 0.016 |
| 450.2 | A | -0.0927 -0.0558 -0.1283 | 0.004 | 0.001 | 0.007 | 0.003 | 0.005 | 0.002 | 0.004 |
| 454.0 | A | 0.1568 0.0443 -0.0143 | 0.011 | 0.001 | 0.000 | 0.000 | -0.001 | 0.003 | 0.004 |
| 455.5 | A | -0.1119 0.1039 0.1188 | 0.005 | 0.005 | 0.006 | 0.005 | -0.006 | -0.005 | 0.005 |
| 457.4 | A | 0.1929 0.1938 -0.0996 | 0.016 | 0.016 | 0.004 | -0.008 | -0.008 | 0.016 | 0.012 |
| 458.6 | A | -0.0940 0.1289 -0.3516 | 0.004 | 0.007 | 0.052 | -0.019 | 0.014 | -0.005 | 0.021 |
| 461.6 | A | -0.0468 0.0528 0.2815 | 0.001 | 0.001 | 0.033 | 0.006 | -0.005 | -0.001 | 0.012 |
| 463.9 | A | 0.0762 0.0948 0.3286 | 0.002 | 0.004 | 0.045 | 0.013 | 0.010 | 0.003 | 0.017 |
| 465.9 | A | -0.0479 0.0160 0.0554 | 0.001 | 0.000 | 0.001 | 0.000 | -0.001 | 0.000 | 0.001 |
| 468.0 | A | -0.0385 0.1107 0.0148 | 0.001 | 0.005 | 0.000 | 0.001 | 0.000 | -0.002 | 0.002 |
| 471.6 | A | -0.1145 -0.0217 0.1299 | 0.005 | 0.000 | 0.007 | -0.001 | -0.006 | 0.001 | 0.004 |
| 479.6 | A | 0.0028 -0.0037 0.1893 | 0.000 | 0.000 | 0.014 | 0.000 | 0.000 | 0.000 | 0.005 |
| 501.9 | A | 0.0115 -0.0031 0.2272 | 0.000 | 0.000 | 0.018 | 0.000 | 0.001 | 0.000 | 0.006 |
| 507.4 | A | 0.1099 -0.0908 0.0077 | 0.004 | 0.003 | 0.000 | 0.000 | 0.000 | -0.003 | 0.002 |
| 508.3 | A | -0.0048 0.0423 0.0157 | 0.000 | 0.001 | 0.000 | 0.000 | 0.000 | 0.000 | 0.000 |
| 510.9 | A | -0.0242 0.0062 0.0441 | 0.000 | 0.000 | 0.001 | 0.000 | 0.000 | 0.000 | 0.000 |
| 628.1 | A | -0.0212 0.0333 0.0160 | 0.000 | 0.000 | 0.000 | 0.000 | 0.000 | 0.000 | 0.000 |
| 632.3 | A | -0.0379 -0.0261 0.0301 | 0.000 | 0.000 | 0.000 | 0.000 | 0.000 | 0.000 | 0.000 |
| 637.2 | A | 0.0098 0.0249 -0.0223 | 0.000 | 0.000 | 0.000 | 0.000 | 0.000 | 0.000 | 0.000 |
| 641.3 | A | 0.0357 -0.0203 -0.0506 | 0.000 | 0.000 | 0.001 | 0.000 | 0.000 | 0.000 | 0.000 |
| 645.4 | A | 0.0449 0.0392 -0.0074 | 0.000 | 0.000 | 0.000 | 0.000 | 0.000 | 0.000 | 0.000 |
| 647.1 | A | 0.0243 -0.0052 0.0226 | 0.000 | 0.000 | 0.000 | 0.000 | 0.000 | 0.000 | 0.000 |
| 649.8 | A | -0.0398 0.0482 0.0204 | 0.000 | 0.000 | 0.000 | 0.000 | 0.000 | 0.000 | 0.000 |
| 651.4 | A | -0.0784 -0.0017 -0.0736 | 0.001 | 0.000 | 0.001 | 0.000 | 0.001 | 0.000 | 0.001 |
| 654.0 | A | -0.0777 -0.0745 0.0548 | 0.001 | 0.001 | 0.001 | -0.001 | -0.001 | 0.001 | 0.001 |
| 658.9 | A | 0.0399 0.0545 0.0447 | 0.000 | 0.001 | 0.000 | 0.000 | 0.000 | 0.000 | 0.000 |
| 662.4 | A | 0.0747 -0.1175 0.0250 | 0.001 | 0.003 | 0.000 | -0.001 | 0.000 | -0.002 | 0.001 |
| 663.7 | A | 0.0946 0.0605 0.0017 | 0.002 | 0.001 | 0.000 | 0.000 | 0.000 | 0.001 | 0.001 |
| 664.5 | A | -0.0642 -0.0520 0.0206 | 0.001 | 0.001 | 0.000 | 0.000 | 0.000 | 0.001 | 0.000 |
| 666.6 | A | -0.0216 0.0518 -0.0733 | 0.000 | 0.001 | 0.001 | -0.001 | 0.000 | 0.000 | 0.001 |
| 668.3 | A | 0.1061 -0.1349 -0.0434 | 0.002 | 0.004 | 0.000 | 0.001 | -0.001 | -0.003 | 0.002 |
| 669.6 | A | 0.0590 0.2480 -0.0200 | 0.001 | 0.012 | 0.000 | -0.001 | 0.000 | 0.003 | 0.004 |
| 671.7 | A | 0.0372 0.0930 -0.0256 | 0.000 | 0.002 | 0.000 | 0.000 | 0.000 | 0.001 | 0.001 |
| 672.8 | A | 0.2525 -0.2195 -0.1098 | 0.013 | 0.009 | 0.002 | 0.005 | -0.005 | -0.011 | 0.008 |
| 673.1 | A | -0.0449 0.1589 -0.0608 | 0.000 | 0.005 | 0.001 | -0.002 | 0.001 | -0.001 | 0.002 |
| 675.6 | A | -0.2356 0.0155 -0.0412 | 0.011 | 0.000 | 0.000 | 0.000 | 0.002 | -0.001 | 0.004 |
| 677.4 | A | -0.1034 -0.0699 -0.1964 | 0.002 | 0.001 | 0.007 | 0.003 | 0.004 | 0.001 | 0.004 |
| 680.7 | A | 0.1648 0.0642 0.0693 | 0.005 | 0.001 | 0.001 | 0.001 | 0.002 | 0.002 | 0.002 |
| 689.1 | A | 0.4854 0.4483 -0.0592 | 0.044 | 0.038 | 0.001 | -0.005 | -0.005 | 0.041 | 0.027 |
| 692.4 | A | -0.4016 0.4556 0.0129 | 0.030 | 0.039 | 0.000 | 0.001 | -0.001 | -0.034 | 0.023 |
| 700.7 | A | 0.0131 -0.0011 2.0435 | 0.000 | 0.000 | 0.757 | 0.000 | 0.005 | 0.000 | 0.252 |
| 706.3 | A | 0.0358 0.0738 0.0142 | 0.000 | 0.001 | 0.000 | 0.000 | 0.000 | 0.000 | 0.000 |
| 706.6 | A | 0.0015 -0.0080 0.0357 | 0.000 | 0.000 | 0.000 | 0.000 | 0.000 | 0.000 | 0.000 |
| 727.2 | A | -0.0509 -0.0318 0.0007 | 0.000 | 0.000 | 0.000 | 0.000 | 0.000 | 0.000 | 0.000 |
| 728.7 | A | -0.0202 0.0536 0.0070 | 0.000 | 0.000 | 0.000 | 0.000 | 0.000 | 0.000 | 0.000 |
| 736.5 | A | -0.0353 0.0454 0.0219 | 0.000 | 0.000 | 0.000 | 0.000 | 0.000 | 0.000 | 0.000 |
| 737.6 | A | 0.0461 0.0273 -0.0132 | 0.000 | 0.000 | 0.000 | 0.000 | 0.000 | 0.000 | 0.000 |
| 756.1 | A | 0.0014 0.0007 0.0636 | 0.000 | 0.000 | 0.001 | 0.000 | 0.000 | 0.000 | 0.000 |
| 784.2 | A | -0.0016 -0.0025 0.0294 | 0.000 | 0.000 | 0.000 | 0.000 | 0.000 | 0.000 | 0.000 |
| 785.4 | A | 0.0077 0.0047 0.0001 | 0.000 | 0.000 | 0.000 | 0.000 | 0.000 | 0.000 | 0.000 |
| 785.8 | A | -0.0619 -0.0318 0.0008 | 0.001 | 0.000 | 0.000 | 0.000 | 0.000 | 0.000 | 0.000 |
| 810.8 | A | 0.0002 -0.0002 -0.0166 | 0.000 | 0.000 | 0.000 | 0.000 | 0.000 | 0.000 | 0.000 |
| 918.0 | A | 0.0773 0.0068 -0.0467 | 0.001 | 0.000 | 0.000 | 0.000 | 0.000 | 0.000 | 0.000 |
| 919.1 | A | -0.1307 0.1223 -0.0231 | 0.002 | 0.002 | 0.000 | 0.000 | 0.000 | -0.002 | 0.001 |
| 921.2 | A | -0.0128 -0.0251 -0.2051 | 0.000 | 0.000 | 0.004 | 0.001 | 0.000 | 0.000 | 0.001 |
| 932.9 | A | -0.0253 0.0043 0.0311 | 0.000 | 0.000 | 0.000 | 0.000 | 0.000 | 0.000 | 0.000 |
| 934.8 | A | 0.1724 0.1038 0.0813 | 0.003 | 0.001 | 0.001 | 0.001 | 0.001 | 0.002 | 0.002 |
| 935.7 | A | 0.1184 0.0458 -0.0934 | 0.001 | 0.000 | 0.001 | 0.000 | -0.001 | 0.001 | 0.001 |
| 936.2 | A | 0.0361 -0.1072 0.0294 | 0.000 | 0.001 | 0.000 | 0.000 | 0.000 | 0.000 | 0.000 |
| 941.8 | A | 0.1218 0.0506 -0.0308 | 0.001 | 0.000 | 0.000 | 0.000 | 0.000 | 0.001 | 0.001 |
| 945.1 | A | -0.0396 0.0994 0.0025 | 0.000 | 0.001 | 0.000 | 0.000 | 0.000 | 0.000 | 0.000 |
| 946.8 | A | -0.0402 0.1329 -0.0137 | 0.000 | 0.002 | 0.000 | 0.000 | 0.000 | -0.001 | 0.001 |
| 947.5 | A | -0.0694 0.0852 0.0086 | 0.000 | 0.001 | 0.000 | 0.000 | 0.000 | -0.001 | 0.000 |
| 957.6 | A | 0.1260 0.0647 0.0180 | 0.002 | 0.000 | 0.000 | 0.000 | 0.000 | 0.001 | 0.001 |
| 1167.3 | A | -0.9104 1.0522 0.0246 | 0.054 | 0.072 | 0.000 | 0.002 | -0.001 | -0.063 | 0.042 |
| 1171.6 | A | 1.0303 0.9518 -0.0349 | 0.069 | 0.059 | 0.000 | -0.002 | -0.002 | 0.064 | 0.043 |
| 1189.8 | A | 0.5362 1.1338 -0.0292 | 0.018 | 0.081 | 0.000 | -0.002 | -0.001 | 0.038 | 0.033 |
| 1194.0 | A | 1.3975 -0.3964 -0.0370 | 0.122 | 0.010 | 0.000 | 0.001 | -0.003 | -0.035 | 0.044 |
| 1206.2 | A | -0.7065 1.0330 -0.0048 | 0.031 | 0.065 | 0.000 | 0.000 | 0.000 | -0.045 | 0.032 |
| 1215.2 | A | 1.9651 0.9884 0.0292 | 0.233 | 0.059 | 0.000 | 0.002 | 0.003 | 0.117 | 0.097 |
| 1216.4 | A | -0.1758 1.0252 -0.0100 | 0.002 | 0.063 | 0.000 | -0.001 | 0.000 | -0.011 | 0.022 |
| 1225.9 | A | 0.5123 -1.9516 -0.0953 | 0.016 | 0.226 | 0.001 | 0.011 | -0.003 | -0.059 | 0.081 |
| 1227.9 | A | 1.1696 -0.5584 0.1517 | 0.081 | 0.018 | 0.001 | -0.005 | 0.010 | -0.039 | 0.034 |
| 1234.3 | A | -0.1790 -0.7060 0.1326 | 0.002 | 0.029 | 0.001 | -0.005 | -0.001 | 0.007 | 0.011 |
| 1262.1 | A | -0.0715 -0.9740 -0.0003 | 0.000 | 0.053 | 0.000 | 0.000 | 0.000 | 0.004 | 0.018 |
| 1267.4 | A | -0.2028 0.3649 -0.1473 | 0.002 | 0.007 | 0.001 | -0.003 | 0.002 | -0.004 | 0.004 |
| 1272.2 | A | -1.1435 0.4594 0.0159 | 0.072 | 0.012 | 0.000 | 0.000 | -0.001 | -0.029 | 0.028 |
| 1279.0 | A | -0.8897 -0.8264 -0.0498 | 0.043 | 0.037 | 0.000 | 0.002 | 0.002 | 0.040 | 0.027 |
| 1303.1 | A | 1.3100 0.3876 0.0128 | 0.090 | 0.008 | 0.000 | 0.000 | 0.001 | 0.027 | 0.033 |
| 1306.7 | A | 0.0760 0.0870 0.0911 | 0.000 | 0.000 | 0.000 | 0.000 | 0.000 | 0.000 | 0.000 |
| 1311.9 | A | -0.3038 0.5200 0.0420 | 0.005 | 0.014 | 0.000 | 0.001 | -0.001 | -0.008 | 0.006 |
| 1312.2 | A | 0.3853 -0.1295 -0.0553 | 0.008 | 0.001 | 0.000 | 0.000 | -0.001 | -0.003 | 0.003 |
| 1320.4 | A | 0.4935 0.1413 -0.1846 | 0.012 | 0.001 | 0.002 | -0.001 | -0.005 | 0.004 | 0.005 |
| 1328.1 | A | -0.0338 0.0323 0.0429 | 0.000 | 0.000 | 0.000 | 0.000 | 0.000 | 0.000 | 0.000 |
| 1360.0 | A | 0.0584 -0.1786 0.0397 | 0.000 | 0.002 | 0.000 | 0.000 | 0.000 | -0.001 | 0.001 |
| 1364.0 | A | 0.0349 -0.2523 0.0076 | 0.000 | 0.003 | 0.000 | 0.000 | 0.000 | 0.000 | 0.001 |
| 1368.1 | A | 0.0574 0.4438 -0.0094 | 0.000 | 0.009 | 0.000 | 0.000 | 0.000 | 0.001 | 0.003 |
| 1375.6 | A | -0.2165 0.8327 0.0109 | 0.002 | 0.033 | 0.000 | 0.000 | 0.000 | -0.008 | 0.012 |

With ε∞, the static permittivity is:

```
 8.642   0.012  -0.016
 0.012   8.624  -0.019
-0.016  -0.019   8.839
```

Its principal values are 8.62, 8.65 and 8.84, with a mean of 8.70, of which the lattice gives 64%. It is the value at fixed cell shape, harmonic and at 0 K.

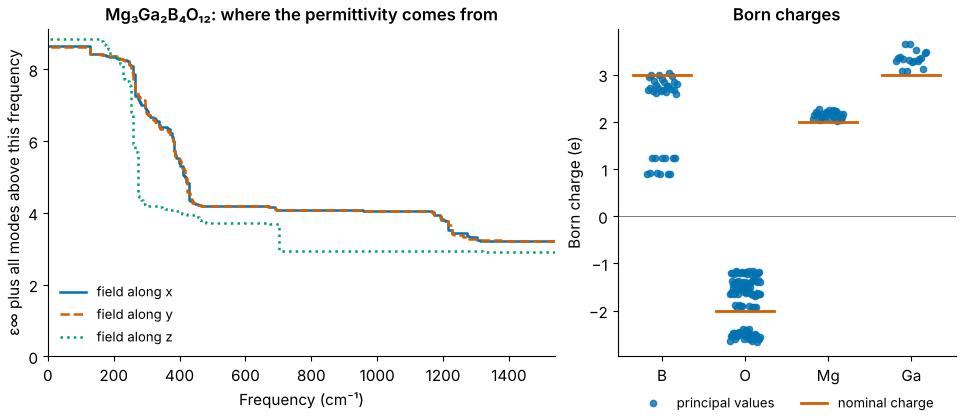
Left: the diagonal entries of the permittivity of polymorph F2 of Mg3Ga2B4O12, as ε∞ plus what each real polar mode adds, summed from the highest mode down, so that they reach the static values at zero frequency. Right: the three principal values of the Born charge of each site, by element.

### Longitudinal modes

A long longitudinal wave of polarisation carries its own field, which stiffens it. For a wave along the unit vector q, the dynamical matrix gains 4π(e²/4πε₀) (q·p)(q·p)′/(V q·ε∞·q) between any two polar modes. The table has the polar modes' frequencies in cm⁻¹, in order, without that field and for waves along each axis. A row needn't be one mode throughout, since the field mixes them.

| No field | q along x | q along y | q along z |
| --- | --- | --- | --- |
| 127.3 | 127.7 | 127.3 | 127.3 |
| 127.7 | 128.7 | 129.0 | 127.7 |
| 141.6 | 141.6 | 141.6 | 141.6 |
| 144.0 | 144.0 | 144.0 | 144.0 |
| 160.5 | 160.6 | 160.5 | 160.5 |
| 161.6 | 161.6 | 161.6 | 161.8 |
| 165.0 | 165.0 | 165.1 | 165.0 |
| 167.5 | 167.6 | 167.5 | 168.0 |
| 171.2 | 171.2 | 171.3 | 171.2 |
| 173.0 | 173.1 | 173.0 | 173.1 |
| 176.6 | 176.9 | 176.6 | 176.8 |
| 182.3 | 182.3 | 182.3 | 182.8 |
| 186.2 | 186.2 | 186.2 | 186.3 |
| 186.8 | 186.9 | 186.8 | 186.8 |
| 188.9 | 188.9 | 188.9 | 190.2 |
| 203.8 | 203.9 | 204.0 | 203.8 |
| 208.0 | 208.2 | 208.0 | 208.0 |
| 209.8 | 209.8 | 210.1 | 209.9 |
| 213.3 | 213.5 | 213.4 | 214.1 |
| 218.8 | 218.8 | 218.9 | 219.1 |
| 223.3 | 223.4 | 223.4 | 223.4 |
| 226.7 | 226.9 | 226.7 | 226.8 |
| 229.4 | 229.4 | 229.6 | 231.2 |
| 232.3 | 232.3 | 232.3 | 232.3 |
| 232.6 | 232.6 | 232.7 | 233.2 |
| 235.1 | 235.2 | 235.2 | 235.6 |
| 237.7 | 237.7 | 237.7 | 237.7 |
| 240.8 | 240.9 | 240.8 | 240.8 |
| 245.4 | 245.5 | 245.7 | 245.4 |
| 247.5 | 248.0 | 247.9 | 247.8 |
| 250.9 | 251.2 | 251.0 | 251.0 |
| 252.8 | 252.8 | 253.2 | 254.8 |
| 256.6 | 256.7 | 257.1 | 256.8 |
| 257.8 | 258.7 | 257.8 | 258.2 |
| 259.2 | 259.4 | 261.2 | 262.8 |
| 263.7 | 265.0 | 263.8 | 264.4 |
| 265.1 | 269.8 | 268.5 | 267.0 |
| 272.9 | 272.9 | 273.2 | 272.9 |
| 273.2 | 275.0 | 275.1 | 278.1 |
| 278.2 | 278.7 | 278.4 | 279.0 |
| 279.2 | 280.7 | 280.4 | 283.0 |
| 283.1 | 284.9 | 283.1 | 287.7 |
| 288.7 | 288.8 | 289.0 | 290.3 |
| 290.5 | 290.6 | 290.6 | 293.7 |
| 293.8 | 294.8 | 297.0 | 299.6 |
| 299.6 | 300.3 | 300.6 | 301.2 |
| 301.4 | 302.0 | 302.5 | 302.9 |
| 302.9 | 303.2 | 303.8 | 304.5 |
| 304.6 | 305.3 | 305.1 | 305.3 |
| 305.4 | 306.2 | 305.6 | 307.3 |
| 307.3 | 307.5 | 307.4 | 309.1 |
| 309.1 | 310.8 | 310.2 | 318.7 |
| 318.7 | 319.1 | 318.8 | 319.9 |
| 319.9 | 320.0 | 321.4 | 324.5 |
| 324.6 | 324.7 | 324.6 | 324.7 |
| 324.7 | 325.5 | 325.6 | 329.4 |
| 330.0 | 330.5 | 331.2 | 333.1 |
| 333.2 | 333.3 | 333.3 | 333.5 |
| 333.7 | 333.7 | 333.8 | 334.5 |
| 336.3 | 336.5 | 336.4 | 336.4 |
| 336.9 | 338.3 | 337.0 | 338.3 |
| 338.4 | 338.6 | 339.7 | 340.3 |
| 340.6 | 340.6 | 340.7 | 340.8 |
| 341.9 | 343.3 | 343.1 | 344.6 |
| 346.3 | 346.3 | 346.7 | 348.4 |
| 352.9 | 353.0 | 352.9 | 354.0 |
| 354.7 | 354.8 | 354.7 | 359.7 |
| 360.7 | 360.8 | 360.8 | 361.4 |
| 361.5 | 361.6 | 361.6 | 362.4 |
| 364.6 | 364.6 | 364.9 | 364.7 |
| 366.4 | 366.5 | 366.7 | 366.7 |
| 367.9 | 368.1 | 368.1 | 369.5 |
| 369.9 | 370.1 | 370.0 | 371.4 |
| 371.6 | 372.3 | 372.4 | 373.5 |
| 375.8 | 376.7 | 376.4 | 376.5 |
| 378.7 | 379.6 | 379.4 | 378.8 |
| 384.1 | 385.9 | 385.7 | 384.4 |
| 387.0 | 387.6 | 387.9 | 387.1 |
| 387.9 | 392.4 | 392.7 | 388.6 |
| 394.0 | 394.1 | 394.9 | 394.1 |
| 395.3 | 395.4 | 395.4 | 395.7 |
| 398.4 | 400.7 | 398.4 | 398.6 |
| 402.8 | 404.3 | 403.4 | 404.3 |
| 404.8 | 405.1 | 405.6 | 405.7 |
| 406.9 | 406.9 | 408.7 | 409.9 |
| 410.6 | 412.0 | 410.7 | 412.1 |
| 412.2 | 414.5 | 413.0 | 413.4 |
| 415.8 | 416.3 | 417.9 | 415.8 |
| 418.7 | 421.0 | 419.0 | 419.2 |
| 421.7 | 422.2 | 421.8 | 422.1 |
| 422.2 | 422.4 | 422.4 | 422.2 |
| 422.4 | 422.9 | 427.5 | 422.4 |
| 428.2 | 431.2 | 429.4 | 428.3 |
| 431.4 | 438.3 | 436.9 | 431.4 |
| 438.5 | 439.8 | 440.9 | 438.6 |
| 440.9 | 446.2 | 446.1 | 441.0 |
| 446.3 | 447.8 | 447.8 | 446.3 |
| 448.1 | 448.6 | 448.7 | 448.3 |
| 448.7 | 450.1 | 450.2 | 449.8 |
| 450.2 | 453.6 | 454.0 | 451.3 |
| 454.0 | 455.3 | 455.3 | 454.0 |
| 455.5 | 456.9 | 456.8 | 455.7 |
| 457.4 | 458.5 | 458.4 | 457.5 |
| 458.6 | 461.6 | 461.6 | 460.1 |
| 461.6 | 463.8 | 463.8 | 462.7 |
| 463.9 | 465.9 | 465.9 | 465.9 |
| 465.9 | 468.0 | 467.8 | 468.0 |
| 468.0 | 471.3 | 471.6 | 470.7 |
| 471.6 | 479.6 | 479.6 | 475.7 |
| 479.6 | 501.9 | 501.9 | 484.4 |
| 501.9 | 505.7 | 506.1 | 504.8 |
| 507.4 | 508.3 | 508.2 | 507.4 |
| 508.3 | 510.8 | 510.9 | 508.4 |
| 510.9 | 519.5 | 519.1 | 511.0 |
| 628.1 | 628.2 | 628.2 | 628.1 |
| 632.3 | 632.3 | 632.3 | 632.3 |
| 637.2 | 637.2 | 637.2 | 637.2 |
| 641.3 | 641.3 | 641.3 | 641.3 |
| 645.4 | 645.4 | 645.4 | 645.4 |
| 647.1 | 647.1 | 647.1 | 647.1 |
| 649.8 | 649.9 | 649.9 | 649.8 |
| 651.4 | 651.5 | 651.4 | 651.5 |
| 654.0 | 654.2 | 654.1 | 654.1 |
| 658.9 | 659.0 | 659.0 | 659.0 |
| 662.4 | 662.5 | 662.6 | 662.4 |
| 663.7 | 663.8 | 663.8 | 663.7 |
| 664.5 | 664.6 | 664.5 | 664.5 |
| 666.6 | 666.7 | 666.7 | 666.7 |
| 668.3 | 668.5 | 668.5 | 668.4 |
| 669.6 | 669.6 | 670.3 | 669.6 |
| 671.7 | 671.7 | 671.8 | 671.7 |
| 672.8 | 673.0 | 673.0 | 672.9 |
| 673.1 | 673.6 | 674.4 | 673.1 |
| 675.6 | 676.4 | 675.6 | 675.6 |
| 677.4 | 677.7 | 677.5 | 677.6 |
| 680.7 | 681.1 | 680.7 | 680.7 |
| 689.1 | 690.8 | 690.5 | 689.1 |
| 692.4 | 700.5 | 700.7 | 692.4 |
| 700.7 | 700.9 | 700.9 | 706.3 |
| 706.3 | 706.4 | 706.6 | 706.6 |
| 706.6 | 706.6 | 706.7 | 727.2 |
| 727.2 | 727.2 | 727.2 | 728.7 |
| 728.7 | 728.7 | 728.8 | 736.5 |
| 736.5 | 736.5 | 736.5 | 737.6 |
| 737.6 | 737.7 | 737.7 | 756.0 |
| 756.1 | 756.1 | 756.1 | 784.2 |
| 784.2 | 784.2 | 784.2 | 785.4 |
| 785.4 | 785.4 | 785.4 | 785.8 |
| 785.8 | 785.8 | 785.8 | 810.0 |
| 810.8 | 810.8 | 810.8 | 811.6 |
| 918.0 | 918.1 | 918.0 | 918.1 |
| 919.1 | 919.3 | 919.2 | 919.1 |
| 921.2 | 921.2 | 921.2 | 922.7 |
| 932.9 | 932.9 | 932.9 | 932.9 |
| 934.8 | 935.1 | 934.9 | 935.0 |
| 935.7 | 935.9 | 935.7 | 936.0 |
| 936.2 | 936.2 | 936.3 | 936.3 |
| 941.8 | 942.0 | 941.8 | 941.8 |
| 945.1 | 945.2 | 945.2 | 945.1 |
| 946.8 | 946.8 | 947.0 | 946.8 |
| 947.5 | 947.5 | 947.6 | 947.5 |
| 957.6 | 957.7 | 957.6 | 957.6 |
| 1167.3 | 1168.5 | 1169.0 | 1167.3 |
| 1171.6 | 1175.5 | 1175.5 | 1171.7 |
| 1189.8 | 1190.2 | 1192.7 | 1189.8 |
| 1194.0 | 1199.0 | 1195.2 | 1194.0 |
| 1206.2 | 1207.2 | 1208.3 | 1206.2 |
| 1215.2 | 1216.4 | 1215.7 | 1215.2 |
| 1216.4 | 1223.8 | 1219.3 | 1216.4 |
| 1225.9 | 1226.4 | 1227.8 | 1226.0 |
| 1227.9 | 1234.2 | 1233.5 | 1228.3 |
| 1234.3 | 1254.9 | 1255.4 | 1234.6 |
| 1262.1 | 1262.2 | 1266.8 | 1262.1 |
| 1267.4 | 1267.5 | 1270.9 | 1267.7 |
| 1272.2 | 1276.5 | 1276.0 | 1272.2 |
| 1279.0 | 1291.9 | 1301.0 | 1279.1 |
| 1303.1 | 1306.7 | 1306.6 | 1303.1 |
| 1306.7 | 1311.2 | 1309.0 | 1306.8 |
| 1311.9 | 1312.0 | 1312.2 | 1311.9 |
| 1312.2 | 1319.2 | 1320.2 | 1312.3 |
| 1320.4 | 1328.1 | 1328.1 | 1320.9 |
| 1328.1 | 1359.9 | 1347.1 | 1328.1 |
| 1360.0 | 1364.0 | 1360.5 | 1360.0 |
| 1364.0 | 1368.0 | 1364.7 | 1364.0 |
| 1368.1 | 1374.2 | 1370.1 | 1368.1 |
| 1375.6 | 1414.2 | 1426.0 | 1375.6 |

The Lyddane–Sachs–Teller relation checks the bookkeeping: the product of the squared frequencies with the field, over that without it, has to equal ε(0)/ε∞ along q. Along x the product is 2.697, and 8.642/3.204 = 2.697. Along y the product is 2.692, and 8.624/3.204 = 2.692. Along z the product is 3.023, and 8.839/2.924 = 3.023.

Over all directions the highest polar vibration reaches 1426 cm⁻¹, against 1376 without the field.

### Error bars

The response was calculated again on the same structure in HSE06, from a mesh of 2×2×2, to see how much rests on the functional. That run printed:

```
  ε∞ (high-frequency dielectric tensor):
        3.128257     0.000084    -0.000258
        0.000084     3.127845     0.000738
       -0.000258     0.000738     2.861169
  Born effective charges Z* (e; rows j = field, columns β = displacement):
    site 0:
         2.67402    0.00977   -0.02976
        -0.03233    2.95025    0.04509
        -0.15652    0.13409    0.91977
    site 1:
         2.98579    0.16547    0.02850
        -0.13459    2.72692   -0.03866
         0.15652   -0.12998    0.93529
    site 2:
         2.65008   -0.14727   -0.03573
         0.13743    2.85817    0.04676
        -0.19276    0.12000    1.24038
    site 3:
         2.63807   -0.14316   -0.00941
         0.03626    2.74416    0.05213
        -0.02858    0.23926    1.25188
    site 4:
         2.90849    0.14177   -0.02226
         0.10998    2.78987   -0.03813
        -0.03490   -0.19022    0.93478
    site 5:
         2.70370    0.22591   -0.05158
        -0.01728    2.85537   -0.00840
        -0.19305   -0.06832    0.92928
    site 6:
         2.79545   -0.19898    0.03267
         0.08477    2.71012   -0.00274
         0.16877    0.10114    1.23262
    site 7:
         2.65105   -0.04148   -0.03538
         0.13262    2.73641   -0.00163
        -0.17585   -0.11477    1.24394
    site 8:
         2.96905   -0.06515    0.04803
        -0.16373    2.80928   -0.00004
         0.18975    0.07046    0.93181
    site 9:
         2.77538    0.03219    0.02078
        -0.27058    2.87772    0.05363
         0.03765    0.21320    0.92115
    site 10:
         2.81455   -0.08471    0.00037
         0.20519    2.68685   -0.04390
         0.02134   -0.22876    1.23892
    site 11:
         2.79438   -0.07936    0.03991
         0.09535    2.59601   -0.05177
         0.19962   -0.13494    1.25196
    site 12:
        -2.50747   -0.37037   -0.23905
        -0.28145   -1.66735    0.14347
        -0.21886    0.12022   -1.33778
    site 13:
        -2.47326    0.26094   -0.16968
         0.21653   -1.55023   -0.11188
        -0.17507   -0.06428   -1.53433
    site 14:
        -2.12164    0.46396    0.01529
         0.50790   -1.93911   -0.24312
         0.06282   -0.24056   -1.31555
    site 15:
        -1.50374    0.11087    0.03004
         0.14479   -2.46589    0.04944
         0.04244    0.10483   -1.46336
    site 16:
        -1.60963   -0.17355    0.22896
        -0.10628   -2.43822    0.14851
         0.15975    0.12162   -1.32836
    site 17:
        -1.99468   -0.49034   -0.00006
        -0.52433   -2.03376    0.18049
         0.02702    0.17491   -1.55332
    site 18:
        -1.66758   -0.00864    0.36191
        -0.02045   -2.60176   -0.04096
         0.32463   -0.08776   -1.41974
    site 19:
        -2.11557   -0.48997   -0.08826
        -0.46546   -1.82938    0.02572
        -0.12255   -0.00389   -1.45737
    site 20:
        -2.31942    0.34468   -0.21141
         0.35489   -1.92780   -0.33912
        -0.27100   -0.21745   -1.45129
    site 21:
        -1.57888    0.28342    0.19515
         0.23902   -2.43697   -0.07724
         0.15165   -0.09383   -1.55022
    site 22:
        -2.23061   -0.33589   -0.16321
        -0.36583   -1.91741    0.31853
        -0.06791    0.28889   -1.41471
    site 23:
        -2.31514    0.33980    0.03925
         0.36765   -1.64882   -0.06842
         0.08240   -0.10540   -1.48082
    site 24:
        -2.28209   -0.34827   -0.14872
        -0.35798   -1.88432    0.34352
        -0.05081    0.34070   -1.45838
    site 25:
        -2.32013    0.33969    0.05856
         0.33354   -1.64292   -0.09055
         0.13285   -0.11429   -1.43358
    site 26:
        -2.30652    0.31456   -0.18028
         0.27626   -1.86280   -0.31818
        -0.20738   -0.21140   -1.40324
    site 27:
        -1.52783    0.14866    0.02130
         0.14377   -2.37028    0.07606
         0.00797    0.12073   -1.47128
    site 28:
        -1.55001   -0.22332    0.21448
        -0.16308   -2.53932    0.10766
         0.21095    0.12759   -1.34609
    site 29:
        -2.09345   -0.47499   -0.08532
        -0.47771   -1.87474   -0.00566
        -0.13906   -0.05339   -1.41378
    site 30:
        -1.59588   -0.17962    0.21456
        -0.13894   -2.49010    0.14962
         0.18127    0.17454   -1.30631
    site 31:
        -2.02120   -0.45528   -0.05282
        -0.45735   -1.88116   -0.02012
        -0.07999   -0.04546   -1.45282
    site 32:
        -2.07645    0.40495    0.00387
         0.44769   -1.88515   -0.22942
         0.02760   -0.19538   -1.33468
    site 33:
        -1.53613    0.13738    0.01252
         0.13937   -2.44734    0.07867
         0.01449    0.16065   -1.43778
    site 34:
        -2.37898   -0.37432   -0.16533
        -0.39249   -1.91446    0.32951
        -0.09678    0.32157   -1.40771
    site 35:
        -2.29116    0.30553    0.03955
         0.29413   -1.59337   -0.07577
         0.08408   -0.06506   -1.44898
    site 36:
        -2.35893   -0.34144   -0.21810
        -0.27322   -1.67108    0.11854
        -0.17650    0.07017   -1.33596
    site 37:
        -2.48656    0.30596   -0.17506
         0.30566   -1.60123   -0.09446
        -0.17449   -0.09184   -1.55810
    site 38:
        -2.38442    0.40593   -0.20495
         0.41864   -1.96508   -0.33130
        -0.23470   -0.24478   -1.41718
    site 39:
        -1.54171    0.25265    0.21203
         0.23784   -2.44206   -0.11224
         0.17895   -0.16217   -1.59396
    site 40:
        -1.69218   -0.01877    0.39061
        -0.00425   -2.53551   -0.03571
         0.31892   -0.13983   -1.46734
    site 41:
        -2.08342   -0.52636   -0.02359
        -0.53638   -1.98424    0.22510
        -0.00751    0.20664   -1.55317
    site 42:
        -1.73394    0.03662    0.38457
         0.02506   -2.49199    0.01261
         0.28757   -0.08382   -1.41182
    site 43:
        -2.01287   -0.49839    0.00230
        -0.50599   -1.98055    0.21625
         0.04474    0.22702   -1.61197
    site 44:
        -2.15735    0.50715   -0.01337
         0.59527   -1.99903   -0.25911
         0.00737   -0.24379   -1.34810
    site 45:
        -1.54592    0.24178    0.19615
         0.23486   -2.53092   -0.10505
         0.17361   -0.11443   -1.53869
    site 46:
        -2.45122   -0.35141   -0.25639
        -0.28154   -1.69207    0.12052
        -0.24311    0.06720   -1.31037
    site 47:
        -2.44649    0.26548   -0.19406
         0.26165   -1.55388   -0.08987
        -0.23136   -0.05927   -1.59902
    site 48:
         2.12978    0.04331    0.02722
        -0.03804    2.22458   -0.01011
         0.03993    0.02568    2.06621
    site 49:
         2.17991    0.10653    0.01212
        -0.11490    2.18075   -0.01184
         0.00278   -0.00757    2.27576
    site 50:
         2.14179   -0.01151   -0.02999
         0.01035    2.05037    0.00760
        -0.04314   -0.02612    2.13349
    site 51:
         2.19706    0.05975   -0.00650
         0.01960    2.14603    0.03091
        -0.04038    0.01983    2.06957
    site 52:
         2.19492    0.11550    0.00609
        -0.11294    2.20301    0.01545
         0.00497    0.00458    2.27225
    site 53:
         2.16950    0.06205    0.02071
         0.02215    2.21427    0.02121
        -0.00265    0.05276    2.05808
    site 54:
         2.22676    0.12696    0.01621
        -0.12929    2.23313    0.00452
         0.00643   -0.00123    2.12940
    site 55:
         2.10449   -0.03144   -0.02359
        -0.05060    2.06093   -0.01949
         0.00048   -0.04527    2.15054
    site 56:
         2.07818   -0.03186    0.00658
        -0.04690    2.12690   -0.02786
         0.04569   -0.02638    2.12639
    site 57:
         3.38636    0.17767   -0.01372
        -0.16515    3.38379    0.01992
        -0.00078    0.01065    3.31582
    site 58:
         3.48847   -0.35550   -0.08046
         0.01143    3.49197   -0.12437
         0.06350   -0.08792    3.15621
    site 59:
         3.48238   -0.01749    0.07920
         0.34913    3.49468    0.12208
        -0.06387    0.09340    3.15408
    site 60:
         3.31535    0.15192   -0.02457
        -0.14649    3.30095   -0.00230
        -0.01281    0.00420    3.54950
    site 61:
         3.36146    0.15951   -0.00774
        -0.17185    3.35474   -0.02321
        -0.00833   -0.00922    3.32150
    site 62:
         3.49606   -0.17946    0.00080
         0.18859    3.48307   -0.01085
        -0.00782   -0.00775    3.15656
  Z* charge neutrality: 4.750e-6 e pre-enforcement
```

Its mean ε∞ is 3.0391, and its Born charges differ from the first run's by at most 0.034 e.

The mean of ε∞ is 3.11 ± 0.01. Worked out again, it changes by 0.006 with ε∞ raised by the program's estimate of its error. With the field's response in HSE06 instead it is 3.04, which the error bar leaves out.

The mean static permittivity is 8.70 ± 0.02. Worked out again, it changes by 0.008 with every frequency raised by 0.03%, as the tests moved the first frozen mode, with its noise added in quadrature; by 0.004 with the Born charges raised by the program's estimate of their error; by 0.006 with ε∞ raised by the program's estimate of its error. In quadrature those give 0.010. With the field's response in HSE06 instead it is 8.68, which the error bar leaves out.

The error bars are numerical, and rounded up. They leave out the functional's own error, which is usually the larger, and all effects of temperature.

```
Our DFT code, r²SCAN, ε∞ and the Born charges: 63 atoms (P1 at rest), 3×3×2 k-points, 500 eV, 6 s on one NVIDIA H100 GPU
Our DFT code, HSE06, ε∞ and the Born charges: 63 atoms (P1 at rest), 2×2×2 k-points, 500 eV, 90 s on one NVIDIA H100 GPU
```

### Limits

The static value is harmonic, at 0 K and fixed cell shape, and leaves out any conduction by ions or electrons.

## Raman spectrum: polymorph F2 of Mg3Ga2B4O12

The state of this polymorph that was run is F2-1.

### The Raman tensors

A vibration scatters light if it changes the polarisability. The modes are from r²SCAN+rVV10. Third-order perturbation theory in r²SCAN, in our DFT code, gives how a shift of each atom changes the cell's polarisability. It also gives an estimate of its own error.

It returned these slopes of the polarisability in Å², for a shift of each atom along each axis, and 0.0451 Å² as its estimate of any one's error. They were then made to sum to zero over the atoms, and averaged over the symmetry.

| Atom | Shift | xx | yy | zz | yz | xz | xy |
| --- | --- | --- | --- | --- | --- | --- | --- |
| B1 | x | 0.3981 | 0.3949 | 0.1165 | 0.9470 | -0.2822 | -0.5051 |
| B1 | y | 0.2859 | -0.1780 | -0.0279 | 0.2645 | -0.8018 | 0.3563 |
| B1 | z | -0.0859 | -0.1681 | -0.0824 | -0.2002 | 0.0945 | 0.0209 |
| B2 | x | 0.9106 | -0.0834 | 0.1240 | -0.4397 | 0.1198 | 0.1028 |
| B2 | y | 0.8500 | -0.7788 | -0.0753 | 0.6276 | 0.6606 | -0.0266 |
| B2 | z | 0.0551 | -0.0227 | 0.4776 | -0.1812 | 0.0801 | -0.0152 |
| B3 | x | -0.6722 | -0.1063 | 0.0435 | -0.3309 | -0.0555 | 0.5608 |
| B3 | y | 0.2348 | -0.0856 | 0.1028 | -0.2973 | 0.1692 | 0.1220 |
| B3 | z | 0.0107 | 0.2616 | -0.1452 | 0.2444 | -0.1611 | -0.0987 |
| B4 | x | -0.0518 | 0.2676 | 0.0571 | -0.3641 | -0.0501 | -0.5133 |
| B4 | y | -0.6196 | -0.1514 | -0.1054 | 0.1458 | -0.2157 | -0.2709 |
| B4 | z | -0.1033 | -0.0503 | -0.4240 | -0.2520 | -0.0621 | 0.1128 |
| B5 | x | -0.1927 | -0.2844 | -0.0105 | 0.9925 | 0.2442 | 0.1098 |
| B5 | y | -0.2150 | 0.8988 | 0.1453 | -0.1605 | -0.6203 | 0.4452 |
| B5 | z | -0.0185 | 0.0264 | -0.1503 | 0.1849 | 0.1349 | -0.0426 |
| B6 | x | -0.3245 | 0.0627 | -0.1078 | -0.7388 | 0.1068 | 0.1321 |
| B6 | y | -0.2420 | -0.5145 | -0.0879 | -0.0083 | 0.2034 | -0.6158 |
| B6 | z | 0.1351 | 0.1640 | 0.5271 | 0.0141 | -0.1906 | 0.0408 |
| B7 | x | 0.4104 | 0.2412 | -0.0896 | 0.1215 | -0.2125 | 0.3250 |
| B7 | y | 0.7564 | -0.0624 | 0.0184 | -0.1969 | 0.5992 | 0.5069 |
| B7 | z | 0.2707 | -0.0624 | -0.1745 | 0.0240 | 0.2378 | -0.0205 |
| B8 | x | 0.6125 | -0.1042 | -0.1411 | 0.3125 | 0.0388 | -0.4490 |
| B8 | y | 0.0292 | 0.6796 | 0.0275 | 0.0795 | 0.4150 | 0.2313 |
| B8 | z | 0.0988 | -0.1959 | -0.3842 | 0.0409 | 0.1871 | -0.0380 |
| B9 | x | -0.8655 | 0.4588 | -0.1020 | 0.6452 | -0.2597 | -0.4321 |
| B9 | y | -0.8094 | 0.0759 | -0.0735 | -0.3675 | -1.2017 | -0.1926 |
| B9 | z | -0.0156 | 0.0398 | -0.0609 | 0.0263 | -0.2308 | 0.0290 |
| B10 | x | 0.1436 | -0.6395 | -0.0266 | -0.3876 | 0.6595 | 0.7466 |
| B10 | y | 0.3156 | 0.3547 | 0.1030 | 0.2183 | 0.7621 | -0.0506 |
| B10 | z | 0.0858 | 0.1325 | 0.4067 | 0.1656 | 0.1083 | -0.0297 |
| B11 | x | -0.3270 | 0.5114 | 0.0172 | -0.5055 | -0.2914 | 0.2258 |
| B11 | y | 0.0553 | -0.9216 | -0.1668 | -0.0933 | -0.0801 | -0.0188 |
| B11 | z | 0.0915 | 0.1733 | -0.1338 | -0.2714 | -0.0868 | 0.1197 |
| B12 | x | -0.4073 | -0.3687 | 0.1073 | -0.0981 | 0.1405 | -0.1986 |
| B12 | y | -0.5076 | 0.6124 | 0.1177 | -0.0676 | -0.0218 | -0.1334 |
| B12 | z | -0.1877 | 0.0431 | -0.4064 | 0.2160 | -0.1175 | -0.0797 |
| O1 | x | -0.3092 | -0.1850 | -0.7461 | -0.0595 | 0.1761 | 0.0551 |
| O1 | y | -1.5067 | -1.2800 | -0.8702 | -0.1381 | -0.3395 | 0.0039 |
| O1 | z | 0.9172 | 0.7382 | 0.8263 | -0.1200 | -0.2539 | 0.1179 |
| O2 | x | 0.5927 | 0.0651 | 0.7434 | 0.1631 | 0.2046 | -0.0190 |
| O2 | y | -0.7943 | -0.7756 | -0.8211 | -0.0084 | -0.1236 | 0.2206 |
| O2 | z | -0.2800 | -0.7023 | -0.4926 | 0.0408 | 0.1642 | 0.1784 |
| O3 | x | -1.5468 | -1.4686 | -1.1638 | -0.2393 | 0.1507 | -0.0851 |
| O3 | y | -0.5857 | -0.0511 | 0.1756 | -0.0981 | 0.1677 | -0.0702 |
| O3 | z | -0.7549 | -0.5382 | -0.6928 | 0.2776 | -0.3387 | 0.1283 |
| O4 | x | 0.3550 | 0.3091 | 0.1760 | -0.1963 | -0.0980 | -0.1723 |
| O4 | y | -1.3062 | -2.0413 | -1.5333 | -0.2910 | -0.2545 | -0.1408 |
| O4 | z | -0.3143 | -0.4300 | -0.4281 | -0.0933 | 0.0276 | -0.0303 |
| O5 | x | -1.1218 | -0.8603 | -0.3757 | 0.1797 | 0.0163 | 0.1797 |
| O5 | y | 0.7895 | 0.8840 | 1.0663 | -0.3779 | -0.1170 | -0.1208 |
| O5 | z | 0.6125 | 0.8674 | 0.8467 | 0.3706 | -0.0128 | -0.0830 |
| O6 | x | -0.9245 | -0.7672 | -1.1373 | 0.2974 | 0.0242 | -0.2325 |
| O6 | y | 0.2979 | -0.0776 | -0.2066 | 0.1804 | -0.0102 | -0.1070 |
| O6 | z | -0.7466 | -0.1817 | -0.5342 | -0.2006 | 0.0252 | 0.1018 |
| O7 | x | -0.9202 | -0.6561 | -0.5174 | -0.1633 | 0.0879 | -0.1381 |
| O7 | y | -0.6471 | 0.5205 | -0.7348 | -0.0760 | 0.3223 | -0.4634 |
| O7 | z | 0.2385 | 0.1519 | 0.4710 | -0.3380 | -0.2700 | 0.2014 |
| O8 | x | 1.4705 | 0.9205 | 1.1857 | 0.0190 | -0.4197 | 0.1789 |
| O8 | y | 1.0771 | 1.2051 | 0.9419 | -0.0325 | -0.0110 | 0.1624 |
| O8 | z | -0.4357 | -0.3093 | -0.5115 | -0.0079 | 0.1217 | 0.0120 |
| O9 | x | -1.1000 | -0.1919 | 0.1861 | 0.2395 | -0.0969 | 0.1487 |
| O9 | y | -0.2373 | -0.7342 | -0.7737 | -0.1842 | -0.1393 | -0.1775 |
| O9 | z | 0.1764 | -0.2922 | -0.3947 | -0.2634 | 0.1676 | 0.0360 |
| O10 | x | 0.2827 | 0.5882 | 0.3072 | -0.0369 | 0.0408 | 0.1980 |
| O10 | y | 0.5223 | 0.8096 | 1.0686 | 0.2563 | -0.3155 | -0.2391 |
| O10 | z | -0.3258 | -0.5392 | -0.4005 | 0.1409 | -0.1339 | -0.2987 |
| O11 | x | 0.4024 | 0.2645 | 0.8073 | -0.3637 | 0.3379 | -0.5018 |
| O11 | y | -0.8528 | -0.4239 | -0.0635 | -0.0514 | 0.1918 | -0.0952 |
| O11 | z | 0.3697 | -0.0853 | 0.4076 | 0.0508 | 0.4327 | -0.2351 |
| O12 | x | -1.7352 | -1.4707 | -1.4074 | 0.2296 | -0.1688 | 0.1760 |
| O12 | y | 0.4376 | 0.4998 | 0.5899 | -0.2754 | 0.1863 | -0.2477 |
| O12 | z | -0.3859 | -0.4335 | -0.4424 | 0.0106 | -0.0477 | 0.0316 |
| O13 | x | -0.2817 | -0.1626 | -0.8077 | 0.2652 | -0.0262 | 0.5454 |
| O13 | y | 0.8387 | 0.7761 | 0.2238 | 0.0237 | -0.0865 | 0.2253 |
| O13 | z | -0.2665 | -0.0081 | -0.4413 | -0.0248 | -0.3379 | 0.1745 |
| O14 | x | 2.0521 | 1.5126 | 1.4088 | -0.0544 | 0.0431 | -0.0863 |
| O14 | y | -0.4600 | -0.5695 | -0.6103 | 0.1854 | -0.1509 | 0.2844 |
| O14 | z | 0.2817 | 0.3516 | 0.4588 | -0.1058 | 0.1390 | -0.0012 |
| O15 | x | 0.7122 | 0.1641 | -0.2837 | -0.3468 | -0.0764 | -0.2948 |
| O15 | y | 0.3003 | 0.9992 | 0.7625 | 0.3038 | 0.1812 | 0.1212 |
| O15 | z | -0.1474 | 0.4400 | 0.4346 | 0.3154 | -0.2001 | -0.0884 |
| O16 | x | 0.5718 | 0.2195 | 0.1729 | -0.0722 | -0.0026 | -0.2134 |
| O16 | y | -1.1326 | -1.9886 | -1.4292 | -0.0462 | -0.0140 | 0.0859 |
| O16 | z | -0.3632 | -0.3475 | -0.5241 | -0.1325 | 0.0565 | 0.0155 |
| O17 | x | -0.9307 | -1.0285 | -0.3398 | 0.3490 | 0.1330 | 0.1079 |
| O17 | y | 1.1012 | 0.9077 | 1.1209 | 0.1753 | 0.1033 | 0.1109 |
| O17 | z | 0.4876 | 0.8864 | 0.7474 | 0.3292 | 0.0454 | 0.0346 |
| O18 | x | -1.6964 | -1.1036 | -1.2383 | -0.0625 | 0.2467 | -0.2222 |
| O18 | y | -1.1202 | -1.3898 | -0.9019 | -0.0639 | -0.1330 | -0.2408 |
| O18 | z | 0.3198 | 0.2458 | 0.4351 | -0.0903 | -0.1863 | 0.0083 |
| O19 | x | 0.9866 | 1.0375 | 0.3629 | -0.2773 | -0.0786 | -0.1888 |
| O19 | y | -1.2573 | -1.0190 | -1.0961 | 0.0615 | 0.0802 | -0.0574 |
| O19 | z | -0.5538 | -0.7983 | -0.6576 | -0.3559 | -0.0440 | 0.0466 |
| O20 | x | 1.5438 | 0.8523 | 1.1514 | 0.0795 | -0.0782 | 0.3825 |
| O20 | y | 0.9797 | 1.1976 | 0.8603 | 0.0837 | 0.1115 | 0.2258 |
| O20 | z | -0.3303 | -0.3241 | -0.5057 | 0.1485 | 0.1120 | -0.0537 |
| O21 | x | 1.4121 | 1.0500 | 1.1072 | 0.1864 | -0.1143 | 0.2231 |
| O21 | y | 0.5170 | 0.2382 | -0.2014 | 0.0343 | -0.0736 | 0.1962 |
| O21 | z | 0.8010 | 0.4888 | 0.8134 | -0.2066 | 0.3520 | -0.1048 |
| O22 | x | -0.4391 | -0.3258 | -0.1297 | 0.1922 | 0.0311 | 0.2307 |
| O22 | y | 1.5058 | 2.1814 | 1.5624 | 0.1488 | 0.1345 | 0.0176 |
| O22 | z | 0.2812 | 0.3492 | 0.3901 | 0.1467 | -0.0754 | 0.0090 |
| O23 | x | 0.4127 | 0.3603 | 0.8438 | -0.3434 | -0.0367 | -0.7136 |
| O23 | y | -0.6119 | -0.7652 | -0.1204 | -0.0159 | 0.0853 | -0.2784 |
| O23 | z | 0.3272 | -0.0106 | 0.4591 | -0.0788 | 0.3486 | -0.1188 |
| O24 | x | -1.8697 | -1.2093 | -1.3069 | -0.0309 | 0.0420 | 0.1628 |
| O24 | y | 0.4489 | 0.3993 | 0.5145 | -0.1148 | 0.0338 | -0.4033 |
| O24 | z | -0.3231 | -0.3361 | -0.5775 | 0.1084 | -0.1577 | -0.0017 |
| O25 | x | -0.2341 | -0.1297 | -0.6678 | -0.0816 | -0.3157 | -0.0886 |
| O25 | y | -1.0337 | -1.5966 | -0.9218 | -0.1339 | -0.3638 | -0.0893 |
| O25 | z | 0.7737 | 0.7010 | 0.8986 | -0.2280 | -0.3962 | 0.2004 |
| O26 | x | 0.3838 | 0.3350 | 0.8206 | -0.0651 | 0.4125 | 0.0174 |
| O26 | y | -0.7569 | -0.8567 | -0.9258 | 0.1404 | -0.2469 | 0.1060 |
| O26 | z | -0.2933 | -0.5743 | -0.5999 | 0.1132 | 0.0719 | 0.1705 |
| O27 | x | 0.9388 | -0.1563 | -0.3402 | -0.2820 | 0.0783 | -0.1339 |
| O27 | y | 0.1518 | 0.9607 | 0.7274 | 0.1646 | 0.2031 | 0.2380 |
| O27 | z | -0.1663 | 0.2735 | 0.3684 | 0.3491 | -0.1322 | -0.0805 |
| O28 | x | -0.3719 | -0.6185 | -0.3197 | 0.0391 | -0.0966 | -0.1180 |
| O28 | y | -0.3374 | -0.6598 | -0.9911 | -0.3421 | 0.1684 | 0.0488 |
| O28 | z | 0.3385 | 0.4830 | 0.4706 | -0.1048 | 0.0953 | 0.2407 |
| O29 | x | 0.7905 | 0.6330 | 0.5424 | 0.1158 | -0.1046 | 0.0645 |
| O29 | y | 0.1485 | -0.6973 | 0.6047 | -0.2588 | -0.2643 | 0.3407 |
| O29 | z | -0.1981 | 0.0644 | -0.3855 | 0.3524 | 0.1539 | -0.2159 |
| O30 | x | -0.8278 | -0.7938 | -1.1381 | 0.3007 | 0.3499 | -0.0161 |
| O30 | y | 0.2084 | -0.1299 | -0.3133 | 0.2754 | 0.1566 | 0.0069 |
| O30 | z | -0.6404 | -0.1750 | -0.4625 | -0.0930 | -0.0145 | -0.0007 |
| O31 | x | -0.7375 | -0.6190 | -0.4678 | -0.0794 | 0.1590 | -0.1483 |
| O31 | y | -0.3181 | 0.5173 | -0.6361 | 0.3843 | 0.4875 | -0.2038 |
| O31 | z | 0.1549 | -0.0286 | 0.3670 | -0.3603 | -0.1559 | 0.3327 |
| O32 | x | 0.7688 | 0.6032 | 1.0564 | -0.2917 | -0.1847 | 0.1861 |
| O32 | y | -0.2828 | -0.0495 | 0.1845 | -0.2584 | -0.1403 | 0.0010 |
| O32 | z | 0.6514 | 0.0990 | 0.5310 | 0.1744 | -0.0217 | -0.0585 |
| O33 | x | 1.3076 | 1.4040 | 1.1522 | 0.1426 | -0.2806 | -0.1038 |
| O33 | y | 0.5696 | 0.3483 | -0.1681 | 0.2357 | -0.1506 | 0.0005 |
| O33 | z | 0.8608 | 0.7339 | 0.8539 | -0.2330 | 0.2934 | -0.2110 |
| O34 | x | 0.4894 | 0.5733 | 0.3428 | 0.0735 | 0.1084 | 0.1400 |
| O34 | y | 0.6637 | 0.7611 | 1.1589 | 0.4141 | -0.0905 | 0.0397 |
| O34 | z | -0.3987 | -0.5486 | -0.5471 | 0.0459 | -0.0562 | -0.1838 |
| O35 | x | 0.4794 | 0.2925 | 0.6937 | 0.0241 | 0.1599 | -0.0798 |
| O35 | y | 1.4536 | 1.5439 | 0.9185 | 0.1342 | 0.4369 | 0.0681 |
| O35 | z | -0.8117 | -0.7699 | -0.7744 | 0.1523 | 0.3483 | -0.1255 |
| O36 | x | -0.2629 | -0.0829 | -0.6731 | -0.0303 | -0.2673 | 0.1260 |
| O36 | y | 0.7755 | 0.7538 | 0.8673 | -0.0628 | 0.1351 | -0.2146 |
| O36 | z | 0.2387 | 0.6415 | 0.6271 | -0.0982 | -0.1232 | -0.1520 |
| Mg1 | x | -0.0135 | 0.1427 | 0.0423 | 0.1581 | 0.3058 | 0.3930 |
| Mg1 | y | 0.1744 | -0.1116 | -0.0501 | 0.0343 | -0.1343 | 0.2378 |
| Mg1 | z | 0.2614 | 0.1864 | 0.5243 | 0.0730 | -0.0013 | -0.0226 |
| Mg2 | x | -0.0635 | 0.0362 | -0.0187 | 0.0644 | 0.1474 | 0.2280 |
| Mg2 | y | 0.2093 | -0.1269 | -0.0154 | 0.0467 | -0.0513 | 0.0803 |
| Mg2 | z | 0.1169 | 0.1264 | 0.1819 | 0.0085 | -0.0098 | 0.0068 |
| Mg3 | x | 0.3779 | -0.2145 | 0.0366 | -0.1238 | 0.3419 | 0.0593 |
| Mg3 | y | -0.1802 | 0.2253 | -0.0488 | 0.0380 | 0.1465 | -0.1241 |
| Mg3 | z | 0.1350 | 0.0237 | -0.2752 | 0.0670 | 0.0051 | -0.0227 |
| Mg4 | x | -0.3337 | 0.2170 | 0.0185 | 0.0733 | -0.0285 | 0.1133 |
| Mg4 | y | 0.1446 | -0.0623 | 0.0511 | 0.0901 | -0.3174 | -0.0223 |
| Mg4 | z | 0.0893 | 0.1802 | 0.5706 | -0.0350 | -0.0597 | -0.0232 |
| Mg5 | x | -0.0350 | -0.0178 | 0.0244 | 0.2214 | -0.0815 | -0.0918 |
| Mg5 | y | -0.1283 | 0.0837 | -0.0058 | -0.0231 | -0.3071 | -0.0550 |
| Mg5 | z | 0.2628 | 0.2355 | 0.1919 | 0.0034 | 0.0065 | 0.0039 |
| Mg6 | x | 0.1866 | -0.2341 | -0.0637 | 0.0403 | -0.2188 | -0.4402 |
| Mg6 | y | -0.2527 | 0.0896 | -0.0009 | -0.0374 | 0.2153 | -0.0896 |
| Mg6 | z | -0.1055 | -0.0997 | -0.3086 | -0.0326 | 0.0587 | 0.0562 |
| Mg7 | x | 0.0942 | -0.0289 | -0.0112 | -0.1147 | -0.0387 | -0.0418 |
| Mg7 | y | 0.0005 | -0.0262 | 0.0258 | 0.0216 | 0.1957 | -0.0377 |
| Mg7 | z | -0.1975 | -0.1885 | -0.1319 | 0.0017 | 0.0022 | -0.0103 |
| Mg8 | x | -0.1484 | 0.1465 | -0.0609 | 0.3085 | -0.2358 | -0.1126 |
| Mg8 | y | 0.0881 | -0.2394 | -0.0235 | -0.0878 | -0.0860 | 0.3039 |
| Mg8 | z | 0.0134 | 0.0132 | 0.4952 | -0.0403 | 0.0639 | 0.0507 |
| Mg9 | x | 0.0331 | -0.1604 | 0.0240 | -0.2402 | -0.0132 | -0.1990 |
| Mg9 | y | -0.1619 | 0.2833 | 0.0678 | 0.1121 | -0.0380 | -0.4064 |
| Mg9 | z | -0.0471 | 0.0422 | -0.2200 | -0.0337 | -0.0618 | -0.0273 |
| Ga1 | x | -0.0570 | 0.0814 | 0.0000 | -0.3137 | -0.1790 | 0.1188 |
| Ga1 | y | 0.0684 | -0.0009 | -0.0350 | -0.3336 | 0.3295 | 0.1517 |
| Ga1 | z | -0.4068 | -0.4117 | -0.4073 | -0.0310 | 0.0186 | 0.0190 |
| Ga2 | x | 0.2415 | 0.2162 | 0.1825 | -0.0922 | 0.0496 | 0.3955 |
| Ga2 | y | 0.0469 | 0.1292 | 0.1072 | -0.3229 | 0.0612 | 0.2786 |
| Ga2 | z | -0.1375 | -0.3298 | -0.3953 | 0.1902 | -0.0300 | -0.1503 |
| Ga3 | x | 0.3101 | 0.2430 | 0.1882 | -0.1880 | 0.0679 | 0.4399 |
| Ga3 | y | 0.0661 | 0.3102 | 0.1429 | -0.3326 | -0.0832 | 0.3153 |
| Ga3 | z | -0.0505 | -0.3753 | -0.4062 | 0.2015 | 0.0650 | -0.2622 |
| Ga4 | x | 0.1221 | -0.0306 | -0.0190 | 0.2509 | 0.3385 | 0.1617 |
| Ga4 | y | 0.2514 | -0.2948 | 0.0133 | 0.4263 | -0.1243 | -0.0317 |
| Ga4 | z | 0.2620 | 0.2884 | 0.4982 | 0.0073 | -0.0221 | -0.0068 |
| Ga5 | x | -0.0363 | -0.0441 | 0.0276 | -0.1013 | -0.4499 | -0.3691 |
| Ga5 | y | -0.4029 | 0.3463 | 0.0058 | -0.4110 | -0.0480 | -0.1213 |
| Ga5 | z | -0.1452 | -0.1646 | -0.4021 | 0.0028 | 0.0067 | -0.0156 |
| Ga6 | x | -0.9558 | -0.0575 | -0.3590 | 0.0833 | -0.5204 | -0.3261 |
| Ga6 | y | 0.3964 | -0.9326 | -0.2419 | 0.2630 | 0.2130 | -0.1870 |
| Ga6 | z | -0.4827 | 0.0496 | -0.3994 | -0.3859 | -0.0326 | 0.4091 |

Summing over the atoms with a mode's eigenvector, over the roots of the masses, gives its Raman tensor, in Å²/√amu. A degenerate mode has one for each partner.

| cm⁻¹ | Symmetry | xx | yy | zz | yz | xz | xy |
| --- | --- | --- | --- | --- | --- | --- | --- |
| 127.3 | A | -0.010 | 0.014 | 0.000 | 0.003 | -0.002 | 0.005 |
| 127.7 | A | 0.005 | -0.005 | 0.000 | -0.001 | -0.001 | 0.016 |
| 141.6 | A | 0.132 | -0.100 | 0.010 | -0.007 | 0.005 | -0.006 |
| 144.0 | A | -0.016 | 0.016 | 0.006 | 0.005 | -0.002 | -0.113 |
| 160.5 | A | 0.017 | 0.002 | 0.018 | 0.003 | -0.011 | 0.032 |
| 161.6 | A | 0.018 | -0.023 | 0.003 | 0.043 | -0.016 | -0.032 |
| 165.0 | A | 0.000 | 0.039 | -0.005 | 0.015 | -0.012 | -0.027 |
| 167.5 | A | -0.050 | 0.076 | 0.018 | -0.031 | 0.007 | 0.023 |
| 171.2 | A | 0.004 | 0.010 | 0.027 | 0.006 | -0.012 | 0.034 |
| 173.0 | A | -0.048 | 0.088 | 0.026 | 0.002 | 0.002 | -0.007 |
| 176.6 | A | -0.015 | 0.006 | 0.015 | 0.005 | -0.008 | 0.057 |
| 182.3 | A | 0.018 | 0.013 | 0.050 | 0.006 | -0.001 | 0.021 |
| 186.2 | A | 0.024 | -0.010 | 0.035 | -0.007 | 0.009 | 0.014 |
| 186.8 | A | -0.037 | 0.022 | -0.012 | 0.003 | -0.004 | 0.012 |
| 188.9 | A | 0.019 | -0.031 | -0.029 | -0.010 | -0.002 | 0.001 |
| 203.8 | A | -0.030 | 0.053 | -0.004 | 0.005 | -0.004 | -0.037 |
| 208.0 | A | -0.015 | -0.012 | 0.006 | 0.003 | -0.017 | -0.035 |
| 209.8 | A | 0.001 | -0.004 | -0.026 | -0.022 | -0.002 | -0.058 |
| 213.3 | A | -0.056 | -0.040 | -0.082 | -0.026 | 0.003 | 0.020 |
| 218.8 | A | 0.065 | 0.090 | 0.097 | -0.036 | -0.017 | 0.031 |
| 223.3 | A | -0.074 | 0.046 | -0.008 | -0.003 | 0.025 | -0.059 |
| 226.7 | A | -0.021 | 0.000 | -0.150 | 0.023 | -0.024 | 0.052 |
| 229.4 | A | -0.038 | -0.020 | -0.007 | -0.009 | -0.025 | 0.011 |
| 232.3 | A | 0.140 | 0.021 | -0.037 | -0.009 | -0.014 | 0.014 |
| 232.6 | A | -0.099 | 0.110 | -0.027 | -0.012 | 0.012 | 0.001 |
| 235.1 | A | -0.061 | 0.050 | -0.002 | -0.010 | 0.010 | -0.009 |
| 237.7 | A | 0.074 | -0.034 | 0.019 | 0.014 | -0.008 | -0.001 |
| 240.8 | A | -0.042 | -0.034 | 0.033 | -0.027 | -0.028 | -0.032 |
| 245.4 | A | 0.031 | -0.009 | 0.040 | 0.063 | 0.049 | 0.051 |
| 247.5 | A | 0.012 | -0.019 | -0.010 | 0.038 | -0.045 | -0.025 |
| 250.9 | A | 0.002 | 0.045 | 0.057 | -0.055 | 0.003 | -0.047 |
| 252.8 | A | 0.064 | -0.079 | -0.051 | 0.011 | -0.081 | -0.010 |
| 256.6 | A | -0.084 | 0.102 | -0.010 | -0.055 | 0.062 | -0.051 |
| 257.8 | A | 0.041 | -0.009 | 0.022 | 0.086 | 0.008 | 0.126 |
| 259.2 | A | -0.040 | 0.053 | -0.011 | 0.018 | 0.085 | 0.070 |
| 263.7 | A | -0.049 | 0.022 | -0.017 | 0.003 | -0.034 | 0.115 |
| 265.1 | A | -0.093 | 0.155 | -0.043 | 0.054 | 0.037 | -0.020 |
| 272.9 | A | -0.036 | -0.075 | -0.099 | -0.045 | -0.031 | 0.011 |
| 273.2 | A | -0.074 | -0.014 | 0.026 | 0.014 | 0.015 | -0.037 |
| 278.2 | A | 0.108 | -0.014 | 0.004 | 0.049 | 0.027 | -0.102 |
| 279.2 | A | 0.070 | -0.033 | 0.035 | -0.068 | 0.030 | 0.072 |
| 283.1 | A | 0.075 | 0.138 | 0.075 | -0.009 | -0.060 | 0.069 |
| 288.7 | A | 0.107 | 0.070 | 0.013 | 0.015 | 0.005 | 0.004 |
| 290.5 | A | -0.004 | 0.002 | -0.030 | -0.019 | -0.026 | 0.006 |
| 293.8 | A | 0.033 | 0.041 | 0.036 | 0.009 | -0.040 | 0.062 |
| 299.6 | A | 0.048 | -0.062 | 0.006 | -0.078 | 0.015 | -0.059 |
| 301.4 | A | 0.038 | -0.093 | 0.002 | -0.006 | -0.024 | -0.065 |
| 302.9 | A | -0.082 | -0.065 | 0.003 | -0.016 | -0.030 | -0.045 |
| 304.6 | A | 0.130 | -0.063 | -0.020 | 0.001 | 0.008 | 0.042 |
| 305.4 | A | -0.070 | 0.048 | 0.021 | -0.019 | 0.017 | 0.044 |
| 307.3 | A | -0.192 | -0.180 | -0.140 | -0.034 | 0.030 | 0.040 |
| 309.1 | A | -0.082 | 0.015 | -0.044 | -0.036 | -0.015 | 0.027 |
| 318.7 | A | -0.026 | 0.048 | -0.060 | -0.072 | -0.102 | 0.039 |
| 319.9 | A | 0.170 | 0.061 | 0.116 | -0.100 | 0.081 | 0.026 |
| 324.6 | A | 0.032 | 0.028 | -0.015 | -0.010 | -0.001 | 0.021 |
| 324.7 | A | -0.095 | -0.089 | -0.159 | 0.009 | -0.010 | -0.026 |
| 330.0 | A | -0.053 | -0.146 | 0.004 | -0.013 | -0.022 | 0.021 |
| 333.2 | A | -0.096 | -0.036 | -0.018 | 0.014 | -0.015 | 0.000 |
| 333.7 | A | 0.046 | 0.105 | -0.013 | -0.015 | -0.018 | -0.039 |
| 336.3 | A | -0.008 | -0.147 | -0.074 | -0.012 | 0.018 | -0.016 |
| 336.9 | A | -0.058 | -0.168 | -0.124 | -0.018 | -0.001 | -0.023 |
| 338.4 | A | 0.110 | 0.136 | -0.021 | 0.025 | 0.016 | -0.081 |
| 340.6 | A | -0.033 | -0.006 | 0.010 | -0.053 | 0.014 | -0.008 |
| 341.9 | A | 0.094 | 0.003 | 0.085 | 0.015 | 0.017 | 0.012 |
| 346.3 | A | 0.023 | 0.023 | -0.138 | -0.012 | 0.048 | 0.059 |
| 352.9 | A | 0.021 | -0.062 | 0.005 | 0.012 | 0.013 | 0.009 |
| 354.7 | A | 0.048 | -0.054 | -0.133 | 0.005 | -0.009 | -0.007 |
| 360.7 | A | 0.042 | -0.107 | -0.047 | -0.046 | 0.003 | 0.035 |
| 361.5 | A | 0.024 | -0.034 | 0.012 | -0.014 | 0.013 | 0.012 |
| 364.6 | A | 0.019 | 0.054 | 0.065 | -0.055 | -0.048 | 0.030 |
| 366.4 | A | 0.105 | 0.088 | 0.158 | 0.013 | -0.051 | 0.018 |
| 367.9 | A | 0.057 | 0.090 | 0.063 | 0.015 | -0.017 | -0.007 |
| 369.9 | A | -0.078 | -0.076 | -0.112 | 0.055 | 0.039 | -0.022 |
| 371.6 | A | 0.046 | 0.034 | 0.012 | -0.014 | 0.003 | 0.024 |
| 375.8 | A | 0.012 | 0.079 | 0.081 | 0.089 | -0.028 | -0.053 |
| 378.7 | A | 0.117 | -0.012 | 0.068 | -0.053 | 0.024 | -0.062 |
| 384.1 | A | -0.091 | 0.000 | -0.072 | -0.016 | -0.114 | 0.051 |
| 387.0 | A | 0.026 | -0.138 | -0.078 | -0.102 | 0.012 | 0.064 |
| 387.9 | A | 0.369 | 0.384 | 0.475 | -0.001 | -0.013 | 0.003 |
| 394.0 | A | 0.170 | 0.093 | 0.146 | -0.168 | -0.064 | 0.111 |
| 395.3 | A | 0.120 | -0.040 | 0.099 | 0.029 | 0.151 | -0.113 |
| 398.4 | A | 0.069 | 0.022 | -0.047 | 0.024 | 0.000 | -0.044 |
| 402.8 | A | 0.049 | 0.218 | 0.076 | 0.081 | -0.026 | -0.048 |
| 404.8 | A | -0.145 | 0.145 | 0.035 | 0.091 | -0.158 | 0.015 |
| 406.9 | A | 0.073 | 0.057 | -0.100 | 0.002 | 0.000 | 0.021 |
| 410.6 | A | -0.130 | -0.118 | -0.146 | 0.068 | 0.051 | -0.059 |
| 412.2 | A | 0.145 | 0.109 | 0.071 | -0.048 | 0.027 | -0.015 |
| 415.8 | A | -0.077 | -0.136 | -0.101 | 0.008 | 0.042 | -0.036 |
| 418.7 | A | 0.059 | 0.037 | 0.049 | 0.033 | 0.010 | -0.010 |
| 421.7 | A | 0.051 | 0.037 | 0.018 | -0.016 | 0.003 | -0.008 |
| 422.2 | A | -0.090 | -0.080 | -0.059 | 0.011 | -0.094 | 0.011 |
| 422.4 | A | 0.010 | 0.052 | 0.022 | 0.051 | 0.009 | -0.027 |
| 428.2 | A | 0.023 | 0.047 | 0.067 | -0.060 | -0.040 | 0.061 |
| 431.4 | A | -0.020 | -0.101 | 0.008 | -0.021 | 0.025 | 0.033 |
| 438.5 | A | -0.009 | -0.022 | -0.015 | 0.004 | 0.099 | -0.047 |
| 440.9 | A | -0.002 | 0.075 | -0.018 | 0.063 | 0.008 | 0.037 |
| 446.3 | A | -0.089 | 0.016 | 0.022 | 0.041 | 0.010 | -0.018 |
| 448.1 | A | 0.076 | 0.035 | 0.072 | 0.017 | -0.004 | -0.020 |
| 448.7 | A | 0.003 | 0.008 | 0.006 | -0.047 | 0.020 | 0.007 |
| 450.2 | A | 0.019 | 0.053 | 0.014 | -0.004 | 0.000 | 0.013 |
| 454.0 | A | 0.151 | 0.089 | 0.203 | -0.004 | -0.012 | -0.002 |
| 455.5 | A | -0.096 | -0.020 | 0.036 | -0.011 | -0.005 | -0.006 |
| 457.4 | A | 0.230 | 0.249 | 0.286 | 0.005 | -0.006 | 0.005 |
| 458.6 | A | -0.020 | -0.003 | -0.096 | -0.022 | 0.002 | -0.015 |
| 461.6 | A | -0.055 | -0.080 | -0.054 | 0.022 | 0.004 | -0.001 |
| 463.9 | A | -0.228 | -0.204 | -0.220 | -0.024 | 0.005 | -0.006 |
| 465.9 | A | -0.025 | -0.013 | 0.041 | 0.005 | -0.010 | -0.023 |
| 468.0 | A | 0.015 | 0.004 | -0.002 | -0.003 | -0.006 | 0.015 |
| 471.6 | A | 0.197 | 0.211 | 0.231 | -0.004 | -0.027 | -0.010 |
| 479.6 | A | -0.168 | -0.180 | -0.259 | 0.002 | -0.001 | 0.000 |
| 501.9 | A | 0.138 | 0.135 | 0.246 | 0.001 | 0.009 | 0.012 |
| 507.4 | A | -0.054 | -0.084 | -0.048 | 0.018 | -0.009 | -0.012 |
| 508.3 | A | -0.021 | 0.013 | 0.004 | 0.038 | -0.107 | -0.120 |
| 510.9 | A | -0.295 | -0.289 | -0.226 | 0.004 | 0.009 | 0.016 |
| 628.1 | A | -0.004 | 0.036 | 0.007 | 0.018 | 0.020 | 0.008 |
| 632.3 | A | -0.001 | -0.009 | 0.024 | 0.017 | -0.013 | 0.020 |
| 637.2 | A | -0.173 | -0.168 | -0.064 | 0.011 | -0.014 | 0.023 |
| 641.3 | A | 0.002 | 0.056 | 0.024 | 0.011 | -0.001 | 0.001 |
| 645.4 | A | 0.326 | 0.265 | 0.141 | -0.012 | -0.020 | -0.007 |
| 647.1 | A | -0.317 | -0.343 | -0.231 | -0.047 | 0.023 | -0.020 |
| 649.8 | A | 0.219 | 0.124 | 0.124 | -0.028 | 0.032 | -0.001 |
| 651.4 | A | -0.137 | -0.144 | -0.078 | -0.034 | 0.002 | 0.016 |
| 654.0 | A | 0.122 | 0.181 | 0.087 | 0.027 | -0.010 | 0.001 |
| 658.9 | A | 0.260 | 0.225 | 0.246 | -0.028 | 0.037 | -0.014 |
| 662.4 | A | 0.037 | -0.033 | 0.009 | -0.001 | -0.071 | 0.016 |
| 663.7 | A | 0.123 | 0.102 | 0.057 | -0.060 | -0.022 | -0.045 |
| 664.5 | A | 0.105 | 0.089 | 0.081 | 0.005 | -0.060 | -0.003 |
| 666.6 | A | 0.594 | 0.517 | 0.391 | 0.033 | -0.021 | -0.014 |
| 668.3 | A | -0.287 | -0.356 | -0.190 | -0.002 | 0.011 | 0.041 |
| 669.6 | A | -0.492 | -0.390 | -0.300 | 0.039 | -0.055 | -0.011 |
| 671.7 | A | 0.032 | 0.144 | 0.055 | 0.024 | 0.059 | 0.024 |
| 672.8 | A | 0.061 | 0.187 | 0.084 | -0.006 | -0.014 | -0.063 |
| 673.1 | A | 0.071 | 0.191 | 0.103 | -0.036 | -0.084 | 0.018 |
| 675.6 | A | -0.228 | -0.113 | -0.115 | -0.051 | -0.030 | -0.074 |
| 677.4 | A | 0.127 | -0.070 | 0.007 | 0.044 | 0.039 | -0.013 |
| 680.7 | A | -0.075 | -0.157 | -0.071 | 0.105 | -0.052 | -0.126 |
| 689.1 | A | 0.067 | 0.028 | 0.031 | -0.054 | 0.014 | 0.009 |
| 692.4 | A | 0.024 | 0.013 | 0.009 | 0.012 | 0.038 | -0.017 |
| 700.7 | A | 0.050 | 0.047 | -0.054 | -0.001 | -0.001 | 0.001 |
| 706.3 | A | -0.005 | -0.030 | -0.011 | -0.009 | 0.024 | -0.002 |
| 706.6 | A | 0.035 | -0.021 | 0.003 | -0.024 | 0.112 | -0.018 |
| 727.2 | A | -0.005 | -0.024 | 0.003 | -0.023 | -0.040 | -0.003 |
| 728.7 | A | 0.047 | 0.042 | -0.005 | 0.044 | -0.021 | 0.002 |
| 736.5 | A | -0.029 | -0.022 | 0.005 | -0.038 | 0.034 | -0.007 |
| 737.6 | A | -0.007 | -0.008 | 0.007 | -0.033 | -0.041 | -0.002 |
| 756.1 | A | -0.124 | -0.128 | 0.079 | 0.002 | -0.011 | 0.000 |
| 784.2 | A | -0.251 | -0.252 | -0.093 | -0.001 | 0.000 | 0.001 |
| 785.4 | A | -0.041 | 0.037 | 0.000 | 0.148 | -0.029 | -0.038 |
| 785.8 | A | -0.015 | -0.010 | -0.011 | 0.008 | 0.001 | -0.005 |
| 810.8 | A | -0.008 | -0.011 | -0.070 | -0.001 | 0.001 | 0.002 |
| 918.0 | A | -0.085 | -0.081 | -0.114 | -0.050 | -0.015 | 0.028 |
| 919.1 | A | -0.045 | -0.048 | -0.073 | 0.004 | -0.006 | -0.023 |
| 921.2 | A | -0.412 | -0.419 | -0.563 | 0.010 | 0.007 | -0.006 |
| 932.9 | A | -0.429 | -0.499 | -0.820 | -0.007 | 0.038 | -0.041 |
| 934.8 | A | -0.600 | -0.605 | -0.607 | 0.016 | 0.001 | 0.009 |
| 935.7 | A | 0.754 | 0.725 | 0.846 | 0.005 | 0.007 | -0.021 |
| 936.2 | A | -0.222 | -0.198 | -0.217 | -0.010 | -0.016 | -0.029 |
| 941.8 | A | -0.099 | 0.011 | -0.326 | 0.025 | -0.014 | 0.008 |
| 945.1 | A | 0.030 | 0.003 | 0.007 | -0.017 | -0.039 | 0.075 |
| 946.8 | A | -0.007 | -0.064 | -0.091 | -0.014 | 0.013 | -0.015 |
| 947.5 | A | -0.046 | 0.132 | 0.142 | 0.054 | 0.013 | -0.040 |
| 957.6 | A | 0.119 | 0.062 | 0.208 | -0.014 | 0.028 | -0.069 |
| 1167.3 | A | 0.129 | -0.180 | 0.012 | -0.089 | 0.276 | 0.040 |
| 1171.6 | A | 0.005 | 0.070 | 0.037 | -0.280 | -0.093 | 0.174 |
| 1189.8 | A | -0.064 | 0.126 | -0.027 | 0.141 | 0.051 | -0.103 |
| 1194.0 | A | 0.074 | -0.132 | -0.003 | -0.004 | 0.150 | -0.118 |
| 1206.2 | A | 0.088 | -0.162 | -0.009 | -0.271 | -0.391 | 0.038 |
| 1215.2 | A | -0.004 | 0.005 | 0.012 | 0.271 | -0.171 | 0.102 |
| 1216.4 | A | -0.210 | 0.109 | -0.001 | 0.138 | 0.183 | -0.037 |
| 1225.9 | A | -0.010 | 0.017 | -0.001 | -0.054 | -0.020 | 0.010 |
| 1227.9 | A | 0.010 | -0.082 | 0.010 | -0.298 | 0.169 | 0.013 |
| 1234.3 | A | -0.222 | -0.056 | -0.035 | 0.242 | -0.190 | 0.127 |
| 1262.1 | A | -0.023 | 0.367 | 0.136 | 0.002 | 0.020 | -0.011 |
| 1267.4 | A | -0.216 | -0.226 | -0.124 | 0.032 | 0.015 | 0.184 |
| 1272.2 | A | 0.316 | 0.226 | 0.156 | 0.091 | -0.004 | -0.047 |
| 1279.0 | A | -0.024 | -0.222 | -0.057 | 0.061 | 0.015 | 0.110 |
| 1303.1 | A | 0.060 | 0.143 | 0.039 | 0.071 | -0.002 | 0.103 |
| 1306.7 | A | -0.502 | -0.330 | -0.187 | -0.027 | -0.094 | -0.129 |
| 1311.9 | A | -0.212 | 0.080 | 0.007 | -0.044 | 0.134 | 0.090 |
| 1312.2 | A | 0.297 | -0.130 | 0.031 | 0.225 | 0.125 | -0.207 |
| 1320.4 | A | -0.232 | 0.023 | 0.018 | -0.101 | 0.000 | 0.008 |
| 1328.1 | A | -0.217 | -0.417 | -0.138 | 0.055 | 0.028 | -0.057 |
| 1360.0 | A | 0.601 | 0.358 | 0.210 | 0.061 | 0.279 | 0.278 |
| 1364.0 | A | -0.470 | -0.391 | -0.148 | -0.100 | 0.078 | 0.046 |
| 1368.1 | A | 0.200 | -0.377 | -0.053 | 0.111 | 0.188 | 0.203 |
| 1375.6 | A | 0.012 | 0.085 | 0.046 | -0.029 | -0.056 | -0.042 |

### The lines of a powder

A powder sees only a tensor's mean a and its anisotropy γ, summed in squares over any partners. The activity, here for each primitive cell, is 45a² + 7γ², and the depolarisation ratio is 3γ²/(45a² + 4γ²), which is 0.75 unless the mode keeps the whole symmetry. For the strongest line, at 936 cm⁻¹ (A), a² = 0.6004 and γ² = 0.0134 Å⁴/amu, so 45a² + 7γ² = 27.11. A line's area is the activity times (ν₀ − ν)⁴ (n + 1)/ν, where ν₀ is the laser's 18,797 cm⁻¹ and n is the mode's occupation, here 0.011 at 300 K. These modes include polar ones. Light that is sent straight back makes a wave along its own path, whose field mixes those modes and moves some of their scattering to other frequencies. So the waves were found for 300 directions, and each one's scattering was shared among the modes that it is made of, with a weight of 1/(1 + (Δ/15 cm⁻¹)⁴) for its distance Δ from each. That usually lowers a polar line's activity, and mixing can raise it. The depolarisation ratios are those of the plain tensors. For this line the activity that is seen becomes 21.87. As the share of the light that is sent straight back, this line's is 2.54 × 10⁻⁹ per cm and steradian.

| cm⁻¹ | Symmetry | a² | γ² | Activity (Å⁴/amu) | Activity seen | Depolarisation | Area (strongest = 100) | Kinetic energy and motion |
| --- | --- | --- | --- | --- | --- | --- | --- | --- |
| 127.3 | A | 0 | 0.0005 | 0.0038 | 0.0042 | 0.72 | 0.4 | O 43%, Ga 25%, Mg 23% |
| 127.7 | A | 0 | 0.0008 | 0.0057 | 0.0052 | 0.75 | 0.5 | O 43%, Ga 25%, Mg 23% |
| 141.6 | A | 0.0002 | 0.0405 | 0.292 | 0.292 | 0.71 | 21.1 | Ga 60%, O 28% |
| 144.0 | A | 0 | 0.0392 | 0.275 | 0.274 | 0.75 | 19.2 | Ga 58%, O 29% |
| 160.5 | A | 0.0002 | 0.0037 | 0.0331 | 0.0348 | 0.51 | 2.0 | Ga 81% |
| 161.6 | A | 0 | 0.0105 | 0.0736 | 0.0752 | 0.75 | 4.3 | Ga 82% |
| 165.0 | A | 0.0001 | 0.0050 | 0.0405 | 0.0410 | 0.58 | 2.3 | Ga 72% |
| 167.5 | A | 0.0002 | 0.0164 | 0.125 | 0.127 | 0.65 | 6.9 | Ga 69%, O 20% |
| 171.2 | A | 0.0002 | 0.0044 | 0.0389 | 0.0374 | 0.51 | 2.0 | Ga 69%, O 16% |
| 173.0 | A | 0.0005 | 0.0141 | 0.120 | 0.116 | 0.54 | 6.0 | Ga 67%, O 17% |
| 176.6 | A | 0 | 0.0107 | 0.0754 | 0.0762 | 0.75 | 3.8 | Ga 64%, O 20% |
| 182.3 | A | 0.0007 | 0.0026 | 0.0514 | 0.0499 | 0.18 | 2.3 | Ga 55%, Mg 22%, O 21% |
| 186.2 | A | 0.0003 | 0.0026 | 0.0303 | 0.0306 | 0.35 | 1.4 | Mg 54%, O 28% |
| 186.8 | A | 0.0001 | 0.0031 | 0.0256 | 0.0253 | 0.58 | 1.1 | Mg 53%, O 30% |
| 188.9 | A | 0.0002 | 0.0027 | 0.0275 | 0.0282 | 0.42 | 1.3 | Mg 39%, Ga 30%, O 28% |
| 203.8 | A | 0 | 0.0097 | 0.0699 | 0.0693 | 0.72 | 2.7 | O 43%, Mg 30%, Ga 22% |
| 208.0 | A | 0 | 0.0050 | 0.0371 | 0.0379 | 0.68 | 1.4 | O 41%, Mg 29%, Ga 25% |
| 209.8 | A | 0.0001 | 0.0123 | 0.0906 | 0.0900 | 0.69 | 3.4 | O 45%, Ga 36% |
| 213.3 | A | 0.0035 | 0.0046 | 0.191 | 0.174 | 0.08 | 6.3 | Ga 51%, O 32% |
| 218.8 | A | 0.0071 | 0.0086 | 0.377 | 0.383 | 0.07 | 13.3 | Ga 47%, O 35% |
| 223.3 | A | 0.0001 | 0.0234 | 0.170 | 0.173 | 0.70 | 5.8 | Ga 55%, O 26% |
| 226.7 | A | 0.0032 | 0.0310 | 0.363 | 0.361 | 0.34 | 11.9 | O 56%, Mg 25% |
| 229.4 | A | 0.0005 | 0.0032 | 0.0436 | 0.0716 | 0.28 | 2.3 | O 45%, Mg 36% |
| 232.3 | A | 0.0017 | 0.0257 | 0.257 | 0.258 | 0.43 | 8.1 | O 55%, Mg 34% |
| 232.6 | A | 0 | 0.0346 | 0.244 | 0.201 | 0.74 | 6.4 | O 47%, Mg 25%, Ga 21% |
| 235.1 | A | 0 | 0.0100 | 0.0712 | 0.0898 | 0.73 | 2.8 | O 41%, Mg 33%, Ga 21% |
| 237.7 | A | 0.0004 | 0.0096 | 0.0848 | 0.0819 | 0.51 | 2.5 | O 40%, Ga 38% |
| 240.8 | A | 0.0002 | 0.0126 | 0.0973 | 0.0972 | 0.63 | 2.9 | O 62%, Mg 16% |
| 245.4 | A | 0.0004 | 0.0289 | 0.221 | 0.231 | 0.64 | 6.7 | O 39%, Ga 32%, Mg 23% |
| 247.5 | A | 0 | 0.0129 | 0.0914 | 0.137 | 0.73 | 3.9 | O 46%, Ga 25%, Mg 21% |
| 250.9 | A | 0.0012 | 0.0181 | 0.181 | 0.155 | 0.43 | 4.3 | O 43%, Mg 32%, Ga 18% |
| 252.8 | A | 0.0005 | 0.0374 | 0.283 | 0.240 | 0.66 | 6.6 | O 49%, Ga 23%, Mg 21% |
| 256.6 | A | 0 | 0.0545 | 0.382 | 0.415 | 0.75 | 11.2 | O 63%, Mg 16% |
| 257.8 | A | 0.0003 | 0.0722 | 0.520 | 0.476 | 0.71 | 12.8 | O 63%, Mg 15% |
| 259.2 | A | 0 | 0.0438 | 0.307 | 0.409 | 0.75 | 10.9 | O 62%, Ga 17% |
| 263.7 | A | 0.0002 | 0.0469 | 0.338 | 0.306 | 0.71 | 7.9 | O 57%, Ga 24% |
| 265.1 | A | 0 | 0.0654 | 0.460 | 0.368 | 0.74 | 9.5 | O 52%, Mg 21%, Ga 20% |
| 272.9 | A | 0.0049 | 0.0125 | 0.308 | 0.276 | 0.14 | 6.8 | O 45%, Mg 36% |
| 273.2 | A | 0.0004 | 0.0130 | 0.110 | 0.203 | 0.55 | 5.0 | O 49%, Mg 35% |
| 278.2 | A | 0.0010 | 0.0534 | 0.421 | 0.389 | 0.61 | 9.3 | O 51%, Mg 34% |
| 279.2 | A | 0.0006 | 0.0404 | 0.308 | 0.345 | 0.65 | 8.2 | O 51%, Mg 28% |
| 283.1 | A | 0.0092 | 0.0292 | 0.619 | 0.509 | 0.16 | 11.8 | O 46%, Mg 36% |
| 288.7 | A | 0.0040 | 0.0074 | 0.233 | 0.227 | 0.10 | 5.1 | O 46%, Mg 35% |
| 290.5 | A | 0.0001 | 0.0041 | 0.0340 | 0.0734 | 0.58 | 1.6 | O 49%, Mg 35% |
| 293.8 | A | 0.0013 | 0.0166 | 0.177 | 0.175 | 0.39 | 3.8 | O 61%, Mg 22% |
| 299.6 | A | 0 | 0.0384 | 0.269 | 0.240 | 0.75 | 5.1 | O 66%, Mg 19% |
| 301.4 | A | 0.0003 | 0.0282 | 0.211 | 0.255 | 0.67 | 5.4 | O 65%, Mg 22% |
| 302.9 | A | 0.0023 | 0.0154 | 0.211 | 0.205 | 0.28 | 4.3 | O 67%, Mg 20% |
| 304.6 | A | 0.0002 | 0.0362 | 0.264 | 0.287 | 0.70 | 6.0 | O 54%, Mg 32% |
| 305.4 | A | 0 | 0.0192 | 0.134 | 0.155 | 0.75 | 3.2 | O 60%, Mg 29% |
| 307.3 | A | 0.0292 | 0.0133 | 1.41 | 1.18 | 0.03 | 24.2 | O 52%, Mg 36% |
| 309.1 | A | 0.0014 | 0.0141 | 0.160 | 0.257 | 0.36 | 5.2 | O 62%, Mg 25% |
| 318.7 | A | 0.0002 | 0.0604 | 0.430 | 0.457 | 0.73 | 8.9 | O 74%, Mg 17% |
| 319.9 | A | 0.0134 | 0.0603 | 1.02 | 0.934 | 0.21 | 18.0 | O 68%, Mg 25% |
| 324.6 | A | 0.0002 | 0.0036 | 0.0358 | 0.240 | 0.43 | 4.5 | O 73% |
| 324.7 | A | 0.0130 | 0.0070 | 0.636 | 0.386 | 0.03 | 7.3 | O 68% |
| 330.0 | A | 0.0042 | 0.0204 | 0.333 | 0.343 | 0.23 | 6.3 | O 76%, Mg 15% |
| 333.2 | A | 0.0025 | 0.0063 | 0.157 | 0.187 | 0.14 | 3.4 | O 72% |
| 333.7 | A | 0.0021 | 0.0167 | 0.212 | 0.218 | 0.31 | 3.9 | O 74%, Mg 16% |
| 336.3 | A | 0.0059 | 0.0168 | 0.381 | 0.607 | 0.15 | 10.9 | O 72%, Mg 18% |
| 336.9 | A | 0.0137 | 0.0118 | 0.697 | 0.508 | 0.05 | 9.1 | O 73% |
| 338.4 | A | 0.0056 | 0.0435 | 0.557 | 0.438 | 0.31 | 7.8 | O 77%, Mg 15% |
| 340.6 | A | 0.0001 | 0.0107 | 0.0789 | 0.120 | 0.68 | 2.1 | O 82%; shifts BO₃ groups |
| 341.9 | A | 0.0037 | 0.0094 | 0.232 | 0.194 | 0.14 | 3.4 | O 68%, Mg 21% |
| 346.3 | A | 0.0009 | 0.0436 | 0.348 | 0.318 | 0.60 | 5.5 | O 73% |
| 352.9 | A | 0.0001 | 0.0070 | 0.0553 | 0.0738 | 0.61 | 1.2 | O 67%, Mg 16% |
| 354.7 | A | 0.0021 | 0.0251 | 0.272 | 0.251 | 0.38 | 4.2 | O 69%, Mg 19% |
| 360.7 | A | 0.0014 | 0.0270 | 0.251 | 0.228 | 0.48 | 3.7 | O 77% |
| 361.5 | A | 0 | 0.0043 | 0.0304 | 0.0444 | 0.75 | 0.7 | O 79% |
| 364.6 | A | 0.0021 | 0.0204 | 0.239 | 0.264 | 0.34 | 4.2 | O 76%, Mg 16% |
| 366.4 | A | 0.0138 | 0.0133 | 0.712 | 0.691 | 0.06 | 10.9 | O 72%, Mg 15% |
| 367.9 | A | 0.0049 | 0.0025 | 0.239 | 0.210 | 0.03 | 3.3 | O 69%, Mg 19% |
| 369.9 | A | 0.0079 | 0.0163 | 0.469 | 0.401 | 0.12 | 6.3 | O 70%, Mg 17% |
| 371.6 | A | 0.0009 | 0.0033 | 0.0645 | 0.165 | 0.18 | 2.6 | O 70%, Mg 16% |
| 375.8 | A | 0.0033 | 0.0392 | 0.423 | 0.355 | 0.38 | 5.4 | O 71%, Mg 19% |
| 378.7 | A | 0.0033 | 0.0345 | 0.391 | 0.300 | 0.36 | 4.5 | O 70% |
| 384.1 | A | 0.0030 | 0.0547 | 0.516 | 0.763 | 0.47 | 11.3 | O 67%, Mg 16% |
| 387.0 | A | 0.0040 | 0.0647 | 0.634 | 1.70 | 0.44 | 24.9 | O 67%, Mg 18% |
| 387.9 | A | 0.167 | 0.0103 | 7.61 | 6.33 | 0.00 | 92.3 | O 75%; stretches Mg–O |
| 394.0 | A | 0.0186 | 0.139 | 1.81 | 1.51 | 0.30 | 21.5 | O 72%; stretches Ga–O |
| 395.3 | A | 0.0035 | 0.131 | 1.08 | 1.24 | 0.58 | 17.5 | O 74% |
| 398.4 | A | 0.0002 | 0.0179 | 0.135 | 0.504 | 0.66 | 7.1 | O 65%, Mg 24% |
| 402.8 | A | 0.0131 | 0.0531 | 0.960 | 0.964 | 0.20 | 13.3 | O 62%, Mg 29%; stretches Mg–O |
| 404.8 | A | 0.0001 | 0.165 | 1.16 | 1.01 | 0.74 | 13.8 | O 65%, Mg 25% |
| 406.9 | A | 0.0001 | 0.0288 | 0.206 | 0.343 | 0.72 | 4.7 | O 58%, Mg 32%; stretches Mg–O |
| 410.6 | A | 0.0173 | 0.0325 | 1.01 | 0.595 | 0.11 | 8.0 | O 63%, Mg 26%; stretches Mg–O and Ga–O |
| 412.2 | A | 0.0118 | 0.0138 | 0.626 | 0.540 | 0.07 | 7.2 | O 64%, Mg 22%; stretches Mg–O |
| 415.8 | A | 0.0110 | 0.0119 | 0.577 | 0.556 | 0.07 | 7.3 | O 62%, Mg 26%; stretches Mg–O |
| 418.7 | A | 0.0023 | 0.0043 | 0.133 | 0.186 | 0.11 | 2.4 | O 64%, Mg 26%; stretches Mg–O |
| 421.7 | A | 0.0012 | 0.0018 | 0.0684 | 0.106 | 0.09 | 1.4 | O 67%, Mg 22%; stretches Mg–O |
| 422.2 | A | 0.0058 | 0.0281 | 0.459 | 0.218 | 0.22 | 2.8 | O 55%, Mg 37%; stretches Mg–O |
| 422.4 | A | 0.0008 | 0.0117 | 0.117 | 0.186 | 0.43 | 2.4 | O 65%, Mg 21% |
| 428.2 | A | 0.0021 | 0.0282 | 0.291 | 0.218 | 0.41 | 2.8 | O 59%, Mg 35%; stretches Mg–O |
| 431.4 | A | 0.0014 | 0.0160 | 0.176 | 0.202 | 0.38 | 2.5 | O 67%, Mg 24%; stretches Mg–O |
| 438.5 | A | 0.0002 | 0.0361 | 0.264 | 0.336 | 0.70 | 4.1 | O 49%, Mg 46%; stretches Mg–O |
| 440.9 | A | 0.0003 | 0.0239 | 0.182 | 0.198 | 0.65 | 2.4 | Mg 50%, O 41%; stretches Mg–O |
| 446.3 | A | 0.0003 | 0.0181 | 0.140 | 0.140 | 0.63 | 1.7 | O 56%, Mg 29% |
| 448.1 | A | 0.0037 | 0.0036 | 0.193 | 0.175 | 0.06 | 2.1 | O 68%, Mg 22%; stretches Mg–O |
| 448.7 | A | 0 | 0.0081 | 0.0580 | 0.131 | 0.72 | 1.6 | O 65%, Mg 25%; stretches Mg–O |
| 450.2 | A | 0.0008 | 0.0019 | 0.0506 | 0.0937 | 0.13 | 1.1 | O 66%, Mg 24%; stretches Mg–O |
| 454.0 | A | 0.0218 | 0.0101 | 1.05 | 1.17 | 0.03 | 13.7 | O 61%, Mg 32%; stretches Mg–O |
| 455.5 | A | 0.0007 | 0.0139 | 0.129 | 0.237 | 0.47 | 2.8 | O 64%, Mg 26%; stretches Mg–O |
| 457.4 | A | 0.0651 | 0.0027 | 2.95 | 2.03 | 0.00 | 23.5 | O 70%, Mg 15%; stretches Mg–O and Ga–O |
| 458.6 | A | 0.0016 | 0.0095 | 0.138 | 0.614 | 0.26 | 7.1 | O 67%, Mg 20%; stretches Mg–O |
| 461.6 | A | 0.0039 | 0.0022 | 0.193 | 0.443 | 0.03 | 5.1 | O 69%, Mg 15%; stretches Mg–O and Ga–O |
| 463.9 | A | 0.0472 | 0.0024 | 2.14 | 1.57 | 0.00 | 17.8 | O 68%, Mg 17%; stretches Mg–O and Ga–O |
| 465.9 | A | 0 | 0.0056 | 0.0394 | 0.0550 | 0.75 | 0.6 | O 66%, Mg 18%; stretches Mg–O |
| 468.0 | A | 0 | 0.0010 | 0.0084 | 0.0427 | 0.56 | 0.5 | O 64%, Mg 19%; stretches Mg–O |
| 471.6 | A | 0.0453 | 0.0035 | 2.06 | 2.21 | 0.01 | 24.5 | O 57%, Mg 33%; stretches Mg–O |
| 479.6 | A | 0.0409 | 0.0073 | 1.89 | 1.64 | 0.01 | 17.7 | O 65%, B 18%, Mg 16%; stretches Mg–O |
| 501.9 | A | 0.0299 | 0.0127 | 1.43 | 1.14 | 0.03 | 11.6 | O 50%, Mg 26%, B 21%; stretches Mg–O |
| 507.4 | A | 0.0039 | 0.0028 | 0.193 | 0.393 | 0.05 | 3.9 | Mg 68%, O 28%; stretches Mg–O |
| 508.3 | A | 0 | 0.0825 | 0.578 | 0.617 | 0.75 | 6.2 | Mg 71%, O 27%; stretches Mg–O |
| 510.9 | A | 0.0730 | 0.0054 | 3.32 | 3.00 | 0.00 | 29.8 | O 62%, B 24% |
| 628.1 | A | 0.0002 | 0.0038 | 0.0342 | 0.0339 | 0.49 | 0.3 | O 92%; bends BO₃ groups |
| 632.3 | A | 0 | 0.0035 | 0.0256 | 0.0257 | 0.71 | 0.2 | O 92%; bends BO₃ groups |
| 637.2 | A | 0.0182 | 0.0138 | 0.914 | 0.916 | 0.05 | 6.8 | O 91%; bends BO₃ groups |
| 641.3 | A | 0.0008 | 0.0025 | 0.0519 | 0.0519 | 0.17 | 0.4 | O 92%; bends BO₃ groups |
| 645.4 | A | 0.0596 | 0.0286 | 2.88 | 2.89 | 0.03 | 21.2 | O 91%; bends BO₃ groups |
| 647.1 | A | 0.0882 | 0.0197 | 4.11 | 4.10 | 0.01 | 29.9 | O 92%; bends BO₃ groups |
| 649.8 | A | 0.0243 | 0.0145 | 1.20 | 1.20 | 0.04 | 8.7 | O 91%; bends BO₃ groups |
| 651.4 | A | 0.0143 | 0.0082 | 0.700 | 0.693 | 0.04 | 5.0 | O 91%; bends BO₃ groups |
| 654.0 | A | 0.0169 | 0.0094 | 0.825 | 0.816 | 0.04 | 5.9 | O 91%; bends BO₃ groups |
| 658.9 | A | 0.0592 | 0.0079 | 2.72 | 2.74 | 0.01 | 19.5 | O 90%; bends BO₃ groups |
| 662.4 | A | 0 | 0.0196 | 0.138 | 0.149 | 0.74 | 1.1 | O 91%; bends BO₃ groups |
| 663.7 | A | 0.0089 | 0.0219 | 0.553 | 0.637 | 0.13 | 4.5 | O 91%; bends BO₃ groups |
| 664.5 | A | 0.0084 | 0.0113 | 0.456 | 0.414 | 0.08 | 2.9 | O 90%; bends BO₃ groups |
| 666.6 | A | 0.251 | 0.0369 | 11.5 | 11.6 | 0.01 | 81.3 | O 91%; bends BO₃ groups |
| 668.3 | A | 0.0771 | 0.0262 | 3.65 | 4.46 | 0.02 | 31.2 | O 90%; bends BO₃ groups |
| 669.6 | A | 0.155 | 0.0418 | 7.27 | 6.36 | 0.02 | 44.5 | O 91%; bends BO₃ groups |
| 671.7 | A | 0.0059 | 0.0243 | 0.436 | 0.402 | 0.20 | 2.8 | O 91%; bends BO₃ groups |
| 672.8 | A | 0.0123 | 0.0259 | 0.734 | 0.795 | 0.12 | 5.5 | O 90%; bends BO₃ groups |
| 673.1 | A | 0.0148 | 0.0374 | 0.926 | 0.942 | 0.14 | 6.5 | O 91%; bends BO₃ groups |
| 675.6 | A | 0.0232 | 0.0396 | 1.32 | 1.21 | 0.10 | 8.3 | O 91%; bends BO₃ groups |
| 677.4 | A | 0.0004 | 0.0406 | 0.304 | 0.369 | 0.67 | 2.5 | O 89%; bends BO₃ groups |
| 680.7 | A | 0.0102 | 0.0960 | 1.13 | 1.11 | 0.34 | 7.6 | O 91%; bends BO₃ groups |
| 689.1 | A | 0.0018 | 0.0109 | 0.155 | 0.124 | 0.27 | 0.8 | O 90%; bends BO₃ groups |
| 692.4 | A | 0.0002 | 0.0058 | 0.0508 | 0.0599 | 0.52 | 0.4 | O 91%; bends BO₃ groups |
| 700.7 | A | 0.0002 | 0.0104 | 0.0824 | 0.0312 | 0.61 | 0.2 | B 72%, O 28%; bends BO₃ groups |
| 706.3 | A | 0.0002 | 0.0026 | 0.0286 | 0.0327 | 0.37 | 0.2 | B 68%, O 31%; bends BO₃ groups |
| 706.6 | A | 0 | 0.0428 | 0.301 | 0.298 | 0.74 | 1.9 | B 68%, O 31%; bends BO₃ groups |
| 727.2 | A | 0.0001 | 0.0069 | 0.0518 | 0.0530 | 0.67 | 0.3 | B 67%, O 33%; bends BO₃ groups |
| 728.7 | A | 0.0008 | 0.0095 | 0.102 | 0.101 | 0.39 | 0.6 | B 68%, O 31%; bends BO₃ groups |
| 736.5 | A | 0.0002 | 0.0088 | 0.0721 | 0.0725 | 0.58 | 0.4 | B 67%, O 32%; bends BO₃ groups |
| 737.6 | A | 0 | 0.0086 | 0.0604 | 0.0585 | 0.74 | 0.4 | B 69%, O 31%; bends BO₃ groups |
| 756.1 | A | 0.0033 | 0.0423 | 0.446 | 0.438 | 0.40 | 2.6 | B 59%, O 40%; bends BO₃ groups |
| 784.2 | A | 0.0395 | 0.0252 | 1.95 | 1.91 | 0.04 | 10.9 | B 54%, O 41%; bends BO₃ groups |
| 785.4 | A | 0 | 0.0768 | 0.538 | 0.539 | 0.75 | 3.1 | B 74%, O 26%; bends BO₃ groups |
| 785.8 | A | 0.0001 | 0.0003 | 0.0083 | 0.0205 | 0.10 | 0.1 | B 74%, O 26%; bends BO₃ groups |
| 810.8 | A | 0.0009 | 0.0037 | 0.0655 | 0.0657 | 0.20 | 0.4 | B 65%, O 33%; bends BO₃ groups |
| 918.0 | A | 0.0087 | 0.0117 | 0.472 | 0.458 | 0.08 | 2.1 | O 97%; stretches B–O symmetrically |
| 919.1 | A | 0.0030 | 0.0025 | 0.154 | 0.208 | 0.05 | 1.0 | O 97%; stretches B–O symmetrically |
| 921.2 | A | 0.216 | 0.0222 | 9.88 | 10.4 | 0.01 | 48.7 | O 97%; stretches B–O symmetrically |
| 932.9 | A | 0.339 | 0.140 | 16.3 | 15.9 | 0.03 | 72.8 | O 99%; stretches B–O symmetrically |
| 934.8 | A | 0.365 | 0.0010 | 16.4 | 19.1 | 0.00 | 87.5 | O 97%; stretches B–O symmetrically |
| 935.7 | A | 0.600 | 0.0134 | 27.1 | 21.9 | 0.00 | 100.0 | O 97%; stretches B–O symmetrically |
| 936.2 | A | 0.0450 | 0.0040 | 2.05 | 4.37 | 0.01 | 20.0 | O 96%; stretches B–O symmetrically |
| 941.8 | A | 0.0190 | 0.0913 | 1.50 | 1.47 | 0.22 | 6.7 | O 98%; stretches B–O symmetrically |
| 945.1 | A | 0.0002 | 0.0230 | 0.169 | 0.178 | 0.69 | 0.8 | O 98%; stretches B–O symmetrically |
| 946.8 | A | 0.0029 | 0.0072 | 0.181 | 0.239 | 0.13 | 1.1 | O 99%; stretches B–O symmetrically |
| 947.5 | A | 0.0058 | 0.0477 | 0.596 | 0.542 | 0.32 | 2.4 | O 98%; stretches B–O symmetrically |
| 957.6 | A | 0.0167 | 0.0335 | 0.988 | 0.971 | 0.11 | 4.3 | O 98%; stretches B–O symmetrically |
| 1167.3 | A | 0.0002 | 0.330 | 2.32 | 2.53 | 0.75 | 8.7 | B 76%, O 24%; stretches B–O out of phase |
| 1171.6 | A | 0.0014 | 0.355 | 2.55 | 2.68 | 0.72 | 9.2 | B 75%, O 24%; stretches B–O out of phase |
| 1189.8 | A | 0.0001 | 0.130 | 0.914 | 1.03 | 0.74 | 3.5 | B 74%, O 26%; stretches B–O out of phase |
| 1194.0 | A | 0.0004 | 0.142 | 1.01 | 0.902 | 0.73 | 3.0 | B 74%, O 26%; stretches B–O out of phase |
| 1206.2 | A | 0.0008 | 0.730 | 5.14 | 4.13 | 0.74 | 13.7 | B 74%, O 25%; stretches B–O out of phase |
| 1215.2 | A | 0 | 0.340 | 2.38 | 1.64 | 0.75 | 5.4 | B 74%, O 26%; stretches B–O out of phase |
| 1216.4 | A | 0.0012 | 0.240 | 1.73 | 1.70 | 0.71 | 5.6 | B 73%, O 27%; stretches B–O out of phase |
| 1225.9 | A | 0 | 0.0109 | 0.0765 | 1.31 | 0.75 | 4.2 | B 73%, O 27%; stretches B–O out of phase |
| 1227.9 | A | 0.0004 | 0.361 | 2.55 | 2.09 | 0.74 | 6.8 | B 73%, O 27%; stretches B–O out of phase |
| 1234.3 | A | 0.0109 | 0.363 | 3.03 | 2.81 | 0.56 | 9.0 | B 73%, O 27%; stretches B–O out of phase |
| 1262.1 | A | 0.0256 | 0.117 | 1.97 | 1.68 | 0.22 | 5.2 | B 73%, O 26%; stretches B–O out of phase |
| 1267.4 | A | 0.0356 | 0.115 | 2.41 | 2.40 | 0.17 | 7.4 | B 73%, O 27%; stretches B–O out of phase |
| 1272.2 | A | 0.0542 | 0.0507 | 2.80 | 2.41 | 0.06 | 7.4 | B 73%, O 26%; stretches B–O out of phase |
| 1279.0 | A | 0.0101 | 0.0820 | 1.03 | 1.11 | 0.31 | 3.4 | B 74%, O 26%; stretches B–O out of phase |
| 1303.1 | A | 0.0065 | 0.0563 | 0.686 | 0.931 | 0.33 | 2.8 | B 73%, O 27%; stretches B–O out of phase |
| 1306.7 | A | 0.115 | 0.154 | 6.26 | 5.85 | 0.08 | 17.5 | B 72%, O 27%; stretches B–O out of phase |
| 1311.9 | A | 0.0017 | 0.154 | 1.16 | 1.71 | 0.67 | 5.1 | B 73%, O 26%; stretches B–O out of phase |
| 1312.2 | A | 0.0043 | 0.466 | 3.46 | 2.62 | 0.68 | 7.8 | B 73%, O 26%; stretches B–O out of phase |
| 1320.4 | A | 0.0040 | 0.0946 | 0.844 | 0.913 | 0.51 | 2.7 | B 73%, O 26%; stretches B–O out of phase |
| 1328.1 | A | 0.0662 | 0.0830 | 3.56 | 3.48 | 0.08 | 10.2 | B 73%, O 26%; stretches B–O out of phase |
| 1360.0 | A | 0.152 | 0.594 | 11.0 | 11.1 | 0.19 | 31.4 | B 73%, O 27%; stretches B–O out of phase |
| 1364.0 | A | 0.113 | 0.139 | 6.06 | 5.24 | 0.07 | 14.8 | B 73%, O 27%; stretches B–O out of phase |
| 1368.1 | A | 0.0059 | 0.517 | 3.88 | 3.56 | 0.66 | 10.0 | B 73%, O 27%; stretches B–O out of phase |
| 1375.6 | A | 0.0023 | 0.0212 | 0.252 | 0.634 | 0.34 | 1.8 | B 73%, O 27%; stretches B–O out of phase |

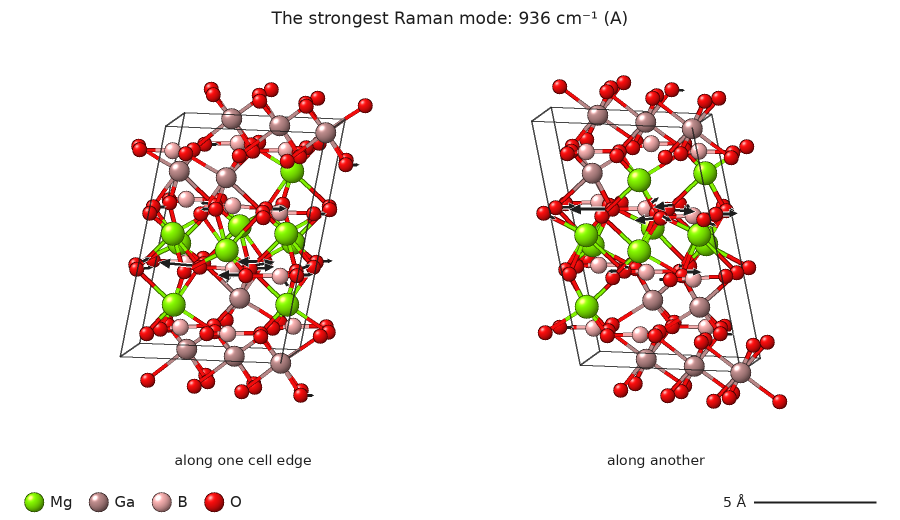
The strongest Raman mode of polymorph F2 of Mg3Ga2B4O12, at 936 cm⁻¹ (A). Its kinetic energy and motion: O 97%; stretches B–O symmetrically. The arrows give the atoms' displacements, much enlarged and seen along two edges of the cell. Those under 15% of the largest are left out.

With each line a Lorentzian of 6 cm⁻¹, an assumed width, the spectrum's peaks are as follows, in % of the tallest.

| cm⁻¹ | Height |
| --- | --- |
| 143 | 14.2 |
| 162 | 4.3 |
| 168 | 5.2 |
| 172 | 5.0 |
| 182 | 2.5 |
| 186 | 2.4 |
| 219 | 8.2 |
| 227 | 9.2 |
| 232 | 9.6 |
| 247 | 7.2 |
| 258 | 15.8 |
| 264 | 11.1 |
| 274 | 8.8 |
| 279 | 10.8 |
| 288 | 6.2 |
| 294 | 5.4 |
| 307 | 16.2 |
| 320 | 13.8 |
| 337 | 14.3 |
| 355 | 4.7 |
| 367 | 10.7 |
| 388 | 51.8 |
| 394 | 26.2 |
| 404 | 16.1 |
| 410 | 11.0 |
| 428 | 3.9 |
| 440 | 4.3 |
| 458 | 18.2 |
| 463 | 13.8 |
| 472 | 13.0 |
| 480 | 9.4 |
| 502 | 7.2 |
| 510 | 14.9 |
| 647 | 23.6 |
| 668 | 58.4 |
| 706 | 1.6 |
| 728 | 0.8 |
| 737 | 0.7 |
| 756 | 1.3 |
| 784 | 5.6 |
| 811 | 0.4 |
| 922 | 25.5 |
| 935 | 100.0 |
| 957 | 4.1 |
| 1168 | 4.9 |
| 1171 | 5.0 |
| 1190 | 2.3 |
| 1194 | 2.3 |
| 1206 | 6.2 |
| 1216 | 5.2 |
| 1228 | 5.0 |
| 1234 | 4.6 |
| 1263 | 3.4 |
| 1268 | 4.6 |
| 1272 | 4.4 |
| 1278 | 2.4 |
| 1307 | 8.9 |
| 1312 | 7.4 |
| 1320 | 2.7 |
| 1328 | 4.7 |
| 1360 | 15.3 |

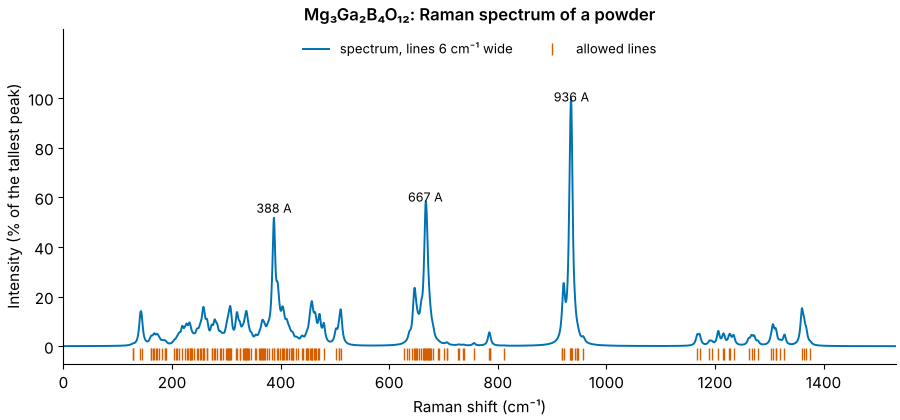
The Stokes Raman spectrum of a powder of polymorph F2 of Mg3Ga2B4O12, for a laser at 532 nm and 300 K, with resonance left out, with an assumed width of 6 cm⁻¹. The ticks mark every real line that symmetry allows.

### Error bars

The program's estimate of 0.0451 Å² is 2% of the largest slope, 2.18 Å². An area goes as a slope's square, so the strongest lines' areas are within about 5%, and weak lines' less well.

The error bars are numerical, and rounded up. They leave out the functional's own error, which is usually the larger, and all effects of temperature.

```
Our DFT code, r²SCAN, the Raman tensors by third-order perturbation theory: 63 atoms (P1 at rest), 3×3×2 k-points, 500 eV, 14 s on one NVIDIA H100 GPU
```

### Limits

The polarisability is the static one. Widths are assumed, and overtones and longitudinal lines are left out.
